# Simulated properties of NaB4SbF16, polymorph S81 (part 1 of 2)

The nominal charges in NaB4SbF16 are Na +1, B +3, Sb +3 and F -1. A structure search gave the polymorphs and their orderings their names. “The learned potential” is the interatomic potential of that search. PET-MAD and PET-OMat are open learned potentials, and are named wherever they're used. Our DFT code, like VASP, is a plane-wave DFT code. These logs supplement a report on the compound, whose other calculations supply the inputs that aren't derived here.

S81, an ordered state, as relaxed in r²SCAN+rVV10 with no U, in fractional coordinates:
P1; a 7.582, b 8.163, c 9.805, α 73.3, β 75.2, γ 68.5
Na 0.344 0.448 0.287
Na 0.660 0.535 0.714
B 0.146 0.259 0.652
B 0.255 0.698 0.949
B 0.403 0.196 0.848
B 0.749 0.285 0.051
B 0.602 0.787 0.152
B 0.746 0.215 0.497
B 0.858 0.724 0.349
B 0.259 0.768 0.504
Sb 0.873 0.896 0.798
Sb 0.132 0.087 0.202
F 0.157 0.849 0.004
F 0.295 0.542 0.049
F 0.847 0.135 0.995
F 0.237 0.211 0.956
F 0.154 0.085 0.705
F 0.339 0.267 0.709
F 0.002 0.382 0.715
F 0.200 0.306 0.508
F 0.218 0.262 0.229
F 0.709 0.442 0.953
F 0.603 0.319 0.420
F 0.603 0.264 0.161
F 0.903 0.303 0.127
F 0.511 0.015 0.857
F 0.929 0.157 0.398
F 0.850 0.898 0.296
F 0.779 0.305 0.583
F 0.715 0.054 0.583
F 0.225 0.679 0.417
F 0.804 0.677 0.493
F 0.497 0.687 0.145
F 0.666 0.716 0.292
F 0.494 0.968 0.144
F 0.768 0.773 0.045
F 0.787 0.721 0.772
F 0.291 0.929 0.419
F 0.102 0.680 0.874
F 0.076 0.826 0.603
F 0.401 0.663 0.581
F 0.003 0.601 0.286
F 0.402 0.718 0.840
F 0.508 0.297 0.855
Na has 8 F at 2.29–2.52 Å; B has 3 or 4 F at 1.34–1.60 Å; Sb has 3 F at 1.88–2.21 Å.
By those neighbours, no two Na share an anion; no two B share an anion; no two Sb share an anion. All the bonds between cations and anions together form sheets.

A calculation below may use another cell or other axes, or relax the structure again.

## Charges and bonding of NaB4SbF16 in polymorph S81

It is one ordered structure, in space group P-1.

Bader's analysis divides space at the surfaces across which the electron density has no gradient, so that each nucleus has a basin. The basins were found in the density of all electrons, rebuilt from the projector-augmented waves, with the weights of Yu and Trinkle in critic2. The smooth valence density was then added up in them, since a grid can't resolve the cusps at the nuclei.

The cell has 44 atoms, and these vectors in Å, which fix the axes x, y and z and all fractional coordinates: a₁ = (7.5817, 0.0068, -0.0494); a₂ = (2.9853, 7.5972, 0.0105); a₃ = (2.5598, 2.0029, 9.2508). The density is that of r²SCAN+rVV10 in VASP at 600 eV, on a 4×3×3 mesh of k-points, and is tabulated on a grid of 128×144×180 points.

```
       N       E                     dE             d eps       ncg     rms          rms(c)
DAV:   1    -0.336259128580E+03   -0.33626E+03   -0.95340E+00 13808   0.250E+01    0.311E+00
DAV:   2    -0.336066372607E+03    0.19276E+00   -0.79368E-01 13848   0.102E+01    0.123E+00
DAV:   3    -0.336066301165E+03    0.71442E-04   -0.22077E-01 14072   0.323E+00    0.734E-01
DAV:   4    -0.336066891790E+03   -0.59063E-03   -0.20416E-02 14080   0.143E+00    0.410E-01
DAV:   5    -0.336067167721E+03   -0.27593E-03   -0.56200E-03 13568   0.707E-01    0.125E-01
DAV:   6    -0.336066838856E+03    0.32886E-03   -0.13694E-03 14136   0.414E-01    0.360E-02
DAV:   7    -0.336066829139E+03    0.97173E-05   -0.12865E-04  9392   0.848E-02
   1 F= -.33606683E+03 E0= -.33606683E+03  d E =-.980999E-12
```

This is critic2's table, with the atoms in order of atomic number. Volumes are in bohr³, each of 0.14818 Å³. The last column has the valence electrons in each basin, and the columns cp, ncp and mult, which label the sites, aren't used. Nor are Pop and Lap, the sums of the whole density and its Laplacian, which the cusps spoil.

```
* Integrated atomic properties
# Integrable properties 1 to 4
# Id   cp   ncp   Name  Z   mult     Volume            Pop             Lap          electrons
  1    1    1      B    5   --   7.31109600E+00  2.48551273E+00 -9.02358456E-02  4.94142776E-01
  2    2    2      B    5   --   6.95558951E+00  2.48201102E+00 -9.55259991E-02  4.90994256E-01
  3    3    3      B    5   --   6.91012530E+00  2.47773033E+00  6.27759738E-02  4.86864699E-01
  4    4    4      B    5   --   6.96221228E+00  2.48833486E+00 -3.72766355E-02  4.91214594E-01
  5    5    5      B    5   --   6.91290531E+00  2.47879433E+00  1.34772693E-01  4.86961769E-01
  6    6    6      B    5   --   6.94662700E+00  2.47876748E+00  1.18773908E-01  4.88182762E-01
  7    7    7      B    5   --   7.30235976E+00  2.49071616E+00 -3.28729853E-02  4.94040820E-01
  8    8    8      B    5   --   6.94506634E+00  2.47979328E+00  1.41002849E-01  4.88199914E-01
  9    9    9      F    9   --   9.90157067E+01  9.87451143E+00  4.77302719E-01  7.85696225E+00
  10   10   10     F    9   --   9.37639245E+01  9.86594859E+00 -2.79630890E-01  7.84251289E+00
  11   11   11     F    9   --   9.90079252E+01  9.83532861E+00  3.37038285E-01  7.85696814E+00
  12   12   12     F    9   --   9.63862979E+01  9.81598945E+00 -7.07059857E-02  7.83097613E+00
  13   13   13     F    9   --   1.08186165E+02  9.87753831E+00  4.10649545E-01  7.85107352E+00
  14   14   14     F    9   --   9.16992492E+01  9.81344965E+00  6.13204114E-03  7.84542694E+00
  15   15   15     F    9   --   1.03971969E+02  9.87513098E+00 -9.37045628E-03  7.84370524E+00
  16   16   16     F    9   --   1.09388811E+02  9.82739340E+00  5.41241115E-02  7.84366309E+00
  17   17   17     F    9   --   9.87091768E+01  9.70731843E+00  7.31604988E-02  7.68775429E+00
  18   18   18     F    9   --   9.36956910E+01  9.81833823E+00 -6.68258871E-02  7.84248252E+00
  19   19   19     F    9   --   1.12989615E+02  9.86163388E+00 -2.15741105E-01  7.84615688E+00
  20   20   20     F    9   --   1.01084379E+02  9.91789893E+00 -2.55541840E-01  7.84411531E+00
  21   21   21     F    9   --   9.90174967E+01  9.76004877E+00  6.61532224E-02  7.78304468E+00
  22   22   22     F    9   --   9.11846436E+01  9.81680678E+00 -2.93474104E-01  7.83770107E+00
  23   23   23     F    9   --   8.95079883E+01  9.80801827E+00  2.13231709E-03  7.82393196E+00
  24   24   24     F    9   --   1.08299842E+02  9.84631385E+00  4.91361519E-01  7.85100119E+00
  25   25   25     F    9   --   1.01626365E+02  9.88247548E+00  2.53548069E-01  7.85668767E+00
  26   26   26     F    9   --   1.05383758E+02  9.81674801E+00 -4.58579708E-01  7.83275455E+00
  27   27   27     F    9   --   1.01704914E+02  9.88507747E+00  1.15864631E-01  7.85685074E+00
  28   28   28     F    9   --   1.09447526E+02  9.83006264E+00 -6.60495852E-02  7.84388167E+00
  29   29   29     F    9   --   1.01765708E+02  9.84204109E+00  4.92135091E-02  7.84948653E+00
  30   30   30     F    9   --   9.16473180E+01  9.84111580E+00 -3.83310159E-02  7.84567402E+00
  31   31   31     F    9   --   9.10638240E+01  9.82922477E+00  1.63039769E-01  7.83758409E+00
  32   32   32     F    9   --   9.63979792E+01  9.81394771E+00 -3.49458931E-01  7.83131325E+00
  33   33   33     F    9   --   9.87939934E+01  9.69107801E+00  1.94876031E-02  7.68773624E+00
  34   34   34     F    9   --   1.05782159E+02  9.82041086E+00 -2.28843977E-01  7.83312962E+00
  35   35   35     F    9   --   9.89842610E+01  9.83616253E+00  3.94251132E-02  7.78381870E+00
  36   36   36     F    9   --   8.94103003E+01  9.81081397E+00 -2.61796536E-02  7.82374740E+00
  37   37   37     F    9   --   1.12791088E+02  9.81488676E+00 -6.17018731E-02  7.84623954E+00
  38   38   38     F    9   --   1.03898858E+02  9.81454726E+00 -1.32878281E-01  7.84375714E+00
  39   39   39     F    9   --   1.01072574E+02  9.82160172E+00  1.39533992E-01  7.84421512E+00
  40   40   40     F    9   --   1.01677274E+02  9.88713883E+00  8.97064511E-02  7.84948711E+00
  41   41   41     Na   11  --   5.49635831E+01  1.00334977E+01  1.59483329E-01  6.07681031E+00
  42   42   42     Na   11  --   5.49281832E+01  1.00208630E+01  6.96481221E-02  6.07688038E+00
  43   43   43     Sb   51  --   1.12091135E+02  4.73819253E+01 -2.85930470E-01  1.26857423E+01
  44   44   44     Sb   51  --   1.12392113E+02  4.71079479E+01 -3.79175044E-01  1.26861263E+01
------------------------------------------------------------------------------------------------
  Sum                            3.59797778E+03  4.48964895E+02 -9.46409617E-13  2.92000000E+02
```

critic2 took 10.2 s, reading the grids included, with 16 threads (AMD EPYC).

The basins hold 292.000 of the cell's 292 valence electrons, and fill 533.17 of its 533.17 Å³. An atom's charge is the valence count that the calculation gives it, less the electrons N in its basin. Its radius is that of a sphere of the basin's volume.

Atoms count as one site here only if symmetry matches them within 0.01 Å. That gives more sites than the space group has, so a label here need not name the same atoms as in this polymorph's spectra.

| Site | Atoms | Fractional position | Valence | N | Charge (e) | Volume (Å³) | Radius (Å) |
| --- | --- | --- | --- | --- | --- | --- | --- |
| Na1 | 1 | 0.344 0.448 0.287 | 7 | 6.077 | +0.923 | 8.14 | 1.25 |
| Na2 | 1 | 0.660 0.535 0.714 | 7 | 6.077 | +0.923 | 8.14 | 1.25 |
| B1 | 1 | 0.146 0.259 0.652 | 3 | 0.494 | +2.506 | 1.08 | 0.64 |
| B2 | 1 | 0.255 0.698 0.949 | 3 | 0.491 | +2.509 | 1.03 | 0.63 |
| B3 | 1 | 0.403 0.196 0.848 | 3 | 0.487 | +2.513 | 1.02 | 0.63 |
| B4 | 1 | 0.749 0.285 0.051 | 3 | 0.491 | +2.509 | 1.03 | 0.63 |
| B5 | 1 | 0.602 0.787 0.152 | 3 | 0.487 | +2.513 | 1.02 | 0.63 |
| B6 | 1 | 0.746 0.215 0.497 | 3 | 0.488 | +2.512 | 1.03 | 0.63 |
| B7 | 1 | 0.858 0.724 0.349 | 3 | 0.494 | +2.506 | 1.08 | 0.64 |
| B8 | 1 | 0.259 0.768 0.504 | 3 | 0.488 | +2.512 | 1.03 | 0.63 |
| Sb1 | 1 | 0.873 0.896 0.798 | 15 | 12.686 | +2.314 | 16.61 | 1.58 |
| Sb2 | 1 | 0.132 0.087 0.202 | 15 | 12.686 | +2.314 | 16.65 | 1.58 |
| F1 | 1 | 0.157 0.849 0.004 | 7 | 7.857 | -0.857 | 14.67 | 1.52 |
| F2 | 1 | 0.295 0.542 0.049 | 7 | 7.843 | -0.843 | 13.89 | 1.49 |
| F3 | 1 | 0.847 0.135 0.995 | 7 | 7.857 | -0.857 | 14.67 | 1.52 |
| F4 | 1 | 0.237 0.211 0.956 | 7 | 7.831 | -0.831 | 14.28 | 1.51 |
| F5 | 1 | 0.154 0.085 0.705 | 7 | 7.851 | -0.851 | 16.03 | 1.56 |
| F6 | 1 | 0.339 0.267 0.709 | 7 | 7.845 | -0.845 | 13.59 | 1.48 |
| F7 | 1 | 0.002 0.382 0.715 | 7 | 7.844 | -0.844 | 15.41 | 1.54 |
| F8 | 1 | 0.200 0.306 0.508 | 7 | 7.844 | -0.844 | 16.21 | 1.57 |
| F9 | 1 | 0.218 0.262 0.229 | 7 | 7.688 | -0.688 | 14.63 | 1.52 |
| F10 | 1 | 0.709 0.442 0.953 | 7 | 7.843 | -0.843 | 13.88 | 1.49 |
| F11 | 1 | 0.603 0.319 0.420 | 7 | 7.846 | -0.846 | 16.74 | 1.59 |
| F12 | 1 | 0.603 0.264 0.161 | 7 | 7.844 | -0.844 | 14.98 | 1.53 |
| F13 | 1 | 0.903 0.303 0.127 | 7 | 7.783 | -0.783 | 14.67 | 1.52 |
| F14 | 1 | 0.511 0.015 0.857 | 7 | 7.838 | -0.838 | 13.51 | 1.48 |
| F15 | 1 | 0.929 0.157 0.398 | 7 | 7.824 | -0.824 | 13.26 | 1.47 |
| F16 | 1 | 0.850 0.898 0.296 | 7 | 7.851 | -0.851 | 16.05 | 1.56 |
| F17 | 1 | 0.779 0.305 0.583 | 7 | 7.857 | -0.857 | 15.06 | 1.53 |
| F18 | 1 | 0.715 0.054 0.583 | 7 | 7.833 | -0.833 | 15.62 | 1.55 |
| F19 | 1 | 0.225 0.679 0.417 | 7 | 7.857 | -0.857 | 15.07 | 1.53 |
| F20 | 1 | 0.804 0.677 0.493 | 7 | 7.844 | -0.844 | 16.22 | 1.57 |
| F21 | 1 | 0.497 0.687 0.145 | 7 | 7.849 | -0.849 | 15.08 | 1.53 |
| F22 | 1 | 0.666 0.716 0.292 | 7 | 7.846 | -0.846 | 13.58 | 1.48 |
| F23 | 1 | 0.494 0.968 0.144 | 7 | 7.838 | -0.838 | 13.49 | 1.48 |
| F24 | 1 | 0.768 0.773 0.045 | 7 | 7.831 | -0.831 | 14.28 | 1.51 |
| F25 | 1 | 0.787 0.721 0.772 | 7 | 7.688 | -0.688 | 14.64 | 1.52 |
| F26 | 1 | 0.291 0.929 0.419 | 7 | 7.833 | -0.833 | 15.68 | 1.55 |
| F27 | 1 | 0.102 0.680 0.874 | 7 | 7.784 | -0.784 | 14.67 | 1.52 |
| F28 | 1 | 0.076 0.826 0.603 | 7 | 7.824 | -0.824 | 13.25 | 1.47 |
| F29 | 1 | 0.401 0.663 0.581 | 7 | 7.846 | -0.846 | 16.71 | 1.59 |
| F30 | 1 | 0.003 0.601 0.286 | 7 | 7.844 | -0.844 | 15.40 | 1.54 |
| F31 | 1 | 0.402 0.718 0.840 | 7 | 7.844 | -0.844 | 14.98 | 1.53 |
| F32 | 1 | 0.508 0.297 0.855 | 7 | 7.849 | -0.849 | 15.07 | 1.53 |

For an error bar the charges were found again in r²SCAN with lighter settings: 500 eV, a 2×2×1 mesh, a grid of 108×120×144 points and no rVV10.

```
* Integrated atomic properties
# Integrable properties 1 to 4
# Id   cp   ncp   Name  Z   mult     Volume            Pop             Lap          electrons
  1    1    1      B    5   --   7.38043381E+00  2.50025695E+00  6.47037942E-02  5.01065074E-01
  2    2    2      B    5   --   7.02243174E+00  2.48612141E+00  1.87770272E-01  4.98172578E-01
  3    3    3      B    5   --   6.99808191E+00  2.48312815E+00  3.74896328E-01  4.94446012E-01
  4    4    4      B    5   --   7.02980795E+00  2.48961953E+00  8.94172318E-02  4.98396603E-01
  5    5    5      B    5   --   7.00044969E+00  2.48929790E+00  4.11963856E-01  4.94447801E-01
  6    6    6      B    5   --   7.02342387E+00  2.48278096E+00  3.18546816E-02  4.95392611E-01
  7    7    7      B    5   --   7.37597512E+00  2.49102146E+00 -1.44683645E-01  5.00832392E-01
  8    8    8      B    5   --   7.01870458E+00  2.48859137E+00  4.41608326E-02  4.95325756E-01
  9    9    9      F    9   --   9.89088788E+01  9.86524099E+00 -3.24571876E-01  7.85430442E+00
  10   10   10     F    9   --   9.34232200E+01  1.00149014E+01  5.93576044E-01  7.83904220E+00
  11   11   11     F    9   --   9.88958554E+01  9.81207760E+00 -8.50464071E-01  7.85427267E+00
  12   12   12     F    9   --   9.63853026E+01  9.77796038E+00 -5.73519462E-01  7.82867905E+00
  13   13   13     F    9   --   1.07761270E+02  9.79993518E+00  8.45170242E-01  7.84802840E+00
  14   14   14     F    9   --   9.17676919E+01  9.86858445E+00  1.48490147E-01  7.84608313E+00
  15   15   15     F    9   --   1.03974702E+02  9.99198603E+00  1.41383823E-02  7.84068131E+00
  16   16   16     F    9   --   1.09093596E+02  9.80755896E+00 -1.52046807E-01  7.83919270E+00
  17   17   17     F    9   --   9.86707939E+01  9.65589043E+00 -9.59939446E-01  7.68835936E+00
  18   18   18     F    9   --   9.33531129E+01  9.83334325E+00 -8.41329481E-02  7.83899212E+00
  19   19   19     F    9   --   1.12766707E+02  9.82390358E+00  1.42715081E-01  7.84318602E+00
  20   20   20     F    9   --   1.01036723E+02  9.91721696E+00  2.12594928E-01  7.84136389E+00
  21   21   21     F    9   --   9.92416338E+01  9.73332663E+00 -3.13803408E-01  7.78494431E+00
  22   22   22     F    9   --   9.09001633E+01  9.82447145E+00 -7.07420577E-01  7.83563995E+00
  23   23   23     F    9   --   8.93500915E+01  9.79870551E+00 -1.06862166E-01  7.82369793E+00
  24   24   24     F    9   --   1.07890185E+02  9.81232471E+00  9.45700853E-01  7.84804444E+00
  25   25   25     F    9   --   1.01569947E+02  9.85798088E+00 -5.59003762E-02  7.85400124E+00
  26   26   26     F    9   --   1.05062034E+02  9.81229047E+00 -4.60093224E-01  7.83077459E+00
  27   27   27     F    9   --   1.01668598E+02  9.84557304E+00  3.03674467E-01  7.85431053E+00
  28   28   28     F    9   --   1.08940812E+02  9.91185907E+00 -2.57549087E-01  7.83941196E+00
  29   29   29     F    9   --   1.01959015E+02  9.83120720E+00 -1.86230339E-01  7.84764454E+00
  30   30   30     F    9   --   9.17357460E+01  1.00490950E+01  2.40364586E-01  7.84624456E+00
  31   31   31     F    9   --   9.07714053E+01  9.82595789E+00 -1.48255505E-01  7.83565579E+00
  32   32   32     F    9   --   9.63478752E+01  9.81172791E+00 -7.99768862E-01  7.82900129E+00
  33   33   33     F    9   --   9.87353476E+01  9.68976318E+00  6.81771161E-01  7.68836747E+00
  34   34   34     F    9   --   1.05674234E+02  9.76940578E+00 -4.47928706E-01  7.83111600E+00
  35   35   35     F    9   --   9.92285451E+01  9.78139259E+00 -1.18233991E-01  7.78576329E+00
  36   36   36     F    9   --   8.92580209E+01  9.89233835E+00  4.23472461E-02  7.82353499E+00
  37   37   37     F    9   --   1.12444329E+02  9.78857045E+00  3.84772539E-01  7.84321702E+00
  38   38   38     F    9   --   1.03926246E+02  9.82952856E+00 -1.68229432E-01  7.84070318E+00
  39   39   39     F    9   --   1.01021100E+02  9.83895904E+00 -8.20829836E-02  7.84142224E+00
  40   40   40     F    9   --   1.01877714E+02  9.85321111E+00  2.39956918E-01  7.84774579E+00
  41   41   41     Na   11  --   5.51487042E+01  1.01380233E+01 -3.91419079E-01  6.07799804E+00
  42   42   42     Na   11  --   5.51229325E+01  1.00978272E+01 -5.36609715E-01  6.07805707E+00
  43   43   43     Sb   51  --   1.12270387E+02  4.73625583E+01  4.33957361E-01  1.26856270E+01
  44   44   44     Sb   51  --   1.12563747E+02  4.70619117E+01  1.24810973E+00  1.26861207E+01
  45    --   --    ??   --  --   5.78295731E-01  2.18999756E-04  1.02279600E-01  2.19363979E-04
  46    --   --    ??   --  --   2.79576628E-01  1.03322403E-04  2.21502286E-02  1.03487660E-04
  47    --   --    ??   --  --   3.78559380E-01  1.22199045E-04  1.10217596E-02  1.22453512E-04
  48    --   --    ??   --  --   5.01047349E-01  1.08215369E-04  3.77316301E-02  1.08589669E-04
  49    --   --    ??   --  --   5.07485533E-01  1.09967056E-04  1.65930501E-02  1.10329378E-04
  50    --   --    ??   --  --   1.36836791E-01  3.07052236E-05 -2.13724260E-03  3.08068712E-05
------------------------------------------------------------------------------------------------
  Sum                            3.59797778E+03  4.49298120E+02 -6.20306757E-13  2.92000003E+02
```

critic2 took 4.3 s, reading the grids included, with 16 threads (Intel(R) Xeon(R) Processor).

Then they were found with those settings in the hybrid HSE06.

```
       N       E                     dE             d eps       ncg     rms          rms(c)
DAV:   1    -0.303576689388E+03   -0.30358E+03   -0.33281E+00  2085   0.104E+01    0.103E+00
DAV:   2    -0.303604794758E+03   -0.28105E-01   -0.22598E-01  2505   0.263E+00    0.898E-01
DAV:   3    -0.303598122690E+03    0.66721E-02   -0.15114E-02  2400   0.696E-01    0.602E-01
DAV:   4    -0.303595363625E+03    0.27591E-02   -0.45431E-03  1560   0.417E-01    0.404E-01
DAV:   5    -0.303594343334E+03    0.10203E-02   -0.15319E-03  1005   0.391E-01    0.291E-01
DAV:   6    -0.303593954024E+03    0.38931E-03   -0.16769E-03  1200   0.387E-01    0.209E-01
DAV:   7    -0.303593880217E+03    0.73807E-04   -0.13520E-03  1020   0.351E-01    0.152E-01
DAV:   8    -0.303593900358E+03   -0.20142E-04   -0.10414E-03   930   0.307E-01    0.111E-01
DAV:   9    -0.303593925870E+03   -0.25512E-04   -0.49700E-04   870   0.254E-01    0.843E-02
DAV:  10    -0.303593969571E+03   -0.43701E-04   -0.51081E-04   900   0.262E-01    0.626E-02
DAV:  11    -0.303594000258E+03   -0.30687E-04   -0.28953E-04   885   0.202E-01    0.494E-02
DAV:  12    -0.303594023728E+03   -0.23470E-04   -0.19668E-04   840   0.225E-01    0.367E-02
DAV:  13    -0.303594044952E+03   -0.21224E-04   -0.17513E-04   840   0.163E-01    0.296E-02
DAV:  14    -0.303594060192E+03   -0.15240E-04   -0.12439E-04   840   0.188E-01
   1 F= -.30359406E+03 E0= -.30359406E+03  d E =-.730509E-12
```

```
* Integrated atomic properties
# Integrable properties 1 to 4
# Id   cp   ncp   Name  Z   mult     Volume            Pop             Lap          electrons
  1    1    1      B    5   --   7.55066024E+00  2.51374520E+00  6.73551711E-02  5.14390767E-01
  2    2    2      B    5   --   7.20068892E+00  2.50120695E+00  1.95334541E-01  5.13126364E-01
  3    3    3      B    5   --   7.19816843E+00  2.50055329E+00  3.62502141E-01  5.11706907E-01
  4    4    4      B    5   --   7.20780036E+00  2.50466746E+00  9.50577016E-02  5.13310884E-01
  5    5    5      B    5   --   7.19994550E+00  2.50667020E+00  3.99500086E-01  5.11653126E-01
  6    6    6      B    5   --   7.22454225E+00  2.49997152E+00  2.51359317E-02  5.12438185E-01
  7    7    7      B    5   --   7.54603588E+00  2.50453682E+00 -1.31868599E-01  5.14188182E-01
  8    8    8      B    5   --   7.21947278E+00  2.50579006E+00  3.91826917E-02  5.12376986E-01
  9    9    9      F    9   --   9.90173446E+01  9.86385148E+00 -3.22906583E-01  7.85315735E+00
  10   10   10     F    9   --   9.32548268E+01  1.00110023E+01  5.73317904E-01  7.83515077E+00
  11   11   11     F    9   --   9.90049497E+01  9.81070609E+00 -7.44521066E-01  7.85312536E+00
  12   12   12     F    9   --   9.64370072E+01  9.77781028E+00 -5.56477510E-01  7.82856777E+00
  13   13   13     F    9   --   1.07877190E+02  9.79840821E+00  8.02400760E-01  7.84661992E+00
  14   14   14     F    9   --   9.16128465E+01  9.86245546E+00  1.41649005E-01  7.83987626E+00
  15   15   15     F    9   --   1.03954619E+02  9.98830318E+00  3.59869524E-02  7.83703422E+00
  16   16   16     F    9   --   1.08726790E+02  9.80371649E+00 -1.51210198E-01  7.83523873E+00
  17   17   17     F    9   --   9.85878676E+01  9.66182572E+00 -9.62743605E-01  7.69425529E+00
  18   18   18     F    9   --   9.31862778E+01  9.82953537E+00 -9.75861018E-02  7.83513196E+00
  19   19   19     F    9   --   1.12546833E+02  9.82004328E+00  1.43660585E-01  7.83913755E+00
  20   20   20     F    9   --   1.00924772E+02  9.91337307E+00  2.14764022E-01  7.83751130E+00
  21   21   21     F    9   --   9.94661126E+01  9.73644682E+00 -3.03435688E-01  7.78806736E+00
  22   22   22     F    9   --   9.09551060E+01  9.82404366E+00 -7.17906759E-01  7.83526109E+00
  23   23   23     F    9   --   8.93451966E+01  9.79866356E+00 -1.02904391E-01  7.82368449E+00
  24   24   24     F    9   --   1.08009929E+02  9.81080390E+00  9.09041501E-01  7.84664370E+00
  25   25   25     F    9   --   1.01573482E+02  9.85493976E+00 -7.77852291E-02  7.85096079E+00
  26   26   26     F    9   --   1.05300614E+02  9.81283176E+00 -5.09316737E-01  7.83124298E+00
  27   27   27     F    9   --   1.01673560E+02  9.84255126E+00  2.79175542E-01  7.85128381E+00
  28   28   28     F    9   --   1.08783058E+02  9.90806344E+00 -2.40782986E-01  7.83553426E+00
  29   29   29     F    9   --   1.01945634E+02  9.82760044E+00 -1.99601719E-01  7.84405967E+00
  30   30   30     F    9   --   9.15837584E+01  1.00429099E+01  2.36915134E-01  7.84004070E+00
  31   31   31     F    9   --   9.08205502E+01  9.82554230E+00 -1.39591716E-01  7.83528829E+00
  32   32   32     F    9   --   9.63931834E+01  9.81155040E+00 -7.68488972E-01  7.82887482E+00
  33   33   33     F    9   --   9.86531721E+01  9.69568242E+00  6.49684089E-01  7.69425825E+00
  34   34   34     F    9   --   1.05918870E+02  9.76994484E+00 -4.67100947E-01  7.83156371E+00
  35   35   35     F    9   --   9.94547450E+01  9.78447442E+00 -1.15974099E-01  7.78886421E+00
  36   36   36     F    9   --   8.92534829E+01  9.89225956E+00  3.60249275E-02  7.82352174E+00
  37   37   37     F    9   --   1.12309303E+02  9.78475471E+00  3.92372127E-01  7.83920166E+00
  38   38   38     F    9   --   1.03902238E+02  9.82589511E+00 -1.39686166E-01  7.83704528E+00
  39   39   39     F    9   --   1.00908619E+02  9.83514004E+00 -6.41306843E-02  7.83756712E+00
  40   40   40     F    9   --   1.01864926E+02  9.84957547E+00  2.46157579E-01  7.84414277E+00
  41   41   41     Na   11  --   5.52410514E+01  1.01375348E+01 -3.72684311E-01  6.07747034E+00
  42   42   42     Na   11  --   5.52123685E+01  1.00973151E+01 -5.04140512E-01  6.07750667E+00
  43   43   43     Sb   51  --   1.11340862E+02  4.73256470E+01  4.10241627E-01  1.26493126E+01
  44   44   44     Sb   51  --   1.11633922E+02  4.70249221E+01  1.23863070E+00  1.26497680E+01
  45    --   --    ??   --  --   6.60228245E-01  2.38571524E-04  1.12149069E-01  2.39248261E-04
  46    --   --    ??   --  --   3.38360724E-01  1.08268706E-04  2.67936346E-03  1.08647939E-04
  47    --   --    ??   --  --   3.62964550E-01  1.26290514E-04  2.39169396E-02  1.26663011E-04
  48    --   --    ??   --  --   4.23927582E-01  1.27188587E-04  8.74907309E-03  1.27665407E-04
  49    --   --    ??   --  --   5.07694148E-01  1.02382389E-04  3.70360429E-02  1.02775909E-04
  50    --   --    ??   --  --   5.14185256E-01  1.03843386E-04  1.59308628E-02  1.04247933E-04
  51    --   --    ??   --  --   1.48034563E-01  3.15363288E-05 -3.70749282E-03  3.16181673E-05
------------------------------------------------------------------------------------------------
  Sum                            3.59797778E+03  4.49298103E+02 -5.73155889E-12  2.92000003E+02
```

The error bar is the root of the sum of the squares of the two changes in each element's mean. It covers the settings and the choice between these two functionals, and not the choice of how to divide space.

| Element | First run (e) | Lighter settings (e) | HSE06 (e) | ± |
| --- | --- | --- | --- | --- |
| Na | +0.923 | +0.922 | +0.923 | 0.001 |
| B | +2.510 | +2.503 | +2.487 | 0.017 |
| Sb | +2.314 | +2.314 | +2.350 | 0.036 |
| F | -0.830 | -0.828 | -0.826 | 0.002 |

Hirshfeld's rule divides space otherwise. It shares the density at each point among the atoms in proportion to their free, neutral densities, and usually gives smaller charges. Here it was applied to the smooth valence density of the first run.

```
* Integrated atomic properties
# Integrable properties 1 to 4
# Id   cp   ncp   Name  Z   mult     Volume            Pop             Lap          electrons
  1    1    1      B    5   --   9.29162928E+01  4.66850883E+00  6.88873797E+00  2.70071569E+00
  2    2    2      B    5   --   8.36287586E+01  4.70432784E+00  7.02589417E+00  2.73645058E+00
  3    3    3      B    5   --   8.32564596E+01  4.69501890E+00  7.04625429E+00  2.72664033E+00
  4    4    4      B    5   --   8.36261827E+01  4.71027374E+00  7.01871790E+00  2.73628248E+00
  5    5    5      B    5   --   8.32245660E+01  4.69595897E+00  7.04647864E+00  2.72660582E+00
  6    6    6      B    5   --   8.94004447E+01  4.69731610E+00  7.03517311E+00  2.72954131E+00
  7    7    7      B    5   --   9.28618202E+01  4.67463985E+00  6.88876765E+00  2.70150836E+00
  8    8    8      B    5   --   8.93763558E+01  4.69872691E+00  7.03428744E+00  2.72994691E+00
  9    9    9      F    9   --   6.94875498E+01  9.18861173E+00 -2.26222614E+00  7.16449857E+00
  10   10   10     F    9   --   6.73269444E+01  9.17291687E+00 -2.24213499E+00  7.14198909E+00
  11   11   11     F    9   --   6.94787559E+01  9.14932849E+00 -2.25719704E+00  7.16441030E+00
  12   12   12     F    9   --   6.64637485E+01  9.10838523E+00 -2.51041231E+00  7.11741539E+00
  13   13   13     F    9   --   7.32868213E+01  9.17284405E+00 -2.30599963E+00  7.13922571E+00
  14   14   14     F    9   --   6.26186333E+01  9.03607156E+00 -2.74380042E+00  7.06225398E+00
  15   15   15     F    9   --   7.25190934E+01  9.16973953E+00 -2.25790078E+00  7.13059638E+00
  16   16   16     F    9   --   7.36154252E+01  9.11910675E+00 -2.27662062E+00  7.12755754E+00
  17   17   17     F    9   --   7.07071765E+01  9.20519070E+00 -1.90093115E+00  7.18032217E+00
  18   18   18     F    9   --   6.73280296E+01  9.12511500E+00 -2.23789794E+00  7.14175401E+00
  19   19   19     F    9   --   7.47384909E+01  9.16471476E+00 -2.27934693E+00  7.14190278E+00
  20   20   20     F    9   --   7.10770463E+01  9.22999237E+00 -2.23027907E+00  7.14894453E+00
  21   21   21     F    9   --   6.84386325E+01  9.09288609E+00 -2.49531151E+00  7.11132367E+00
  22   22   22     F    9   --   6.48046408E+01  9.11701158E+00 -2.41593590E+00  7.13172891E+00
  23   23   23     F    9   --   6.13677230E+01  9.11017685E+00 -2.59732299E+00  7.12072600E+00
  24   24   24     F    9   --   7.33682981E+01  9.14257467E+00 -2.30248027E+00  7.14014188E+00
  25   25   25     F    9   --   6.77298626E+01  9.18112348E+00 -2.34231144E+00  7.14875356E+00
  26   26   26     F    9   --   7.17121578E+01  9.12306966E+00 -2.40036249E+00  7.13322295E+00
  27   27   27     F    9   --   6.77514786E+01  9.18380333E+00 -2.34445161E+00  7.14899951E+00
  28   28   28     F    9   --   7.36289739E+01  9.12187600E+00 -2.27677570E+00  7.12787229E+00
  29   29   29     F    9   --   6.86241292E+01  9.13668140E+00 -2.32218197E+00  7.13713183E+00
  30   30   30     F    9   --   6.25674091E+01  9.06265836E+00 -2.74974402E+00  7.06143043E+00
  31   31   31     F    9   --   6.47542277E+01  9.12958741E+00 -2.41651312E+00  7.13176308E+00
  32   32   32     F    9   --   6.64820893E+01  9.10627231E+00 -2.50872673E+00  7.11766881E+00
  33   33   33     F    9   --   7.07505759E+01  9.18905212E+00 -1.90201853E+00  7.18038978E+00
  34   34   34     F    9   --   7.19916756E+01  9.12766678E+00 -2.39227296E+00  7.13452856E+00
  35   35   35     F    9   --   6.84268577E+01  9.16827869E+00 -2.50164446E+00  7.11136950E+00
  36   36   36     F    9   --   6.13147907E+01  9.11306217E+00 -2.59815211E+00  7.12062718E+00
  37   37   37     F    9   --   7.46543846E+01  9.11812753E+00 -2.27553997E+00  7.14215846E+00
  38   38   38     F    9   --   7.24826442E+01  9.11001727E+00 -2.25185875E+00  7.13154884E+00
  39   39   39     F    9   --   7.10279826E+01  9.13399070E+00 -2.22308047E+00  7.14933150E+00
  40   40   40     F    9   --   6.85799556E+01  9.18175112E+00 -2.32621244E+00  7.13710652E+00
  41   41   41     Na   11  --   1.45216084E+02  1.07265561E+01  3.20220190E+00  6.77094773E+00
  42   42   42     Na   11  --   1.45107762E+02  1.07140651E+01  3.20197810E+00  6.77116099E+00
  43   43   43     Sb   51  --   1.99957260E+02  4.88818106E+01  6.38650174E+00  1.41964909E+01
  44   44   44     Sb   51  --   2.00299588E+02  4.86060071E+01  6.37265157E+00  1.41950156E+01
------------------------------------------------------------------------------------------------
  Sum                            3.59797778E+03  4.48964895E+02  1.28110855E-11  2.92000000E+02
```

critic2 took 19.9 s, reading the grids included, with 16 threads (AMD EPYC).

| Element | Valence | Mean N | Hirshfeld charge (e) | Bader charge (e) |
| --- | --- | --- | --- | --- |
| Na | 7 | 6.771 | +0.229 | +0.923 |
| B | 3 | 2.723 | +0.277 | +2.510 |
| Sb | 15 | 14.196 | +0.804 | +2.314 |
| F | 7 | 7.134 | -0.134 | -0.830 |

The nominal charges are oxidation states that were assumed with the composition, and not calculated, so they need not be this structure's. Against them the mean Bader charges are Na +0.92 for +1 (92%), B +2.51 for +3 (84%), Sb +2.31 for +3 (77%) and F -0.83 for -1 (83%).

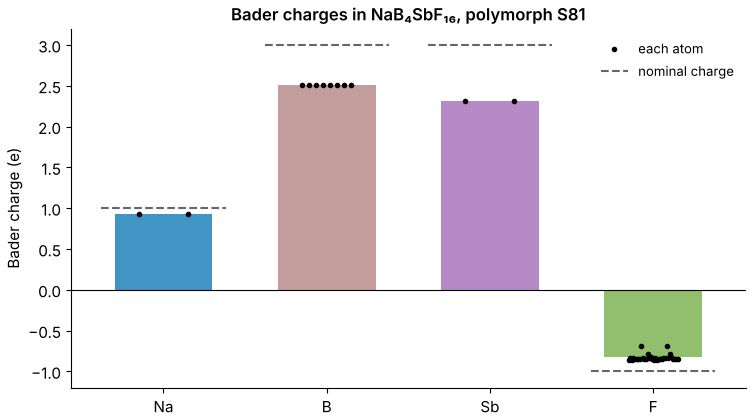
The Bader charge of each atom (dots) and each element's mean (bars), with the assumed nominal charges (dashed).

Neighbours are pairs with no third atom in the sphere that they span, and within 1.2 times either atom's nearest distance, with each distance scaled by the two covalent radii. A contact with under a fifth of the density of the densest one between the same elements is left out, as is one whose line dips twice. Along each pair's straight line the density of all electrons was interpolated, and its least value found. That lies close to the bond critical point of an unbent bond. It is low where closed shells touch, and higher where electrons are shared. Its place divides the distance into two radii.

| Pair | Distance (Å) | In the cell | Least density (e/Å³) | First radius (Å) | Second radius (Å) |
| --- | --- | --- | --- | --- | --- |
| B1–F7 | 1.340 | 1 | 1.380 | 0.44 | 0.90 |
| B7–F30 | 1.341 | 1 | 1.376 | 0.44 | 0.90 |
| B1–F8 | 1.342 | 1 | 1.365 | 0.44 | 0.90 |
| B7–F20 | 1.342 | 1 | 1.365 | 0.44 | 0.90 |
| B4–F10 | 1.348 | 1 | 1.343 | 0.44 | 0.90 |
| B2–F2 | 1.349 | 1 | 1.340 | 0.45 | 0.90 |
| B1–F5 | 1.352 | 1 | 1.328 | 0.45 | 0.91 |
| B7–F16 | 1.353 | 1 | 1.324 | 0.45 | 0.91 |
| B2–F31 | 1.356 | 1 | 1.311 | 0.45 | 0.91 |
| B4–F12 | 1.356 | 1 | 1.311 | 0.45 | 0.91 |
| B6–F11 | 1.356 | 1 | 1.311 | 0.45 | 0.91 |
| B8–F29 | 1.356 | 1 | 1.310 | 0.45 | 0.91 |
| B5–F21 | 1.360 | 1 | 1.302 | 0.45 | 0.91 |
| B3–F32 | 1.361 | 1 | 1.302 | 0.45 | 0.91 |
| B2–F1 | 1.369 | 1 | 1.265 | 0.45 | 0.92 |
| B4–F3 | 1.369 | 1 | 1.265 | 0.45 | 0.92 |
| B6–F17 | 1.381 | 1 | 1.221 | 0.46 | 0.93 |
| B8–F19 | 1.381 | 1 | 1.220 | 0.46 | 0.93 |
| B3–F14 | 1.393 | 1 | 1.174 | 0.46 | 0.93 |
| B5–F23 | 1.393 | 1 | 1.175 | 0.46 | 0.93 |
| B8–F26 | 1.408 | 1 | 1.124 | 0.46 | 0.94 |
| B6–F18 | 1.409 | 1 | 1.119 | 0.46 | 0.94 |
| B5–F24 | 1.413 | 1 | 1.091 | 0.47 | 0.95 |
| B3–F4 | 1.414 | 1 | 1.088 | 0.47 | 0.95 |
| B3–F6 | 1.452 | 1 | 0.968 | 0.48 | 0.97 |
| B5–F22 | 1.454 | 1 | 0.961 | 0.48 | 0.97 |
| B6–F15 | 1.478 | 1 | 0.879 | 0.49 | 0.99 |
| B8–F28 | 1.478 | 1 | 0.878 | 0.49 | 0.99 |
| B2–F27 | 1.593 | 1 | 0.649 | 0.51 | 1.08 |
| B4–F13 | 1.595 | 1 | 0.645 | 0.51 | 1.08 |
| B7–F22 | 1.720 | 1 | 0.466 | 0.57 | 1.15 |
| B1–F6 | 1.725 | 1 | 0.460 | 0.57 | 1.16 |
| Sb1–F25 | 1.879 | 1 | 0.966 | 0.98 | 0.90 |
| Sb2–F9 | 1.879 | 1 | 0.967 | 0.96 | 0.92 |
| Sb2–F13 | 2.082 | 1 | 0.580 | 1.06 | 1.02 |
| Sb1–F27 | 2.084 | 1 | 0.579 | 1.06 | 1.02 |
| Sb1–F28 | 2.205 | 1 | 0.411 | 1.12 | 1.08 |
| Sb2–F15 | 2.207 | 1 | 0.409 | 1.13 | 1.08 |
| Na2–F31 | 2.291 | 1 | 0.117 | 1.05 | 1.24 |
| Na1–F12 | 2.298 | 1 | 0.115 | 1.06 | 1.24 |
| Na1–F2 | 2.314 | 1 | 0.109 | 1.06 | 1.25 |
| Na1–F9 | 2.316 | 1 | 0.104 | 1.09 | 1.23 |
| Na2–F25 | 2.319 | 1 | 0.103 | 1.09 | 1.23 |
| Na2–F10 | 2.323 | 1 | 0.106 | 1.07 | 1.25 |
| Na1–F8 | 2.351 | 1 | 0.093 | 1.08 | 1.27 |
| Na2–F20 | 2.352 | 1 | 0.093 | 1.08 | 1.27 |
| Na1–F19 | 2.359 | 1 | 0.094 | 1.09 | 1.27 |
| Na2–F17 | 2.359 | 1 | 0.094 | 1.09 | 1.27 |
| Na2–F29 | 2.383 | 1 | 0.085 | 1.10 | 1.29 |
| Na1–F11 | 2.385 | 1 | 0.084 | 1.10 | 1.29 |
| Na1–F30 | 2.428 | 1 | 0.077 | 1.12 | 1.31 |
| Na2–F7 | 2.430 | 1 | 0.077 | 1.12 | 1.31 |
| Na2–F32 | 2.511 | 1 | 0.061 | 1.16 | 1.36 |
| Na1–F21 | 2.519 | 1 | 0.060 | 1.16 | 1.36 |

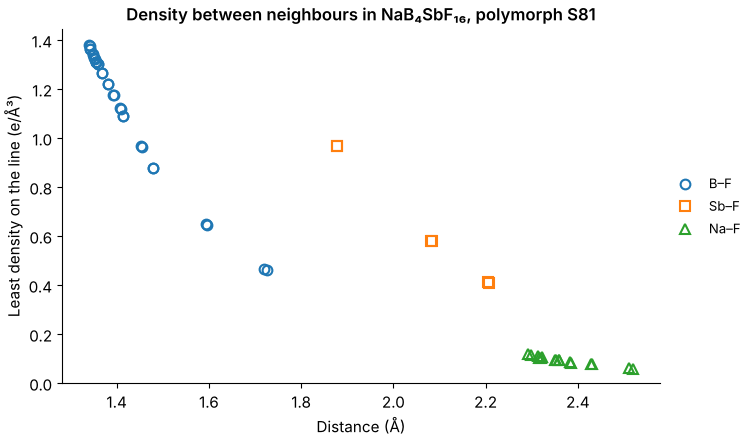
The least electron density on the straight line between each pair of neighbours, against their distance.

This is the density in e/Å³ along the densest contact of each pair of elements, against the share of the way from the first atom to the second.

| Share | B–F, 1.34 Å | Sb–F, 1.88 Å | Na–F, 2.29 Å |
| --- | --- | --- | --- |
| 0.15 | 12.8 | 41.5 | 11.7 |
| 0.20 | 4.52 | 26.9 | 4.88 |
| 0.25 | 2.09 | 15.7 | 1.98 |
| 0.30 | 1.45 | 7.74 | 0.811 |
| 0.35 | 1.39 | 3.71 | 0.35 |
| 0.40 | 1.55 | 1.92 | 0.173 |
| 0.45 | 1.83 | 1.2 | 0.119 |
| 0.50 | 2.22 | 0.976 | 0.132 |
| 0.55 | 2.76 | 1.02 | 0.202 |
| 0.60 | 3.52 | 1.29 | 0.347 |
| 0.65 | 4.58 | 1.81 | 0.637 |
| 0.70 | 6.03 | 2.71 | 1.22 |
| 0.75 | 7.87 | 4.17 | 2.33 |
| 0.80 | 10.1 | 6.44 | 4.42 |
| 0.85 | 14.6 | 9.49 | 7.97 |

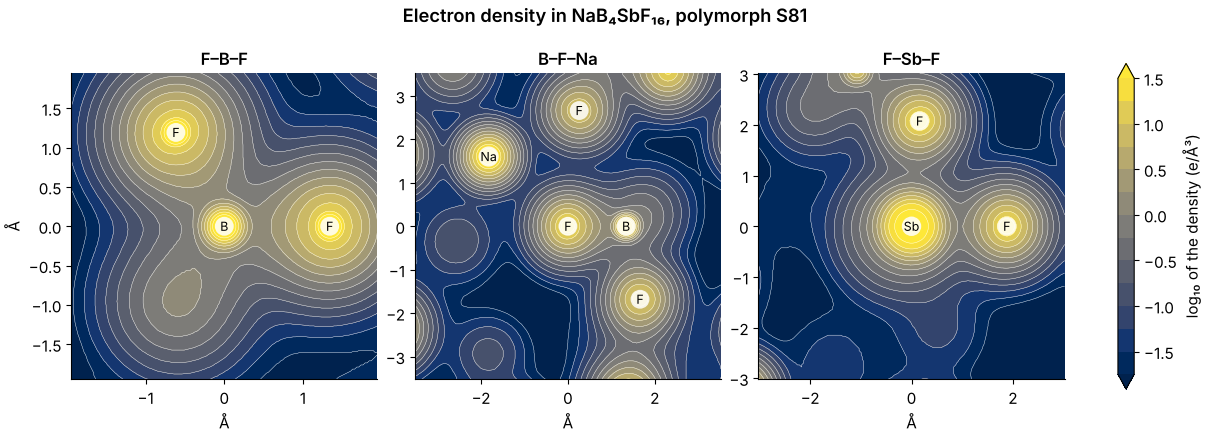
The density of all electrons in planes through F–B–F, B–F–Na and F–Sb–F, with contours a quarter of a decade apart. Atoms within 0.35 Å of a plane are labelled.

The electron localisation function, ELF, is near 1 where electrons pair, 0.5 in a uniform gas, and near 0 between closed shells. It was found from the smooth valence orbitals on a grid of 48×50×60 points, so it is only qualitative near a nucleus, and means nothing inside the cores. These are its values along the same lines.

| Share | B–F | Sb–F | Na–F |
| --- | --- | --- | --- |
| 0.25 | 0.41 | 0.03 | 0.32 |
| 0.30 | 0.62 | 0.09 | 0.33 |
| 0.35 | 0.76 | 0.17 | 0.17 |
| 0.40 | 0.82 | 0.24 | 0.04 |
| 0.45 | 0.85 | 0.28 | 0.01 |
| 0.50 | 0.85 | 0.33 | 0.05 |
| 0.55 | 0.85 | 0.43 | 0.27 |
| 0.60 | 0.83 | 0.60 | 0.59 |
| 0.65 | 0.80 | 0.73 | 0.76 |
| 0.70 | 0.74 | 0.79 | 0.83 |
| 0.75 | 0.66 | 0.77 | 0.85 |

| Pair | Mean ELF where the density is least |
| --- | --- |
| B–F | 0.62 |
| Sb–F | 0.25 |
| Na–F | 0.01 |

Only the outer shell of B counts in this ELF, which raises it beside that element even where a bond is ionic. A high value there doesn't show covalent bonding.

Its maxima above 0.6 that lie over 0.45 Å from every nucleus mark bonding pairs, lone pairs, or the closed outer shell of an anion or a cation. One this close to a heavy atom can lie inside its core. In a void with almost no density the function is unreliable. Those over 0.5 Å beyond the nearest atom's covalent radius aren't listed. This is the highest beside each site.

| Nearest site | ELF | Fractional position | Distance (Å) | Next nearest | Its distance (Å) |
| --- | --- | --- | --- | --- | --- |
| F22 | 0.87 | 0.604 0.740 0.333 | 0.55 | B5 | 1.71 |
| F6 | 0.87 | 0.396 0.280 0.667 | 0.54 | B3 | 1.72 |
| F4 | 0.87 | 0.188 0.280 0.950 | 0.55 | B3 | 1.69 |
| F24 | 0.87 | 0.812 0.700 0.050 | 0.56 | B5 | 1.68 |
| F14 | 0.87 | 0.479 0.980 0.833 | 0.56 | B3 | 1.68 |
| F27 | 0.87 | 0.146 0.640 0.833 | 0.55 | B2 | 1.81 |
| F26 | 0.87 | 0.271 0.980 0.450 | 0.54 | B8 | 1.69 |
| F18 | 0.87 | 0.729 0.000 0.550 | 0.58 | B6 | 1.73 |
| F5 | 0.86 | 0.208 0.040 0.667 | 0.58 | B1 | 1.65 |
| F16 | 0.86 | 0.792 0.940 0.333 | 0.57 | B7 | 1.62 |
| F13 | 0.86 | 0.875 0.340 0.167 | 0.52 | B4 | 1.88 |
| F23 | 0.86 | 0.500 0.000 0.183 | 0.54 | B5 | 1.71 |
| F12 | 0.86 | 0.625 0.200 0.200 | 0.55 | B4 | 1.64 |
| F20 | 0.86 | 0.771 0.740 0.517 | 0.57 | B7 | 1.63 |
| F10 | 0.86 | 0.646 0.500 0.967 | 0.56 | B4 | 1.69 |
| F31 | 0.86 | 0.375 0.780 0.800 | 0.55 | B2 | 1.62 |
| F2 | 0.86 | 0.333 0.480 0.033 | 0.53 | B2 | 1.68 |
| F28 | 0.86 | 0.021 0.860 0.567 | 0.55 | B8 | 1.70 |
| F7 | 0.86 | 0.958 0.360 0.767 | 0.55 | B1 | 1.68 |
| F8 | 0.86 | 0.188 0.380 0.483 | 0.57 | B1 | 1.68 |
| F30 | 0.86 | 0.042 0.620 0.233 | 0.54 | B7 | 1.68 |
| F1 | 0.86 | 0.104 0.840 0.050 | 0.53 | B2 | 1.65 |
| F15 | 0.86 | 0.979 0.140 0.433 | 0.53 | B6 | 1.66 |
| F21 | 0.86 | 0.542 0.620 0.133 | 0.55 | B5 | 1.66 |
| F32 | 0.86 | 0.542 0.280 0.900 | 0.52 | B3 | 1.68 |
| F29 | 0.86 | 0.438 0.700 0.600 | 0.57 | B8 | 1.68 |
| F3 | 0.86 | 0.917 0.140 0.967 | 0.54 | B4 | 1.62 |
| F17 | 0.86 | 0.812 0.360 0.550 | 0.58 | B6 | 1.68 |
| F19 | 0.86 | 0.208 0.620 0.450 | 0.54 | B8 | 1.64 |
| F11 | 0.86 | 0.625 0.360 0.367 | 0.56 | B6 | 1.68 |
| F9 | 0.86 | 0.271 0.280 0.183 | 0.55 | Sb2 | 2.14 |
| F25 | 0.85 | 0.708 0.740 0.783 | 0.55 | Sb1 | 2.14 |
| B4 | 0.85 | 0.729 0.360 0.000 | 0.67 | F10 | 0.68 |
| B7 | 0.85 | 0.833 0.700 0.417 | 0.63 | F20 | 0.71 |
| B3 | 0.85 | 0.458 0.240 0.850 | 0.65 | F32 | 0.71 |
| B2 | 0.85 | 0.333 0.700 0.900 | 0.67 | F31 | 0.70 |
| B1 | 0.85 | 0.188 0.280 0.583 | 0.66 | F8 | 0.70 |
| B6 | 0.85 | 0.667 0.260 0.467 | 0.67 | F11 | 0.70 |
| Sb2 | 0.82 | 0.167 0.900 0.200 | 1.45 | F1 | 2.10 |
| Sb1 | 0.82 | 0.833 0.080 0.800 | 1.42 | F3 | 2.12 |

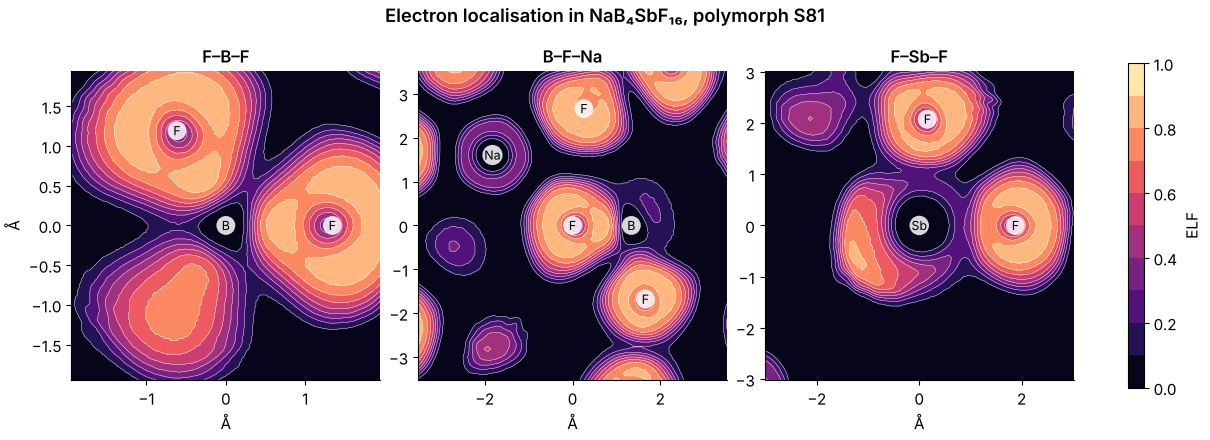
The electron localisation function of the valence electrons in planes through F–B–F, B–F–Na and F–Sb–F. Atoms within 0.35 Å of a plane are labelled, and values inside their cores mean nothing. Any specks or ragged edges where the density is low are numerical noise.

VASP averages an electron's electrostatic energy in the smooth density over a small sphere round each nucleus. Between atoms of one element, a lower energy tends to bind the core electrons more tightly. It isn't a core level, which also feels exchange and correlation, and the true shape of the atom's own shells inside its sphere. So calculated core levels can split by more or less. These are VASP's values in eV, with the atoms in order of atomic number.

```
 average (electrostatic) potential at core
       1 -34.5007       2 -33.9698       3 -34.5941       4 -33.9731       5 -34.5915
       6 -34.3266       7 -34.4866       8 -34.3148       9-121.6995      10-121.5521
      11-121.6992      12-122.7229      13-122.2088      14-122.9774      15-122.0262
      16-122.0924      17-121.7935      18-121.5504      19-121.8511      20-121.5913
      21-122.6483      22-122.4175      23-122.7143      24-122.1884      25-122.0002
      26-122.3010      27-121.9932      28-122.0841      29-122.0171      30-122.9849
      31-122.4135      32-122.7131      33-121.7901      34-122.2716      35-122.6429
      36-122.7122      37-121.8439      38-122.0045      39-121.5869      40-122.0231
      41 -51.1697      42 -51.1685      43 -92.9623      44 -92.9717
```

| Site | Energy at the core (eV) | Below the element's mean (eV) | Madelung potential of the Bader charges (V) | Of the nominal charges (V) |
| --- | --- | --- | --- | --- |
| Na1 | -51.170 | 0.00 | -12.38 | -14.51 |
| Na2 | -51.169 | 0.00 | -12.37 | -14.51 |
| B1 | -34.501 | +0.16 | -30.40 | -36.19 |
| B2 | -33.970 | -0.37 | -31.40 | -37.56 |
| B3 | -34.594 | +0.25 | -29.65 | -35.16 |
| B4 | -33.973 | -0.37 | -31.39 | -37.56 |
| B5 | -34.592 | +0.25 | -29.64 | -35.16 |
| B6 | -34.327 | -0.02 | -30.50 | -36.28 |
| B7 | -34.487 | +0.14 | -30.41 | -36.19 |
| B8 | -34.315 | -0.03 | -30.50 | -36.28 |
| Sb1 | -92.962 | 0.00 | -19.41 | -24.97 |
| Sb2 | -92.972 | 0.00 | -19.39 | -24.96 |
| F1 | -121.700 | -0.46 | +14.89 | +18.02 |
| F2 | -121.552 | -0.61 | +12.60 | +14.55 |
| F3 | -121.699 | -0.46 | +14.88 | +18.01 |
| F4 | -122.723 | +0.56 | +14.78 | +17.95 |
| F5 | -122.209 | +0.05 | +15.52 | +18.79 |
| F6 | -122.977 | +0.82 | +16.83 | +20.11 |
| F7 | -122.026 | -0.13 | +13.78 | +16.20 |
| F8 | -122.092 | -0.07 | +13.54 | +15.88 |
| F9 | -121.793 | -0.37 | +6.20 | +8.75 |
| F10 | -121.550 | -0.61 | +12.60 | +14.55 |
| F11 | -121.851 | -0.31 | +13.71 | +16.11 |
| F12 | -121.591 | -0.57 | +12.93 | +15.08 |
| F13 | -122.648 | +0.49 | +12.17 | +15.24 |
| F14 | -122.418 | +0.26 | +15.31 | +18.60 |
| F15 | -122.714 | +0.55 | +14.23 | +17.40 |
| F16 | -122.188 | +0.03 | +15.49 | +18.75 |
| F17 | -122.000 | -0.16 | +14.90 | +17.59 |
| F18 | -122.301 | +0.14 | +14.44 | +17.53 |
| F19 | -121.993 | -0.17 | +14.90 | +17.59 |
| F20 | -122.084 | -0.08 | +13.55 | +15.88 |
| F21 | -122.017 | -0.14 | +14.74 | +17.46 |
| F22 | -122.985 | +0.83 | +16.85 | +20.13 |
| F23 | -122.413 | +0.25 | +15.30 | +18.59 |
| F24 | -122.713 | +0.55 | +14.79 | +17.96 |
| F25 | -121.790 | -0.37 | +6.19 | +8.74 |
| F26 | -122.272 | +0.11 | +14.42 | +17.50 |
| F27 | -122.643 | +0.48 | +12.19 | +15.25 |
| F28 | -122.712 | +0.55 | +14.22 | +17.40 |
| F29 | -121.844 | -0.32 | +13.71 | +16.10 |
| F30 | -122.004 | -0.16 | +13.75 | +16.17 |
| F31 | -121.587 | -0.57 | +12.93 | +15.08 |
| F32 | -122.023 | -0.14 | +14.76 | +17.47 |

The Madelung potentials are Ewald sums over point charges at the other nuclei. A higher one binds electrons more tightly, but it leaves out the atom's own charge and the shapes of its neighbours, so it need not follow small shifts. Their energy, E = ½ Σ qV, is -12.43 eV per atom with the Bader charges and -17.96 with the nominal ones.

## Elastic constants of NaB4SbF16, polymorph S81

The elastic tensor says how hard the crystal is to deform in each way, and so whether it is mechanically stable, how stiff a polycrystal or a film of it would be, and how fast sound travels in it. It is found here by straining the cell a little, relaxing the atoms and reading the stress.

### The set-up

The calculations are in VASP, with the projector augmented-wave method, plane waves up to 600 eV and r²SCAN+rVV10. The cell has 44 atoms, and its k-mesh is 3×3×2, centred on Γ. There is no spin polarisation or spin–orbit coupling. Every distorted cell keeps that mesh and the same Fourier grids, of which the finer is 192×216×250, so that the errors of the grids cancel between cells. VASP calculates one fixed geometry at a time, which is called a point, and a quasi-Newton optimiser outside it moves the atoms between points, with a first guess at the curvatures that it corrects as it goes. The first point of a run starts from rough orbitals in PBE.

These settings move the minimum a little, so the cell was relaxed again, from where an earlier relaxation had ended, and then the atoms alone. The points' volumes were 533.17, 522.57, 532.95, 532.95, 532.95, 532.95, 532.95, 532.95, 532.95, 532.95, 532.95, 532.95, 532.95 and 532.95 Å³. The second is a deliberate change, which tests the stress against the energy. A soft crystal's stress depends strongly on where its atoms sit, so the limit on forces is 3 meV/Å, or 6 after eight points. VASP's input for the last of these points was:

```
ENCUT = 600
PREC = Normal
LASPH = True
GGA_COMPAT = False
LMAXMIX = 6
LREAL = False
ISIF = 2
ALGO = Normal
EDIFF = 2.2e-06
NELM = 100
NELMIN = 14
NBANDS = 186
ISMEAR = 0
SIGMA = 0.03
NGXF = 192
NGYF = 216
NGZF = 250
NGX = 48
NGY = 54
NGZ = 64
AMIX = 0.4
AMIX_MAG = 0.6
BMIX_MAG = 0.3
AMIN = 0.1
METAGGA = R2SCAN
LUSE_VDW = True
IVDW_NL = 2
BPARAM = 11.95
CPARAM = 0.0093
```

At the first point the electrons settled in these cycles, whose columns are the step, the energy in eV, its change, the change of the band energy, the number of evaluations, and the residuals of the orbitals and of the density:

```
DAV:   1    -0.336172107061E+03   -0.33617E+03   -0.75940E+00  6780   0.228E+01    0.246E+00
DAV:   2    -0.336064327460E+03    0.10778E+00   -0.45874E-01  7260   0.654E+00    0.112E+00
DAV:   3    -0.336064324787E+03    0.26723E-05   -0.13686E-01  7530   0.262E+00    0.615E-01
DAV:   4    -0.336064602259E+03   -0.27747E-03   -0.11589E-02  7800   0.975E-01    0.337E-01
DAV:   5    -0.336064896631E+03   -0.29437E-03   -0.27522E-03  7215   0.505E-01    0.109E-01
DAV:   6    -0.336064699000E+03    0.19763E-03   -0.83166E-04  7770   0.299E-01    0.290E-02
DAV:   7    -0.336064692918E+03    0.60821E-05   -0.76290E-05  7575   0.477E-02    0.190E-02
DAV:   8    -0.336064684921E+03    0.79974E-05   -0.13841E-05  5940   0.317E-02    0.634E-03
DAV:   9    -0.336064681912E+03    0.30088E-05   -0.44035E-06  3435   0.183E-02    0.150E-03
DAV:  10    -0.336064682083E+03   -0.17070E-06   -0.13768E-06  3300   0.200E-02
```

For each point the next listing has VASP's last cycle, its energy in eV and its stress, and then the largest force. The stress is in kbar, in the order xx, yy, zz, xy, yz, zx, and is positive in compression. Below, stresses are multiplied by −0.1, to be in GPa and positive in tension, and are put in the order xx, yy, zz, yz, xz, xy.

```
point 1
DAV:  10    -0.336064682083E+03   -0.17070E-06   -0.13768E-06  3300   0.200E-02
   1 F= -.33606468E+03 E0= -.33606468E+03  d E =-.153860E-24
  in kB      -3.98302    -4.13955    -4.21244    -0.12355    -0.07047     0.17935
  largest force 40.1 meV/Å
point 2
DAV:  10    -0.336046003490E+03   -0.16471E-05   -0.11038E-06  3120   0.111E-02
   1 F= -.33604600E+03 E0= -.33604600E+03  d E =-.887005E-21
  in kB       0.95047     0.68479     0.54076    -0.08922     0.11951     0.20881
  largest force 41.5 meV/Å
point 3
DAV:  10    -0.336065103095E+03   -0.19044E-05   -0.92681E-07  2850   0.104E-02
   1 F= -.33606510E+03 E0= -.33606510E+03  d E =-.464515E-13
  in kB      -3.88647    -3.91329    -3.92740    -0.03283     0.00501    -0.02922
  largest force 11.5 meV/Å
point 4
DAV:   5    -0.336065103191E+03    0.23345E-07   -0.28543E-07  2700   0.853E-03
   1 F= -.33606510E+03 E0= -.33606510E+03  d E =-.698176E-13
  in kB      -3.85346    -3.88179    -3.89126    -0.03295     0.00614    -0.02836
  largest force 11.2 meV/Å
point 5
DAV:   9    -0.336064965186E+03    0.29038E-06   -0.43073E-06  3870   0.183E-02
   1 F= -.33606497E+03 E0= -.33606497E+03  d E =-.732045E-13
  in kB      -3.73255    -3.83340    -3.85784     0.03756     0.00822    -0.02028
  largest force 14.3 meV/Å
point 6
DAV:   9    -0.336065402304E+03   -0.31640E-06   -0.33924E-06  3510   0.984E-03
   1 F= -.33606540E+03 E0= -.33606540E+03  d E =-.122376E-12
  in kB      -3.76165    -3.78220    -3.82251     0.01718     0.01357    -0.05320
  largest force 4.5 meV/Å
point 7
DAV:   8    -0.336065449115E+03    0.88369E-06   -0.31606E-06  3600   0.233E-02
   1 F= -.33606545E+03 E0= -.33606545E+03  d E =-.145536E-12
  in kB      -3.84212    -3.91855    -3.97383     0.06965     0.05658    -0.03772
  largest force 3.2 meV/Å
point 8
DAV:  14    -0.336065132110E+03   -0.32720E-07   -0.20714E-07  2385   0.738E-03
   1 F= -.33606513E+03 E0= -.33606513E+03  d E =-.316749E-12
  in kB      -4.00676    -4.20706    -4.21904     0.07798     0.10266    -0.00182
  largest force 9.8 meV/Å
point 9
DAV:  14    -0.336065463105E+03   -0.15152E-07   -0.14923E-07  2370   0.584E-03
   1 F= -.33606546E+03 E0= -.33606546E+03  d E =-.133559E-11
  in kB      -3.88693    -3.98772    -4.01221     0.03557     0.05859    -0.02955
  largest force 5.7 meV/Å
point 10
DAV:  14    -0.336065499513E+03   -0.12140E-07   -0.11955E-07  2385   0.502E-03
   1 F= -.33606550E+03 E0= -.33606550E+03  d E =-.810961E-11
  in kB      -3.86628    -3.99156    -3.99736     0.01199     0.05720    -0.03639
  largest force 3.7 meV/Å
point 11
DAV:  14    -0.336065503769E+03   -0.11929E-07   -0.11985E-07  2340   0.634E-03
   1 F= -.33606550E+03 E0= -.33606550E+03  d E =-.239002E-38
  in kB      -3.84800    -3.93900    -3.96839     0.01484     0.04688    -0.05616
  largest force 5.2 meV/Å
point 12
DAV:  14    -0.336065509743E+03   -0.23228E-07   -0.16581E-07  2385   0.611E-03
   1 F= -.33606551E+03 E0= -.33606551E+03  d E =-.222314E-37
  in kB      -3.83836    -3.90181    -3.93308     0.02487     0.04006    -0.05085
  largest force 6.5 meV/Å
point 13
DAV:  14    -0.336065512781E+03   -0.18907E-07   -0.19484E-07  2355   0.643E-03
   1 F= -.33606551E+03 E0= -.33606551E+03  d E =-.234564E-36
  in kB      -3.83291    -3.93073    -3.96506     0.00027     0.06043    -0.04348
  largest force 4.7 meV/Å
point 14
DAV:  14    -0.336065512853E+03   -0.20846E-08   -0.27596E-08  2220   0.229E-03
   1 F= -.33606551E+03 E0= -.33606551E+03  d E =-.592097E-36
  in kB      -3.83137    -3.92920    -3.96345     0.00010     0.06045    -0.04342
  largest force 2.2 meV/Å
```

The last point's cell, and its atoms' positions in Å and forces in eV/Å, follow. The atoms are in the order 8 B, 32 F, 2 Na and 2 Sb.

```
  volume of cell :      532.95
      direct lattice vectors                 reciprocal lattice vectors
     7.582420506 -0.003049680 -0.000984074     0.131859984 -0.051929419 -0.024174032
     2.989116691  7.589865260  0.000313634     0.000049223  0.131736457 -0.028983073
     2.499351835  2.036136175  9.259072994     0.000014013 -0.000009982  0.108000585

 POSITION                                       TOTAL-FORCE (eV/Angst)
 -----------------------------------------------------------------------------------
      3.51215      3.29086      6.03212         0.000051     -0.000168      0.000086
      6.40059      7.23378      8.78982         0.000165      0.000109     -0.000162
      5.75466      3.21611      7.85798        -0.000280     -0.000021      0.000109
      6.65723      2.26266      0.47623        -0.000156      0.000071      0.000127
      7.30239      6.28066      1.40931         0.000093     -0.000332     -0.000350
      7.53835      2.64233      4.60407        -0.000147      0.000135     -0.000110
      9.54545      6.20666      3.23445        -0.000140     -0.000067     -0.000095
      5.51787      6.85426      4.66240         0.000020     -0.000010     -0.000099
      3.75331      6.45853      0.04295        -0.000933     -0.001018      0.000106
      3.98342      4.21628      0.45240         0.000741     -0.000014     -0.000041
      9.30622      3.03876      9.22139         0.000266      0.000020      0.001130
      4.80253      3.53303      8.85199        -0.000102     -0.000996     -0.000042
      3.18312      2.06976      6.51397        -0.000770     -0.000099      0.000294
      5.13169      3.46461      6.56580         0.000170     -0.000386      0.000451
      2.93526      4.34366      6.63016        -0.000423     -0.000848     -0.000729
      3.70128      3.36666      4.70550        -0.000254     -0.000141      0.000536
      3.00305      2.45601      2.12023        -0.000339      0.000332     -0.001139
      9.07346      5.28124      8.81491        -0.000264     -0.000582     -0.000882
      6.57504      3.27376      3.88829         0.000185     -0.000933      0.000444
      5.76042      2.33473      1.49078        -0.000166      0.000424     -0.000404
      8.06066      2.54670      1.17834        -0.000778      0.000586      0.000280
      6.06471      1.86038      7.93160         0.000863     -0.000171      0.000143
      8.51121      2.00571      3.69121         0.000623      0.000513      0.000273
      9.87343      7.42794      2.75252         0.000624     -0.000202     -0.000758
      8.26836      3.49347      5.40975        -0.000357      0.000504      0.001484
      7.02937      1.58778      5.38799         0.001044     -0.000220      0.000285
      4.78814      6.00425      3.85514         0.001149     -0.000515      0.000317
      9.35683      6.13068      4.56109         0.000034      0.000594     -0.000462
      6.19548      5.49382      1.34576        -0.000132      0.000574      0.000224
      7.92474      6.03281      2.70161         0.000881     -0.000225     -0.000281
      6.99053      7.63617      1.33581        -0.000352     -0.000104     -0.000451
      8.25560      5.96571      0.41571        -0.001192     -0.000087     -0.000250
     10.05354      7.04092      7.14789         0.000202      0.000178     -0.000310
      6.02720      7.90972      3.88000        -0.001704      0.000486     -0.000778
      4.99619      6.95034      8.08880         0.000409     -0.000827     -0.000026
      4.54442      7.48980      5.57565         0.000080     -0.000225      0.000529
      6.48061      6.22182      5.37791         0.001133      0.000998     -0.000299
      2.53937      5.15716      2.63675         0.000601      0.000445      0.000568
      7.29654      7.15919      7.77481        -0.000257      0.000604      0.000368
      6.86267      4.00151      7.92036        -0.000479      0.000228      0.000310
      4.66393      3.98140      2.65158         0.000610      0.000123      0.000011
      8.39560      5.51422      6.61355        -0.000263     -0.000228      0.000271
     11.29526      8.43045      7.38666         0.001055      0.001927     -0.000147
      1.76184      1.06622      1.88023        -0.001514     -0.000435     -0.000533
 -----------------------------------------------------------------------------------
    total drift:                                0.007194     -0.000569     -0.005641
```

This is the unstrained structure of polymorph S81. Reduced by its symmetry, with the conventional cell in Å and degrees and one atom of each site, it is:

```
P-1; a 7.582, b 8.157, c 9.804, α 73.3, β 75.2, γ 68.5
Na 2i 0.342 0.956 0.286
B 2i 0.144 0.767 0.651
B 2i 0.253 0.207 0.949
B 2i 0.399 0.705 0.848
B 2i 0.743 0.724 0.497
Sb 2i 0.871 0.406 0.797
F 2i 0.156 0.358 0.004
F 2i 0.293 0.051 0.049
F 2i 0.233 0.718 0.956
F 2i 0.152 0.593 0.703
F 2i 0.336 0.775 0.709
F 2i 0.999 0.889 0.716
F 2i 0.197 0.816 0.508
F 2i 0.215 0.771 0.229
F 2i 0.601 0.827 0.420
F 2i 0.600 0.773 0.161
F 2i 0.900 0.810 0.127
F 2i 0.509 0.524 0.856
F 2i 0.926 0.666 0.398
F 2i 0.776 0.812 0.584
F 2i 0.712 0.562 0.582
F 2i 0.497 0.194 0.145
Na has 8 F at 2.29–2.52 Å; B has 3 or 4 F at 1.34–1.60 Å; Sb has 3 F at 1.88–2.21 Å.
```

Tensors and directions refer to the frame that has x along a and y in the plane of a and b. In it the conventional cell's vectors, in Å, are:

```
a = 7.5824 -0.0030 -0.0010
b = 2.9891 7.5899 0.0003
c = 2.4994 2.0361 9.2591
```

### The strained cells

Hooke's law in Voigt's notation is σ = C ε, where the indices 1 to 6 stand for xx, yy, zz, yz, xz and xy, and a shear is the engineering strain, twice the tensor's entry. The symmetry of this cell leaves 21 independent constants. Each strain gives six stresses, and 6 strains fix them all. Each is taken with both signs, and half the difference of the two stresses is used, which cancels the stress at rest and the term of second order. In each run the first point has the atoms carried along by the strain, and the later ones relax them at a fixed cell. The last geometry is calculated again, from its own orbitals, since the stress settles later than the energy. The forces' change between such repeats is their noise, and can take them a little over the limit.

Strain 1 is ε₁ = 1%.

```
point 1
DAV:   9    -0.336039632568E+03    0.18740E-05   -0.15146E-05  5205   0.243E-02
   1 F= -.33603963E+03 E0= -.33603963E+03  d E =-.396761E-21
  in kB     -19.58031   -11.63035   -11.00608    -0.37194    -0.27564    -0.04951
  largest force 328.8 meV/Å
point 2
DAV:  11    -0.336058883082E+03    0.41407E-06   -0.92963E-07  3300   0.108E-02
   1 F= -.33605888E+03 E0= -.33605888E+03  d E =-.100781E-10
  in kB      -7.52896    -5.77919    -5.84572     0.28885    -0.07254     0.05185
  largest force 24.4 meV/Å
point 3
DAV:   9    -0.336059215333E+03   -0.83123E-06   -0.80709E-06  3945   0.172E-02
   1 F= -.33605922E+03 E0= -.33605922E+03  d E =-.409689E-37
  in kB      -7.53289    -5.13264    -5.65002     0.61374     0.02079    -0.00516
  largest force 16.9 meV/Å
point 4
DAV:   9    -0.336059304219E+03    0.24160E-06   -0.40418E-06  3495   0.172E-02
   1 F= -.33605930E+03 E0= -.33605930E+03  d E =-.499176E-32
  in kB      -7.71966    -5.37956    -5.91421     0.52297     0.06270     0.00520
  largest force 9.1 meV/Å
point 5
DAV:  14    -0.336059315963E+03   -0.16084E-07   -0.17781E-07  2385   0.599E-03
   1 F= -.33605932E+03 E0= -.33605932E+03  d E =-.131085E-29
  in kB      -7.83509    -5.47588    -5.78653     0.48245    -0.04552    -0.00057
  largest force 5.5 meV/Å
point 6
DAV:  14    -0.336059357475E+03   -0.15294E-07   -0.31425E-07  2370   0.872E-03
   1 F= -.33605936E+03 E0= -.33605936E+03  d E =-.680949E-28
  in kB      -7.75930    -5.43328    -5.86996     0.53377    -0.01099     0.00623
  largest force 6.0 meV/Å
point 7
DAV:  14    -0.336059346807E+03   -0.24997E-07   -0.21204E-07  2385   0.764E-03
   1 F= -.33605935E+03 E0= -.33605935E+03  d E =-.121761E-27
  in kB      -7.74518    -5.37694    -5.77428     0.55277    -0.00298     0.02509
  largest force 5.8 meV/Å
point 8
DAV:  14    -0.336059367196E+03   -0.16047E-07   -0.18793E-07  2340   0.539E-03
   1 F= -.33605937E+03 E0= -.33605937E+03  d E =-.693844E-32
  in kB      -7.80032    -5.43211    -5.81529     0.47035    -0.02863    -0.00585
  largest force 4.8 meV/Å
point 9
DAV:  14    -0.336059388770E+03   -0.11456E-07   -0.20389E-07  2385   0.776E-03
   1 F= -.33605939E+03 E0= -.33605939E+03  d E =-.214048E-27
  in kB      -7.81096    -5.46555    -5.83682     0.53769     0.00984     0.03047
  largest force 4.3 meV/Å
point 10
DAV:  14    -0.336059388990E+03    0.35143E-08   -0.13241E-08  2355   0.198E-03
   1 F= -.33605939E+03 E0= -.33605939E+03  d E =-.216558E-27
  in kB      -7.81013    -5.46566    -5.83652     0.53782     0.00973     0.03033
  largest force 2.9 meV/Å
```

The last point's cell, positions and forces are:

```
  volume of cell :      538.28
      direct lattice vectors                 reciprocal lattice vectors
     7.658244700 -0.003049700 -0.000984100     0.130554439 -0.051929420 -0.024174030
     3.019007900  7.589865300  0.000313600     0.000048736  0.131736456 -0.028983074
     2.524345300  2.036136200  9.259073000     0.000013874 -0.000009981  0.108000585

 POSITION                                       TOTAL-FORCE (eV/Angst)
 -----------------------------------------------------------------------------------
      3.54104      3.27929      6.02724         0.000241     -0.000390      0.000016
      6.47821      7.25155      8.79527         0.000282     -0.000140     -0.000388
      5.80472      3.21006      7.85070        -0.000081      0.000263      0.000470
      6.70925      2.24549      0.47111        -0.000008      0.000191      0.000404
      7.38356      6.28764      1.41589        -0.000055     -0.000439     -0.000476
      7.62178      2.64404      4.60222        -0.000188      0.000525     -0.000299
      9.64645      6.21757      3.23937         0.000087      0.000203     -0.000028
      5.56574      6.85192      4.66419         0.000404     -0.000518      0.000069
      3.82375      6.47872      0.04683         0.000905      0.000213      0.000126
      4.03958      4.23719      0.46172         0.000275      0.000416     -0.000015
      9.36355      3.01872      9.21860        -0.000898     -0.000464      0.000576
      4.84920      3.51327      8.84888        -0.000320     -0.000962     -0.000093
      3.20505      2.06202      6.51195        -0.001056     -0.000748      0.000537
      5.16941      3.44345      6.56299        -0.000508     -0.000594     -0.000833
      2.96982      4.33686      6.62031        -0.000131      0.001604      0.000899
      3.73764      3.35019      4.70125         0.000215     -0.000130     -0.000715
      3.00991      2.46658      2.10107         0.000026     -0.002020     -0.000010
      9.14823      5.26059      8.80546        -0.000104     -0.000719     -0.000525
      6.64678      3.26793      3.89557         0.000785      0.000312     -0.000145
      5.82354      2.33222      1.49463         0.000271     -0.000012     -0.000159
      8.12536      2.51923      1.15538        -0.000555     -0.001159      0.000316
      6.13979      1.86024      7.92662         0.001199     -0.000326     -0.000215
      8.59471      2.02029      3.68008        -0.000086      0.000288      0.000200
      9.98334      7.43460      2.75442         0.000751      0.000309     -0.000051
      8.34931      3.49909      5.40700        -0.000201     -0.000146      0.000545
      7.12660      1.58153      5.38582        -0.000075     -0.000419     -0.000483
      4.83852      5.99656      3.85959         0.000087      0.000637     -0.000813
      9.45021      6.14703      4.56550        -0.000230      0.000084      0.000427
      6.28962      5.48241      1.35686         0.000479     -0.000780      0.000126
      8.01880      6.05409      2.70385         0.000191      0.000564      0.000467
      7.04861      7.63748      1.34029        -0.000931      0.000071      0.000024
      8.33928      5.98454      0.41794        -0.000074      0.000585      0.000641
     10.17722      7.03012      7.16609         0.000287      0.002014     -0.000533
      6.06056      7.91459      3.88060         0.000442      0.000068      0.000722
      5.06222      6.97696      8.11136         0.000622      0.001496     -0.000416
      4.59266      7.47538      5.58645         0.000086     -0.000556     -0.000285
      6.54103      6.22848      5.37087        -0.000871     -0.000566      0.000039
      2.55930      5.16270      2.64758        -0.000180     -0.001119     -0.000738
      7.36392      7.16428      7.77180        -0.000190      0.000539      0.000272
      6.89868      4.01536      7.90966        -0.000185      0.001146      0.000051
      4.71022      3.97107      2.65538        -0.000101      0.000005     -0.000081
      8.47558      5.52492      6.61087         0.000187      0.000103      0.000409
     11.41160      8.42993      7.39129        -0.000235     -0.000766      0.002496
      1.77613      1.06635      1.87492        -0.000556      0.001340     -0.002532
 -----------------------------------------------------------------------------------
    total drift:                               -0.003322     -0.001244     -0.001519
```

Strain 1 reversed is ε₁ = −1%.

```
point 1
DAV:  10    -0.336038072471E+03   -0.27219E-07   -0.12478E-06  3300   0.182E-02
   1 F= -.33603807E+03 E0= -.33603807E+03  d E =-.902742E-31
  in kB      12.68062     4.13533     3.37245     0.41470     0.42461    -0.02421
  largest force 348.4 meV/Å
point 2
DAV:  10    -0.336056388975E+03    0.56683E-06   -0.15767E-06  3270   0.198E-02
   1 F= -.33605639E+03 E0= -.33605639E+03  d E =-.428409E-20
  in kB      -0.55908    -2.37220    -2.88092    -0.30728    -0.09446    -0.05671
  largest force 36.5 meV/Å
point 3
DAV:   9    -0.336056861871E+03   -0.11112E-06   -0.90210E-06  5010   0.207E-02
   1 F= -.33605686E+03 E0= -.33605686E+03  d E =-.184403E-15
  in kB       0.33556    -2.86595    -1.88718    -0.73844     0.25895    -0.24997
  largest force 34.8 meV/Å
point 4
DAV:   9    -0.336057754566E+03    0.25906E-07   -0.17538E-06  3300   0.195E-02
   1 F= -.33605775E+03 E0= -.33605775E+03  d E =-.933286E-14
  in kB       1.08844    -2.07625    -1.60788    -0.69287     0.19984    -0.24876
  largest force 9.7 meV/Å
point 5
DAV:  14    -0.336057680049E+03   -0.39199E-07   -0.16888E-07  2460   0.632E-03
   1 F= -.33605768E+03 E0= -.33605768E+03  d E =-.679939E-14
  in kB       0.58881    -1.96565    -1.96779    -0.45282    -0.04875    -0.15830
  largest force 13.2 meV/Å
point 6
DAV:  14    -0.336058065972E+03   -0.60118E-07   -0.19758E-07  2400   0.632E-03
   1 F= -.33605807E+03 E0= -.33605807E+03  d E =-.135620E-13
  in kB       0.48620    -2.21843    -1.96952    -0.50392     0.07525    -0.20835
  largest force 7.5 meV/Å
point 7
DAV:  14    -0.336057991366E+03   -0.24105E-07   -0.17071E-07  2385   0.733E-03
   1 F= -.33605799E+03 E0= -.33605799E+03  d E =-.207818E-13
  in kB       0.46090    -2.30924    -1.92431    -0.56326     0.09787    -0.17876
  largest force 7.7 meV/Å
point 8
DAV:  14    -0.336058089826E+03   -0.10798E-07   -0.24121E-07  2370   0.830E-03
   1 F= -.33605809E+03 E0= -.33605809E+03  d E =-.215426E-13
  in kB       0.50347    -2.18752    -1.84302    -0.55424     0.05953    -0.20968
  largest force 7.1 meV/Å
point 9
DAV:  14    -0.336058067487E+03   -0.14777E-07   -0.17408E-07  2325   0.663E-03
   1 F= -.33605807E+03 E0= -.33605807E+03  d E =-.199730E-13
  in kB       0.48633    -2.23977    -1.93535    -0.46186     0.08967    -0.18070
  largest force 7.8 meV/Å
point 10
DAV:  14    -0.336058107795E+03   -0.22919E-07   -0.20738E-07  2370   0.779E-03
   1 F= -.33605811E+03 E0= -.33605811E+03  d E =-.242285E-13
  in kB       0.52817    -2.19743    -1.85988    -0.52257     0.06969    -0.17065
  largest force 4.9 meV/Å
point 11
DAV:  14    -0.336058107897E+03   -0.21319E-08   -0.27986E-08  2355   0.259E-03
   1 F= -.33605811E+03 E0= -.33605811E+03  d E =-.279417E-13
  in kB       0.52967    -2.19622    -1.85852    -0.52232     0.06972    -0.17067
  largest force 2.4 meV/Å
```

The last point's cell, positions and forces are:

```
  volume of cell :      527.62
      direct lattice vectors                 reciprocal lattice vectors
     7.506596300 -0.003049700 -0.000984100     0.133191902 -0.051929419 -0.024174031
     2.959225500  7.589865300  0.000313600     0.000049721  0.131736456 -0.028983074
     2.474358300  2.036136200  9.259073000     0.000014155 -0.000009981  0.108000585

 POSITION                                       TOTAL-FORCE (eV/Angst)
 -----------------------------------------------------------------------------------
      3.48085      3.30211      6.03620         0.000110     -0.000137      0.000044
      6.31702      7.21338      8.78521         0.000041      0.000060      0.000188
      5.70686      3.22144      7.86481         0.000639     -0.000318     -0.000106
      6.60963      2.28330      0.48105         0.000065     -0.000034     -0.000133
      7.21957      6.27478      1.40207        -0.000144      0.000029     -0.000041
      7.45526      2.63972      4.60690         0.000175     -0.000101     -0.000044
      9.44564      6.19506      3.23019        -0.000055     -0.000009      0.000180
      5.47097      6.85712      4.65977        -0.000231     -0.000044     -0.000068
      3.67298      6.43517      0.04002        -0.001075     -0.000661     -0.000475
      3.92594      4.19294      0.44378         0.000638     -0.000319     -0.000021
      9.25491      3.06158      9.22649         0.000935      0.000466      0.001006
      4.75917      3.55226      8.85633         0.000219      0.000239     -0.000137
      3.16275      2.07699      6.51534        -0.000200     -0.000371     -0.000062
      5.09708      3.48753      6.57058         0.000606     -0.001077      0.000525
     10.40645      4.34624      6.63942         0.000238     -0.000027      0.000573
      3.66535      3.38385      4.71006         0.000266      0.000234     -0.000251
      2.99782      2.44603      2.14064         0.000257      0.000134     -0.000105
      9.00007      5.30357      8.82247         0.000119     -0.000119     -0.000309
      6.50060      3.27718      3.88521         0.000717      0.001328     -0.000699
      5.70279      2.34069      1.48720        -0.000097      0.000542     -0.000666
      8.00017      2.57980      1.19884        -0.000076      0.001906      0.001088
      5.99007      1.85947      7.93546         0.000761      0.001573      0.001126
      8.42697      1.99417      3.70038         0.000698     -0.000779      0.000298
      9.76399      7.42040      2.75176        -0.000199      0.000326     -0.000618
      8.18690      3.48761      5.41365         0.001434     -0.000331      0.000937
      6.93627      1.59099      5.39077        -0.000322      0.000288      0.000309
      4.73825      6.01043      3.85263        -0.000300     -0.000038     -0.000005
      9.26170      6.11265      4.55643         0.000179      0.000500      0.000125
      6.09703      5.51052      1.33452        -0.000134     -0.000141     -0.000243
      7.82960      6.01031      2.69662        -0.000363     -0.000047     -0.000161
      6.93513      7.63640      1.33053        -0.000398     -0.000499      0.000059
      8.16741      5.94423      0.41076        -0.000165     -0.000171      0.000510
      9.92937      7.05050      7.12632        -0.001142      0.000758     -0.000550
      5.99131      7.90540      3.87647        -0.001241     -0.000809      0.000058
      4.92665      6.91786      8.06769        -0.000096     -0.002325     -0.000503
      4.50002      7.50360      5.56657        -0.000964     -0.000627      0.000093
      6.42449      6.21779      5.38146         0.000195      0.000825     -0.000348
      2.51972      5.15108      2.62630         0.000460      0.000009     -0.000183
      7.22401      7.15533      7.77917        -0.000566      0.000005      0.000350
      6.83017      3.98448      7.93318        -0.000743      0.000023     -0.000894
      4.61897      3.99263      2.64790         0.000025     -0.000084      0.000073
      8.30742      5.50552      6.61674         0.000166      0.000285     -0.000234
     11.17832      8.42860      7.38355        -0.001016      0.001049     -0.000829
      1.74798      1.06880      1.88304         0.000585     -0.001514      0.000145
 -----------------------------------------------------------------------------------
    total drift:                               -0.001470      0.001772     -0.005395
```

Strain 2 is ε₂ = 1%.

```
point 1
DAV:  10    -0.336028413633E+03    0.13187E-06   -0.10787E-06  3300   0.173E-02
   1 F= -.33602841E+03 E0= -.33602841E+03  d E =-.777313E-16
  in kB     -11.47163   -26.06077   -10.25363    -0.70120     0.14710    -0.21430
  largest force 424.2 meV/Å
point 2
DAV:   9    -0.336059814714E+03   -0.10587E-06   -0.26257E-06  3420   0.170E-02
   1 F= -.33605981E+03 E0= -.33605981E+03  d E =-.272619E-12
  in kB      -5.53304    -7.03810    -4.97377    -0.04603    -0.43700    -0.26117
  largest force 19.1 meV/Å
point 3
DAV:   8    -0.336059936060E+03    0.19423E-05   -0.19815E-05  6630   0.446E-02
   1 F= -.33605994E+03 E0= -.33605994E+03  d E =-.141211E-36
  in kB      -4.92512    -6.75167    -5.35906     0.24460    -0.18443    -0.11438
  largest force 14.6 meV/Å
point 4
DAV:   8    -0.336059858420E+03    0.16548E-05   -0.25889E-06  3420   0.273E-02
   1 F= -.33605986E+03 E0= -.33605986E+03  d E =-.163795E-34
  in kB      -5.23331    -7.15408    -5.49931     0.21501    -0.13541    -0.14799
  largest force 6.1 meV/Å
point 5
DAV:  14    -0.336051262707E+03   -0.79708E-08   -0.68409E-07  2805   0.877E-03
   1 F= -.33605126E+03 E0= -.33605126E+03  d E =-.111389E-32
  in kB      -8.41665   -11.06643    -6.24820    -0.13068    -0.04905    -0.59261
  largest force 131.5 meV/Å
point 6
DAV:  14    -0.336059873430E+03   -0.23156E-07   -0.37946E-07  2475   0.734E-03
   1 F= -.33605987E+03 E0= -.33605987E+03  d E =-.520362E-33
  in kB      -5.62470    -7.50396    -5.52530     0.14586    -0.16844    -0.22328
  largest force 11.9 meV/Å
point 7
DAV:  14    -0.336060095184E+03   -0.58732E-07   -0.29678E-07  2370   0.783E-03
   1 F= -.33606010E+03 E0= -.33606010E+03  d E =-.372501E-31
  in kB      -5.73825    -7.73185    -5.50815     0.07110    -0.24480    -0.23879
  largest force 17.3 meV/Å
point 8
DAV:  14    -0.336060212176E+03   -0.14417E-07   -0.28881E-07  2355   0.767E-03
   1 F= -.33606021E+03 E0= -.33606021E+03  d E =-.144771E-29
  in kB      -5.46380    -7.36842    -5.35083     0.10876    -0.30195    -0.19572
  largest force 21.4 meV/Å
point 9
DAV:  14    -0.336060258266E+03   -0.36769E-07   -0.30980E-07  2310   0.734E-03
   1 F= -.33606026E+03 E0= -.33606026E+03  d E =-.133600E-29
  in kB      -5.38440    -7.14918    -5.38146     0.15744    -0.27614    -0.18402
  largest force 5.2 meV/Å
point 10
DAV:  14    -0.336060274978E+03   -0.19147E-07   -0.23226E-07  2370   0.965E-03
   1 F= -.33606027E+03 E0= -.33606027E+03  d E =-.345759E-29
  in kB      -5.29597    -7.08505    -5.26833     0.17283    -0.27497    -0.16491
  largest force 5.5 meV/Å
point 11
DAV:  14    -0.336059986954E+03   -0.38210E-07   -0.33767E-07  2370   0.920E-03
   1 F= -.33605999E+03 E0= -.33605999E+03  d E =-.163317E-28
  in kB      -5.18056    -7.09326    -5.10727     0.19500    -0.26824    -0.11339
  largest force 10.4 meV/Å
point 12
DAV:  14    -0.336060259135E+03   -0.38941E-07   -0.38575E-07  2370   0.915E-03
   1 F= -.33606026E+03 E0= -.33606026E+03  d E =-.409300E-29
  in kB      -5.27577    -7.10475    -5.22826     0.16106    -0.28596    -0.15253
  largest force 14.1 meV/Å
point 13
DAV:  14    -0.336060267776E+03   -0.18015E-07   -0.16186E-07  2325   0.553E-03
   1 F= -.33606027E+03 E0= -.33606027E+03  d E =-.374519E-29
  in kB      -5.29983    -7.09355    -5.22465     0.15335    -0.29292    -0.15913
  largest force 5.5 meV/Å
point 14
DAV:  14    -0.336060267821E+03   -0.16553E-08   -0.21242E-08  2220   0.214E-03
   1 F= -.33606027E+03 E0= -.33606027E+03  d E =-.376917E-29
  in kB      -5.29889    -7.09259    -5.22405     0.15345    -0.29303    -0.15880
  largest force 5.1 meV/Å
```

The last point's cell, positions and forces are:

```
  volume of cell :      538.28
      direct lattice vectors                 reciprocal lattice vectors
     7.582420500 -0.003080200 -0.000984100     0.131859983 -0.051415266 -0.024174031
     2.989116700  7.665764000  0.000313600     0.000049224  0.130432134 -0.028983074
     2.499351800  2.056497600  9.259073000     0.000014013 -0.000009882  0.108000585

 POSITION                                       TOTAL-FORCE (eV/Angst)
 -----------------------------------------------------------------------------------
      3.50290      3.33095      6.02599         0.000610     -0.000935     -0.001140
      6.39591      7.30921      8.79335         0.000110      0.000192     -0.000152
      5.75735      3.24434      7.85611         0.000005      0.000047      0.000189
      6.66099      2.28310      0.47325         0.000204     -0.000416     -0.000803
      7.29987      6.34700      1.41051         0.000044     -0.000064     -0.000525
      7.54493      2.66707      4.60463         0.000170      0.000396     -0.000120
      9.55348      6.26088      3.24119         0.000053      0.000368      0.000747
      5.51292      6.92478      4.66162         0.000136      0.000113      0.000058
      3.74543      6.51457      0.04335        -0.000685      0.000054     -0.000095
      3.97835      4.27139      0.45728         0.000212      0.000046      0.000155
      9.31189      3.07757      9.22377         0.000483     -0.000382     -0.000147
      4.80063      3.55189      8.85191         0.000357     -0.000286      0.000391
      3.16995      2.11139      6.50532         0.000218      0.000790     -0.000057
      5.13468      3.49203      6.56716         0.000450     -0.000479     -0.000583
      2.93762      4.38791      6.62575        -0.000016      0.000678      0.000186
      3.70172      3.40921      4.70150        -0.000786     -0.000294      0.000302
      3.01124      2.46865      2.11269         0.003499      0.001169      0.003583
      9.07875      5.32063      8.80905         0.000253     -0.000015     -0.000465
      6.57504      3.28747      3.88745         0.000555      0.000773      0.000976
      5.76093      2.36022      1.48491        -0.000409      0.000024      0.001023
      8.06345      2.56837      1.17778        -0.000315      0.000087     -0.001749
      6.07519      1.88935      7.92869         0.000005     -0.000209      0.000072
      8.52006      2.03209      3.69257         0.000058      0.000324     -0.000481
      9.88707      7.48058      2.76253         0.000091     -0.000143     -0.001064
      8.26770      3.52809      5.40591        -0.000745     -0.001258      0.000658
      7.04362      1.61003      5.39215         0.000137      0.000247     -0.000176
      4.78986      6.06392      3.86049         0.000577      0.001163      0.000418
      9.35484      6.18219      4.56573         0.000907      0.000396     -0.000680
      6.19785      5.55354      1.34060        -0.000118      0.001267      0.000248
      7.92295      6.09975      2.69975        -0.000050      0.001010     -0.000197
      6.98184      7.70184      1.33777         0.001017     -0.001194     -0.000454
      8.25633      6.03924      0.41465        -0.000541     -0.000218     -0.000155
     10.04620      7.12233      7.15163        -0.001538      0.001863      0.000295
      6.01439      7.98164      3.87427         0.000367      0.000937     -0.000777
      4.99376      7.02395      8.08918         0.000459     -0.000376      0.000528
      4.53828      7.55989      5.57413         0.000775     -0.000021      0.000395
      6.48285      6.30400      5.37864        -0.001472     -0.001107     -0.000507
      2.53707      5.20714      2.64245        -0.000251     -0.000031     -0.000316
      7.29607      7.23228      7.78166         0.000159      0.000491     -0.000533
      6.85965      4.03745      7.92673        -0.000411     -0.001303      0.000304
      4.66710      4.02268      2.64694        -0.002949     -0.000418      0.002354
      8.38652      5.56958      6.61844        -0.000297     -0.000005     -0.000708
     11.29366      8.50809      7.38826        -0.000194     -0.003589      0.000964
      1.76285      1.08361      1.87772        -0.001132      0.000310     -0.001963
 -----------------------------------------------------------------------------------
    total drift:                               -0.009666      0.001088     -0.003567
```

Strain 2 reversed is ε₂ = −1%.

```
point 1
DAV:  10    -0.336027294938E+03   -0.12244E-05   -0.18965E-06  3285   0.185E-02
   1 F= -.33602729E+03 E0= -.33602729E+03  d E =-.156521E-24
  in kB       4.23988    19.44325     2.65774     0.74153    -0.04841     0.11105
  largest force 457.6 meV/Å
point 2
DAV:  10    -0.336058199380E+03    0.12677E-05   -0.19550E-06  3195   0.224E-02
   1 F= -.33605820E+03 E0= -.33605820E+03  d E =-.178181E-15
  in kB      -1.97491    -0.27701    -3.20807     0.28316     0.72325     0.27196
  largest force 41.7 meV/Å
point 3
DAV:  10    -0.336056991345E+03    0.18988E-06   -0.31717E-06  3750   0.143E-02
   1 F= -.33605699E+03 E0= -.33605699E+03  d E =-.160347E-14
  in kB      -2.69636    -1.33264    -1.94938    -0.58540     0.19710    -0.07913
  largest force 57.1 meV/Å
point 4
DAV:  10    -0.336059814977E+03   -0.61429E-06   -0.11734E-05  6015   0.199E-02
   1 F= -.33605981E+03 E0= -.33605981E+03  d E =-.136862E-13
  in kB      -1.94652    -0.29174    -2.38810    -0.17446     0.46140     0.14038
  largest force 9.5 meV/Å
point 5
DAV:  14    -0.336059926997E+03   -0.24807E-07   -0.25184E-07  2400   0.684E-03
   1 F= -.33605993E+03 E0= -.33605993E+03  d E =-.291110E-13
  in kB      -2.13282    -0.42563    -2.55061    -0.13381     0.48828     0.08359
  largest force 6.1 meV/Å
point 6
DAV:  14    -0.336059924662E+03   -0.19580E-07   -0.28283E-07  2400   0.739E-03
   1 F= -.33605992E+03 E0= -.33605992E+03  d E =-.535663E-13
  in kB      -2.13260    -0.50033    -2.46744    -0.16057     0.47681     0.07070
  largest force 7.9 meV/Å
point 7
DAV:  14    -0.336059975689E+03   -0.21209E-07   -0.25756E-07  2370   0.794E-03
   1 F= -.33605998E+03 E0= -.33605998E+03  d E =-.295596E-12
  in kB      -2.05041    -0.41753    -2.43656    -0.20038     0.47568     0.09924
  largest force 7.3 meV/Å
point 8
DAV:  14    -0.336059966906E+03   -0.24200E-07   -0.24540E-07  2370   0.918E-03
   1 F= -.33605997E+03 E0= -.33605997E+03  d E =-.684813E-12
  in kB      -2.05821    -0.36835    -2.48609    -0.18172     0.44543     0.10421
  largest force 3.5 meV/Å
point 9
DAV:  15    -0.336059986230E+03   -0.94157E-06   -0.29620E-06  3000   0.166E-02
   1 F= -.33605999E+03 E0= -.33605999E+03  d E =-.598620E-12
  in kB      -2.05719    -0.40198    -2.43668    -0.16542     0.48298     0.08203
  largest force 3.7 meV/Å
point 10
DAV:  14    -0.336059614423E+03   -0.29671E-07   -0.25756E-07  2400   0.839E-03
   1 F= -.33605961E+03 E0= -.33605961E+03  d E =-.314812E-12
  in kB      -2.11965    -0.56115    -2.42557    -0.08432     0.52941     0.14243
  largest force 9.2 meV/Å
point 11
DAV:  14    -0.336059967144E+03   -0.27198E-07   -0.18224E-07  2400   0.497E-03
   1 F= -.33605997E+03 E0= -.33605997E+03  d E =-.594681E-12
  in kB      -2.05740    -0.44659    -2.44658    -0.15757     0.49549     0.11913
  largest force 4.9 meV/Å
point 12
DAV:  14    -0.336059967214E+03   -0.41437E-08   -0.24087E-08  2355   0.208E-03
   1 F= -.33605997E+03 E0= -.33605997E+03  d E =-.603811E-12
  in kB      -2.05227    -0.44232    -2.44138    -0.15718     0.49539     0.11989
  largest force 2.3 meV/Å
```

The last point's cell, positions and forces are:

```
  volume of cell :      527.62
      direct lattice vectors                 reciprocal lattice vectors
     7.582420500 -0.003019200 -0.000984100     0.131859983 -0.052453959 -0.024174031
     2.989116700  7.513966600  0.000313600     0.000049224  0.133067128 -0.028983073
     2.499351800  2.015774800  9.259073000     0.000014013 -0.000010082  0.108000585

 POSITION                                       TOTAL-FORCE (eV/Angst)
 -----------------------------------------------------------------------------------
      3.51874      3.24665      6.03651        -0.000055     -0.000065     -0.000157
      6.40819      7.16211      8.78764         0.000327      0.000308     -0.000174
      5.74966      3.18915      7.85890         0.000044     -0.000367      0.000574
      6.64837      2.23902      0.47901        -0.000174     -0.000376      0.000282
      7.30783      6.21380      1.40767        -0.000105      0.000746     -0.000311
      7.53062      2.61566      4.60340        -0.000503     -0.000221      0.000161
      9.53849      6.15424      3.22894         0.000113     -0.000081      0.000161
      5.52600      6.78550      4.66353         0.000427      0.000444     -0.000370
      3.76475      6.40628      0.04462         0.000318     -0.000106     -0.000178
      3.99064      4.16495      0.44895         0.000499     -0.000171     -0.000477
      9.29183      2.99441      9.22319         0.000035      0.001312     -0.000899
      4.79964      3.51054      8.84990         0.000183     -0.001667      0.000242
      3.19629      2.02160      6.51723        -0.000552      0.000393      0.000199
      5.12589      3.43381      6.56249        -0.000208     -0.000152     -0.000303
      2.92781      4.29143      6.63637         0.000243      0.000711      0.000032
      3.69740      3.32411      4.70795         0.000178      0.001445     -0.000192
      2.99029      2.44458      2.12140         0.000645     -0.000026     -0.000674
      9.06731      5.23552      8.81688        -0.000321      0.000246      0.001288
      6.57192      3.25347      3.88805        -0.000014     -0.000095      0.000399
      5.75368      2.31188      1.49470         0.000056     -0.001084     -0.000300
      8.05209      2.51993      1.17960         0.000221      0.000166     -0.000493
      6.05913      1.83419      7.93452         0.002096      0.000055     -0.000148
      8.50458      1.98091      3.69108         0.001195      0.001520      0.000375
      9.85986      7.37882      2.74673         0.000445      0.000129      0.000390
      8.26372      3.45975      5.41397        -0.000530      0.000729      0.000063
      7.01721      1.56169      5.38379         0.000750      0.000508     -0.000025
      4.79357      5.94334      3.84993         0.000626     -0.000879      0.000448
      9.36032      6.07812      4.55766        -0.000210     -0.000709      0.000447
      6.19849      5.43056      1.35042         0.000453     -0.000562      0.000247
      7.93042      5.96576      2.70375         0.000328      0.000215      0.000846
      6.99858      7.56905      1.33522        -0.001858     -0.000175     -0.000982
      8.25884      5.89491      0.41678        -0.000567     -0.000551      0.000264
     10.06609      6.95916      7.14773        -0.000222     -0.001211     -0.000651
      6.03945      7.84136      3.88604        -0.000408     -0.001179     -0.000805
      5.00410      6.88138      8.08842        -0.000097     -0.000590     -0.000419
      4.55093      7.41658      5.57706        -0.001023     -0.000046     -0.001299
      6.48434      6.14565      5.37759        -0.000184      0.000892     -0.000117
      2.54670      5.11204      2.63080        -0.000558     -0.000174      0.000247
      7.30209      7.09053      7.77104        -0.000252      0.000179      0.000180
      6.85898      3.97260      7.91288        -0.000622      0.000108      0.000544
      4.65910      3.94076      2.65614         0.000654     -0.000047      0.000032
      8.40172      5.46479      6.60983        -0.000465      0.000086      0.000796
     11.29947      8.35569      7.38371         0.000962      0.001530      0.001242
      1.75863      1.04695      1.88344        -0.001870     -0.001187     -0.000484
 -----------------------------------------------------------------------------------
    total drift:                                0.007862      0.008705      0.001143
```

Strain 3 is ε₃ = 1%.

```
point 1
DAV:  10    -0.336031609179E+03    0.22082E-06   -0.99779E-07  3300   0.161E-02
   1 F= -.33603161E+03 E0= -.33603161E+03  d E =-.678822E-17
  in kB     -10.79587   -10.24233   -24.10834     1.03793     0.63165     1.67146
  largest force 507.9 meV/Å
point 2
DAV:  10    -0.336054188330E+03   -0.13189E-05   -0.25705E-06  3435   0.142E-02
   1 F= -.33605419E+03 E0= -.33605419E+03  d E =-.146355E-36
  in kB      -5.76504    -5.56940    -8.70755     0.04194    -0.23254     0.32902
  largest force 46.0 meV/Å
point 3
DAV:  10    -0.336054748991E+03   -0.53524E-06   -0.26006E-06  3405   0.111E-02
   1 F= -.33605475E+03 E0= -.33605475E+03  d E =-.118401E-36
  in kB      -4.66922    -4.32263    -7.91591     0.24058    -0.12582     0.26135
  largest force 64.9 meV/Å
point 4
DAV:   8    -0.336056308186E+03    0.53468E-06   -0.15189E-05  5490   0.315E-02
   1 F= -.33605631E+03 E0= -.33605631E+03  d E =-.256134E-35
  in kB      -5.55108    -5.05849    -9.33773     0.27877    -0.12078     0.35370
  largest force 11.0 meV/Å
point 5
DAV:  14    -0.336055916236E+03   -0.21329E-07   -0.19443E-07  2370   0.665E-03
   1 F= -.33605592E+03 E0= -.33605592E+03  d E =-.346290E-35
  in kB      -5.80281    -5.36857    -9.29292     0.26523    -0.15487     0.40258
  largest force 11.8 meV/Å
point 6
DAV:  14    -0.336056296966E+03   -0.11009E-07   -0.13411E-07  2355   0.601E-03
   1 F= -.33605630E+03 E0= -.33605630E+03  d E =-.189618E-34
  in kB      -5.67097    -5.22564    -9.30239     0.23899    -0.13109     0.38142
  largest force 1.5 meV/Å
point 7
DAV:  14    -0.336056297008E+03   -0.34270E-08   -0.13185E-08  2400   0.190E-03
   1 F= -.33605630E+03 E0= -.33605630E+03  d E =-.240502E-34
  in kB      -5.67321    -5.22699    -9.30414     0.23931    -0.13010     0.38171
  largest force 2.3 meV/Å
```

The last point's cell, positions and forces are:

```
  volume of cell :      538.28
      direct lattice vectors                 reciprocal lattice vectors
     7.582420500 -0.003049700 -0.000993900     0.131859984 -0.051929419 -0.023934684
     2.989116700  7.589865300  0.000316700     0.000049224  0.131736456 -0.028696112
     2.499351800  2.036136200  9.351663700     0.000014012 -0.000009980  0.106931272

 POSITION                                       TOTAL-FORCE (eV/Angst)
 -----------------------------------------------------------------------------------
      3.52034      3.28267      6.09888         0.000195      0.000113     -0.000471
      6.40466      7.23072      8.88052         0.000188     -0.000557     -0.000402
      5.75298      3.21522      7.94511        -0.000055     -0.000098      0.000233
      6.65269      2.26601      0.47834        -0.000212      0.000582      0.000305
      7.30399      6.28162      1.41470        -0.000013      0.000042     -0.000304
      7.53355      2.63563      4.64459        -0.000109      0.000486     -0.000061
      9.53692      6.21422      3.26034        -0.000218     -0.000078      0.000469
      5.52334      6.86123      4.71472         0.000273     -0.000475      0.000021
      3.76180      6.46287      0.02017         0.000276     -0.000640      0.002160
      3.96843      4.22539      0.46369         0.000421     -0.000733     -0.001517
      9.29606      3.03404      9.33835         0.000128      0.000363     -0.001948
      4.81034      3.53149      8.94412         0.001084     -0.000053     -0.000455
      3.18644      2.06060      6.57970        -0.001018      0.000975     -0.000222
      5.12211      3.46521      6.65062        -0.000448     -0.000301      0.000528
      2.92428      4.33272      6.68628        -0.000132      0.000862     -0.000169
      3.71759      3.35510      4.77239        -0.000128      0.000350      0.001204
      2.99696      2.45841      2.14984        -0.000276     -0.000230      0.000178
      9.08872      5.27162      8.89552        -0.000617      0.000500      0.001223
      6.55396      3.24655      3.93296         0.001379      0.000288      0.000252
      5.75604      2.36362      1.48992         0.001153     -0.001761     -0.000767
      8.06250      2.54672      1.19218         0.000097     -0.000850     -0.000610
      6.06620      1.86026      8.01069         0.000480     -0.000098     -0.000099
      8.49786      1.99543      3.71890         0.000161     -0.000215      0.000170
      9.87081      7.43609      2.77902         0.001128     -0.000731      0.000364
      8.26714      3.50263      5.42761        -0.000393     -0.001064      0.000016
      7.04550      1.58635      5.44875        -0.000022      0.000493     -0.001251
      4.78956      5.99432      3.93189         0.000486      0.001302     -0.000034
      9.34001      6.14243      4.58694         0.000157     -0.000365     -0.001434
      6.19485      5.49485      1.36658        -0.000072      0.000367      0.000832
      7.93493      6.03181      2.70920         0.000693      0.000372     -0.000314
      6.99071      7.63657      1.34900        -0.000552      0.000289      0.000444
      8.24648      5.96523      0.41567        -0.000785      0.000213      0.000532
     10.05998      7.03840      7.20951         0.000120     -0.000244     -0.000098
      6.01129      7.91060      3.91058         0.000121     -0.000771      0.001314
      4.99442      6.95017      8.16735        -0.000091      0.000683      0.000289
      4.55928      7.50157      5.64073        -0.000542     -0.000305     -0.000412
      6.50310      6.25033      5.42615        -0.001561     -0.000365     -0.000117
      2.55021      5.16690      2.67425         0.000311     -0.000548      0.000073
      7.30098      7.13233      7.86879        -0.001158      0.001696      0.000750
      6.86207      4.00200      7.99343        -0.000018     -0.000386     -0.000871
      4.65629      3.98399      2.68820        -0.000195      0.000566      0.000827
      8.40138      5.51184      6.66858        -0.000166      0.000065     -0.000649
     11.30383      8.42574      7.45366        -0.000174      0.000278     -0.000081
      1.75314      1.07103      1.90572         0.000104     -0.000013      0.000103
 -----------------------------------------------------------------------------------
    total drift:                                0.001616     -0.003048     -0.006934
```

Strain 3 reversed is ε₃ = −1%.

```
point 1
DAV:  10    -0.336030674722E+03   -0.65629E-07   -0.10604E-06  3300   0.189E-02
   1 F= -.33603067E+03 E0= -.33603067E+03  d E =-.410610E-25
  in kB       3.51003     2.66137    17.32052    -1.10245    -0.56294    -1.91480
  largest force 547.8 meV/Å
point 2
DAV:  10    -0.336049281346E+03    0.15580E-05   -0.42761E-06  3660   0.259E-02
   1 F= -.33604928E+03 E0= -.33604928E+03  d E =-.567176E-12
  in kB      -3.08278    -4.15554    -1.09832     0.10355     0.67483    -0.64640
  largest force 69.6 meV/Å
point 3
DAV:  10    -0.336051490626E+03   -0.46125E-06   -0.44223E-06  3720   0.255E-02
   1 F= -.33605149E+03 E0= -.33605149E+03  d E =-.117418E-11
  in kB      -2.35546    -2.43052     0.75750    -0.62258     0.13190    -0.59784
  largest force 93.6 meV/Å
point 4
DAV:  10    -0.336055183933E+03   -0.78814E-06   -0.12317E-06  3180   0.787E-03
   1 F= -.33605518E+03 E0= -.33605518E+03  d E =-.326070E-38
  in kB      -0.85032    -1.79272     3.37441    -0.44512     0.16448    -0.36551
  largest force 28.1 meV/Å
point 5
DAV:  14    -0.336055552604E+03   -0.43747E-07   -0.28759E-07  2385   0.913E-03
   1 F= -.33605555E+03 E0= -.33605555E+03  d E =-.270654E-37
  in kB      -1.77725    -2.28617     2.17374    -0.33096     0.28823    -0.68747
  largest force 21.2 meV/Å
point 6
DAV:  14    -0.336055774544E+03   -0.48789E-07   -0.35790E-07  2355   0.969E-03
   1 F= -.33605577E+03 E0= -.33605577E+03  d E =-.576630E-37
  in kB      -1.74705    -2.50251     1.76750    -0.32074     0.32718    -0.59638
  largest force 10.1 meV/Å
point 7
DAV:  14    -0.336055846110E+03   -0.50048E-07   -0.17706E-07  2400   0.628E-03
   1 F= -.33605585E+03 E0= -.33605585E+03  d E =-.146544E-35
  in kB      -1.57327    -2.42782     1.92861    -0.38070     0.29865    -0.48254
  largest force 9.2 meV/Å
point 8
DAV:  14    -0.336055894300E+03   -0.22188E-07   -0.25603E-07  2370   0.872E-03
   1 F= -.33605589E+03 E0= -.33605589E+03  d E =-.992483E-36
  in kB      -1.68110    -2.41710     1.96228    -0.36437     0.30016    -0.56335
  largest force 6.3 meV/Å
point 9
DAV:  14    -0.336055896179E+03   -0.77343E-08   -0.13567E-07  2385   0.508E-03
   1 F= -.33605590E+03 E0= -.33605590E+03  d E =-.647042E-36
  in kB      -1.66743    -2.46673     1.97554    -0.30338     0.34599    -0.57670
  largest force 7.9 meV/Å
point 10
DAV:  14    -0.336055922367E+03    0.11663E-07   -0.14236E-07  2370   0.597E-03
   1 F= -.33605592E+03 E0= -.33605592E+03  d E =-.106044E-35
  in kB      -1.59474    -2.39842     2.00671    -0.33276     0.31649    -0.52961
  largest force 4.6 meV/Å
point 11
DAV:  14    -0.336055922429E+03   -0.23625E-07   -0.17718E-08  2310   0.198E-03
   1 F= -.33605592E+03 E0= -.33605592E+03  d E =-.112968E-35
  in kB      -1.59841    -2.40151     2.00417    -0.33325     0.31639    -0.52983
  largest force 3.3 meV/Å
```

The last point's cell, positions and forces are:

```
  volume of cell :      527.62
      direct lattice vectors                 reciprocal lattice vectors
     7.582420500 -0.003049700 -0.000974300     0.131859983 -0.051929419 -0.024418213
     2.989116700  7.589865300  0.000310500     0.000049223  0.131736456 -0.029275832
     2.499351800  2.036136200  9.166482300     0.000014014 -0.000009982  0.109091500

 POSITION                                       TOTAL-FORCE (eV/Angst)
 -----------------------------------------------------------------------------------
      3.50278      3.29485      5.96622        -0.000485      0.001020     -0.000165
      6.40262      7.24150      8.70044         0.000513     -0.000417     -0.000408
      5.75296      3.21773      7.77050         0.000405     -0.000791      0.000275
      6.65526      2.25577      0.47312        -0.000583      0.000118      0.000404
      7.30447      6.27868      1.40357        -0.000441      0.000541     -0.000146
      7.54200      2.64921      4.56305         0.000009     -0.000490     -0.000141
      9.55376      6.20278      3.20841         0.000090     -0.000437      0.000228
      5.51498      6.84740      4.61036         0.000222      0.000192     -0.000133
      3.75007      6.45977      0.06336        -0.000876     -0.000453     -0.000003
      4.00178      4.21456      0.44440        -0.000181     -0.000174     -0.001074
      9.30918      3.03754      9.11041         0.000362     -0.000067     -0.000022
      4.78615      3.52807      8.75627         0.000274     -0.000601     -0.000164
      3.18109      2.07328      6.44838        -0.000366     -0.000366     -0.000933
      5.13869      3.46178      6.47832        -0.001054      0.000909     -0.000357
      2.94239      4.34824      6.57529         0.000056     -0.000760     -0.000800
      3.68020      3.37462      4.63887         0.000734     -0.000307      0.001268
      3.00641      2.45383      2.08336         0.000042      0.000424     -0.000053
      9.05547      5.28252      8.72911         0.000403     -0.000112      0.000455
      6.59249      3.29475      3.84177        -0.000152      0.002512     -0.000852
      5.75846      2.30799      1.48950        -0.000104      0.000326     -0.000824
      8.05319      2.54475      1.16520         0.000117     -0.000499      0.000402
      6.06805      1.86335      7.85093        -0.000633      0.000521     -0.000597
      8.52950      2.02310      3.66491         0.000736      0.000200     -0.000349
      9.87580      7.42476      2.72728         0.000572     -0.000067     -0.000065
      8.26098      3.48899      5.39226         0.001014     -0.000679      0.002570
      7.01750      1.58646      5.32486        -0.001586     -0.002153     -0.000586
      4.79566      6.00838      3.78076        -0.000208      0.000081     -0.001657
      9.37636      6.12219      4.53578         0.000582     -0.000006     -0.000897
      6.20461      5.48616      1.32451         0.000267      0.000056      0.000575
      7.91910      6.03566      2.69613         0.000792     -0.000405      0.000819
      6.98843      7.63282      1.32282         0.001049     -0.000538      0.000696
      8.27145      5.96875      0.41804         0.000139      0.000783      0.000525
     10.05080      7.04194      7.09035        -0.000355     -0.000157      0.000242
      6.04033      7.91004      3.84926         0.000847      0.001195      0.001011
      5.00467      6.95309      8.00878        -0.000292     -0.000225     -0.001002
      4.52780      7.47389      5.50880        -0.000697     -0.000284      0.000704
      6.46368      6.20076      5.33193         0.000223     -0.000900      0.000414
      2.53261      5.15298      2.59990        -0.000399     -0.000039      0.000193
      7.29926      7.18853      7.68394        -0.000164     -0.000222      0.000546
      6.85352      4.00939      7.85020        -0.000525     -0.000318     -0.000508
      4.67022      3.97520      2.61947        -0.000435      0.000275     -0.000022
      8.38254      5.52012      6.55276         0.000292     -0.000111      0.000133
     11.29094      8.43435      7.31791        -0.001654      0.002382     -0.001504
      1.76554      1.06201      1.85533         0.001450      0.000042      0.001800
 -----------------------------------------------------------------------------------
    total drift:                               -0.009313     -0.001378     -0.006131
```

Strain 4 is ε₄ = 1.5%.

```
point 1
DAV:  10    -0.336038226855E+03    0.64309E-07   -0.11618E-06  3285   0.185E-02
   1 F= -.33603823E+03 E0= -.33603823E+03  d E =-.565531E-38
  in kB      -4.28550    -3.60539    -2.92921     0.26949   -10.92151     1.60968
  largest force 362.7 meV/Å
point 2
DAV:  10    -0.336059168720E+03   -0.76863E-06   -0.73553E-06  4530   0.225E-02
   1 F= -.33605917E+03 E0= -.33605917E+03  d E =-.315380E-19
  in kB      -3.97808    -4.79939    -4.85991     0.42838    -1.65690     0.65407
  largest force 46.1 meV/Å
point 3
DAV:  10    -0.336058793701E+03   -0.10048E-05   -0.25666E-06  3525   0.135E-02
   1 F= -.33605879E+03 E0= -.33605879E+03  d E =-.608239E-12
  in kB      -3.69003    -3.66506    -3.14649    -0.11316    -1.55872     0.58845
  largest force 39.6 meV/Å
point 4
DAV:   9    -0.336060416883E+03    0.19247E-06   -0.57090E-06  4230   0.210E-02
   1 F= -.33606042E+03 E0= -.33606042E+03  d E =-.767388E-38
  in kB      -3.74964    -4.40932    -4.26358     0.18917    -1.92864     0.63477
  largest force 7.6 meV/Å
point 5
DAV:  14    -0.336060549260E+03   -0.26277E-07   -0.23525E-07  2385   0.797E-03
   1 F= -.33606055E+03 E0= -.33606055E+03  d E =-.889363E-37
  in kB      -3.77895    -4.40911    -4.20328     0.16057    -1.90377     0.57502
  largest force 5.1 meV/Å
point 6
DAV:  14    -0.336060554671E+03   -0.12136E-07   -0.15089E-07  2400   0.688E-03
   1 F= -.33606055E+03 E0= -.33606055E+03  d E =-.667562E-37
  in kB      -3.85190    -4.44584    -4.25543     0.17612    -1.90256     0.60904
  largest force 3.4 meV/Å
point 7
DAV:  14    -0.336060573379E+03   -0.47476E-08   -0.59524E-08  2385   0.398E-03
   1 F= -.33606057E+03 E0= -.33606057E+03  d E =-.185715E-36
  in kB      -3.78786    -4.41122    -4.20715     0.15077    -1.92493     0.59982
  largest force 1.8 meV/Å
point 8
DAV:  14    -0.336060611210E+03   -0.31250E-07   -0.18259E-07  2385   0.730E-03
   1 F= -.33606061E+03 E0= -.33606061E+03  d E =-.965156E-37
  in kB      -3.82399    -4.42005    -4.19122     0.17082    -1.94109     0.61401
  largest force 5.5 meV/Å
point 9
DAV:  14    -0.336060599805E+03    0.15280E-08   -0.10081E-07  2385   0.487E-03
   1 F= -.33606060E+03 E0= -.33606060E+03  d E =-.976369E-37
  in kB      -3.81423    -4.39833    -4.17410     0.15169    -1.93950     0.58689
  largest force 2.4 meV/Å
point 10
DAV:  14    -0.336060599879E+03   -0.95315E-09   -0.99286E-09  2295   0.158E-03
   1 F= -.33606060E+03 E0= -.33606060E+03  d E =-.103263E-36
  in kB      -3.81958    -4.40341    -4.17964     0.15178    -1.93954     0.58712
  largest force 2.4 meV/Å
```

The last point's cell, positions and forces are:

```
  volume of cell :      532.92
      direct lattice vectors                 reciprocal lattice vectors
     7.582420500 -0.003057100 -0.001007000     0.131859983 -0.051751025 -0.023785899
     2.989116700  7.589867700  0.057237600     0.000049224  0.131961251 -0.029972782
     2.499351800  2.105579200  9.274344000     0.000014013 -0.000820032  0.108006735

 POSITION                                       TOTAL-FORCE (eV/Angst)
 -----------------------------------------------------------------------------------
      3.50607      3.33971      6.05895        -0.000012      0.000025      0.000045
      6.41301      7.30790      8.83874         0.000013     -0.000031      0.000069
      5.75105      3.27663      7.87606        -0.000041     -0.000125      0.000104
      6.64485      2.25828      0.49909        -0.000026     -0.000149     -0.000343
      7.30574      6.28980      1.46182        -0.000054      0.000111     -0.000162
      7.54145      2.67869      4.61407        -0.000264     -0.000262      0.000059
      9.55137      6.22697      3.27901         0.000007     -0.000084      0.000204
      5.51541      6.88784      4.72367         0.000231      0.000021     -0.000009
      3.76965      6.46296      0.07616         0.000348      0.000441     -0.000501
      4.00724      4.22216      0.48582        -0.000057      0.000642      0.000142
      9.28861      3.10312      9.26185        -0.000432     -0.000237     -0.000198
      4.80120      3.59253      8.87157        -0.000631      0.000006     -0.000174
      3.18472      2.11397      6.53473        -0.000048     -0.000375     -0.000587
      5.12356      3.52143      6.58395        -0.000421     -0.000372     -0.000250
      2.92362      4.38525      6.66534        -0.000202     -0.000672      0.000366
      3.68756      3.42152      4.73117        -0.000007      0.000301     -0.000113
      3.00230      2.47254      2.12573        -0.001224      0.000330     -0.000370
      9.05012      5.34377      8.85179        -0.000181     -0.000173      0.000473
      6.58136      3.32132      3.90340         0.000226     -0.000551     -0.000043
      5.76453      2.33599      1.52709        -0.000461     -0.000335      0.000091
      8.06122      2.54950      1.17955        -0.000917     -0.000617      0.000486
      6.06635      1.92238      7.94667         0.000079      0.000536      0.000543
      8.50855      2.04059      3.69826         0.000499     -0.000102      0.000649
      9.87260      7.45288      2.80361        -0.000062      0.000229      0.000341
      8.27418      3.52053      5.42756        -0.000564      0.000481     -0.000442
      7.02378      1.62301      5.39241         0.000120      0.000450      0.000593
      4.78253      6.04622      3.91013         0.000618     -0.000784      0.000592
      9.36950      6.14473      4.60666         0.000233     -0.000002      0.000134
      6.20110      5.49924      1.40334         0.000894     -0.000566      0.000100
      7.93341      6.04572      2.75377         0.000307      0.000197      0.000252
      6.98992      7.64401      1.39070        -0.000409     -0.000520     -0.000281
      8.25566      5.97410      0.46619         0.000637      0.000316      0.000221
     10.05461      7.09348      7.21190         0.000764     -0.000381      0.000541
      6.03326      7.94353      3.94526        -0.000528     -0.000547     -0.000486
      4.99598      7.01728      8.15831         0.000766      0.000263     -0.000668
      4.54849      7.52640      5.63943        -0.000390     -0.000115     -0.000347
      6.47532      6.24508      5.43441         0.000199      0.001109     -0.000134
      2.55111      5.18464      2.67318        -0.000031      0.000638     -0.000154
      7.29292      7.22977      7.81050         0.000507     -0.000008     -0.000068
      6.85602      4.06677      7.93472        -0.000971      0.000430     -0.000121
      4.66591      4.00185      2.68448         0.000221     -0.000119     -0.000067
      8.39118      5.56136      6.65343        -0.000026     -0.000132     -0.000111
     11.29372      8.48625      7.44536        -0.000606     -0.000227      0.000802
      1.76302      1.07982      1.89263         0.001890      0.000960     -0.001179
 -----------------------------------------------------------------------------------
    total drift:                                0.001402     -0.006362     -0.000660
```

Strain 4 reversed is ε₄ = −1.5%.

```
point 1
DAV:  10    -0.336037690722E+03   -0.41142E-06   -0.22484E-06  3300   0.200E-02
   1 F= -.33603769E+03 E0= -.33603769E+03  d E =-.415274E-27
  in kB      -3.21340    -3.88266    -4.71092    -0.32538    10.98873    -1.74012
  largest force 339.5 meV/Å
point 2
DAV:   9    -0.336059246795E+03    0.71433E-06   -0.83941E-06  4425   0.198E-02
   1 F= -.33605925E+03 E0= -.33605925E+03  d E =-.177446E-13
  in kB      -3.91808    -3.06154    -3.54202    -0.29439     1.88049    -0.92534
  largest force 37.1 meV/Å
point 3
DAV:   9    -0.336059669019E+03   -0.44520E-06   -0.30567E-06  3750   0.169E-02
   1 F= -.33605967E+03 E0= -.33605967E+03  d E =-.724686E-12
  in kB      -3.34687    -3.21476    -3.50358    -0.04217     1.92241    -0.63526
  largest force 24.0 meV/Å
point 4
DAV:   8    -0.336059919271E+03    0.11471E-05   -0.11870E-05  5010   0.329E-02
   1 F= -.33605992E+03 E0= -.33605992E+03  d E =-.219458E-11
  in kB      -3.60747    -3.09465    -3.46030    -0.09149     2.04290    -0.72619
  largest force 8.2 meV/Å
point 5
DAV:  14    -0.336059513613E+03   -0.35943E-08   -0.19225E-07  2370   0.698E-03
   1 F= -.33605951E+03 E0= -.33605951E+03  d E =-.218613E-38
  in kB      -3.74867    -3.09617    -3.55525    -0.18818     1.98916    -0.81387
  largest force 11.9 meV/Å
point 6
DAV:  14    -0.336059883059E+03   -0.50099E-07   -0.27845E-07  2385   0.937E-03
   1 F= -.33605988E+03 E0= -.33605988E+03  d E =-.172413E-37
  in kB      -3.67989    -3.15029    -3.53667    -0.13183     2.01802    -0.75983
  largest force 5.7 meV/Å
point 7
DAV:  14    -0.336059926859E+03   -0.15661E-07   -0.12462E-07  2400   0.535E-03
   1 F= -.33605993E+03 E0= -.33605993E+03  d E =-.708608E-37
  in kB      -3.69279    -3.19280    -3.55144    -0.13358     2.02877    -0.73953
  largest force 5.8 meV/Å
point 8
DAV:  14    -0.336059922401E+03   -0.11947E-07   -0.12505E-07  2325   0.453E-03
   1 F= -.33605992E+03 E0= -.33605992E+03  d E =-.937874E-37
  in kB      -3.63610    -3.16886    -3.55180    -0.12266     2.04311    -0.75199
  largest force 7.0 meV/Å
point 9
DAV:  14    -0.336059957248E+03   -0.14221E-07   -0.20923E-07  2355   0.600E-03
   1 F= -.33605996E+03 E0= -.33605996E+03  d E =-.188005E-36
  in kB      -3.62684    -3.17533    -3.57211    -0.13105     2.04242    -0.73383
  largest force 4.7 meV/Å
point 10
DAV:  14    -0.336059957308E+03   -0.45147E-08   -0.26352E-08  2220   0.224E-03
   1 F= -.33605996E+03 E0= -.33605996E+03  d E =-.235129E-36
  in kB      -3.62526    -3.17385    -3.57058    -0.13162     2.04253    -0.73356
  largest force 3.5 meV/Å
```

The last point's cell, positions and forces are:

```
  volume of cell :      532.92
      direct lattice vectors                 reciprocal lattice vectors
     7.582420500 -0.003042300 -0.000961200     0.131859984 -0.052113656 -0.024564883
     2.989116700  7.589862900 -0.056610400     0.000049223  0.131526482 -0.027996626
     2.499351800  1.966693200  9.243802000     0.000014013  0.000800069  0.108006585

 POSITION                                       TOTAL-FORCE (eV/Angst)
 -----------------------------------------------------------------------------------
      3.51762      3.23936      6.00408        -0.000171      0.000496     -0.000031
      6.38869      7.15988      8.74241        -0.000058      0.000601      0.000226
      5.75591      3.15285      7.83891         0.000205      0.000200     -0.000328
      6.66824      2.26704      0.45300        -0.000122     -0.000512      0.000140
      7.30039      6.27305      1.35672         0.000435     -0.000208     -0.000339
      7.53514      2.60638      4.59493         0.000436     -0.000389      0.000146
      9.53975      6.18858      3.19100         0.000019     -0.000128     -0.000096
      5.52259      6.82183      4.60061        -0.000231     -0.000097     -0.000553
      3.73392      6.45359      0.01227         0.000432     -0.000174     -0.000813
      3.96211      4.21062      0.41994         0.000406      0.000073      0.000235
      9.32313      2.97301      9.18405        -0.000049      0.000087     -0.000145
      4.79757      3.46555      8.82909         0.000752      0.001647      0.000246
      3.17953      2.02218      6.48978         0.000324     -0.000241      0.000897
      5.13818      3.40239      6.54505         0.000067      0.000968      0.000520
      2.94646      4.29847      6.59539        -0.000332     -0.000242     -0.000023
      3.71253      3.31069      4.67840        -0.000410     -0.000391      0.000642
      3.00244      2.43950      2.10813        -0.000310      0.000341      0.000457
      9.09411      5.21572      8.77493        -0.000847      0.000129      0.000120
      6.56560      3.22322      3.87556        -0.000177      0.001192      0.000171
      5.75591      2.33522      1.45427        -0.000520     -0.000057      0.000360
      8.05847      2.54646      1.17480         0.000488      0.000340     -0.000258
      6.06682      1.79711      7.91478        -0.000722      0.000965     -0.000014
      8.51736      1.97974      3.68326        -0.002172     -0.001670     -0.000581
      9.87731      7.40573      2.70492        -0.000291     -0.000087     -0.000555
      8.25757      3.46831      5.39542         0.000825     -0.001276     -0.000347
      7.04015      1.54854      5.38175        -0.001497     -0.000828     -0.000323
      4.79955      5.95948      3.80129        -0.000592      0.001084     -0.000296
      9.34490      6.11772      4.51672         0.000389     -0.000088     -0.000800
      6.19346      5.48706      1.29002        -0.000490     -0.000637     -0.000507
      7.91891      6.02495      2.65046         0.000130     -0.000592     -0.000384
      6.98902      7.62872      1.27969         0.000300     -0.000169     -0.000015
      8.25771      5.95949      0.36619        -0.000120     -0.000045     -0.000078
     10.05514      6.98747      7.08620        -0.000182     -0.000311     -0.000153
      6.01757      7.87902      3.81319         0.000781      0.000368      0.000118
      4.99864      6.88135      8.01991        -0.000020     -0.000155      0.000312
      4.54042      7.44979      5.51199         0.000384      0.001268      0.001021
      6.49184      6.20540      5.32066         0.000082     -0.000866     -0.000642
      2.52871      5.13247      2.60104         0.000108     -0.000323     -0.000539
      7.30151      7.09197      7.74160         0.000384     -0.000672     -0.000346
      6.86270      3.93865      7.90743         0.000668      0.000261     -0.000355
      4.65928      3.95761      2.62026         0.000195      0.000138     -0.000091
      8.40001      5.46979      6.57393         0.000661     -0.000475     -0.000161
     11.30018      8.37359      7.32760        -0.000900      0.002508      0.000870
      1.75671      1.05395      1.86684         0.001743     -0.002034      0.002290
 -----------------------------------------------------------------------------------
    total drift:                                0.005782     -0.001778     -0.004909
```

Strain 5 is ε₅ = 1.5%.

```
point 1
DAV:  10    -0.336037254363E+03    0.28795E-06   -0.10362E-06  3300   0.177E-02
   1 F= -.33603725E+03 E0= -.33603725E+03  d E =-.743246E-31
  in kB      -3.67236    -4.09427    -1.03848    -0.85010     1.74938   -11.34027
  largest force 376.1 meV/Å
point 2
DAV:  11    -0.336057016711E+03   -0.20066E-06   -0.55730E-07  3225   0.646E-03
   1 F= -.33605702E+03 E0= -.33605702E+03  d E =-.143278E-11
  in kB      -3.70676    -4.51470    -3.24068    -0.00860     0.79848    -2.91777
  largest force 38.2 meV/Å
point 3
DAV:   9    -0.336056765608E+03    0.21701E-06   -0.31798E-06  3450   0.174E-02
   1 F= -.33605677E+03 E0= -.33605677E+03  d E =-.203389E-11
  in kB      -3.30052    -3.75304    -2.76407    -0.19453     0.64595    -2.59043
  largest force 43.0 meV/Å
point 4
DAV:   9    -0.336058167860E+03   -0.84411E-06   -0.14351E-05  5625   0.250E-02
   1 F= -.33605817E+03 E0= -.33605817E+03  d E =-.449591E-11
  in kB      -3.46649    -3.98801    -3.28205    -0.08113     0.74664    -3.01850
  largest force 8.9 meV/Å
point 5
DAV:  14    -0.336058220678E+03   -0.15694E-07   -0.15101E-07  2400   0.443E-03
   1 F= -.33605822E+03 E0= -.33605822E+03  d E =-.717282E-11
  in kB      -3.56976    -4.05394    -3.10696    -0.08601     0.64949    -2.90326
  largest force 5.9 meV/Å
point 6
DAV:  14    -0.336058258110E+03   -0.11587E-07   -0.17145E-07  2400   0.510E-03
   1 F= -.33605826E+03 E0= -.33605826E+03  d E =-.117085E-10
  in kB      -3.52259    -4.10360    -3.19601    -0.09151     0.69560    -2.91419
  largest force 6.7 meV/Å
point 7
DAV:  14    -0.336058252441E+03   -0.18263E-08   -0.20622E-07  2370   0.569E-03
   1 F= -.33605825E+03 E0= -.33605825E+03  d E =-.165805E-38
  in kB      -3.53062    -4.11211    -3.22512    -0.09300     0.72653    -2.92311
  largest force 5.1 meV/Å
point 8
DAV:  14    -0.336058263469E+03   -0.22239E-07   -0.13715E-07  2370   0.561E-03
   1 F= -.33605826E+03 E0= -.33605826E+03  d E =-.245010E-38
  in kB      -3.54997    -4.10084    -3.15262    -0.08266     0.69478    -2.92027
  largest force 5.4 meV/Å
point 9
DAV:  14    -0.336058261362E+03   -0.14876E-07   -0.10419E-07  2355   0.582E-03
   1 F= -.33605826E+03 E0= -.33605826E+03  d E =-.554633E-38
  in kB      -3.51260    -4.09590    -3.20998    -0.09089     0.70401    -2.92150
  largest force 5.6 meV/Å
point 10
DAV:  14    -0.336058261475E+03   -0.24884E-08   -0.15238E-08  2310   0.188E-03
   1 F= -.33605826E+03 E0= -.33605826E+03  d E =-.114618E-37
  in kB      -3.51266    -4.09498    -3.20954    -0.09106     0.70421    -2.92148
  largest force 3.1 meV/Å
```

The last point's cell, positions and forces are:

```
  volume of cell :      532.92
      direct lattice vectors                 reciprocal lattice vectors
     7.582413100 -0.003049700  0.055884100     0.132048717 -0.051929420 -0.025164396
     2.989119100  7.589865300  0.022732000     0.000266612  0.131736456 -0.028985073
     2.568794800  2.036136200  9.277818100    -0.000796037 -0.000009981  0.108006556

 POSITION                                       TOTAL-FORCE (eV/Angst)
 -----------------------------------------------------------------------------------
      3.56745      3.27567      6.05720         0.000048      0.000181     -0.000659
      6.47836      7.24632      8.83150         0.000233     -0.000388     -0.000385
      5.81098      3.21901      7.89493        -0.000057      0.000031     -0.000229
      6.64865      2.25050      0.53284        -0.000456      0.000453      0.000237
      7.31613      6.27850      1.46982         0.000157      0.000064      0.000057
      7.56946      2.64539      4.66288         0.000194     -0.000318     -0.000334
      9.55908      6.22074      3.30696        -0.000041     -0.000269      0.000438
      5.55649      6.85102      4.70164         0.000110      0.000331     -0.000081
      3.76324      6.46845      0.07000        -0.000088     -0.000423     -0.000806
      3.98571      4.22569      0.47260        -0.000219      0.000466      0.000543
      9.36411      3.02770      9.29605         0.000019      0.000239     -0.000779
      4.86213      3.55111      8.88865         0.000126     -0.000610     -0.000274
      3.24203      2.05822      6.54957        -0.000157      0.000097     -0.000175
      5.18556      3.46321      6.60405         0.000190     -0.000186     -0.000070
      2.98162      4.33210      6.63910         0.000326     -0.000184     -0.000277
      3.76470      3.33774      4.73154        -0.000542     -0.000367      0.000297
      3.00601      2.46448      2.12595         0.000578      0.000529      0.000610
      9.14147      5.26997      8.89056        -0.000037      0.000108      0.000551
      6.61221      3.27155      3.93553        -0.000097     -0.000497     -0.000040
      5.74809      2.32728      1.54358         0.000442     -0.001058     -0.000185
      8.04968      2.52987      1.24681        -0.000090     -0.000279      0.000391
      6.11282      1.86384      7.98434        -0.000441      0.000183     -0.000391
      8.54278      1.99167      3.75559        -0.000450      0.000250      0.000578
      9.88497      7.43788      2.81412        -0.000435     -0.000036      0.000222
      8.30818      3.50165      5.45467        -0.000441      0.000586     -0.000744
      7.06098      1.60014      5.45478         0.000237      0.000178      0.000094
      4.81911      5.99475      3.90864        -0.000361     -0.000902      0.000523
      9.36254      6.15935      4.63284         0.000055      0.000340     -0.000130
      6.20440      5.49679      1.41081        -0.000159     -0.000161      0.000336
      7.94114      6.03365      2.76096        -0.000065     -0.000133      0.000367
      7.01381      7.63364      1.38161         0.000268     -0.000431     -0.000249
      8.26559      5.94763      0.47642        -0.000579     -0.000197     -0.000083
     10.11980      7.03255      7.23994         0.000530      0.000295     -0.000636
      6.06458      7.89726      3.91106         0.000349     -0.000240     -0.000800
      5.07705      6.96769      8.11780        -0.000307      0.000121     -0.000716
      4.58178      7.50283      5.60894         0.000280      0.001588      0.000388
      6.51372      6.22503      5.42926         0.000216      0.000305     -0.000190
      2.56211      5.16691      2.66955        -0.000150      0.000211      0.000317
      7.37855      7.17062      7.82038        -0.000175     -0.000460      0.000463
      6.92314      4.00023      7.95289        -0.000404     -0.000477     -0.000268
      4.67863      3.98752      2.68223         0.000723      0.000335      0.000610
      8.44763      5.50950      6.68042         0.000113      0.000099      0.000519
     11.35426      8.42956      7.47656        -0.001077      0.001979     -0.001335
      1.77205      1.06734      1.88745         0.001634     -0.001354      0.002293
 -----------------------------------------------------------------------------------
    total drift:                                0.002227     -0.001027     -0.003963
```

Strain 5 reversed is ε₅ = −1.5%.

```
point 1
DAV:  10    -0.336037529811E+03    0.37024E-06   -0.10063E-06  3300   0.172E-02
   1 F= -.33603753E+03 E0= -.33603753E+03  d E =-.446484E-15
  in kB      -3.68529    -3.63963    -6.47036     0.78329    -1.59225    11.26281
  largest force 354.4 meV/Å
point 2
DAV:   9    -0.336057926586E+03   -0.33032E-06   -0.21728E-05  5835   0.264E-02
   1 F= -.33605793E+03 E0= -.33605793E+03  d E =-.971004E-19
  in kB      -3.99982    -3.77496    -4.76900    -0.08877    -0.71999     2.85364
  largest force 36.0 meV/Å
point 3
DAV:   9    -0.336058320741E+03    0.35327E-06   -0.62695E-06  4050   0.171E-02
   1 F= -.33605832E+03 E0= -.33605832E+03  d E =-.294366E-18
  in kB      -3.62906    -3.70772    -4.52997     0.07894    -0.56355     2.56885
  largest force 18.7 meV/Å
point 4
DAV:   8    -0.336058606634E+03    0.15900E-05   -0.60916E-06  4080   0.167E-02
   1 F= -.33605861E+03 E0= -.33605861E+03  d E =-.510857E-17
  in kB      -3.81464    -3.60335    -4.44622     0.07754    -0.58830     2.76445
  largest force 5.8 meV/Å
point 5
DAV:  14    -0.336058636804E+03    0.15990E-06   -0.28048E-07  2385   0.102E-02
   1 F= -.33605864E+03 E0= -.33605864E+03  d E =-.601640E-14
  in kB      -3.87948    -3.69405    -4.61235     0.04808    -0.59731     2.83950
  largest force 5.1 meV/Å
point 6
DAV:  14    -0.336051440637E+03   -0.47567E-07   -0.30263E-07  2670   0.718E-03
   1 F= -.33605144E+03 E0= -.33605144E+03  d E =-.303616E-36
  in kB      -4.25666    -4.72913    -6.11786    -0.36675    -0.70231     3.21344
  largest force 73.5 meV/Å
point 7
DAV:  14    -0.336058579014E+03    0.56589E-07   -0.23791E-07  2535   0.623E-03
   1 F= -.33605858E+03 E0= -.33605858E+03  d E =-.102096E-11
  in kB      -3.76396    -3.62377    -4.58173     0.00657    -0.61318     2.82484
  largest force 6.3 meV/Å
point 8
DAV:  14    -0.336058634805E+03   -0.13060E-07   -0.63072E-08  2370   0.486E-03
   1 F= -.33605863E+03 E0= -.33605863E+03  d E =-.586658E-12
  in kB      -3.78918    -3.66897    -4.61365     0.01433    -0.60028     2.79960
  largest force 3.1 meV/Å
point 9
DAV:  14    -0.336058651995E+03   -0.15578E-07   -0.15855E-07  2385   0.732E-03
   1 F= -.33605865E+03 E0= -.33605865E+03  d E =-.514069E-12
  in kB      -3.81420    -3.68385    -4.56187     0.01554    -0.61937     2.79820
  largest force 4.0 meV/Å
point 10
DAV:  14    -0.336058652085E+03   -0.15061E-08   -0.12439E-08  2310   0.181E-03
   1 F= -.33605865E+03 E0= -.33605865E+03  d E =-.558037E-12
  in kB      -3.81055    -3.67973    -4.55872     0.01561    -0.61910     2.79794
  largest force 3.0 meV/Å
```

The last point's cell, positions and forces are:

```
  volume of cell :      532.92
      direct lattice vectors                 reciprocal lattice vectors
     7.582427900 -0.003049700 -0.057852300     0.131686085 -0.051929418 -0.023186386
     2.989114300  7.589865300 -0.022104800    -0.000168159  0.131736456 -0.028984335
     2.429908800  2.036136200  9.240327900     0.000824064 -0.000009981  0.108006765

 POSITION                                       TOTAL-FORCE (eV/Angst)
 -----------------------------------------------------------------------------------
      3.45465      3.30269      6.00683        -0.000281     -0.000651     -0.000521
      6.32482      7.22355      8.74958         0.000069      0.000254     -0.000391
      5.69560      3.21451      7.81988         0.000588      0.000806      0.001549
      6.66194      2.27353      0.42001        -0.000188     -0.000310      0.000233
      7.29195      6.28261      1.34741        -0.000606     -0.000648     -0.001578
      7.50684      2.63794      4.54704        -0.000527     -0.001017      0.000039
      9.53220      6.19355      3.16185         0.000144      0.000658      0.000528
      5.48206      6.85867      4.62149         0.000589      0.001045     -0.000111
      3.74302      6.45099      0.01697        -0.000063     -0.000377      0.000011
      3.98487      4.21019      0.43412         0.000884     -0.000168     -0.000123
      9.24175      3.04617      9.15203         0.000088      0.000738     -0.000398
      4.73591      3.50915      8.81208         0.002140      0.000032     -0.002043
      3.12454      2.07677      6.47717        -0.000322      0.001079     -0.000977
      5.07557      3.46434      6.52539        -0.000478     -0.000753     -0.000085
      2.88524      4.34985      6.62224         0.000627     -0.000698     -0.000197
      3.63389      3.39358      4.67922        -0.000375      0.000326      0.001371
      2.99839      2.44828      2.10763         0.001064      0.000399      0.000475
      9.00302      5.28738      8.73575        -0.000960      0.000410      0.000894
      6.53480      3.27323      3.84558         0.000997      0.000520     -0.000738
      5.77086      2.34649      1.43940         0.000297     -0.000925     -0.000299
      8.06919      2.56256      1.10799        -0.000395      0.000131      0.000068
      6.02206      1.86031      7.87721        -0.000839      0.001190      0.000764
      8.48105      2.02610      3.62636        -0.000499     -0.000269      0.000905
      9.86262      7.41916      2.69095         0.000252     -0.001113      0.001336
      8.22415      3.48394      5.37012         0.000558     -0.000971     -0.000462
      7.00146      1.56938      5.31922         0.000467      0.001021     -0.000842
      4.76468      6.01240      3.79863        -0.000591      0.001526      0.000777
      9.35189      6.10322      4.48927         0.000360     -0.000362     -0.001226
      6.19259      5.48778      1.27693         0.001616      0.001463      0.000977
      7.91153      6.03120      2.64171         0.000693      0.001090      0.000285
      6.96742      7.63728      1.29047         0.000467     -0.001402     -0.000886
      8.25134      5.98682      0.35511        -0.002180     -0.000557      0.001981
      9.98979      7.04827      7.06006        -0.000705     -0.000228     -0.001071
      5.98729      7.92696      3.84881        -0.000547     -0.001592      0.000680
      4.91859      6.93285      8.06063         0.000421     -0.000291      0.000103
      4.50773      7.47038      5.54188         0.000826      0.000428     -0.000756
      6.45416      6.22366      5.32306        -0.001061     -0.000797      0.000183
      2.51966      5.14916      2.60513        -0.000768      0.000589     -0.000368
      7.21661      7.15187      7.73055        -0.000459      0.000436      0.000301
      6.79376      4.01110      7.88993        -0.001407     -0.002029     -0.000842
      4.64751      3.97637      2.62728         0.000020      0.000637      0.000226
      8.33935      5.52199      6.54657         0.000170      0.000075     -0.000166
     11.23942      8.43053      7.29705        -0.000138      0.000198      0.000617
      1.74901      1.06575      1.87131         0.000051      0.000106     -0.000228
 -----------------------------------------------------------------------------------
    total drift:                                0.000346      0.008308      0.013257
```

Strain 6 is ε₆ = 1.5%.

```
point 1
DAV:  10    -0.336036001796E+03    0.37329E-07   -0.11579E-06  3300   0.184E-02
   1 F= -.33603600E+03 E0= -.33603600E+03  d E =-.153957E-30
  in kB      -4.17339    -4.74569    -2.24008   -12.01203     0.38731    -0.82824
  largest force 334.6 meV/Å
point 2
DAV:   9    -0.336059594484E+03   -0.94484E-06   -0.86386E-06  4740   0.202E-02
   1 F= -.33605959E+03 E0= -.33605959E+03  d E =-.175911E-30
  in kB      -3.36166    -4.28913    -4.07556    -1.92879     0.30976     0.06818
  largest force 32.1 meV/Å
point 3
DAV:   9    -0.336060032313E+03    0.15508E-05   -0.10552E-05  5355   0.326E-02
   1 F= -.33606003E+03 E0= -.33606003E+03  d E =-.188968E-27
  in kB      -2.56084    -3.03028    -3.05166    -1.90665     0.04732    -0.18930
  largest force 22.4 meV/Å
point 4
DAV:   9    -0.336060663379E+03   -0.25953E-06   -0.54919E-06  4335   0.143E-02
   1 F= -.33606066E+03 E0= -.33606066E+03  d E =-.106658E-22
  in kB      -2.63783    -3.36420    -3.40787    -2.17093     0.13774    -0.14066
  largest force 9.1 meV/Å
point 5
DAV:  14    -0.336060699575E+03   -0.17873E-07   -0.18649E-07  2400   0.526E-03
   1 F= -.33606070E+03 E0= -.33606070E+03  d E =-.170905E-12
  in kB      -2.98344    -3.66165    -3.54095    -2.14533     0.16462    -0.12935
  largest force 7.2 meV/Å
point 6
DAV:  14    -0.336060730724E+03   -0.35907E-08   -0.11856E-07  2385   0.594E-03
   1 F= -.33606073E+03 E0= -.33606073E+03  d E =-.240288E-37
  in kB      -2.85262    -3.55603    -3.53098    -2.14344     0.14419    -0.13492
  largest force 2.9 meV/Å
point 7
DAV:  14    -0.336060744009E+03   -0.57957E-07   -0.16825E-07  2400   0.532E-03
   1 F= -.33606074E+03 E0= -.33606074E+03  d E =-.245210E-37
  in kB      -2.84432    -3.51382    -3.45187    -2.11662     0.12851    -0.12384
  largest force 6.0 meV/Å
point 8
DAV:  14    -0.336060736459E+03    0.18823E-07   -0.14114E-07  2385   0.525E-03
   1 F= -.33606074E+03 E0= -.33606074E+03  d E =-.461295E-37
  in kB      -2.84577    -3.54302    -3.50773    -2.12061     0.15247    -0.14322
  largest force 4.2 meV/Å
point 9
DAV:  14    -0.336060735635E+03   -0.12053E-07   -0.12693E-07  2370   0.559E-03
   1 F= -.33606074E+03 E0= -.33606074E+03  d E =-.376769E-37
  in kB      -2.88872    -3.55915    -3.52254    -2.13128     0.13935    -0.12231
  largest force 5.0 meV/Å
point 10
DAV:  14    -0.336060735632E+03   -0.14552E-08   -0.14128E-08  2310   0.149E-03
   1 F= -.33606074E+03 E0= -.33606074E+03  d E =-.441332E-37
  in kB      -2.88854    -3.55942    -3.52261    -2.13120     0.13910    -0.12240
  largest force 3.4 meV/Å
```

The last point's cell, positions and forces are:

```
  volume of cell :      532.92
      direct lattice vectors                 reciprocal lattice vectors
     7.582397600  0.053818500 -0.000984100     0.132256894 -0.052921346 -0.024174031
     3.046040700  7.612283700  0.000313600    -0.000938853  0.131743497 -0.028983073
     2.514622800  2.054881300  9.259073000     0.000014089 -0.000010087  0.108000585

 POSITION                                       TOTAL-FORCE (eV/Angst)
 -----------------------------------------------------------------------------------
      3.52616      3.31005      6.03204        -0.000158     -0.000620     -0.000149
      6.45236      7.27170      8.79222        -0.000090      0.000194      0.000132
      5.77595      3.25827      7.85519         0.000204      0.000447      0.000183
      6.67522      2.32304      0.47508         0.000044     -0.000237     -0.000299
      7.35206      6.33595      1.41050        -0.000299     -0.000587     -0.000411
      7.55621      2.70888      4.60425         0.000328     -0.000252      0.000185
      9.60221      6.28489      3.23475         0.000105      0.000553     -0.000138
      5.57315      6.88624      4.66226        -0.000460      0.000130     -0.000348
      3.77084      6.47311      0.04891         0.000609     -0.000907     -0.000701
      4.03370      4.23468      0.45263        -0.000147     -0.000100      0.000103
      9.35527      3.12194      9.21733        -0.000298      0.000684      0.000837
      4.82917      3.58628      8.85254         0.000102     -0.000313      0.000096
      3.21091      2.09086      6.52097         0.000673      0.000140     -0.000271
      5.15334      3.50828      6.56783         0.000260     -0.000015     -0.000055
     10.52933      4.41630      6.62660        -0.000079      0.000001     -0.000098
      3.71920      3.38307      4.70660         0.000395      0.000077      0.000130
      3.01034      2.47708      2.12375        -0.000348     -0.000411     -0.000063
      9.09381      5.36077      8.81535         0.000571     -0.000547     -0.000322
      6.59064      3.34011      3.89068         0.000211      0.000299      0.000431
      5.77920      2.37902      1.49179         0.000498      0.000763     -0.000463
      8.07375      2.62573      1.17768        -0.000268      0.000771      0.000459
      6.07018      1.89745      7.93544         0.000609      0.000905      0.000041
      8.51555      2.05871      3.68813        -0.000609     -0.000513      0.000384
      9.91711      7.50436      2.74639        -0.000584     -0.000504     -0.000121
      8.29684      3.56127      5.39751         0.000399     -0.000663     -0.000218
      7.04460      1.66244      5.39841         0.000131      0.000138     -0.000001
      4.83275      6.03360      3.86892        -0.000867      0.000277      0.000515
      9.40817      6.21110      4.55988        -0.000263      0.000536     -0.000034
      6.23382      5.56506      1.34915         0.000419      0.000156     -0.000198
      7.97464      6.08654      2.69771        -0.000257     -0.000625     -0.000130
      7.05770      7.69679      1.32948        -0.000423     -0.000720      0.000270
      8.29877      6.00760      0.41304        -0.000503      0.000027      0.000034
     10.11828      7.11715      7.14188         0.000255      0.000432     -0.000464
      6.08473      7.93253      3.86788        -0.000555     -0.000362     -0.000480
      5.05467      6.96795      8.08819         0.000079     -0.000470     -0.000097
      4.61329      7.53645      5.57778         0.000257      0.000636      0.000395
      6.53848      6.25531      5.37631         0.000176     -0.000216     -0.000825
      2.59937      5.17909      2.63983        -0.000163     -0.000580      0.000338
      7.34935      7.21590      7.77632        -0.001024     -0.000282      0.000006
      6.89415      4.02922      7.91675        -0.001141     -0.000219      0.000290
      4.68548      4.01061      2.66062         0.001362     -0.000197      0.000385
      8.44386      5.58432      6.60963        -0.000925      0.000579      0.000552
     11.35352      8.51020      7.39597        -0.000225     -0.001058     -0.000390
      1.77504      1.08397      1.87034         0.002001      0.002653      0.000511
 -----------------------------------------------------------------------------------
    total drift:                                0.004123      0.003224      0.010138
```

Strain 6 reversed is ε₆ = −1.5%.

```
point 1
DAV:  10    -0.336035345674E+03    0.44521E-06   -0.98932E-07  3300   0.167E-02
   1 F= -.33603535E+03 E0= -.33603535E+03  d E =-.183326E-23
  in kB      -3.05740    -2.64149    -5.52430    12.13365    -0.20211     0.80642
  largest force 368.0 meV/Å
point 2
DAV:  10    -0.336058824330E+03   -0.33158E-06   -0.11209E-06  3120   0.101E-02
   1 F= -.33605882E+03 E0= -.33605882E+03  d E =-.954038E-13
  in kB      -4.23904    -3.64692    -3.86722     1.85827    -0.39077    -0.07215
  largest force 38.3 meV/Å
point 3
DAV:  10    -0.336059134240E+03   -0.16205E-05   -0.13200E-06  3135   0.999E-03
   1 F= -.33605913E+03 E0= -.33605913E+03  d E =-.184388E-36
  in kB      -4.32857    -4.11619    -4.70436     1.59208     0.01336     0.06330
  largest force 29.4 meV/Å
point 4
DAV:   9    -0.336060358833E+03   -0.22562E-06   -0.25889E-06  3600   0.127E-02
   1 F= -.33606036E+03 E0= -.33606036E+03  d E =-.498490E-36
  in kB      -4.40821    -3.87774    -4.24289     2.08151    -0.11498    -0.06419
  largest force 9.3 meV/Å
point 5
DAV:  14    -0.336060394938E+03   -0.10281E-07   -0.15330E-07  2370   0.668E-03
   1 F= -.33606039E+03 E0= -.33606039E+03  d E =-.193704E-34
  in kB      -4.44448    -4.03489    -4.27067     2.08564    -0.19342    -0.00034
  largest force 8.0 meV/Å
point 6
DAV:  14    -0.336060465957E+03    0.17099E-09   -0.29743E-07  2385   0.916E-03
   1 F= -.33606047E+03 E0= -.33606047E+03  d E =-.556037E-35
  in kB      -4.45345    -4.04727    -4.28698     2.08701    -0.15216    -0.01721
  largest force 10.6 meV/Å
point 7
DAV:  14    -0.336060438339E+03   -0.79199E-08   -0.11157E-07  2325   0.573E-03
   1 F= -.33606044E+03 E0= -.33606044E+03  d E =-.608468E-35
  in kB      -4.43576    -4.02070    -4.42043     2.04715    -0.10941    -0.00364
  largest force 6.4 meV/Å
point 8
DAV:  14    -0.336060483983E+03   -0.21108E-07   -0.18300E-07  2325   0.645E-03
   1 F= -.33606048E+03 E0= -.33606048E+03  d E =-.626268E-35
  in kB      -4.41066    -4.02560    -4.33471     2.04433    -0.15140     0.01160
  largest force 4.8 meV/Å
point 9
DAV:  14    -0.336060469346E+03   -0.13068E-07   -0.15252E-07  2370   0.720E-03
   1 F= -.33606047E+03 E0= -.33606047E+03  d E =-.122676E-34
  in kB      -4.44534    -4.06469    -4.35917     2.07364    -0.14796    -0.01835
  largest force 4.9 meV/Å
point 10
DAV:  14    -0.336060469298E+03   -0.14479E-08   -0.15840E-08  2310   0.204E-03
   1 F= -.33606047E+03 E0= -.33606047E+03  d E =-.128314E-34
  in kB      -4.43670    -4.05576    -4.35094     2.07315    -0.14798    -0.01830
  largest force 2.6 meV/Å
```

The last point's cell, positions and forces are:

```
  volume of cell :      532.92
      direct lattice vectors                 reciprocal lattice vectors
     7.582443400 -0.059917900 -0.000984100     0.131477908 -0.050943335 -0.024174031
     2.932192700  7.567446900  0.000313600     0.001037306  0.131744236 -0.028983074
     2.484080800  2.017391100  9.259073000     0.000013939 -0.000009877  0.108000585

 POSITION                                       TOTAL-FORCE (eV/Angst)
 -----------------------------------------------------------------------------------
      3.49860      3.27043      6.03188        -0.000713      0.001403      0.000148
      6.34432      7.19522      8.79027        -0.000851     -0.000035     -0.000267
      5.73387      3.17460      7.85971        -0.000765      0.000636      0.001097
      6.64098      2.20418      0.47656         0.000401     -0.000012      0.000358
      7.25185      6.22326      1.40650         0.000592      0.000218     -0.000383
      7.52341      2.57691      4.60462        -0.000084      0.000229     -0.001443
      9.48684      6.12845      3.23475         0.000698     -0.001307     -0.000322
      5.46335      6.82253      4.66188         0.000080     -0.000494      0.001580
      3.72552      6.44160      0.04237        -0.000055     -0.000197     -0.000291
      3.93085      4.19643      0.45355         0.000116      0.001395      0.001065
      9.25849      2.95719      9.22577        -0.000035      0.001002      0.000179
      4.77339      3.47476      8.84883         0.001846      0.000400     -0.001330
      3.15708      2.04760      6.50753        -0.000520     -0.000324      0.000284
      5.11215      3.42010      6.56190        -0.000400      0.000220      0.000560
      2.92536      4.32379      6.63242         0.000535     -0.001290     -0.000857
      3.68288      3.34799      4.70393         0.000323     -0.000386     -0.000139
      2.99757      2.43162      2.11303        -0.000545      0.001680      0.000616
      9.05559      5.20226      8.81244        -0.000914     -0.001683     -0.000607
      6.55986      3.20623      3.88800         0.001584     -0.000435     -0.000614
      5.74383      2.29318      1.48898        -0.000494     -0.000935     -0.000912
      8.04912      2.46955      1.17804        -0.001702     -0.000763     -0.000603
      6.06501      1.82502      7.92547        -0.001516      0.000954     -0.000004
      8.51062      1.95800      3.69368        -0.000793      0.000334      0.000837
      9.82989      7.35070      2.75833        -0.000499      0.000584      0.000841
      8.23986      3.42772      5.42400        -0.000114     -0.000468      0.000189
      7.02046      1.51166      5.37712        -0.001658     -0.000970     -0.000061
      4.74497      5.97220      3.84380         0.000637     -0.000714     -0.001254
      9.30251      6.05202      4.56279        -0.000095     -0.000909      0.000270
      6.15658      5.42047      1.34266        -0.000235      0.000650     -0.000630
      7.87466      5.97902      2.70442         0.000267     -0.000358     -0.000225
      6.92224      7.57288      1.33893         0.000717      0.000020      0.000550
      8.21083      5.91996      0.41702        -0.000055      0.000584      0.000473
      9.98963      6.96593      7.15117        -0.000608     -0.001586      0.000861
      5.96757      7.88629      3.88836         0.001043      0.001431     -0.000112
      4.93749      6.92896      8.08811         0.001712      0.000366      0.000808
      4.47790      7.44366      5.57295        -0.000172     -0.001279     -0.000735
      6.42633      6.19211      5.37848        -0.000818      0.000383      0.000922
      2.47777      5.13418      2.63628         0.000257      0.001739      0.000498
      7.24242      7.10841      7.77831         0.000621      0.000311      0.000490
      6.82816      3.97855      7.92643        -0.000356     -0.002360     -0.000915
      4.64055      3.94966      2.64736         0.000697      0.000414      0.000633
      8.34080      5.45112      6.62041         0.000110     -0.000050     -0.000873
     11.23859      8.35065      7.37729         0.002164      0.000929      0.000855
      1.74704      1.04792      1.88916        -0.000403      0.000672     -0.001537
 -----------------------------------------------------------------------------------
    total drift:                               -0.008525      0.004136      0.001105
```

### From the stresses to their changes

With a finite basis, VASP's normal stresses carry an offset, which its energies don't, and which falls as one over the volume. It can be read from any strain that changes the volume, provided that both its cells settled and stayed in the same state. Between the two signs, Simpson's rule gives the work per volume as (σ₊ + 4σ₀ + σ₋)·ε/3, and the excess of that over the rise in energy per volume, divided by the change in relative volume, is the offset.

| strain | work (MPa) | rise in energy (MPa) | change in relative volume | offset (GPa) |
| --- | --- | --- | --- | --- |
| 1 | 7.54 | -0.39 | 0.020 | 0.396 |
| 2 | 7.75 | -0.09 | 0.020 | 0.392 |
| 3 | 7.72 | -0.11 | 0.020 | 0.392 |

Their median, 0.392 GPa, times the unstrained volume over the cell's own, is taken off every normal stress from here on. The values span 0.004 GPa. That leaves the unstrained cell with a stress of -0.009 0.001 0.004 -0.006 0.004 0.000 GPa.

Strain 1. Less the offset, the relaxed stress is 0.393 0.158 0.195 -0.001 -0.003 -0.054 GPa, and the opposite strain's -0.449 -0.176 -0.210 -0.007 0.017 0.052. Half their difference is 0.421 0.167 0.203 0.003 -0.010 -0.053 GPa. From the first points, with the atoms clamped, it is 1.617 0.792 0.723 0.035 0.001 0.039 GPa. The atoms relaxed away from where the strain put them. Taking half the difference between the two signs, the root mean square and the largest shift of each element are, in mÅ: B 16.4 and 25.8; F 25.3 and 44.4; Na 10.8 and 11.5; Sb 5.5 and 5.5.

Strain 2. Less the offset, the relaxed stress is 0.142 0.321 0.134 0.029 0.016 -0.015 GPa, and the opposite strain's -0.191 -0.352 -0.152 -0.050 -0.012 0.016. Half their difference is 0.166 0.336 0.143 0.039 0.014 -0.016 GPa. From the first points, with the atoms clamped, it is 0.789 2.279 0.649 -0.010 0.016 0.072 GPa. The atoms relaxed away from where the strain put them. Taking half the difference between the two signs, the root mean square and the largest shift of each element are, in mÅ: B 8.7 and 13.3; F 13.2 and 28.2; Na 7.8 and 9.2; Sb 8.7 and 8.9.

Strain 3. Less the offset, the relaxed stress is 0.179 0.135 0.542 0.013 -0.038 -0.024 GPa, and the opposite strain's -0.236 -0.156 -0.596 -0.032 0.053 0.033. Half their difference is 0.208 0.145 0.569 0.022 -0.046 -0.029 GPa. From the first points, with the atoms clamped, it is 0.719 0.649 2.075 -0.060 -0.179 -0.107 GPa. The atoms relaxed away from where the strain put them. Taking half the difference between the two signs, the root mean square and the largest shift of each element are, in mÅ: B 9.4 and 12.3; F 21.2 and 37.8; Na 12.3 and 13.2; Sb 9.9 and 10.0.

Strain 4. Less the offset, the relaxed stress is -0.010 0.048 0.026 0.194 -0.059 -0.015 GPa, and the opposite strain's -0.030 -0.075 -0.035 -0.204 0.073 0.013. Half their difference is 0.010 0.061 0.030 0.199 -0.066 -0.014 GPa. From the first points, with the atoms clamped, it is 0.054 -0.014 -0.089 1.096 -0.167 -0.030 GPa. The atoms relaxed away from where the strain put them. Taking half the difference between the two signs, the root mean square and the largest shift of each element are, in mÅ: B 10.9 and 15.8; F 16.8 and 24.7; Na 5.4 and 6.1; Sb 5.7 and 5.9.

Strain 5. Less the offset, the relaxed stress is -0.041 0.017 -0.071 -0.070 0.292 0.009 GPa, and the opposite strain's -0.011 -0.024 0.064 0.062 -0.280 -0.002. Half their difference is -0.015 0.021 -0.067 -0.066 0.286 0.005 GPa. From the first points, with the atoms clamped, it is -0.001 0.023 -0.272 -0.167 1.130 0.082 GPa. The atoms relaxed away from where the strain put them. Taking half the difference between the two signs, the root mean square and the largest shift of each element are, in mÅ: B 12.8 and 17.6; F 20.9 and 41.1; Na 9.5 and 10.3; Sb 5.6 and 5.8.

Strain 6. Less the offset, the relaxed stress is -0.103 -0.036 -0.040 -0.014 0.012 0.213 GPa, and the opposite strain's 0.052 0.014 0.043 0.015 0.002 -0.207. Half their difference is -0.077 -0.025 -0.041 -0.014 0.005 0.210 GPa. From the first points, with the atoms clamped, it is 0.056 0.105 -0.164 -0.029 0.082 1.207 GPa. The atoms relaxed away from where the strain put them. Taking half the difference between the two signs, the root mean square and the largest shift of each element are, in mÅ: B 9.7 and 13.0; F 18.7 and 28.8; Na 11.5 and 12.1; Sb 12.1 and 12.2.

### Checks

The energies give a second estimate of each strain's stiffness, ε·Cε/|ε|², which owes nothing to the stresses. It can be much noisier, since the number of plane waves changes in steps with the cell, and so is only a check against gross errors. The sag is the work done on a cell, by the trapezoid rule, less its rise in energy, as a mean over the two signs. It is near zero if the response is linear, and large if the atoms or electrons fell into another state.

| strain | stiffness from the stresses (GPa) | from the energies (GPa) | mean sag (meV/atom) | largest shift of an atom (mÅ) | largest stress that the fit misses (GPa) |
| --- | --- | --- | --- | --- | --- |
| 1 | 42.1 | 40.7 | 0.005 | 48.8 | 0.002 |
| 2 | 33.6 | 32.4 | 0.005 | 30.6 | 0.001 |
| 3 | 56.9 | 56.5 | 0.001 | 39.5 | 0.002 |
| 4 | 13.3 | 14.0 | -0.006 | 28.5 | 0.002 |
| 5 | 19.1 | 18.9 | 0.002 | 41.9 | 0.000 |
| 6 | 14.0 | 13.1 | 0.008 | 34.3 | 0.001 |

To test the k-mesh, strain 1's relaxed cells were calculated again on a 4×3×3 mesh, without relaxing further. Less the offset, the stress came out, in GPa, as:

```
strain 1          0.3919 0.1583 0.1950 -0.0012 -0.0028 -0.0536
strain 1 reversed -0.4522 -0.1795 -0.2143 -0.0071 0.0176 0.0517
```

Divided by the strain's smallest component, 1%, the change in half their difference moves a constant by at most 0.18 GPa.

To test the strain's size, strain 6 was repeated at half of it.

For ε₆ = 0.75%, the points were:

```
point 1
DAV:  10    -0.336058092775E+03   -0.19278E-07   -0.10776E-06  3300   0.178E-02
   1 F= -.33605809E+03 E0= -.33605809E+03  d E =-.622926E-26
  in kB      -4.07817    -4.42195    -3.14399    -6.02148     0.21519    -0.44539
  largest force 167.6 meV/Å
point 2
DAV:   9    -0.336063988566E+03   -0.11545E-06   -0.16773E-06  3270   0.123E-02
   1 F= -.33606399E+03 E0= -.33606399E+03  d E =-.829078E-14
  in kB      -3.58804    -4.07878    -3.97426    -0.98292     0.17791    -0.00764
  largest force 15.5 meV/Å
point 3
DAV:   9    -0.336064068752E+03   -0.92114E-07   -0.41687E-06  3885   0.156E-02
   1 F= -.33606407E+03 E0= -.33606407E+03  d E =-.606759E-11
  in kB      -3.19125    -3.56523    -3.51008    -0.92397     0.07968    -0.12569
  largest force 11.9 meV/Å
point 4
DAV:   7    -0.336064272807E+03    0.91879E-06   -0.81546E-06  4755   0.211E-02
   1 F= -.33606427E+03 E0= -.33606427E+03  d E =-.168728E-38
  in kB      -3.34877    -3.77873    -3.77986    -1.06372     0.09861    -0.09143
  largest force 12.6 meV/Å
point 5
DAV:  14    -0.336038563266E+03   -0.27438E-07   -0.25200E-07  2700   0.653E-03
   1 F= -.33603856E+03 E0= -.33603856E+03  d E =-.674318E-38
  in kB      -4.94876    -6.79032    -7.21893    -1.44283     0.30082     0.37970
  largest force 274.9 meV/Å
point 6
DAV:  14    -0.336063734640E+03    0.48542E-07   -0.38091E-07  2655   0.955E-03
   1 F= -.33606373E+03 E0= -.33606373E+03  d E =-.125437E-37
  in kB      -3.49371    -3.70729    -3.77559    -1.06095     0.07170    -0.18608
  largest force 18.8 meV/Å
point 7
DAV:  14    -0.336064219434E+03   -0.28587E-07   -0.16789E-07  2385   0.672E-03
   1 F= -.33606422E+03 E0= -.33606422E+03  d E =-.998993E-36
  in kB      -3.34564    -3.76604    -3.78439    -1.04865     0.10809    -0.09196
  largest force 6.0 meV/Å
point 8
DAV:  14    -0.336064204200E+03   -0.24960E-07   -0.21816E-07  2385   0.818E-03
   1 F= -.33606420E+03 E0= -.33606420E+03  d E =-.351856E-36
  in kB      -3.54001    -3.87207    -3.82109    -1.05836     0.10310    -0.13064
  largest force 10.1 meV/Å
point 9
DAV:  14    -0.336064242813E+03   -0.32080E-07   -0.17067E-07  2400   0.580E-03
   1 F= -.33606424E+03 E0= -.33606424E+03  d E =-.133432E-35
  in kB      -3.44851    -3.80330    -3.81662    -1.05270     0.09605    -0.12116
  largest force 4.4 meV/Å
point 10
DAV:  14    -0.336064242894E+03   -0.63483E-08   -0.23962E-08  2355   0.217E-03
   1 F= -.33606424E+03 E0= -.33606424E+03  d E =-.166453E-35
  in kB      -3.43993    -3.79331    -3.80572    -1.05304     0.09564    -0.12149
  largest force 3.6 meV/Å
```

For ε₆ = −0.75%, the points were:

```
point 1
DAV:  10    -0.336058121421E+03    0.23515E-06   -0.11450E-06  3300   0.178E-02
   1 F= -.33605812E+03 E0= -.33605812E+03  d E =-.526618E-17
  in kB      -3.51995    -3.35984    -4.78806     6.05594    -0.07839     0.36846
  largest force 184.5 meV/Å
point 2
DAV:   9    -0.336064034933E+03   -0.90780E-06   -0.11067E-05  4635   0.178E-02
   1 F= -.33606403E+03 E0= -.33606403E+03  d E =-.164571E-12
  in kB      -3.96596    -3.79081    -3.91612     0.95246    -0.14652    -0.05475
  largest force 16.8 meV/Å
point 3
DAV:   9    -0.336064199721E+03   -0.67097E-06   -0.28680E-06  3555   0.127E-02
   1 F= -.33606420E+03 E0= -.33606420E+03  d E =-.492926E-12
  in kB      -4.13114    -4.05852    -4.36488     0.81229     0.01590    -0.02165
  largest force 11.6 meV/Å
point 4
DAV:   7    -0.336064393500E+03    0.20460E-05   -0.98247E-06  4935   0.264E-02
   1 F= -.33606439E+03 E0= -.33606439E+03  d E =-.140049E-11
  in kB      -4.18306    -4.03626    -4.18677     1.01554    -0.00814    -0.03666
  largest force 10.8 meV/Å
point 5
DAV:  14    -0.336037301984E+03   -0.28173E-07   -0.41625E-07  2805   0.109E-02
   1 F= -.33603730E+03 E0= -.33603730E+03  d E =-.424138E-12
  in kB      -4.87465    -5.97393    -3.88906     2.10823     0.14071     0.81871
  largest force 288.8 meV/Å
point 6
DAV:  14    -0.336063796388E+03   -0.99903E-07   -0.39864E-07  2745   0.914E-03
   1 F= -.33606380E+03 E0= -.33606380E+03  d E =-.292784E-36
  in kB      -3.93636    -3.70648    -3.54506     1.07371    -0.06662     0.02401
  largest force 21.6 meV/Å
point 7
DAV:  14    -0.336064324765E+03    0.13351E-08   -0.15252E-07  2385   0.593E-03
   1 F= -.33606432E+03 E0= -.33606432E+03  d E =-.330681E-35
  in kB      -4.08802    -3.93802    -4.00156     1.01496    -0.02923    -0.01750
  largest force 4.7 meV/Å
point 8
DAV:  14    -0.336064337350E+03   -0.70868E-08   -0.16141E-07  2385   0.673E-03
   1 F= -.33606434E+03 E0= -.33606434E+03  d E =-.792806E-35
  in kB      -4.08102    -3.99139    -4.00862     1.07841    -0.04006     0.03585
  largest force 5.0 meV/Å
point 9
DAV:  14    -0.336064381257E+03   -0.32735E-07   -0.21856E-07  2385   0.535E-03
   1 F= -.33606438E+03 E0= -.33606438E+03  d E =-.510887E-35
  in kB      -4.10430    -3.99771    -4.05689     1.07927    -0.03108     0.01899
  largest force 3.4 meV/Å
point 10
DAV:  14    -0.336064381326E+03    0.10805E-08   -0.26831E-08  2355   0.225E-03
   1 F= -.33606438E+03 E0= -.33606438E+03  d E =-.551261E-35
  in kB      -4.09841    -3.99248    -4.05115     1.07937    -0.03115     0.01888
  largest force 3.2 meV/Å
```

Less the offset, the relaxed stress is -0.048 -0.013 -0.011 -0.010 0.012 0.105 GPa, and the opposite strain's 0.018 0.007 0.013 0.003 -0.002 -0.108. Half their difference is -0.033 -0.010 -0.012 -0.006 0.007 0.107 GPa. Doubled, that is -0.066 -0.020 -0.025 -0.013 0.014 0.213 GPa, against the whole strain's -0.077 -0.025 -0.041 -0.014 0.005 0.210. The difference has a part of 0.0111 GPa that is common to the three normal stresses, and at most 0.0088 GPa besides. The first is read as noise in the pressure, which any strain would have, and over a normal strain of 1% it is 1.11 GPa in a constant. The second holds noise as well as any curvature, and over the whole strain's smallest component, 1.5%, it is 0.59 GPa.

### The tensor

A least-squares fit of a tensor with the crystal's symmetry to all these stresses has 15 to spare. It leaves at most 0.24 GPa unexplained in a constant, and a standard deviation of 0.14 GPa. With the atoms relaxed it is, in GPa:

```
    42.1     16.7     20.5      0.5     -1.0     -5.2
    16.7     33.6     14.4      4.1      1.4     -1.6
    20.5     14.4     56.9      2.1     -4.5     -2.8
     0.5      4.1      2.1     13.3     -4.4     -1.0
    -1.0      1.4     -4.5     -4.4     19.1      0.4
    -5.2     -1.6     -2.8     -1.0      0.4     14.0
```

With the atoms clamped it is:

```
   161.7     79.1     72.1      3.6      0.0      3.8
    79.1    227.9     64.9     -0.9      1.5      7.1
    72.1     64.9    207.5     -5.9    -18.1    -10.9
     3.6     -0.9     -5.9     73.0    -11.2     -2.0
     0.0      1.5    -18.1    -11.2     75.3      5.4
     3.8      7.1    -10.9     -2.0      5.4     80.5
```

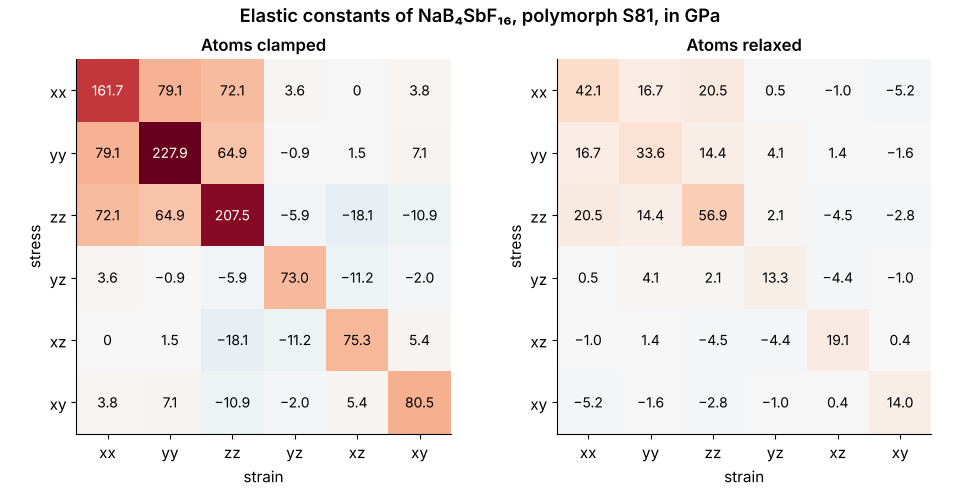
The elastic constants of polymorph S81 in GPa, with the atoms carried along by the strain (left) and after they relax (right). The atoms' own relaxation lowers the six diagonal constants by 73 to 85%.

The error bar of a constant is taken as the root of the summed squares of the fit's scatter, the change with the mesh and the change with the size of the strain, which is √(0.14² + 0.18² + 0.59²) = 0.63 GPa. A constant with an index of 1, 2 or 3 also has the noise in the pressure, which makes √(0.63² + 1.11²) = 1.28 GPa. It covers those alone, as far as the runs here test them. It leaves out the cutoff, the Fourier grids, the limit on forces, the stress left in the unstrained cell, the functional's error and the effect of temperature.

A crystal is mechanically stable if every strain costs energy, which needs all six eigenvalues to be positive in Kelvin's form, where each shear's row and column is multiplied by √2. They are 15.8, 23.5, 27.7, 32.2, 43.0 and 83.4 GPa. It is mechanically stable, since the tensor's least eigenvalue is 15.8 GPa, for a strain in the proportions ε₁ = −0.7, ε₂ = 1, ε₄ = −1.34, ε₅ = −0.72, ε₆ = −0.51. This tests uniform strains only. The atoms relax within each strained cell's own size and symmetry, so an unstable vibration need not show.

### A polycrystal's moduli

The compliance is the tensor's inverse. In 1/TPa it is:

```
   34.56   -13.73    -8.55     5.45     1.86     9.86
  -13.73    40.85    -5.64   -13.90    -8.20    -2.23
   -8.55    -5.64    22.52     0.34     5.36     0.55
    5.45   -13.90     0.34    86.80    21.33     5.84
    1.86    -8.20     5.36    21.33    59.33     0.77
    9.86    -2.23     0.55     5.84     0.77    75.24
```

Voigt's bound gives every grain the same strain. With A = C₁₁ + C₂₂ + C₃₃ = 132.7, B = C₁₂ + C₁₃ + C₂₃ = 51.6 and D = C₄₄ + C₅₅ + C₆₆ = 46.4 GPa, the bulk modulus is (A + 2B)/9 = 26.2 GPa and the shear modulus (A − B + 3D)/15 = 14.7 GPa. Reuss's bound gives every grain the same stress. The same sums of the compliance are A′ = 97.93, B′ = -27.93 and D′ = 221.38 per TPa, so the bulk modulus is 1/(A′ + 2B′) = 23.8 GPa and the shear modulus 15/(4A′ − 4B′ + 3D′) = 12.8 GPa.

Hill's means of the two bounds are K = 25.0 GPa and G = 13.8 GPa. Young's modulus is then 9KG/(3K + G) = 34.9 GPa, and Poisson's ratio (3K − 2G)/(6K + 2G) = 0.267. The universal index of anisotropy comes from the ratios of the bounds, as 5 × 14.674/12.847 + 26.212/23.764 − 6 = 0.81, where an isotropic solid has 0.

Pugh's ratio K/G is 1.82. The larger it is, the more easily the crystal shears for its resistance to compression.

### How it depends on direction

Written with four indices, C_ijkl is the entry of Voigt's matrix, and S_ijkl is that of the compliance above, halved for each of its two pairs of indices that is a shear. Along a unit vector n, Young's modulus is 1/(S_ijkl n_i n_j n_k n_l), and the linear compressibility, by which a pressure shortens that direction, is S_ijkk n_i n_j. The shear modulus and Poisson's ratio also depend on a second direction at right angles, so the table has their ranges. The squares of the three sound speeds are the eigenvalues of C_ijkl n_j n_l over the density. The directions are those of the conventional cell.

| direction | Young's modulus (GPa) | linear compressibility (1/TPa) | shear modulus (GPa) | Poisson's ratio | sound speeds (km/s) |
| --- | --- | --- | --- | --- | --- |
| [1 0 0] | 28.9 | 12.28 | 13.3 to 16.9 | 0.21 to 0.43 | 2.07, 2.49, 3.75 |
| [0 1 0] | 27.5 | 23.03 | 8.5 to 12.5 | 0.14 to 0.23 | 1.67, 2.03, 3.33 |
| [0 0 1] | 35.6 | 7.76 | 12.2 to 19.5 | 0.28 to 0.44 | 2.04, 2.59, 4.12 |
| [1 1 0] | 27.8 | 19.28 | 9.3 to 13.6 | 0.19 to 0.27 | 1.86, 2.16, 3.37 |
| [1 −1 0] | 30.4 | 15.39 | 11.2 to 17.1 | 0.09 to 0.44 | 1.94, 2.46, 3.82 |
| [1 0 1] | 30.6 | 10.31 | 12.6 to 14.3 | 0.12 to 0.56 | 2.04, 2.20, 3.88 |
| [1 0 −1] | 58.5 | 8.02 | 11.8 to 15.9 | 0.23 to 0.30 | 1.97, 2.29, 4.65 |
| [0 1 1] | 30.3 | 13.11 | 11.7 to 14.5 | 0.21 to 0.39 | 2.10, 2.29, 3.70 |
| [0 1 −1] | 30.2 | 15.60 | 10.6 to 17.7 | 0.12 to 0.41 | 1.85, 2.50, 3.89 |
| [1 1 1] | 27.4 | 14.29 | 12.3 to 12.9 | 0.12 to 0.49 | 2.03, 2.16, 3.55 |
| [1 1 −1] | 32.2 | 16.68 | 11.1 to 15.0 | 0.10 to 0.37 | 2.02, 2.17, 3.98 |
| [1 −1 1] | 43.6 | 12.13 | 8.0 to 16.1 | 0.18 to 0.29 | 1.62, 2.31, 4.10 |
| [1 −1 −1] | 39.1 | 10.34 | 12.3 to 16.4 | 0.19 to 0.41 | 2.11, 2.29, 4.23 |

Over all directions, given as Cartesian unit vectors, Young's modulus runs from 20.8 GPa along (0.04, 0.91, -0.42) to 59.1 GPa along (-0.52, 0.26, 0.81), and the linear compressibility runs from 7.07 per TPa along (-0.15, 0.31, 0.94) to 24.04 per TPa along (0.33, 0.91, -0.25). The shear modulus runs from 8.0 to 21.5 GPa, and Poisson's ratio from 0.08 to 0.57.

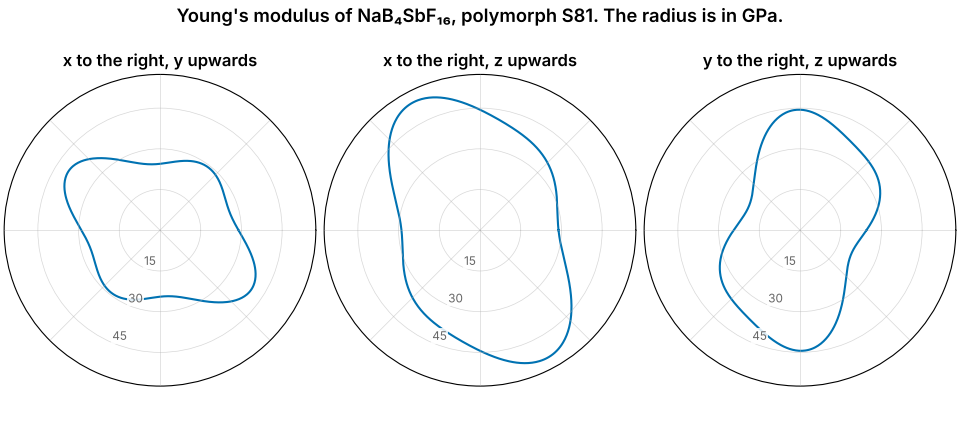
Young's modulus of polymorph S81 along each direction in the three Cartesian planes. An isotropic solid would give three equal circles. Over all directions, in these planes or not, it runs from 20.8 to 59.1 GPa.

### Sound and the Debye temperature

With the standard atomic masses, the cell's 983.93 u in 532.95 Å³ make a density ρ of 3.066 g/cm³. In a polycrystal the longitudinal speed is √((K + 4G/3)/ρ) = 3.760 km/s and the transverse √(G/ρ) = 2.119 km/s. With these as v_l and v_t, Debye's mean speed is v = [(2/v_t³ + 1/v_l³)/3]^(−1/3) = 2.357 km/s. Averaging the single crystal's own 1/v³ over directions gives 2.315 km/s instead. With 44 atoms in the cell, Debye's wave number is k_D = (6π² N/V)^(1/3) = 1.6972 per Å, and the Debye temperature is ħ k_D v/k_B = 306 K. It governs the lattice's heat capacity at low temperatures, and ignores the optical branches.

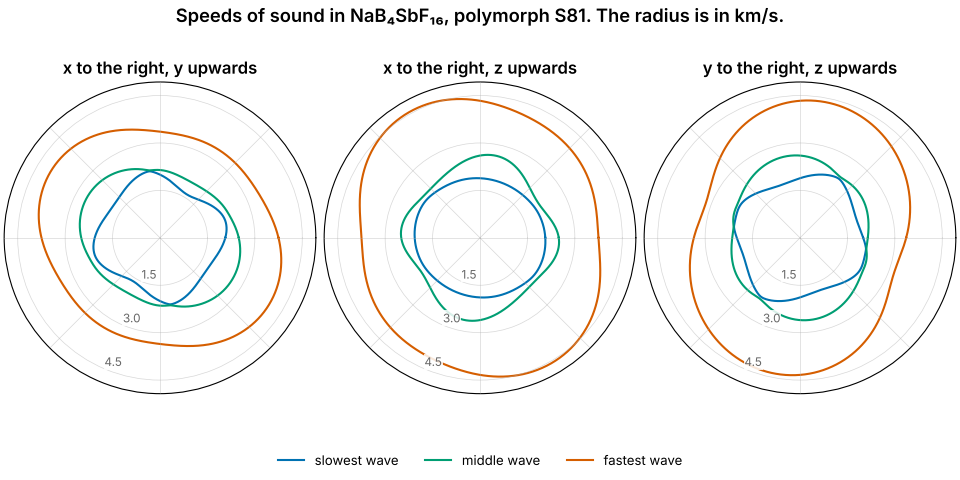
The phase speeds of the three sound waves of polymorph S81 along each direction in the three Cartesian planes. In these planes the slowest falls to 1.61 km/s, and the fastest reaches 4.56 km/s.

For error bars, the working above was repeated on 1,000 tensors. In each, every independent constant was shifted by a Gaussian draw with a standard deviation of 0.63 GPa. The noise in the pressure, 1.11 GPa, was drawn once for all the constants whose indices are both at most 3, and separately for each that has one such index. Half the range that holds the middle 68% of the results gives K = 25.0 ± 1.2 GPa, G = 13.8 ± 0.3 GPa, a Young's modulus of 34.9 ± 0.7 GPa, a Poisson's ratio of 0.267 ± 0.010, a longitudinal speed of 3.76 ± 0.05 km/s, a transverse speed of 2.12 ± 0.02 km/s and a Debye temperature of 306 ± 3 K. These leave out the uncertainty of Hill's mean itself, which the bounds put within ±1.2 GPa for K and ±0.9 GPa for G.

### Films

A film that is held to a substrate has an equal strain e in its plane and no stress on its faces. Its energy per volume is M e², where M is the plane's biaxial modulus, and its strain along the normal is proportional to e. The tensor gives these for the low-index planes:

| plane | biaxial modulus (GPa) | normal strain over e | energy at a misfit of 2% (meV/atom) |
| --- | --- | --- | --- |
| (1 0 0) | 44.6 | -0.71 | 1.3 |
| (0 1 0) | 52.4 | -1.03 | 1.6 |
| (0 0 1) | 42.9 | -0.62 | 1.3 |
| (1 1 0) | 50.8 | -0.84 | 1.5 |
| (1 0 1) | 53.9 | -0.59 | 1.6 |
| (1 0 −1) | 49.4 | -0.46 | 1.5 |
| (1 −1 0) | 48.9 | -0.74 | 1.5 |
| (0 1 1) | 48.3 | -0.70 | 1.5 |
| (0 1 −1) | 48.5 | -0.93 | 1.5 |
| (1 1 1) | 50.6 | -0.86 | 1.5 |
| (1 1 −1) | 51.1 | -0.66 | 1.5 |
| (1 −1 1) | 53.9 | -0.74 | 1.6 |
| (1 −1 −1) | 47.6 | -0.62 | 1.4 |

### How far to trust it

These are the constants of a perfect crystal at 0 K without vibrations. Warming usually softens a crystal, and pores soften a polycrystal much more. No error bar here covers the functional's own error.

## Ideal strength of NaB4SbF16, polymorph S81

The ideal strength is the highest stress that a perfect crystal bears before it gives way. A real one fails at its flaws far sooner, but the ideal strength sets the limit, and shows which bonds go first and whether shear or tension is the easier way to fail.

The settings and the unstrained structure are those of the elastic constants: VASP with plane waves up to 600 eV and r²SCAN+rVV10, in a cell of 44 atoms with a 3×3×2 k-mesh. There is no spin polarisation or spin–orbit coupling. A load is applied in steps, each to the last one's relaxed cell. One strain is imposed, and the other five and the atoms relax until those stresses match the unstrained cell's, to forces under 10 meV/Å, or 20 after eight points. A relaxation starts from a guess in the open learned potential PET-OMat, where that stays near the start. That guess could break a bond too soon, so where the stress falls by over 3% straight after its highest, the step is done again without it. A load ends once its stress has fallen by about 2% from its highest, or after twelve steps, or at a step that doesn't settle. So only the first peak is found, which may be a slip or a change of structure rather than a fracture. The first pull is across the most widely spaced planes. The shear slides the most widely spaced planes along their shortest repeat, in one sense only. The cell keeps whatever symmetry the load leaves it, so a weaker way of failing that breaks that symmetry, or needs a larger cell, would be missed. The numbers of k-points and of points in the Fourier grids stay as they were, so along a stretch the k-mesh gets finer and the grids coarser.

For each point the listings have VASP's last cycle, its energy in eV and its stress, and then the largest force. The stress is in kbar, in the order xx, yy, zz, xy, yz, zx, and is positive in compression. In the tables it is multiplied by −0.1 and resolved on the load. It is the true stress, and the strain is the engineering one. Normal stresses first have the finite basis's offset taken off, which is 0.392 GPa, with tension positive, times the unstrained volume over the cell's own. The unstrained cell keeps a stress of -0.009 0.001 0.004 -0.006 0.004 0.000 GPa, with tension positive and in the order xx, yy, zz, yz, xz, xy. Indices are the conventional cell's, and Cartesian directions refer to the frame that has x along a and y in the plane of a and b. The unstrained cell's last point was:

```
DAV:  14    -0.336065512853E+03   -0.20846E-08   -0.27596E-08  2220   0.229E-03
   1 F= -.33606551E+03 E0= -.33606551E+03  d E =-.592097E-36
  in kB      -3.83137    -3.92920    -3.96345     0.00010     0.06045    -0.04342
```

Gaps are followed on the k-mesh alone, whose points are in the calculated cell's reciprocal vectors, so the true one may be smaller.

The levels, in eV, are:

```
on the mesh  k = 0.3333 0.0000 0.0000  highest filled -2.2796  lowest empty 4.2104
on the mesh  k = 0.0000 0.0000 0.0000  highest filled -2.3051  lowest empty 4.1807
```

The gap is 4.1807 − (-2.2796) = 6.4603 eV.

### The pull across (0 0 1)

In Cartesian axes the pull is along (0.00, 0.00, 1.00). Each step adds a strain of 4% to the last cell. Step 2, where the stress falls, started without a guess.

Step 1:

```
point 1
DAV:  10    -0.335554146520E+03   -0.26500E-06   -0.13580E-06  3300   0.176E-02
   1 F= -.33555415E+03 E0= -.33555415E+03  d E =-.309658E-35
  in kB     -28.82011   -26.83815   -77.70610     3.73425     2.08841     5.98869
  largest force 1817.9 meV/Å
point 2
DAV:  12    -0.335940409105E+03    0.78919E-06   -0.35639E-06  3300   0.210E-02
   1 F= -.33594041E+03 E0= -.33594041E+03  d E =-.641261E-20
  in kB      -3.69385    -5.02090   -18.05534    -0.29193     0.64438    -1.03275
  largest force 199.7 meV/Å
point 3
DAV:  11    -0.335944668909E+03   -0.20513E-05   -0.43691E-06  3375   0.305E-02
   1 F= -.33594467E+03 E0= -.33594467E+03  d E =-.135720E-16
  in kB      -4.74667    -4.68873   -21.18174     0.05045    -0.89173     0.30915
  largest force 182.5 meV/Å
point 4
DAV:   9    -0.335954261816E+03   -0.21511E-05   -0.20316E-05  6525   0.512E-02
   1 F= -.33595426E+03 E0= -.33595426E+03  d E =-.395640E-16
  in kB      -4.57391    -4.84750   -21.65247     0.44629    -0.30370     0.84107
  largest force 168.5 meV/Å
point 5
DAV:   9    -0.335956552621E+03   -0.74880E-06   -0.14522E-05  5340   0.169E-02
   1 F= -.33595655E+03 E0= -.33595655E+03  d E =-.238783E-13
  in kB      -3.19354    -3.23152   -18.86073    -0.05459     0.35141    -0.17735
  largest force 57.2 meV/Å
point 6
DAV:   9    -0.335955744602E+03    0.83732E-06   -0.35377E-06  3630   0.202E-02
   1 F= -.33595574E+03 E0= -.33595574E+03  d E =-.668346E-12
  in kB      -3.73725    -3.71923   -18.79914    -0.09490     0.10612    -0.35217
  largest force 55.8 meV/Å
point 7
DAV:   8    -0.335957208085E+03    0.57795E-06   -0.84596E-06  4650   0.246E-02
   1 F= -.33595721E+03 E0= -.33595721E+03  d E =-.231275E-12
  in kB      -4.00725    -4.08972   -19.42198     0.08433    -0.02431     0.02040
  largest force 30.0 meV/Å
point 8
DAV:   8    -0.335957301847E+03   -0.10838E-05   -0.15581E-06  3465   0.181E-02
   1 F= -.33595730E+03 E0= -.33595730E+03  d E =-.806695E-13
  in kB      -3.90652    -4.11032   -19.17519    -0.00158    -0.01959     0.08224
  largest force 23.0 meV/Å
point 9
DAV:   7    -0.335957410794E+03    0.39115E-06   -0.19703E-06  2955   0.168E-02
   1 F= -.33595741E+03 E0= -.33595741E+03  d E =-.120423E-12
  in kB      -3.97849    -4.09192   -19.25468     0.00397     0.07173    -0.13126
  largest force 6.4 meV/Å
```

The last point's cell, positions and forces are:

```
  volume of cell :      541.42
      direct lattice vectors                 reciprocal lattice vectors
     7.477228043 -0.015333214  0.036374031     0.133748503 -0.052187630 -0.023870386
     2.935325940  7.513643289  0.019950085     0.000408745  0.133005772 -0.027955936
     2.508865355  2.019125460  9.643062070    -0.000505351 -0.000078316  0.103849377

 POSITION                                       TOTAL-FORCE (eV/Angst)
 -----------------------------------------------------------------------------------
      3.53484      3.22906      6.34584        -0.000708      0.002666     -0.000958
      6.34958      7.13221      9.17269         0.000867     -0.000182      0.000204
      5.71553      3.19276      8.24400         0.001899     -0.002071     -0.004728
      6.55881      2.25993      0.53508        -0.000593      0.000110      0.000258
      7.19262      6.20000      1.46395        -0.001181      0.001667      0.002758
      7.41908      2.59120      4.80467        -0.000826      0.001580     -0.000123
      9.37350      6.16331      3.36191        -0.000751     -0.001839      0.000444
      5.48820      6.80144      4.90319         0.000267     -0.000772     -0.000054
      6.19787      8.40530      9.63087        -0.000229      0.000326     -0.000376
      3.83719      4.15413      0.46975        -0.000668      0.001163     -0.001196
      6.71107      0.98689      0.07691         0.000619     -0.000768     -0.000260
      4.81467      3.53501      9.25304        -0.003940      0.001109      0.004877
      3.22053      1.98887      6.81123        -0.000120      0.000133      0.000111
      5.07215      3.47242      6.93907        -0.000418     -0.000097      0.000845
     10.33515      4.22936      6.95495         0.000517     -0.002404     -0.001085
      3.73819      3.31254      5.01930         0.001203     -0.000622      0.003063
      2.97854      2.44094      2.28820         0.000023     -0.000347      0.000240
      9.07103      5.23808      9.23819         0.000590      0.000609     -0.000426
      6.44396      3.17738      4.06713         0.000604     -0.001469      0.000760
      5.65527      2.39316      1.53173         0.001137      0.000213     -0.001867
      7.97951      2.53031      1.32183         0.000518     -0.000396      0.000708
      5.99335      1.83182      8.28479         0.000473      0.000099      0.000568
      8.37965      1.91506      3.87415        -0.001089      0.001129      0.002450
      9.68793      7.40326      2.89620         0.000513      0.000721     -0.000335
      8.16731      3.47742      5.54438        -0.000486     -0.001101     -0.000207
      6.94097      1.57223      5.64150         0.000789     -0.000233      0.000563
      4.74009      5.91564      4.16268         0.000169     -0.000017      0.000402
      9.17014      6.08024      4.68842        -0.001455      0.001195     -0.001711
      6.05510      5.44584      1.45930        -0.000685     -0.001237      0.001256
      7.83567      5.92038      2.76876         0.000981      0.000406      0.000046
      6.91448      7.56071      1.42306        -0.000290      0.000827     -0.000287
      8.09397      5.85813      0.45477         0.001856      0.000483     -0.002090
      9.92963      6.95172      7.42047        -0.000428      0.000159      0.000240
      5.96640      7.82083      4.06659        -0.000291     -0.001070      0.000158
      4.92855      6.86235      8.38649        -0.000269      0.000850     -0.000278
      4.52818      7.47679      5.83411        -0.000049     -0.000794     -0.001522
      6.46377      6.21474      5.63977        -0.000514     -0.000255      0.001523
      2.57233      5.16263      2.75286         0.000724      0.000188     -0.000026
      7.25278      6.99843      8.17582        -0.001259      0.000198      0.001698
      6.85342      3.94640      8.24794         0.000823      0.001001     -0.000064
      4.59372      3.96743      2.81777        -0.000605     -0.000129     -0.000087
      8.31485      5.42568      6.88745         0.001133     -0.000662     -0.000433
     11.18616      8.32325      7.69091         0.001027      0.000703     -0.000876
      1.72173      1.06953      2.01835         0.000122     -0.001069     -0.004186
 -----------------------------------------------------------------------------------
    total drift:                                0.000497      0.001940     -0.003134
```

The levels, in eV, are:

```
on the mesh  k = 0.3333 0.0000 0.0000  highest filled -2.4564  lowest empty 3.9073
on the mesh  k = 0.0000 0.0000 0.0000  highest filled -2.4864  lowest empty 3.8815
```

The gap is 3.8815 − (-2.4564) = 6.3379 eV.

Step 2:

```
point 1
DAV:   8    -0.335267163009E+03    0.47795E-06   -0.12394E-05  5685   0.354E-02
   1 F= -.33526716E+03 E0= -.33526716E+03  d E =-.215763E-35
  in kB     -27.72585   -25.70049   -87.65922     3.80318     2.40505     6.72672
  largest force 1852.7 meV/Å
point 2
DAV:  13    -0.335671078649E+03   -0.12169E-05   -0.12661E-05  5400   0.230E-02
   1 F= -.33567108E+03 E0= -.33567108E+03  d E =-.195107E-30
  in kB      -1.38788    -4.19885   -20.13956    -1.15922     1.48411    -1.36906
  largest force 391.4 meV/Å
point 3
DAV:  12    -0.335659137422E+03    0.49736E-06   -0.14538E-05  6165   0.267E-02
   1 F= -.33565914E+03 E0= -.33565914E+03  d E =-.724177E-12
  in kB      -3.27368    -3.97558   -24.96219     0.09901    -2.43571     0.48965
  largest force 424.1 meV/Å
point 4
DAV:  11    -0.335700838197E+03    0.15223E-05   -0.44989E-06  3570   0.269E-02
   1 F= -.33570084E+03 E0= -.33570084E+03  d E =-.291375E-33
  in kB      -5.41212    -4.85510   -30.40441     0.85629    -0.77778     1.30583
  largest force 195.2 meV/Å
point 5
DAV:  11    -0.335700798644E+03    0.18838E-05   -0.85640E-06  4800   0.368E-02
   1 F= -.33570080E+03 E0= -.33570080E+03  d E =-.473727E-27
  in kB      -2.53652    -3.75489   -22.96109     0.12164     1.50876     0.59076
  largest force 250.7 meV/Å
point 6
DAV:  11    -0.335711541356E+03    0.17742E-05   -0.46574E-06  3600   0.246E-02
   1 F= -.33571154E+03 E0= -.33571154E+03  d E =-.143187E-31
  in kB      -3.93145    -3.94147   -25.48385     0.05690     0.10140    -0.13719
  largest force 68.2 meV/Å
point 7
DAV:   8    -0.335715296445E+03    0.13594E-05   -0.20574E-05  6645   0.355E-02
   1 F= -.33571530E+03 E0= -.33571530E+03  d E =-.148343E-31
  in kB      -3.41512    -4.06883   -23.27427    -0.25764     0.12863     0.07893
  largest force 80.2 meV/Å
point 8
DAV:  10    -0.335715965094E+03   -0.25656E-06   -0.70913E-06  4080   0.206E-02
   1 F= -.33571597E+03 E0= -.33571597E+03  d E =-.346912E-28
  in kB      -3.10524    -4.53180   -21.25028    -0.16287    -0.03985     1.19841
  largest force 169.3 meV/Å
point 9
DAV:   9    -0.335722616176E+03    0.21142E-05   -0.98454E-06  5010   0.329E-02
   1 F= -.33572262E+03 E0= -.33572262E+03  d E =-.507641E-31
  in kB      -3.51648    -4.09732   -21.90568     0.19458     0.16239     0.17662
  largest force 82.2 meV/Å
point 10
DAV:  10    -0.335726463057E+03    0.66086E-06   -0.77077E-07  2940   0.105E-02
   1 F= -.33572646E+03 E0= -.33572646E+03  d E =-.146956E-30
  in kB      -3.34636    -3.63623   -20.69801     0.03184     0.24066    -0.10637
  largest force 52.1 meV/Å
point 11
DAV:  12    -0.335729583627E+03    0.16468E-05   -0.23154E-06  3225   0.238E-02
   1 F= -.33572958E+03 E0= -.33572958E+03  d E =-.335983E-24
  in kB      -2.51609    -2.06148   -16.28798    -0.84910    -0.41328    -0.66871
  largest force 148.4 meV/Å
point 12
DAV:  10    -0.335734565413E+03    0.64069E-06   -0.25120E-06  3225   0.274E-02
   1 F= -.33573457E+03 E0= -.33573457E+03  d E =-.162343E-22
  in kB      -3.15316    -2.98821   -17.53708    -0.26489     0.15034    -0.58877
  largest force 96.8 meV/Å
point 13
DAV:   8    -0.335735827063E+03   -0.12408E-05   -0.19982E-05  6045   0.337E-02
   1 F= -.33573583E+03 E0= -.33573583E+03  d E =-.260513E-23
  in kB      -3.83394    -4.28695   -18.43992     0.36105     0.04303    -0.18053
  largest force 97.4 meV/Å
point 14
DAV:  10    -0.335737551909E+03    0.66742E-06   -0.19155E-06  3165   0.162E-02
   1 F= -.33573755E+03 E0= -.33573755E+03  d E =-.238909E-21
  in kB      -3.14842    -3.20634   -17.65822    -0.10446    -0.09228     0.05518
  largest force 85.8 meV/Å
point 15
DAV:   9    -0.335737909002E+03    0.14747E-05   -0.65264E-06  3885   0.290E-02
   1 F= -.33573791E+03 E0= -.33573791E+03  d E =-.288864E-19
  in kB      -3.38741    -3.21912   -18.18414    -0.28922     0.39205     0.08332
  largest force 111.4 meV/Å
point 16
DAV:   9    -0.335738572396E+03   -0.12630E-05   -0.78244E-06  4470   0.118E-02
   1 F= -.33573857E+03 E0= -.33573857E+03  d E =-.533331E-20
  in kB      -3.60898    -3.79022   -18.31087    -0.03002     0.06338    -0.29297
  largest force 48.5 meV/Å
point 17
DAV:   8    -0.335738701897E+03    0.65861E-06   -0.50833E-06  3660   0.161E-02
   1 F= -.33573870E+03 E0= -.33573870E+03  d E =-.143640E-19
  in kB      -3.60083    -3.54955   -18.52476    -0.04108     0.11547    -0.10749
  largest force 46.1 meV/Å
point 18
DAV:   9    -0.335738826140E+03   -0.37722E-07   -0.30101E-06  2850   0.208E-02
   1 F= -.33573883E+03 E0= -.33573883E+03  d E =-.583492E-19
  in kB      -3.75372    -3.79516   -18.41791     0.04715     0.04688    -0.12638
  largest force 16.2 meV/Å
```

The last point's cell, positions and forces are:

```
  volume of cell :      553.31
      direct lattice vectors                 reciprocal lattice vectors
     7.463153438 -0.058278858  0.165599628     0.134143874 -0.052192091 -0.025229583
     2.886468118  7.383458089  0.073084652     0.001652609  0.135058571 -0.026948202
     2.663609738  1.977110729 10.072199203    -0.002217486 -0.000121892  0.099893528

 POSITION                                       TOTAL-FORCE (eV/Angst)
 -----------------------------------------------------------------------------------
      3.65933      3.07830      6.80508        -0.003547      0.006899     -0.002922
      6.66845      7.00499      9.74333        -0.002839      0.013100     -0.009170
      5.81086      3.15079      8.74339         0.000050     -0.000335     -0.000901
      6.33288      2.17483      0.57630         0.002613      0.013689     -0.000746
      7.18963      6.02808      1.57696         0.000252     -0.000337     -0.002508
      7.39870      2.49382      5.08974        -0.000086     -0.003068      0.001315
      9.34162      6.10169      3.51378         0.000952     -0.001431     -0.000192
      5.60371      6.68538      5.22955        -0.000465     -0.003769      0.005804
      6.37653      8.24916     10.10350         0.004062     -0.006299     -0.001029
      3.78223      4.04497      0.51408        -0.006975     -0.009304      0.005111
      6.62158      0.93091      0.21388         0.003809     -0.006887      0.001074
      4.99952      3.52661      9.80386         0.000064     -0.001592     -0.002815
      3.45347      1.79822      7.23414        -0.005580     -0.002450     -0.002668
      5.07978      3.50257      7.47254         0.003537     -0.001559      0.001350
     10.25133      3.91925      7.49378         0.003704      0.002904     -0.000908
      3.90138      3.20690      5.48372        -0.002662     -0.001952     -0.003824
      3.05418      2.44055      2.55941        -0.000361     -0.000813     -0.000483
      9.22073      5.13595      9.80612        -0.000130     -0.009558      0.005879
      6.49418      3.03992      4.23349        -0.002467      0.002930     -0.002391
      5.56115      2.36749      1.63211         0.004294     -0.000589     -0.001599
      8.06810      2.49404      1.68057        -0.004515      0.000240     -0.005816
      6.03232      1.79381      8.73355         0.000563     -0.001010      0.000466
      8.43792      1.76671      4.24250         0.002234     -0.001848     -0.007941
      9.54548      7.38172      3.08311         0.004620     -0.004181      0.005339
      8.11970      3.42331      5.80111         0.002789      0.000850     -0.001319
      6.87747      1.52999      5.92687         0.003096      0.001053     -0.000491
      4.88242      5.75757      4.51617        -0.002349     -0.000863      0.000819
      9.10093      5.97409      4.83531         0.002250      0.000179      0.003402
      6.02153      5.30960      1.65129         0.002726      0.004593      0.002460
      7.91983      5.67536      2.84762        -0.001220      0.001060      0.001140
      6.96941      7.38548      1.58686        -0.002848      0.000435      0.002901
      8.00081      5.65145      0.51679        -0.002697      0.003830      0.004139
      9.94526      6.73941      7.75829        -0.000950      0.002850      0.000085
      6.12599      7.65015      4.39495        -0.002025      0.002800     -0.005513
      4.93029      6.68082      8.63781         0.004220      0.010095      0.007528
      4.56387      7.41107      6.07761        -0.001188      0.002105      0.002625
      6.50681      6.13682      6.08591         0.002154      0.000627     -0.001881
      2.74949      5.26085      2.82459        -0.002513      0.001463      0.001040
      7.43917      6.81293      8.68683        -0.003570     -0.002356      0.000008
      6.97756      3.87105      8.66834        -0.001401     -0.004133     -0.003942
      4.62900      3.88945      3.21847         0.002399     -0.001884     -0.002191
      8.37095      5.29117      7.10251        -0.000712     -0.003853      0.000572
     11.27324      8.04023      8.10698         0.002048     -0.000982      0.003143
      1.72830      1.13734      2.21168        -0.001337     -0.000653      0.005049
 -----------------------------------------------------------------------------------
    total drift:                               -0.003292      0.006330      0.002850
```

The levels, in eV, are:

```
on the mesh  k = 0.3333 0.0000 0.0000  highest filled -2.4480  lowest empty 3.9082
on the mesh  k = 0.0000 0.0000 0.0000  highest filled -2.4764  lowest empty 3.8795
```

The gap is 3.8795 − (-2.4480) = 6.3275 eV.

The table follows the longest of each kind of bond that the unstrained crystal has, which are the contacts within 1.2 times an atom's nearest distance and under 1 Å longer than the sum of the covalent radii, or else under 1.1 times that sum, counting only a cation's distances to anions. Together, the steps are:

| strain (%) | stress (GPa) | energy (meV/atom) | volume (Å³/atom) | space group | gap on the mesh (eV) | longest B–F (Å) | longest Na–F (Å) | longest Sb–F (Å) |
| --- | --- | --- | --- | --- | --- | --- | --- | --- |
| 0.00 | 0.004 | 0.00 | 12.112 | P-1 | 6.460 | 1.595 | 2.519 | 2.206 |
| 4.00 | 1.540 | 2.46 | 12.305 | P-1 | 6.338 | 1.646 | 2.485 | 2.174 |
| 8.17 | 1.464 | 7.42 | 12.575 | P-1 | 6.327 | 2.085 | 2.838 | 2.126 |

In the relaxed steps the other five stresses stay within 0.022 GPa of the unstrained cell's. The first step's rise in stress over its strain is 38.4 GPa, where the elastic tensor, calculated separately, gives 44.4 for a very small one. The work of a step is the mean of stress times volume at its two ends, times its logarithmic strain, summed over the components. Up to step 1 that comes to 2.3 meV per atom, against a rise in energy of 2.5.

The highest stress is 1.54 GPa, at step 1, so the peak lies at a strain between 0.0 and 8.2%. If the curve bends downwards, no step rises by more than the one before it, so the peak is at most 2 × 1.540 − 0.004 = 3.07 GPa. The strength is then 1.54 to 3.07 GPa. At step 2 the bond that has stretched most in proportion, which need not be the longest, is B–F, from 1.60 Å at rest to 2.09.

### The shear on (0 0 −1) along [1 0 0]

In Cartesian axes the plane's normal is (0.00, 0.00, -1.00), and the side that it faces slides along (1.00, 0.00, 0.00). Each step adds a strain of 5.3% to the last cell.

Step 1:

```
point 1
DAV:   9    -0.335707263854E+03    0.19763E-05   -0.20471E-05  5610   0.266E-02
   1 F= -.33570726E+03 E0= -.33570726E+03  d E =-.191944E-18
  in kB      -3.74474    -2.28739   -10.17077     2.72366    -5.53430    40.62141
  largest force 1190.9 meV/Å
point 2
DAV:  12    -0.335976558194E+03    0.24678E-06   -0.17522E-06  3255   0.224E-02
   1 F= -.33597656E+03 E0= -.33597656E+03  d E =-.311123E-15
  in kB      -3.60586    -4.59468    -3.80505    -0.35382    -0.57400     9.01203
  largest force 184.0 meV/Å
point 3
DAV:  10    -0.335978580422E+03   -0.17902E-05   -0.11731E-05  5130   0.290E-02
   1 F= -.33597858E+03 E0= -.33597858E+03  d E =-.347290E-14
  in kB      -1.81079    -1.75586    -1.75916     0.07609     0.07061     8.47735
  largest force 100.0 meV/Å
point 4
DAV:  10    -0.335986155937E+03   -0.84790E-06   -0.71637E-07  3195   0.110E-02
   1 F= -.33598616E+03 E0= -.33598616E+03  d E =-.131028E-12
  in kB      -3.68383    -3.40429    -3.93672     0.14447    -0.05239     9.26607
  largest force 61.4 meV/Å
point 5
DAV:   8    -0.335986565248E+03    0.20579E-05   -0.17459E-05  5820   0.514E-02
   1 F= -.33598657E+03 E0= -.33598657E+03  d E =-.387204E-11
  in kB      -4.68614    -4.21917    -4.30993    -0.01093     0.03288     8.91990
  largest force 53.2 meV/Å
point 6
DAV:   8    -0.335987432373E+03   -0.51718E-06   -0.13177E-05  4860   0.219E-02
   1 F= -.33598743E+03 E0= -.33598743E+03  d E =-.530955E-12
  in kB      -3.92971    -3.99360    -4.08559    -0.06651     0.03891     8.68339
  largest force 6.3 meV/Å
```

The last point's cell, positions and forces are:

```
  volume of cell :      535.08
      direct lattice vectors                 reciprocal lattice vectors
     7.574741823  0.000998643 -0.000982730     0.132022221 -0.051756559 -0.017757263
     2.990157677  7.655436331 -0.081757383    -0.000020773  0.130338794 -0.027664452
     2.004545593  1.954469967  9.206819651     0.000013907  0.001151896  0.108367581

 POSITION                                       TOTAL-FORCE (eV/Angst)
 -----------------------------------------------------------------------------------
      3.15209      3.30633      5.97931        -0.002182      0.002670     -0.001695
      5.86844      7.14983      8.71140        -0.004396      0.000140      0.000561
      5.33986      3.14528      7.82690         0.001549      0.004455     -0.004016
      6.68677      2.33359      0.42191         0.003845     -0.000429      0.000063
      7.21569      6.33827      1.30698        -0.001279     -0.004630      0.003739
      7.29341      2.59967      4.57384        -0.004128     -0.001097      0.002640
      9.40329      6.17783      3.15450         0.001835     -0.002444      0.001315
      5.26158      6.88408      4.55964         0.005623      0.000076     -0.002769
      3.68478      6.46644     -0.00202        -0.003579     -0.000139      0.000050
      3.93573      4.22541      0.43942         0.000945     -0.001252      0.000664
      8.87030      3.01695      9.13533         0.003680     -0.000330     -0.000443
      4.33605      3.40007      8.78635        -0.003178      0.001192      0.001711
      2.79120      2.07972      6.42375        -0.000640      0.001666     -0.001825
      4.77133      3.41792      6.51505         0.001526     -0.002774      0.004314
      2.60352      4.35589      6.60992         0.002120     -0.003025     -0.001661
      3.35531      3.42371      4.65708        -0.000231     -0.001267      0.002482
      2.93749      2.41157      2.14800        -0.000495      0.001310      0.000116
      8.61992      5.25804      8.69391        -0.001545      0.001494     -0.001163
      6.31270      3.22807      3.87603        -0.000829      0.002210     -0.000866
      5.75984      2.39658      1.41017        -0.002053      0.002936      0.003017
      8.06427      2.62928      1.14011         0.000522     -0.000205      0.002899
      5.67820      1.78930      7.85693         0.002632     -0.000930      0.001803
      8.29107      2.03484      3.66523         0.001610     -0.000505     -0.000105
      9.76415      7.40446      2.71005         0.001133     -0.001213      0.002031
      7.96037      3.44851      5.43609         0.003417     -0.002986     -0.001635
      6.78626      1.50553      5.32068         0.001473      0.003136      0.001280
      4.59530      6.03528      3.69679        -0.003332      0.004211      0.002267
      9.20029      6.06043      4.47671         0.000204      0.001357     -0.000627
      6.13049      5.53725      1.17710        -0.000528      0.000389      0.001547
      7.78426      6.06615      2.61897        -0.001781      0.002364     -0.004420
      6.87672      7.69405      1.27684        -0.002367      0.001286     -0.001535
      8.21989      6.08393      0.34767         0.002858     -0.001225     -0.001399
      9.61684      7.07196      6.98556         0.001749     -0.001306      0.000753
      5.76877      7.97863      3.81331        -0.002147     -0.003211     -0.000920
      4.49070      6.85364      7.99363        -0.000532      0.000910     -0.002916
      4.26374      7.44824      5.46827        -0.001443      0.000207     -0.000126
      6.24240      6.25568      5.25737         0.000479     -0.001656      0.000454
      2.37723      5.12736      2.52481        -0.001626      0.001545      0.001037
      6.79510      7.08690      7.72296         0.002528     -0.003149     -0.003378
      6.42564      3.94569      7.95658         0.000380     -0.000210     -0.001354
      4.52197      3.96673      2.62172        -0.000639      0.000373     -0.000993
      8.03110      5.51584      6.51094         0.000339      0.000416      0.000033
     10.88805      8.42484      7.26950        -0.001950     -0.000704      0.001217
      1.66678      1.05818      1.86448         0.000433      0.000344     -0.002147
 -----------------------------------------------------------------------------------
    total drift:                               -0.006094     -0.002246     -0.005894
```

The levels, in eV, are:

```
on the mesh  k = 0.3333 0.0000 0.0000  highest filled -2.3551  lowest empty 4.0596
on the mesh  k = 0.0000 0.0000 0.0000  highest filled -2.3782  lowest empty 4.0275
```

The gap is 4.0275 − (-2.3551) = 6.3826 eV.

Step 2:

```
point 1
DAV:  10    -0.335469132889E+03    0.60370E-06   -0.87657E-07  3300   0.150E-02
   1 F= -.33546913E+03 E0= -.33546913E+03  d E =-.292049E-13
  in kB      -4.20310    -1.06268    -8.29130     3.01717    -5.49034    49.64565
  largest force 1195.4 meV/Å
point 2
DAV:  12    -0.335750435486E+03    0.66596E-06   -0.42429E-06  3585   0.298E-02
   1 F= -.33575044E+03 E0= -.33575044E+03  d E =-.402214E-25
  in kB      -4.05219    -4.25371    -3.45311    -0.46502    -0.64313    16.30500
  largest force 177.0 meV/Å
point 3
DAV:  11    -0.335748942304E+03   -0.80833E-06   -0.24322E-06  3300   0.210E-02
   1 F= -.33574894E+03 E0= -.33574894E+03  d E =-.647113E-23
  in kB      -1.84511    -1.95816    -1.28037    -0.13851    -0.11284    14.98027
  largest force 143.7 meV/Å
point 4
DAV:  12    -0.335761031047E+03    0.20917E-06   -0.72006E-07  3300   0.110E-02
   1 F= -.33576103E+03 E0= -.33576103E+03  d E =-.217898E-19
  in kB      -3.50143    -2.73935    -3.56216     0.26204    -0.52964    16.81984
  largest force 40.2 meV/Å
point 5
DAV:   9    -0.335765319961E+03   -0.82785E-06   -0.13520E-05  5850   0.311E-02
   1 F= -.33576532E+03 E0= -.33576532E+03  d E =-.307936E-17
  in kB      -4.16314    -3.42003    -3.88187     0.09098    -0.23529    15.96704
  largest force 49.7 meV/Å
point 6
DAV:  10    -0.335766771587E+03   -0.72486E-06   -0.81410E-07  3120   0.950E-03
   1 F= -.33576677E+03 E0= -.33576677E+03  d E =-.604377E-16
  in kB      -3.78382    -3.86177    -3.88729    -0.08890     0.10202    15.30753
  largest force 30.2 meV/Å
point 7
DAV:   7    -0.335767219427E+03   -0.69178E-06   -0.15339E-05  5820   0.397E-02
   1 F= -.33576722E+03 E0= -.33576722E+03  d E =-.721059E-15
  in kB      -4.23796    -4.19358    -4.19983    -0.12128     0.10702    15.47196
  largest force 24.6 meV/Å
point 8
DAV:  13    -0.335738481391E+03    0.42516E-06   -0.37603E-06  3885   0.184E-02
   1 F= -.33573848E+03 E0= -.33573848E+03  d E =-.138146E-35
  in kB      -7.70103    -6.31889    -5.94199    -0.28897     0.42004    15.99663
  largest force 358.1 meV/Å
point 9
DAV:  11    -0.335766354394E+03    0.10652E-05   -0.42119E-06  3840   0.300E-02
   1 F= -.33576635E+03 E0= -.33576635E+03  d E =-.106676E-12
  in kB      -3.71806    -4.04381    -3.94447    -0.33501     0.03582    15.38734
  largest force 48.9 meV/Å
point 10
DAV:   8    -0.335767103181E+03    0.35709E-06   -0.62285E-06  3795   0.281E-02
   1 F= -.33576710E+03 E0= -.33576710E+03  d E =-.553669E-13
  in kB      -3.99294    -3.96022    -3.96547    -0.08973     0.13831    15.33272
  largest force 40.9 meV/Å
point 11
DAV:   9    -0.335767469607E+03   -0.11095E-05   -0.77030E-06  4170   0.136E-02
   1 F= -.33576747E+03 E0= -.33576747E+03  d E =-.127020E-13
  in kB      -3.99025    -4.05024    -4.04672    -0.07359     0.08290    15.39225
  largest force 25.8 meV/Å
point 12
DAV:   9    -0.335767412991E+03    0.17646E-06   -0.34886E-06  3225   0.163E-02
   1 F= -.33576741E+03 E0= -.33576741E+03  d E =-.940217E-14
  in kB      -3.67930    -3.84857    -3.87274    -0.16713     0.01954    15.37965
  largest force 25.5 meV/Å
point 13
DAV:   7    -0.335767483615E+03    0.19592E-05   -0.42504E-06  3735   0.180E-02
   1 F= -.33576748E+03 E0= -.33576748E+03  d E =-.206754E-13
  in kB      -3.79899    -3.90265    -3.94286    -0.12275     0.06834    15.36663
  largest force 10.1 meV/Å
```

The last point's cell, positions and forces are:

```
  volume of cell :      540.61
      direct lattice vectors                 reciprocal lattice vectors
     7.556871132  0.006515825 -0.001041557     0.132372618 -0.051380838 -0.011493471
     2.993018575  7.755333833 -0.198534062    -0.000114193  0.128329615 -0.025702291
     1.511304113  1.840012859  9.180331751     0.000012549  0.002769430  0.108371383

 POSITION                                       TOTAL-FORCE (eV/Angst)
 -----------------------------------------------------------------------------------
      2.78563      3.30572      5.93181        -0.000920      0.000017     -0.000389
      5.31069      7.03792      8.60825         0.001322      0.001674     -0.002051
      4.91645      3.05315      7.82289        -0.001047      0.000763     -0.000296
      6.73568      2.43551      0.38435        -0.000577     -0.001666      0.002801
      7.12992      6.42144      1.16881         0.000466     -0.001350     -0.000180
      7.00883      2.52324      4.55390        -0.000619      0.000059      0.002016
      9.26088      6.16660      3.05979         0.000662      0.000703      0.001219
      5.03732      6.94822      4.43909         0.007401     -0.006216     -0.002789
      3.62862      6.49990     -0.13308        -0.001483     -0.002170     -0.000897
      3.85113      4.27026      0.40719        -0.000877      0.000141     -0.000415
      8.41791      2.97356      9.12559        -0.000030      0.001705     -0.000097
      3.86201      3.24387      8.74510        -0.001138      0.000181      0.001808
      2.40301      2.08180      6.35644        -0.000303     -0.000188      0.000254
      4.41330      3.37355      6.50321         0.000479      0.001197     -0.000402
      9.81703      4.36512      6.57506         0.000132      0.000287      0.000222
      3.02472      3.44724      4.62075        -0.000608     -0.000517      0.001571
      2.87993      2.36075      2.18182         0.001213      0.000037      0.001594
      8.19663      5.20327      8.58540         0.000320      0.001264      0.000264
      5.96172      3.10788      3.91333        -0.003360      0.001455     -0.001435
      5.78998      2.54381      1.35127         0.002380      0.001141     -0.003389
      8.09431      2.72403      1.10023         0.000064      0.002018     -0.000059
      5.27290      1.69341      7.80357         0.000422     -0.002872      0.000031
      7.99834      2.04515      3.61758         0.003854     -0.001260     -0.002569
      9.64275      7.39103      2.63569         0.000806      0.000059     -0.000344
      7.62318      3.39295      5.43708         0.000929      0.002386      0.000734
      6.56029      1.38336      5.29511        -0.000288     -0.000158      0.002003
      4.42107      6.07823      3.55737         0.000149     -0.001854     -0.001505
      9.02173      6.02416      4.37057        -0.000065      0.000705     -0.001390
      6.06032      5.62785      0.94551         0.000892      0.000058     -0.001873
      7.63308      6.09801      2.48758        -0.000629      0.000756     -0.001093
      6.77596      7.78129      1.18938         0.000030     -0.001031     -0.001431
      8.18467      6.22947      0.24571        -0.000973      0.001380      0.001644
      9.16601      7.11186      6.80979        -0.001684      0.000606      0.000712
      5.48586      8.08733      3.69542         0.001193      0.003769     -0.001905
      3.95110      6.74900      7.89400         0.001394     -0.003383     -0.000091
      4.05130      7.42747      5.37635        -0.006682      0.001664      0.004178
      6.08649      6.36349      5.07681         0.000525      0.000476     -0.000083
      2.22974      5.10790      2.41563         0.000127     -0.000822     -0.001133
      6.25537      6.92968      7.64018        -0.004639     -0.001286      0.003735
      5.98519      3.84836      8.04480         0.002109      0.001658      0.001890
      4.36510      3.98139      2.57805         0.000125     -0.000144     -0.000715
      7.67873      5.49016      6.41600        -0.000622     -0.000602      0.001207
     10.45944      8.42737      7.16180         0.000356      0.000361     -0.000607
      1.58541      1.04555      1.83325        -0.000809     -0.001002     -0.000744
 -----------------------------------------------------------------------------------
    total drift:                               -0.002849     -0.004661     -0.000560
```

The levels, in eV, are:

```
on the mesh  k = 0.3333 0.0000 0.0000  highest filled -2.4716  lowest empty 3.8156
on the mesh  k = 0.3333 0.0000 0.5000  highest filled -2.5003  lowest empty 3.7995
```

The gap is 3.7995 − (-2.4716) = 6.2711 eV.

Step 3:

```
point 1
DAV:  10    -0.335125630077E+03    0.73420E-06   -0.11104E-06  3300   0.170E-02
   1 F= -.33512563E+03 E0= -.33512563E+03  d E =-.539469E-14
  in kB      -3.44929     0.31921    -7.26468     3.64453    -5.06174    56.13889
  largest force 1189.6 meV/Å
point 2
DAV:  12    -0.335443012252E+03   -0.12255E-05   -0.57447E-06  3525   0.211E-02
   1 F= -.33544301E+03 E0= -.33544301E+03  d E =-.207038E-19
  in kB      -2.22154    -3.12025    -2.66343    -1.20446    -0.92105    19.67073
  largest force 291.0 meV/Å
point 3
DAV:  11    -0.335460033625E+03   -0.12600E-05   -0.14048E-06  3285   0.168E-02
   1 F= -.33546003E+03 E0= -.33546003E+03  d E =-.222070E-18
  in kB      -3.49272    -3.72635    -2.98886    -0.27031    -0.11061    17.70125
  largest force 129.5 meV/Å
point 4
DAV:  11    -0.335471941248E+03   -0.17824E-06   -0.86789E-06  4980   0.353E-02
   1 F= -.33547194E+03 E0= -.33547194E+03  d E =-.556073E-17
  in kB      -4.97996    -5.19701    -3.99949    -0.03982     0.74149    16.40935
  largest force 177.8 meV/Å
point 5
DAV:  11    -0.335480465720E+03    0.74245E-06   -0.48742E-06  3600   0.320E-02
   1 F= -.33548047E+03 E0= -.33548047E+03  d E =-.224136E-12
  in kB      -3.82692    -6.39814    -4.19233    -0.95184     0.61101    14.11244
  largest force 414.1 meV/Å
point 6
DAV:  11    -0.335485950013E+03    0.21339E-05   -0.17359E-05  5715   0.383E-02
   1 F= -.33548595E+03 E0= -.33548595E+03  d E =-.135163E-14
  in kB      -1.45772    -6.12556    -4.85519    -1.98428    -0.32898    12.44756
  largest force 628.0 meV/Å
point 7
DAV:  12    -0.335465787451E+03   -0.56869E-07   -0.11937E-05  5355   0.280E-02
   1 F= -.33546579E+03 E0= -.33546579E+03  d E =-.209869E-19
  in kB      -2.17384    -2.39837    -5.61500    -0.96306    -0.19195    14.43646
  largest force 876.7 meV/Å
point 8
DAV:  11    -0.335514708321E+03    0.21131E-05   -0.21024E-05  5580   0.381E-02
   1 F= -.33551471E+03 E0= -.33551471E+03  d E =-.991520E-18
  in kB      -2.32660    -3.78823    -3.83092    -0.08107     0.16472    12.81009
  largest force 150.6 meV/Å
point 9
DAV:  11    -0.335530836467E+03    0.11936E-05   -0.15673E-06  3000   0.193E-02
   1 F= -.33553084E+03 E0= -.33553084E+03  d E =-.416588E-19
  in kB      -1.08808    -3.56208    -1.59877    -0.38174     0.64626    11.54111
  largest force 139.9 meV/Å
point 10
DAV:  11    -0.335545209640E+03   -0.12539E-05   -0.31552E-06  3555   0.272E-02
   1 F= -.33554521E+03 E0= -.33554521E+03  d E =-.357805E-21
  in kB      -3.24446    -4.58258    -2.05417    -0.18417     0.94090    11.27771
  largest force 287.0 meV/Å
point 11
DAV:  10    -0.335552339850E+03   -0.19722E-05   -0.15865E-05  6540   0.285E-02
   1 F= -.33555234E+03 E0= -.33555234E+03  d E =-.839847E-23
  in kB      -3.50436    -3.38365    -2.68498     0.72902    -0.40849    10.90032
  largest force 251.7 meV/Å
point 12
DAV:  10    -0.335559745298E+03   -0.86273E-06   -0.16026E-06  3120   0.150E-02
   1 F= -.33555975E+03 E0= -.33555975E+03  d E =-.618769E-18
  in kB      -2.13038    -1.04763    -2.85889     0.49289    -1.03741    10.96263
  largest force 329.8 meV/Å
point 13
DAV:  11    -0.335564076715E+03   -0.20442E-05   -0.23484E-06  3195   0.239E-02
   1 F= -.33556408E+03 E0= -.33556408E+03  d E =-.117976E-11
  in kB      -4.81951    -5.64164    -5.85963    -0.00496     0.56723     9.43498
  largest force 236.0 meV/Å
point 14
DAV:  10    -0.335571015868E+03   -0.17455E-05   -0.83543E-06  4485   0.295E-02
   1 F= -.33557102E+03 E0= -.33557102E+03  d E =-.205421E-14
  in kB      -4.54202    -5.01638    -4.84070     0.42013     0.44456    10.98926
  largest force 128.8 meV/Å
point 15
DAV:  10    -0.335570318456E+03    0.12291E-05   -0.22639E-06  3150   0.255E-02
   1 F= -.33557032E+03 E0= -.33557032E+03  d E =-.304407E-12
  in kB      -4.77601    -4.38932    -3.35187    -0.18586    -0.69110     9.73607
  largest force 202.6 meV/Å
point 16
DAV:  10    -0.335574313347E+03   -0.22381E-06   -0.19649E-06  3360   0.185E-02
   1 F= -.33557431E+03 E0= -.33557431E+03  d E =-.103187E-14
  in kB      -3.64898    -3.76886    -4.16064     0.11467    -0.07293    10.50329
  largest force 44.8 meV/Å
point 17
DAV:   9    -0.335575489137E+03   -0.35070E-06   -0.26435E-06  3210   0.116E-02
   1 F= -.33557549E+03 E0= -.33557549E+03  d E =-.301000E-15
  in kB      -4.37442    -4.37884    -4.31068     0.08821     0.05671    10.13292
  largest force 93.0 meV/Å
point 18
DAV:  10    -0.335576042437E+03    0.35092E-06   -0.13520E-06  2895   0.169E-02
   1 F= -.33557604E+03 E0= -.33557604E+03  d E =-.288015E-14
  in kB      -3.94728    -3.90062    -3.74211    -0.12395    -0.30084    10.26231
  largest force 86.1 meV/Å
```

The last point's cell, positions and forces are:

```
  volume of cell :      546.20
      direct lattice vectors                 reciprocal lattice vectors
     7.558784918 -0.059983676 -0.001068965     0.131897127 -0.050233329 -0.004493407
     2.936159105  7.728859564 -0.217072354     0.001014520  0.128292559 -0.025180714
     1.005753637  1.811568005  9.270231564     0.000038965  0.002998315  0.107282019

 POSITION                                       TOTAL-FORCE (eV/Angst)
 -----------------------------------------------------------------------------------
      2.05490      3.30316      5.98601         0.004898      0.001843      0.032049
      4.50389      6.86967      8.55629         0.000072     -0.011223     -0.004257
      4.54672      3.10428      7.92962         0.033967      0.005969      0.034757
      6.98115      2.48309      0.50727         0.003513      0.002610      0.001346
      6.93814      6.24698      1.13554        -0.013940      0.022543     -0.041073
      6.59599      2.37143      4.63794         0.003458     -0.003865     -0.012171
      9.42975      6.04738      3.07852         0.006821     -0.080808     -0.028882
      4.89380      6.97931      4.42318        -0.029999      0.018320      0.022247
      4.35047      8.17241      9.00338         0.003443     -0.006148      0.000310
      3.54820      4.12931      0.27837        -0.000144      0.005322     -0.003060
      7.13093      1.18067      0.05833         0.001764      0.010063      0.005072
      3.51606      3.28718      8.92531         0.007430     -0.000364     -0.016648
      1.90793      2.12690      6.57665         0.001951      0.001413      0.000778
      4.11264      3.59440      6.72702         0.001315      0.005176      0.001650
      9.23500      4.33572      6.62460        -0.010418     -0.001120     -0.002446
      2.44285      3.36841      4.73675         0.003078     -0.005240     -0.029651
      3.08607      2.32766      2.26215        -0.002040     -0.002340     -0.007512
      7.94067      5.22550      8.78682        -0.005140     -0.008294     -0.004270
      5.50942      2.94243      4.03672         0.005825      0.001987      0.009139
      5.98624      2.62150      1.42827         0.008611     -0.005627     -0.005659
      8.29573      2.74305      1.24793        -0.007362      0.003121     -0.004924
      4.73091      1.67457      7.82680        -0.012873      0.023482     -0.001602
      7.59307      1.98402      3.76226        -0.003341      0.003094      0.007661
      9.58154      7.22270      2.49121        -0.005805      0.058771     -0.027245
      7.11610      3.23263      5.62485         0.000348     -0.007069     -0.004365
      6.14596      1.17999      5.36425        -0.000142      0.005689     -0.008686
      4.37363      6.12436      3.43076        -0.000884     -0.002242      0.005670
      9.04249      5.97854      4.32762        -0.006527      0.011598      0.039533
      5.75777      5.67492      0.76914         0.016290      0.010190     -0.012131
      7.37477      5.76285      2.33825         0.011219     -0.032983      0.041331
      6.75541      7.67689      1.23424         0.013205     -0.004463     -0.003154
      7.96836      6.06003      0.13968        -0.021046      0.003603      0.006141
      8.40046      7.02478      6.80129         0.003569     -0.000870      0.006343
      5.34469      8.17417      3.70344         0.001311     -0.011996      0.007915
      3.19057      6.60525      7.81621         0.005843      0.002482      0.005949
      3.89555      7.36186      5.30052         0.016448     -0.003664     -0.019431
      5.97854      6.40362      5.02250         0.003429     -0.003405     -0.003606
      2.24855      5.01457      2.43765         0.007745      0.019492      0.018480
      5.49924      6.73352      7.63509        -0.005949      0.005463      0.008163
      5.72569      3.67712      8.30249        -0.033597     -0.029079     -0.016030
      4.51393      4.08089      2.33698        -0.005717     -0.004914     -0.000494
      6.96940      5.27410      6.72804         0.002358      0.004718      0.003014
      9.67335      8.32597      7.27432         0.006191     -0.011975     -0.020845
      1.81373      1.02498      1.79217        -0.009178      0.010740      0.020592
 -----------------------------------------------------------------------------------
    total drift:                               -0.009144      0.009582      0.001636
```

The levels, in eV, are:

```
on the mesh  k = 0.3333 0.0000 0.0000  highest filled -2.5303  lowest empty 3.5059
on the mesh  k = 0.3333 0.0000 0.5000  highest filled -2.5523  lowest empty 3.4923
```

The gap is 3.4923 − (-2.5303) = 6.0226 eV.

The table follows the longest of each kind of bond that the unstrained crystal has, which are the contacts within 1.2 times an atom's nearest distance and under 1 Å longer than the sum of the covalent radii, or else under 1.1 times that sum, counting only a cation's distances to anions. Together, the steps are:

| strain (%) | stress (GPa) | energy (meV/atom) | volume (Å³/atom) | space group | gap on the mesh (eV) | longest B–F (Å) | longest Na–F (Å) | longest Sb–F (Å) |
| --- | --- | --- | --- | --- | --- | --- | --- | --- |
| 0.00 | -0.004 | 0.00 | 12.112 | P-1 | 6.460 | 1.595 | 2.519 | 2.206 |
| 5.33 | 0.868 | 1.77 | 12.161 | P-1 | 6.383 | 1.581 | 2.672 | 2.259 |
| 10.62 | 1.537 | 6.77 | 12.287 | P-1 | 6.271 | 1.563 | 2.872 | 2.345 |
| 15.92 | 1.026 | 11.12 | 12.414 | P1 | 6.023 | 1.531 | 3.249 | 2.850 |

At step 3 the atoms were still moving when the relaxation stopped, with a force of 86 meV/Å, so that row is no relaxed state. In the relaxed steps the other five stresses stay within 0.014 GPa of the unstrained cell's. The first step's rise in stress over its strain is 16.4 GPa, where the elastic tensor, calculated separately, gives 16.9 for a very small one. The work of a step is the mean of stress times volume at its two ends, times its logarithmic strain, summed over the components. Up to step 2 that comes to 6.7 meV per atom, against a rise in energy of 6.8.

The stress was at its highest in the last relaxed step, and the next step did not settle, so that stress, 1.54 GPa at a strain of 10.6%, is only a lower bound on this path's strength.

### All the loads

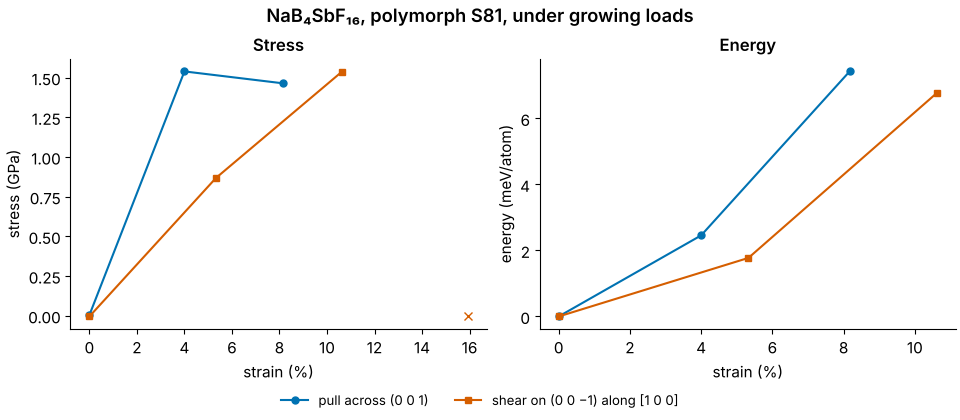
The stress (left) and the energy (right) of polymorph S81 along each load, with the other strains and the atoms relaxed at every step. A curve's peak, which lies near its highest point, is its ideal strength. A curve that ends without a peak gives only a lower bound on its strength. A cross at zero stress marks the strain of a further step, which isn't drawn since its atoms didn't settle.

In the shear on (0 0 −1) along [1 0 0], the atoms were still moving when the last step stopped, with a force of 86 meV/Å. These strengths are for a perfect crystal at 0 K, with its symmetry kept, and along these loads alone. The weakest direction may be another, and vibrations and flaws would lower them all. Their ranges come from the steps' size alone, and leave out the k-mesh and the functional's error.

## Vibrations at the zone centre, in DFT: polymorph S81 of NaB4SbF16

### The relaxed cell

Frequencies are curvatures of the energy at its minimum, and a low one moves a lot with a small error in the structure. So the cell and the atoms were relaxed again with the settings that give the forces: r²SCAN+rVV10 in our DFT code, with projector-augmented waves up to 500 eV and a mesh of 4×3×3 k-points through Γ. All the runs here are without spin polarisation or spin–orbit coupling. Our DFT code's steps follow, between which the energy can also shift slightly as the basis follows the cell. The aim was forces under 0.004 eV/Å and stresses under 0.01 GPa.

| Step | Energy above the lowest (meV/atom) | Largest force component (eV/Å) | Pressure (GPa) |
| --- | --- | --- | --- |
| 1 | 0.193 | 0.1414 | -0.123 |
| 2 | 0.137 | 0.0801 | -0.018 |
| 3 | 0.115 | 0.0570 | 0.013 |
| 4 | 0.091 | 0.0537 | 0.013 |
| 5 | 0.087 | 0.0700 | 0.045 |
| 6 | 0.049 | 0.0534 | 0.007 |
| 7 | 0.035 | 0.0444 | 0.002 |
| 8 | 0.026 | 0.0127 | -0.005 |
| 9 | 0.020 | 0.0151 | -0.003 |
| 10 | 0.017 | 0.0186 | 0.002 |
| 11 | 0.015 | 0.0106 | 0.001 |
| 12 | 0.013 | 0.0105 | 0.003 |
| 13 | 0.012 | 0.0140 | -0.002 |
| 14 | 0.012 | 0.0083 | -0.002 |
| 15 | 0.011 | 0.0048 | 0.003 |
| 16 | 0.011 | 0.0032 | 0.001 |
| 17 | 0.000 | 0.0032 | 0.001 |

The volume went from 12.117 to 12.128 Å³ per atom. The total energy at rest is -980.9130 eV per atom, which compares only with runs of the same build and settings. The space group is P-1 and the point group -1. The gap on this mesh is 6.44 eV. The primitive cell that it returned, averaged over that symmetry, has these vectors, as rows in Å. They fix the Cartesian axes x, y and z of every tensor below:

```
 7.5960  -0.0067  -0.0008
 2.9908   7.5835   0.0031
 2.5032   2.0369   9.2615
```

| Atom | Fractional coordinates in the primitive cell |
| --- | --- |
| B1 | 0.14961 0.25686 0.65249 |
| B2 | 0.25720 0.70079 0.94929 |
| B3 | 0.39988 0.19588 0.84864 |
| B4 | 0.74735 0.28236 0.05159 |
| B5 | 0.60467 0.78726 0.15224 |
| B6 | 0.74589 0.21448 0.49701 |
| B7 | 0.85494 0.72629 0.34839 |
| B8 | 0.25865 0.76866 0.50387 |
| F1 | 0.16225 0.85210 0.00526 |
| F2 | 0.29599 0.54450 0.04908 |
| F3 | 0.84230 0.13105 0.99563 |
| F4 | 0.23445 0.20728 0.95490 |
| F5 | 0.15495 0.08174 0.70412 |
| F6 | 0.33621 0.26337 0.70766 |
| F7 | 0.00236 0.37841 0.71620 |
| F8 | 0.19935 0.30477 0.50825 |
| F9 | 0.21386 0.26279 0.22646 |
| F10 | 0.70855 0.43865 0.95180 |
| F11 | 0.60321 0.31736 0.41981 |
| F12 | 0.59997 0.26358 0.16072 |
| F13 | 0.90011 0.29740 0.12687 |
| F14 | 0.51260 0.01647 0.85646 |
| F15 | 0.92875 0.15819 0.39834 |
| F16 | 0.84960 0.90140 0.29676 |
| F17 | 0.77728 0.30396 0.58389 |
| F18 | 0.71590 0.05216 0.58182 |
| F19 | 0.22726 0.67918 0.41699 |
| F20 | 0.80519 0.67838 0.49263 |
| F21 | 0.50479 0.68126 0.14769 |
| F22 | 0.66833 0.71978 0.29322 |
| F23 | 0.49195 0.96668 0.14442 |
| F24 | 0.77009 0.77586 0.04598 |
| F25 | 0.79068 0.72036 0.77442 |
| F26 | 0.28865 0.93099 0.41906 |
| F27 | 0.10444 0.68574 0.87401 |
| F28 | 0.07579 0.82496 0.60254 |
| F29 | 0.40133 0.66579 0.58107 |
| F30 | 0.00218 0.60474 0.28468 |
| F31 | 0.40457 0.71957 0.84016 |
| F32 | 0.49975 0.30188 0.85320 |
| Na1 | 0.34202 0.44662 0.28703 |
| Na2 | 0.66252 0.53653 0.71385 |
| Sb1 | 0.87479 0.89911 0.79664 |
| Sb2 | 0.12975 0.08403 0.20425 |

### Displaced cells and force constants

Each atom that symmetry doesn't relate to an earlier one was moved by 0.015 Å, in as many directions as its site's symmetry needs, and in both senses unless symmetry turns one into the other. That takes 132 cells, where there would be 264 without symmetry. Our DFT code returned these energies in eV (at zero smearing) and forces along x, y and z in eV/Å, with the shifts in Å:

```
at rest; energy -43160.173332
B1 -0.00112 0.00076 0.00146
B2 -0.00023 -0.00117 -0.00134
B3 -0.00116 0.00233 -0.00100
B4 0.00023 0.00117 0.00134
B5 0.00116 -0.00233 0.00100
B6 0.00119 -0.00011 -0.00126
B7 0.00112 -0.00076 -0.00146
B8 -0.00119 0.00011 0.00126
F1 0.00032 0.00060 0.00035
F2 0.00005 -0.00026 0.00091
F3 -0.00032 -0.00060 -0.00035
F4 -0.00023 -0.00059 0.00077
F5 0.00009 0.00029 -0.00062
F6 0.00019 -0.00080 -0.00075
F7 0.00047 -0.00048 -0.00010
F8 0.00042 -0.00024 -0.00037
F9 0.00023 0.00034 0.00009
F10 -0.00005 0.00026 -0.00091
F11 -0.00047 -0.00042 0.00048
F12 0.00055 -0.00069 -0.00033
F13 -0.00062 0.00003 -0.00031
F14 0.00079 -0.00160 0.00033
F15 -0.00021 0.00073 0.00107
F16 -0.00009 -0.00029 0.00062
F17 -0.00004 -0.00034 0.00037
F18 -0.00007 0.00021 0.00029
F19 0.00004 0.00034 -0.00037
F20 -0.00042 0.00024 0.00037
F21 -0.00071 -0.00020 -0.00039
F22 -0.00019 0.00080 0.00075
F23 -0.00079 0.00160 -0.00033
F24 0.00023 0.00059 -0.00077
F25 -0.00023 -0.00034 -0.00009
F26 0.00007 -0.00021 -0.00029
F27 0.00062 -0.00003 0.00031
F28 0.00021 -0.00073 -0.00107
F29 0.00047 0.00042 -0.00048
F30 -0.00047 0.00048 0.00010
F31 -0.00055 0.00069 0.00033
F32 0.00071 0.00020 0.00039
Na1 -0.00063 -0.00005 -0.00037
Na2 0.00063 0.00005 0.00037
Sb1 -0.00051 0.00134 0.00032
Sb2 0.00051 -0.00134 -0.00032

B1 moved by 0.01500 -0.00001 0.00000; energy -43160.171336
B1 -0.26602 0.05480 0.17427
B2 -0.00166 0.00283 -0.00348
B3 0.03779 -0.01761 0.10166
B4 0.00297 0.00022 -0.00612
B5 0.00394 -0.00515 0.00219
B6 0.02287 0.00755 0.00483
B7 0.00120 -0.00253 0.00498
B8 -0.00428 0.00762 0.00289
F1 0.00128 -0.00024 0.00148
F2 0.00007 -0.00186 0.00132
F3 -0.00171 0.00037 0.00280
F4 0.00961 -0.00098 -0.02441
F5 0.07816 0.05741 -0.02585
F6 -0.03355 0.00603 -0.07398
F7 0.12618 -0.11129 -0.06463
F8 0.06717 0.00118 -0.06096
F9 0.00080 0.00034 -0.00086
F10 -0.00210 -0.00005 0.00256
F11 -0.00754 0.00058 -0.00053
F12 -0.00109 -0.00038 0.00171
F13 0.00149 -0.00051 0.00065
F14 -0.01315 0.01823 -0.01068
F15 -0.00106 -0.00155 -0.00230
F16 0.00058 0.00105 -0.00058
F17 -0.01331 -0.00561 -0.00572
F18 -0.00652 -0.00059 0.00078
F19 0.00048 -0.00157 -0.00049
F20 -0.00077 0.00223 -0.00397
F21 -0.00124 0.00018 -0.00044
F22 -0.00166 0.00117 -0.00057
F23 -0.00127 0.00301 -0.00157
F24 -0.00143 0.00106 0.00091
F25 -0.00129 0.00212 0.00032
F26 0.00010 -0.00134 -0.00166
F27 0.00204 -0.00093 0.00095
F28 0.00091 -0.00250 -0.00214
F29 0.00063 -0.00259 0.00063
F30 0.00023 0.00011 -0.00098
F31 -0.00006 -0.00040 0.00102
F32 -0.02198 -0.00753 -0.01456
Na1 -0.00119 0.00060 -0.00267
Na2 0.01251 -0.00535 -0.00183
Sb1 0.01719 0.00250 -0.00553
Sb2 -0.00530 -0.00068 0.01049

B1 moved by -0.01500 0.00001 0.00000; energy -43160.171401
B1 0.25748 -0.05964 -0.18039
B2 0.00120 -0.00510 0.00079
B3 -0.03948 0.02213 -0.10266
B4 -0.00248 0.00213 0.00878
B5 -0.00163 0.00047 -0.00017
B6 -0.02057 -0.00804 -0.00767
B7 0.00108 0.00097 -0.00791
B8 0.00187 -0.00733 -0.00042
F1 -0.00064 0.00142 -0.00076
F2 0.00004 0.00133 0.00048
F3 0.00106 -0.00158 -0.00351
F4 -0.00997 -0.00020 0.02568
F5 -0.07635 -0.05632 0.02476
F6 0.03912 -0.00725 0.07334
F7 -0.12510 0.11594 0.06791
F8 -0.06773 -0.00182 0.06397
F9 -0.00037 0.00030 0.00100
F10 0.00196 0.00057 -0.00436
F11 0.00665 -0.00139 0.00160
F12 0.00219 -0.00100 -0.00237
F13 -0.00273 0.00057 -0.00126
F14 0.01461 -0.02129 0.01122
F15 0.00056 0.00309 0.00455
F16 -0.00077 -0.00161 0.00181
F17 0.01345 0.00502 0.00661
F18 0.00634 0.00109 -0.00021
F19 -0.00038 0.00225 -0.00025
F20 -0.00009 -0.00175 0.00472
F21 -0.00017 -0.00057 -0.00034
F22 0.00128 0.00043 0.00206
F23 -0.00031 0.00020 0.00088
F24 0.00189 0.00012 -0.00246
F25 0.00082 -0.00275 -0.00049
F26 0.00004 0.00090 0.00106
F27 -0.00084 0.00088 -0.00034
F28 -0.00052 0.00104 0.00002
F29 0.00033 0.00337 -0.00155
F30 -0.00120 0.00089 0.00118
F31 -0.00102 0.00176 -0.00035
F32 0.02336 0.00793 0.01531
Na1 -0.00013 -0.00073 0.00199
Na2 -0.01121 0.00553 0.00259
Sb1 -0.01798 0.00002 0.00621
Sb2 0.00637 -0.00200 -0.01109

B1 moved by 0.00550 0.01395 0.00001; energy -43160.168703
B1 -0.03558 -0.64409 0.05274
B2 0.00160 0.00939 -0.00798
B3 0.01402 -0.01917 0.04634
B4 0.00016 -0.00556 0.00590
B5 0.00280 -0.00278 -0.00178
B6 0.00918 -0.00609 0.00070
B7 -0.00048 0.00192 -0.00802
B8 0.00226 0.01905 0.00511
F1 0.00058 -0.00244 0.00382
F2 -0.00006 -0.00342 0.00311
F3 -0.00073 0.00391 0.00062
F4 0.00306 0.00279 -0.01089
F5 0.08080 0.30072 -0.08925
F6 -0.01904 0.03413 -0.03791
F7 -0.07375 0.23283 0.09169
F8 0.02535 0.06807 -0.03772
F9 0.00075 0.00118 -0.00043
F10 0.00102 0.00101 -0.00517
F11 -0.00326 0.00167 0.00014
F12 0.00063 0.00027 -0.00094
F13 -0.00138 0.00163 -0.00160
F14 -0.00720 0.01387 -0.00511
F15 -0.00159 0.00114 -0.00086
F16 -0.00031 -0.00173 0.00182
F17 -0.00247 0.00478 0.00083
F18 -0.00161 0.00295 -0.00165
F19 -0.00261 -0.00502 -0.00070
F20 0.00078 -0.00184 0.00436
F21 -0.00098 -0.00058 0.00027
F22 0.00110 0.00060 0.00265
F23 -0.00107 0.00212 -0.00050
F24 -0.00217 -0.00012 0.00400
F25 -0.00621 -0.01206 -0.00286
F26 -0.00220 -0.00455 -0.00345
F27 0.00014 -0.00367 0.00082
F28 -0.00148 -0.00749 -0.00332
F29 0.00043 -0.00461 0.00011
F30 -0.00027 0.00027 0.00148
F31 -0.00009 -0.00363 0.00282
F32 -0.00709 -0.00117 -0.00604
Na1 -0.00030 -0.00034 -0.00331
Na2 -0.00655 0.00637 0.00062
Sb1 0.03337 0.02404 -0.00881
Sb2 0.00046 -0.00443 0.00833

B1 moved by -0.00550 -0.01395 -0.00001; energy -43160.168532
B1 0.05111 0.67349 -0.07650
B2 -0.00206 -0.01176 0.00537
B3 -0.01638 0.02403 -0.04857
B4 0.00029 0.00792 -0.00324
B5 -0.00050 -0.00188 0.00378
B6 -0.00687 0.00596 -0.00323
B7 0.00272 -0.00347 0.00505
B8 -0.00461 -0.01886 -0.00267
F1 0.00005 0.00364 -0.00314
F2 0.00016 0.00292 -0.00132
F3 0.00009 -0.00514 -0.00132
F4 -0.00355 -0.00398 0.01251
F5 -0.09010 -0.33533 0.10371
F6 0.02032 -0.03523 0.03678
F7 0.06633 -0.22599 -0.08531
F8 -0.02537 -0.06967 0.04099
F9 -0.00031 -0.00055 0.00059
F10 -0.00113 -0.00048 0.00338
F11 0.00236 -0.00251 0.00082
F12 0.00047 -0.00166 0.00027
F13 0.00015 -0.00158 0.00099
F14 0.00878 -0.01712 0.00575
F15 0.00118 0.00029 0.00302
F16 0.00012 0.00115 -0.00058
F17 0.00240 -0.00552 -0.00009
F18 0.00148 -0.00258 0.00225
F19 0.00268 0.00568 0.00000
F20 -0.00161 0.00234 -0.00359
F21 -0.00043 0.00018 -0.00105
F22 -0.00148 0.00100 -0.00115
F23 -0.00051 0.00107 -0.00017
F24 0.00264 0.00129 -0.00555
F25 0.00576 0.01134 0.00265
F26 0.00237 0.00414 0.00295
F27 0.00108 0.00357 -0.00022
F28 0.00193 0.00600 0.00114
F29 0.00048 0.00545 -0.00105
F30 -0.00067 0.00073 -0.00127
F31 -0.00100 0.00503 -0.00219
F32 0.00863 0.00161 0.00693
Na1 -0.00097 0.00017 0.00261
Na2 0.00783 -0.00635 0.00012
Sb1 -0.03442 -0.02123 0.00956
Sb2 0.00056 0.00185 -0.00906

B1 moved by 0.00383 0.00312 0.01416; energy -43160.168978
B1 0.10877 -0.14323 -0.60854
B2 0.00062 -0.00211 0.00397
B3 0.03409 -0.00851 0.05214
B4 -0.00184 0.00309 0.01663
B5 0.00082 -0.00352 0.00898
B6 0.00614 0.00546 -0.01175
B7 0.00683 -0.00946 -0.00221
B8 -0.00176 0.00107 -0.01283
F1 0.00029 0.00081 -0.00157
F2 -0.00031 0.00068 -0.00282
F3 0.00084 -0.00177 -0.00505
F4 0.00190 0.00055 -0.01930
F5 0.00379 -0.01338 0.07726
F6 -0.03997 0.00635 -0.00099
F7 -0.06703 0.15263 0.14419
F8 -0.01885 0.00144 0.34970
F9 -0.00481 -0.00560 -0.00689
F10 0.00043 0.00077 -0.00614
F11 0.00436 -0.00209 0.00316
F12 0.00346 -0.00177 -0.00623
F13 -0.00378 0.00122 -0.00489
F14 -0.00752 0.00986 -0.00524
F15 -0.00151 -0.00277 -0.00192
F16 0.00002 0.00183 -0.00015
F17 -0.00357 0.00083 0.00602
F18 -0.00130 -0.00276 0.00663
F19 0.00248 0.00548 0.00246
F20 -0.00168 0.00181 0.00335
F21 -0.00016 0.00034 -0.00248
F22 -0.00257 0.00156 -0.00207
F23 -0.00050 0.00189 -0.00288
F24 0.00129 0.00050 -0.00418
F25 -0.00129 -0.00294 0.00024
F26 -0.00231 -0.00340 -0.00047
F27 -0.00032 -0.00115 -0.00061
F28 -0.00297 0.00177 0.00615
F29 0.00219 -0.00154 0.00398
F30 -0.00381 0.00593 -0.00143
F31 0.00013 0.00061 -0.00057
F32 -0.00991 -0.00374 -0.00655
Na1 -0.00768 -0.00452 0.01689
Na2 -0.00310 0.00316 -0.00453
Sb1 0.00463 0.00054 -0.00714
Sb2 0.00551 0.00402 0.02765

B1 moved by -0.00383 -0.00312 -0.01416; energy -43160.168781
B1 -0.11639 0.13173 0.64949
B2 -0.00107 -0.00021 -0.00677
B3 -0.03574 0.01317 -0.05448
B4 0.00225 -0.00073 -0.01402
B5 0.00152 -0.00118 -0.00703
B6 -0.00387 -0.00569 0.00935
B7 -0.00464 0.00800 -0.00065
B8 -0.00065 -0.00090 0.01552
F1 0.00036 0.00041 0.00230
F2 0.00041 -0.00122 0.00468
F3 -0.00144 0.00058 0.00437
F4 -0.00252 -0.00169 0.02083
F5 -0.00281 0.01709 -0.08061
F6 0.04162 -0.00773 0.00135
F7 0.06321 -0.14757 -0.14407
F8 0.02697 0.00155 -0.38826
F9 0.00531 0.00631 0.00712
F10 -0.00052 -0.00026 0.00437
F11 -0.00531 0.00126 -0.00224
F12 -0.00237 0.00038 0.00560
F13 0.00257 -0.00116 0.00429
F14 0.00905 -0.01305 0.00595
F15 0.00115 0.00424 0.00404
F16 -0.00020 -0.00241 0.00138
F17 0.00353 -0.00154 -0.00536
F18 0.00116 0.00320 -0.00611
F19 -0.00241 -0.00484 -0.00325
F20 0.00085 -0.00133 -0.00266
F21 -0.00126 -0.00073 0.00171
F22 0.00221 0.00004 0.00358
F23 -0.00110 0.00134 0.00221
F24 -0.00085 0.00067 0.00270
F25 0.00081 0.00225 -0.00042
F26 0.00248 0.00306 -0.00016
F27 0.00158 0.00106 0.00126
F28 0.00341 -0.00326 -0.00835
F29 -0.00126 0.00239 -0.00497
F30 0.00290 -0.00502 0.00163
F31 -0.00123 0.00076 0.00127
F32 0.01142 0.00419 0.00748
Na1 0.00651 0.00446 -0.01776
Na2 0.00441 -0.00311 0.00526
Sb1 -0.00549 0.00225 0.00772
Sb2 -0.00455 -0.00680 -0.02831

B2 moved by 0.01500 -0.00001 0.00000; energy -43160.170678
B1 -0.00255 0.00325 0.00217
B2 -0.35372 0.07157 0.19210
B3 -0.00550 0.00474 -0.00154
B4 0.00592 -0.00999 0.00645
B5 0.02275 0.00288 -0.00421
B6 0.00064 -0.00511 0.00310
B7 0.00388 -0.00189 -0.00412
B8 -0.01451 0.00698 0.00660
F1 0.06988 -0.03599 -0.01643
F2 0.06087 -0.00587 -0.00168
F3 -0.00021 0.00390 0.00107
F4 0.00106 -0.00139 0.00062
F5 0.00288 -0.00063 -0.00045
F6 0.00151 -0.00139 0.00003
F7 0.00007 -0.00178 -0.00063
F8 0.00071 -0.00050 -0.00081
F9 0.00171 0.00164 -0.00051
F10 -0.00435 0.00696 -0.00508
F11 -0.00157 0.00115 -0.00110
F12 -0.00013 0.00103 -0.00115
F13 -0.00311 0.00036 -0.00143
F14 -0.00778 -0.00101 0.00238
F15 0.00050 0.00078 -0.00035
F16 -0.00039 -0.00019 0.00093
F17 -0.00007 0.00186 -0.00040
F18 -0.00352 0.00371 -0.00751
F19 0.00174 -0.00137 -0.00196
F20 -0.00158 0.00032 0.00144
F21 -0.01014 -0.00515 -0.00307
F22 -0.00388 0.00038 0.00042
F23 -0.00310 0.00090 0.00020
F24 -0.01058 0.00284 0.00840
F25 -0.01642 -0.00581 -0.00292
F26 0.00209 -0.00053 -0.00119
F27 -0.01838 0.03494 -0.03351
F28 0.00510 -0.00337 -0.01305
F29 0.00723 -0.00064 0.00400
F30 -0.00046 0.00097 0.00155
F31 0.20001 -0.01170 -0.15830
F32 0.00303 0.00237 0.00066
Na1 -0.00183 -0.00120 0.00402
Na2 0.00904 -0.00942 -0.00826
Sb1 0.06528 -0.04832 0.03305
Sb2 -0.00208 -0.00034 0.00042

B2 moved by -0.01500 0.00001 0.00000; energy -43160.170688
B1 0.00031 -0.00179 0.00072
B2 0.35254 -0.07139 -0.17012
B3 0.00316 0.00006 -0.00043
B4 -0.00547 0.01218 -0.00367
B5 -0.02035 -0.00737 0.00636
B6 0.00177 0.00492 -0.00567
B7 -0.00157 0.00038 0.00119
B8 0.01217 -0.00676 -0.00411
F1 -0.06838 0.03395 0.01549
F2 -0.06133 0.00848 0.00010
F3 -0.00046 -0.00505 -0.00177
F4 -0.00150 0.00020 0.00090
F5 -0.00270 0.00124 -0.00081
F6 -0.00112 -0.00022 -0.00153
F7 0.00087 0.00085 0.00044
F8 0.00013 0.00002 0.00006
F9 -0.00126 -0.00098 0.00070
F10 0.00423 -0.00633 0.00320
F11 0.00064 -0.00199 0.00206
F12 0.00126 -0.00241 0.00047
F13 0.00184 -0.00027 0.00078
F14 0.00939 -0.00230 -0.00172
F15 -0.00096 0.00070 0.00253
F16 0.00018 -0.00040 0.00031
F17 0.00000 -0.00256 0.00114
F18 0.00338 -0.00332 0.00813
F19 -0.00166 0.00203 0.00122
F20 0.00074 0.00017 -0.00069
F21 0.00867 0.00469 0.00219
F22 0.00344 0.00121 0.00102
F23 0.00155 0.00222 -0.00089
F24 0.01107 -0.00172 -0.00997
F25 0.01579 0.00511 0.00274
F26 -0.00193 0.00010 0.00063
F27 0.01123 -0.03621 0.03068
F28 -0.00469 0.00191 0.01094
F29 -0.00630 0.00147 -0.00496
F30 -0.00052 0.00002 -0.00133
F31 -0.19168 0.01172 0.14335
F32 -0.00161 -0.00202 0.00010
Na1 0.00053 0.00109 -0.00483
Na2 -0.00778 0.00944 0.00891
Sb1 -0.06666 0.05132 -0.03278
Sb2 0.00307 -0.00242 -0.00113

B2 moved by 0.00550 0.01395 0.00001; energy -43160.168836
B1 0.00204 0.01083 -0.00225
B2 -0.06064 -0.62115 0.11321
B3 0.00955 0.01892 -0.00202
B4 -0.00798 0.01421 0.00476
B5 0.00922 -0.00302 0.00192
B6 -0.00138 0.00057 0.00127
B7 0.00122 -0.00756 0.00111
B8 -0.00498 -0.00065 0.00658
F1 0.00260 0.28034 0.08767
F2 0.00786 0.22715 -0.14928
F3 0.00384 -0.00905 -0.00177
F4 -0.00417 -0.00584 0.00249
F5 0.00061 -0.00520 0.00362
F6 -0.00225 -0.00287 -0.00135
F7 0.00050 -0.00340 -0.00045
F8 -0.00044 -0.00178 0.00185
F9 -0.00714 -0.00982 0.00131
F10 0.00251 -0.00273 -0.00082
F11 0.00028 -0.00064 0.00058
F12 0.00514 -0.00469 -0.00178
F13 0.00174 -0.00371 0.00107
F14 -0.00559 -0.00552 0.00258
F15 0.00234 -0.00228 -0.00281
F16 0.00110 0.00161 -0.00175
F17 0.00043 -0.00051 -0.00070
F18 -0.00120 0.00100 -0.00267
F19 0.00030 0.00066 -0.00164
F20 -0.00073 0.00121 -0.00006
F21 -0.00337 0.00252 -0.00273
F22 -0.00162 0.00139 0.00000
F23 -0.00254 0.00184 -0.00066
F24 -0.00254 0.00262 0.00282
F25 -0.00585 0.00110 -0.00170
F26 -0.00018 0.00132 -0.00334
F27 -0.01478 0.07029 -0.01635
F28 0.00149 -0.00024 -0.00625
F29 0.00197 0.00139 -0.00079
F30 -0.00209 0.00510 0.00140
F31 0.05497 0.06523 -0.04069
F32 -0.00257 -0.00724 -0.00107
Na1 -0.00346 -0.00103 -0.00932
Na2 -0.00015 -0.00259 0.00172
Sb1 0.01472 -0.03430 0.00477
Sb2 0.01125 0.02650 0.01143

B2 moved by -0.00550 -0.01395 -0.00001; energy -43160.168920
B1 -0.00431 -0.00926 0.00509
B2 0.06587 0.60607 -0.14323
B3 -0.01186 -0.01431 -0.00008
B4 0.00844 -0.01180 -0.00211
B5 -0.00683 -0.00169 0.00009
B6 0.00375 -0.00079 -0.00380
B7 0.00101 0.00604 -0.00401
B8 0.00261 0.00087 -0.00397
F1 -0.00647 -0.25378 -0.07521
F2 -0.00490 -0.23865 0.16562
F3 -0.00448 0.00784 0.00106
F4 0.00371 0.00468 -0.00098
F5 -0.00039 0.00576 -0.00481
F6 0.00266 0.00126 -0.00011
F7 0.00046 0.00241 0.00025
F8 0.00128 0.00129 -0.00258
F9 0.00763 0.01053 -0.00116
F10 -0.00262 0.00321 -0.00097
F11 -0.00121 -0.00019 0.00037
F12 -0.00404 0.00329 0.00112
F13 -0.00296 0.00377 -0.00169
F14 0.00709 0.00235 -0.00189
F15 -0.00276 0.00374 0.00494
F16 -0.00128 -0.00218 0.00297
F17 -0.00050 -0.00017 0.00143
F18 0.00104 -0.00057 0.00324
F19 -0.00024 -0.00001 0.00087
F20 -0.00010 -0.00073 0.00078
F21 0.00192 -0.00289 0.00192
F22 0.00124 0.00022 0.00149
F23 0.00094 0.00138 -0.00003
F24 0.00296 -0.00143 -0.00432
F25 0.00532 -0.00175 0.00150
F26 0.00034 -0.00172 0.00273
F27 0.01393 -0.07129 0.01619
F28 -0.00105 -0.00122 0.00405
F29 -0.00106 -0.00058 -0.00020
F30 0.00116 -0.00414 -0.00119
F31 -0.05802 -0.06437 0.04310
F32 0.00396 0.00771 0.00189
Na1 0.00223 0.00092 0.00859
Na2 0.00142 0.00274 -0.00099
Sb1 -0.01554 0.03668 -0.00405
Sb2 -0.01032 -0.02927 -0.01197

B2 moved by 0.00383 0.00312 0.01416; energy -43160.169527
B1 -0.00268 -0.00255 0.00801
B2 0.09420 -0.06260 -0.54678
B3 0.00589 -0.00066 -0.01170
B4 0.00416 0.00375 -0.00810
B5 0.01858 0.00323 -0.00382
B6 -0.00134 -0.00272 0.01139
B7 -0.00543 0.00497 0.01427
B8 0.00161 0.00089 0.02534
F1 0.00272 0.14356 0.12182
F2 0.02159 -0.11240 0.18234
F3 0.00233 -0.00253 0.00293
F4 -0.00481 -0.00077 0.00783
F5 0.00143 0.00466 -0.00153
F6 0.00030 -0.00073 0.00057
F7 0.00057 -0.00097 -0.00094
F8 0.00102 0.00060 -0.00537
F9 0.00139 0.00238 -0.00171
F10 -0.00076 -0.00334 0.00612
F11 -0.00187 0.00100 -0.00327
F12 -0.00315 0.00117 0.00153
F13 0.00088 -0.00122 0.00166
F14 -0.00510 0.00333 0.00388
F15 0.00414 -0.00244 -0.00665
F16 0.00136 -0.00106 -0.00275
F17 -0.00049 -0.00070 -0.00338
F18 -0.00115 0.00431 -0.00781
F19 -0.00335 -0.00332 -0.00842
F20 0.00132 -0.00048 -0.00813
F21 -0.01235 -0.00501 -0.00106
F22 -0.00192 -0.00007 -0.00111
F23 -0.00319 0.00067 0.00051
F24 -0.00721 0.00186 0.01157
F25 -0.00374 0.00081 -0.00222
F26 -0.00055 0.00370 -0.00883
F27 -0.03468 0.03790 0.01881
F28 0.00155 -0.00155 -0.01039
F29 -0.00264 0.00123 -0.00936
F30 0.00451 -0.00364 -0.00698
F31 -0.11036 0.02310 0.19889
F32 -0.00080 -0.00068 0.00411
Na1 0.00296 -0.00485 0.01440
Na2 -0.00502 0.00788 0.00464
Sb1 0.03812 -0.04554 0.00829
Sb2 0.00197 0.00882 0.01135

B2 moved by -0.00383 -0.00312 -0.01416; energy -43160.169563
B1 0.00044 0.00406 -0.00506
B2 -0.09713 0.06054 0.54711
B3 -0.00820 0.00528 0.00975
B4 -0.00371 -0.00143 0.01070
B5 -0.01608 -0.00776 0.00575
B6 0.00371 0.00248 -0.01390
B7 0.00763 -0.00640 -0.01715
B8 -0.00406 -0.00058 -0.02286
F1 -0.00401 -0.13333 -0.11938
F2 -0.02203 0.10351 -0.17608
F3 -0.00298 0.00136 -0.00362
F4 0.00435 -0.00041 -0.00627
F5 -0.00124 -0.00409 0.00027
F6 0.00006 -0.00087 -0.00209
F7 0.00037 0.00000 0.00073
F8 -0.00018 -0.00108 0.00459
F9 -0.00093 -0.00173 0.00190
F10 0.00067 0.00385 -0.00792
F11 0.00093 -0.00182 0.00421
F12 0.00425 -0.00255 -0.00215
F13 -0.00209 0.00127 -0.00225
F14 0.00668 -0.00651 -0.00322
F15 -0.00457 0.00390 0.00880
F16 -0.00155 0.00045 0.00399
F17 0.00041 0.00002 0.00410
F18 0.00099 -0.00388 0.00837
F19 0.00342 0.00395 0.00764
F20 -0.00215 0.00096 0.00885
F21 0.01076 0.00453 0.00029
F22 0.00152 0.00166 0.00260
F23 0.00160 0.00248 -0.00117
F24 0.00762 -0.00069 -0.01306
F25 0.00321 -0.00148 0.00200
F26 0.00071 -0.00414 0.00828
F27 0.03176 -0.03883 -0.02125
F28 -0.00104 0.00004 0.00816
F29 0.00359 -0.00041 0.00847
F30 -0.00538 0.00457 0.00714
F31 0.11857 -0.02173 -0.20437
F32 0.00221 0.00110 -0.00335
Na1 -0.00419 0.00462 -0.01507
Na2 0.00635 -0.00781 -0.00389
Sb1 -0.03929 0.04829 -0.00753
Sb2 -0.00100 -0.01145 -0.01210

B3 moved by 0.01500 -0.00001 0.00000; energy -43160.168808
B1 0.03778 0.00194 0.02746
B2 -0.00453 0.01200 0.00438
B3 -0.60373 -0.07428 0.04589
B4 0.02183 0.00136 0.01391
B5 0.00037 -0.00319 0.00763
B6 0.00190 -0.00363 -0.01612
B7 0.00390 -0.00008 -0.00274
B8 -0.00183 0.00244 -0.00580
F1 -0.00033 -0.00623 -0.00143
F2 0.00144 -0.00418 -0.00174
F3 -0.00831 -0.00072 -0.00349
F4 0.14239 -0.03402 -0.06326
F5 -0.01027 -0.00700 -0.00202
F6 0.06295 -0.00350 0.02729
F7 -0.00941 0.00392 -0.00196
F8 -0.00326 -0.00006 -0.00743
F9 0.00332 0.00297 0.00425
F10 -0.00656 0.00080 -0.00553
F11 0.00161 -0.00092 0.00185
F12 -0.00260 -0.00113 -0.00334
F13 -0.01052 0.00109 -0.00176
F14 0.07691 -0.04728 0.00182
F15 -0.00618 0.00660 0.01018
F16 -0.00256 -0.00175 0.00143
F17 -0.00189 0.00316 0.00836
F18 -0.00031 -0.00047 0.00523
F19 0.00097 0.00077 0.00130
F20 -0.00133 0.00023 0.00157
F21 -0.00001 -0.00012 -0.00170
F22 -0.00153 0.00070 -0.00079
F23 0.00315 -0.00025 -0.00299
F24 0.00063 0.00108 -0.00336
F25 -0.00063 0.00189 0.00057
F26 0.00187 -0.00345 0.00471
F27 -0.00168 0.00310 -0.00187
F28 -0.00302 0.00191 0.00428
F29 0.00320 -0.00153 0.00271
F30 -0.00122 0.00111 0.00013
F31 0.00198 -0.00318 -0.00167
F32 0.27641 0.16030 0.01085
Na1 -0.00236 -0.00046 0.00292
Na2 0.01070 0.00675 -0.00688
Sb1 0.02160 -0.01961 -0.00674
Sb2 0.00922 0.00285 -0.04614

B3 moved by -0.01500 0.00001 0.00000; energy -43160.168889
B1 -0.03952 -0.00027 -0.02512
B2 0.00410 -0.01437 -0.00708
B3 0.59204 0.05512 -0.05687
B4 -0.02126 0.00111 -0.01108
B5 0.00190 -0.00145 -0.00565
B6 0.00040 0.00333 0.01350
B7 -0.00167 -0.00143 -0.00020
B8 -0.00053 -0.00223 0.00828
F1 0.00096 0.00746 0.00212
F2 -0.00133 0.00365 0.00354
F3 0.00764 -0.00053 0.00272
F4 -0.15184 0.03627 0.07635
F5 0.01042 0.00751 0.00090
F6 -0.06438 0.00246 -0.03170
F7 0.01026 -0.00484 0.00189
F8 0.00393 -0.00045 0.00655
F9 -0.00282 -0.00226 -0.00404
F10 0.00646 -0.00030 0.00369
F11 -0.00251 0.00009 -0.00088
F12 0.00369 -0.00027 0.00263
F13 0.00914 -0.00098 0.00114
F14 -0.07597 0.04478 -0.00117
F15 0.00573 -0.00509 -0.00797
F16 0.00236 0.00116 -0.00020
F17 0.00183 -0.00380 -0.00754
F18 0.00021 0.00090 -0.00465
F19 -0.00090 -0.00011 -0.00204
F20 0.00049 0.00025 -0.00081
F21 -0.00140 -0.00029 0.00092
F22 0.00116 0.00090 0.00229
F23 -0.00470 0.00344 0.00233
F24 -0.00012 0.00009 0.00181
F25 0.00023 -0.00258 -0.00076
F26 -0.00171 0.00303 -0.00526
F27 0.00290 -0.00315 0.00248
F28 0.00343 -0.00335 -0.00639
F29 -0.00225 0.00236 -0.00365
F30 0.00029 -0.00014 0.00008
F31 -0.00310 0.00457 0.00234
F32 -0.25427 -0.14094 -0.00920
Na1 0.00111 0.00034 -0.00364
Na2 -0.00940 -0.00659 0.00756
Sb1 -0.02284 0.02213 0.00737
Sb2 -0.00813 -0.00556 0.04534

B3 moved by 0.00550 0.01395 0.00001; energy -43160.168514
B1 -0.00510 -0.01296 0.00861
B2 0.00031 0.01947 -0.00619
B3 -0.30051 -0.57555 0.00552
B4 0.01297 -0.00134 0.01064
B5 0.00009 0.00100 -0.01003
B6 -0.00402 -0.01342 -0.00141
B7 -0.00047 0.00008 -0.00250
B8 -0.00819 0.00630 0.00062
F1 -0.00114 -0.00488 0.00147
F2 0.00041 -0.00891 0.00219
F3 -0.00433 0.00330 -0.00164
F4 0.03156 0.05303 -0.00897
F5 0.00158 0.00798 -0.00538
F6 0.03150 0.04886 0.00036
F7 -0.00108 0.00286 0.00094
F8 0.00209 0.00073 0.00045
F9 0.00208 0.00230 0.00007
F10 -0.00518 -0.00098 -0.00457
F11 -0.00016 0.00143 0.00010
F12 -0.00151 -0.00055 -0.00292
F13 -0.00492 0.00151 -0.00225
F14 0.00878 0.22565 -0.01393
F15 0.00042 0.00232 0.00074
F16 0.00019 -0.00019 0.00061
F17 -0.00013 0.00565 0.00603
F18 0.00362 0.00531 -0.00574
F19 0.00086 -0.00068 -0.00038
F20 -0.00059 -0.00044 0.00089
F21 -0.00166 -0.00221 0.00163
F22 0.00119 0.00030 0.00327
F23 -0.00087 0.00314 0.00463
F24 0.00183 -0.00101 0.00318
F25 0.00258 -0.00559 -0.00139
F26 0.00031 -0.00107 -0.00038
F27 0.00698 -0.01018 0.00440
F28 0.00486 -0.00608 -0.00746
F29 0.00349 -0.00359 0.00272
F30 0.00013 -0.00018 0.00010
F31 -0.00302 -0.00693 0.00115
F32 0.25422 0.23920 0.01287
Na1 -0.00054 0.00116 0.00111
Na2 0.01115 0.01103 -0.00601
Sb1 -0.04371 0.02218 0.00922
Sb2 0.00396 -0.00808 -0.00242

B3 moved by -0.00550 -0.01395 -0.00001; energy -43160.168501
B1 0.00347 0.01484 -0.00563
B2 -0.00091 -0.02174 0.00359
B3 0.25940 0.58706 -0.00969
B4 -0.01237 0.00366 -0.00790
B5 0.00227 -0.00562 0.01207
B6 0.00637 0.01320 -0.00115
B7 0.00271 -0.00157 -0.00043
B8 0.00575 -0.00603 0.00181
F1 0.00183 0.00605 -0.00082
F2 -0.00030 0.00834 -0.00043
F3 0.00368 -0.00451 0.00093
F4 -0.02991 -0.05484 0.00895
F5 -0.00142 -0.00756 0.00421
F6 -0.03042 -0.05092 -0.00033
F7 0.00185 -0.00377 -0.00113
F8 -0.00137 -0.00124 -0.00136
F9 -0.00158 -0.00159 0.00014
F10 0.00505 0.00154 0.00274
F11 -0.00076 -0.00226 0.00085
F12 0.00257 -0.00083 0.00225
F13 0.00359 -0.00143 0.00164
F14 0.00078 -0.25211 0.01598
F15 -0.00088 -0.00082 0.00145
F16 -0.00040 -0.00041 0.00063
F17 0.00005 -0.00631 -0.00526
F18 -0.00378 -0.00493 0.00635
F19 -0.00077 0.00134 -0.00035
F20 -0.00025 0.00092 -0.00014
F21 0.00021 0.00179 -0.00243
F22 -0.00157 0.00129 -0.00177
F23 -0.00070 0.00001 -0.00533
F24 -0.00136 0.00216 -0.00470
F25 -0.00305 0.00482 0.00118
F26 -0.00013 0.00062 -0.00014
F27 -0.00563 0.01000 -0.00373
F28 -0.00442 0.00460 0.00531
F29 -0.00251 0.00439 -0.00361
F30 -0.00106 0.00115 0.00009
F31 0.00197 0.00832 -0.00053
F32 -0.22524 -0.22159 -0.01102
Na1 -0.00071 -0.00129 -0.00180
Na2 -0.00974 -0.01095 0.00667
Sb1 0.04254 -0.01932 -0.00860
Sb2 -0.00286 0.00550 0.00138

B3 moved by 0.00383 0.00312 0.01416; energy -43160.170144
B1 0.10084 0.00801 0.03232
B2 -0.00138 0.00497 -0.01190
B3 -0.11089 -0.15456 -0.38250
B4 0.00187 0.00354 0.00145
B5 0.00706 -0.01552 0.00300
B6 -0.01336 0.00347 0.01269
B7 0.00237 -0.00373 0.00652
B8 -0.00222 -0.00586 0.00875
F1 0.00138 0.00158 0.00307
F2 -0.00018 -0.00515 0.00304
F3 -0.00101 0.00081 0.00069
F4 -0.05101 0.03912 0.11637
F5 -0.01955 -0.01481 0.00220
F6 0.00415 -0.00731 0.10014
F7 -0.02233 0.01201 0.00534
F8 -0.01108 -0.00051 -0.02057
F9 0.00014 -0.00144 -0.00589
F10 -0.00131 -0.00138 0.00085
F11 0.00315 -0.00152 -0.00385
F12 -0.00047 -0.00179 -0.00252
F13 0.00194 -0.00073 -0.00255
F14 0.01212 0.03884 0.05737
F15 0.00756 -0.00600 -0.01075
F16 0.00164 0.00214 -0.00208
F17 0.00092 -0.00041 -0.00039
F18 0.00624 -0.00165 -0.00138
F19 0.00010 0.00276 -0.00316
F20 -0.00050 0.00106 -0.00365
F21 -0.00069 0.00209 -0.00105
F22 -0.00304 0.00278 -0.00281
F23 -0.00277 0.01040 -0.00320
F24 -0.00198 0.00152 0.00406
F25 -0.00021 -0.00033 0.00104
F26 -0.00167 0.00305 -0.00777
F27 0.00474 -0.00279 0.00408
F28 0.00000 -0.00034 -0.00102
F29 0.00067 0.00293 -0.00211
F30 -0.00083 0.00084 -0.00191
F31 -0.00183 -0.00151 0.00419
F32 0.10439 0.08162 0.06783
Na1 -0.00018 0.00049 0.00785
Na2 0.00501 0.00146 -0.00553
Sb1 -0.00372 0.00586 -0.01468
Sb2 -0.01406 -0.00404 0.04836

B3 moved by -0.00383 -0.00312 -0.01416; energy -43160.170081
B1 -0.10361 -0.00636 -0.02999
B2 0.00090 -0.00726 0.00913
B3 0.12463 0.14949 0.39635
B4 -0.00129 -0.00118 0.00114
B5 -0.00470 0.01068 -0.00107
B6 0.01586 -0.00368 -0.01526
B7 -0.00012 0.00221 -0.00943
B8 -0.00018 0.00610 -0.00618
F1 -0.00075 -0.00040 -0.00235
F2 0.00029 0.00457 -0.00119
F3 0.00036 -0.00201 -0.00136
F4 0.04409 -0.03863 -0.11007
F5 0.01990 0.01546 -0.00342
F6 -0.01314 0.00903 -0.11945
F7 0.02339 -0.01304 -0.00552
F8 0.01179 -0.00001 0.01966
F9 0.00041 0.00215 0.00604
F10 0.00121 0.00190 -0.00262
F11 -0.00412 0.00069 0.00482
F12 0.00151 0.00040 0.00189
F13 -0.00324 0.00081 0.00199
F14 -0.01127 -0.03893 -0.05669
F15 -0.00801 0.00749 0.01293
F16 -0.00184 -0.00272 0.00332
F17 -0.00101 -0.00029 0.00109
F18 -0.00647 0.00209 0.00195
F19 -0.00003 -0.00212 0.00240
F20 -0.00034 -0.00057 0.00438
F21 -0.00072 -0.00246 0.00029
F22 0.00264 -0.00116 0.00430
F23 0.00119 -0.00707 0.00250
F24 0.00242 -0.00033 -0.00554
F25 -0.00024 -0.00039 -0.00125
F26 0.00185 -0.00346 0.00719
F27 -0.00346 0.00269 -0.00343
F28 0.00046 -0.00116 -0.00119
F29 0.00027 -0.00210 0.00115
F30 -0.00010 0.00012 0.00212
F31 0.00072 0.00289 -0.00352
F32 -0.10162 -0.07984 -0.06915
Na1 -0.00107 -0.00059 -0.00860
Na2 -0.00377 -0.00140 0.00629
Sb1 0.00243 -0.00301 0.01548
Sb2 0.01481 0.00131 -0.04916

B6 moved by 0.01500 -0.00001 0.00000; energy -43160.169297
B1 0.02057 0.00086 0.00099
B2 -0.00081 -0.00370 -0.00330
B3 -0.00035 -0.00354 -0.01530
B4 -0.01308 0.00235 0.00766
B5 0.00050 -0.00957 0.00168
B6 -0.53840 -0.01239 -0.15219
B7 -0.00197 0.00415 -0.00229
B8 -0.00020 -0.01255 0.00432
F1 0.00111 0.00344 0.00240
F2 -0.00043 -0.00008 0.00098
F3 0.00212 -0.00083 -0.00082
F4 -0.00462 -0.00078 0.01082
F5 -0.00400 -0.00016 -0.00161
F6 -0.00453 -0.00022 0.00464
F7 -0.00451 0.00064 0.00024
F8 -0.00828 -0.00049 0.00145
F9 -0.00655 -0.00188 0.00266
F10 0.00171 0.00011 -0.00218
F11 0.22102 -0.09738 0.11570
F12 0.00372 -0.00298 -0.00874
F13 0.00793 -0.00271 0.00612
F14 0.00058 -0.00010 0.00364
F15 0.06921 -0.00285 0.00012
F16 0.00280 -0.00046 0.00011
F17 0.14117 0.09210 0.08650
F18 0.09867 0.04323 -0.01300
F19 -0.00050 0.00520 -0.00006
F20 -0.00070 -0.00288 0.00108
F21 0.00020 0.00304 -0.00168
F22 0.00168 0.00207 0.00078
F23 -0.00618 0.00639 0.00032
F24 -0.00036 0.00116 0.00086
F25 0.00116 -0.00188 0.00257
F26 -0.00222 0.00570 -0.00324
F27 0.00332 -0.00247 0.00140
F28 0.00265 0.00012 -0.00414
F29 0.00010 0.00330 -0.00087
F30 -0.00056 -0.00176 0.00022
F31 -0.00078 0.00078 0.00089
F32 0.00312 0.00164 0.00054
Na1 0.01303 -0.00392 0.00703
Na2 0.00008 0.00734 0.00362
Sb1 -0.02126 0.00342 -0.01106
Sb2 0.02382 -0.02149 -0.04890

B6 moved by -0.01500 0.00001 0.00000; energy -43160.169238
B1 -0.02286 0.00072 0.00216
B2 0.00032 0.00137 0.00062
B3 -0.00185 0.00818 0.01349
B4 0.01360 -0.00002 -0.00503
B5 0.00181 0.00491 0.00029
B6 0.54554 0.00049 0.16221
B7 0.00418 -0.00562 -0.00063
B8 -0.00218 0.01276 -0.00177
F1 -0.00048 -0.00225 -0.00172
F2 0.00054 -0.00045 0.00085
F3 -0.00276 -0.00036 0.00014
F4 0.00417 -0.00039 -0.00937
F5 0.00421 0.00077 0.00030
F6 0.00488 -0.00139 -0.00629
F7 0.00550 -0.00165 -0.00049
F8 0.00914 -0.00003 -0.00230
F9 0.00713 0.00264 -0.00248
F10 -0.00183 0.00041 0.00037
F11 -0.23543 0.10776 -0.12795
F12 -0.00265 0.00160 0.00813
F13 -0.00920 0.00280 -0.00674
F14 0.00096 -0.00306 -0.00299
F15 -0.06368 0.00029 -0.00391
F16 -0.00300 -0.00013 0.00113
F17 -0.13850 -0.08669 -0.08011
F18 -0.09875 -0.04449 0.01465
F19 0.00058 -0.00456 -0.00069
F20 -0.00013 0.00336 -0.00034
F21 -0.00162 -0.00345 0.00091
F22 -0.00204 -0.00047 0.00073
F23 0.00463 -0.00320 -0.00099
F24 0.00081 0.00001 -0.00238
F25 -0.00163 0.00115 -0.00271
F26 0.00240 -0.00611 0.00269
F27 -0.00204 0.00235 -0.00078
F28 -0.00217 -0.00159 0.00195
F29 0.00083 -0.00247 -0.00009
F30 -0.00037 0.00270 -0.00001
F31 -0.00031 0.00061 -0.00023
F32 -0.00175 -0.00124 0.00022
Na1 -0.01432 0.00387 -0.00788
Na2 0.00118 -0.00728 -0.00290
Sb1 0.02001 -0.00061 0.01157
Sb2 -0.02287 0.01872 0.04832

B6 moved by 0.00550 0.01395 0.00001; energy -43160.169224
B1 0.01412 -0.00812 0.00674
B2 -0.00511 0.00043 -0.00389
B3 -0.00416 -0.01185 0.00079
B4 0.00175 -0.00167 0.00342
B5 0.00305 0.00035 -0.00645
B6 -0.20717 -0.50694 -0.02459
B7 0.00697 0.01724 -0.00635
B8 -0.01260 0.01228 0.00410
F1 0.00138 0.00032 0.00095
F2 0.00093 -0.00139 0.00245
F3 -0.00031 0.00205 -0.00010
F4 0.00042 0.00103 -0.00051
F5 -0.00114 0.00570 -0.00338
F6 -0.00281 0.00248 -0.00254
F7 -0.00597 0.00018 -0.00200
F8 -0.00275 0.00157 -0.00133
F9 0.00339 0.00258 -0.00116
F10 -0.00066 0.00048 -0.00259
F11 -0.00862 0.08471 -0.02330
F12 0.00041 0.00085 0.00042
F13 -0.00204 0.00171 -0.00172
F14 -0.00167 0.00451 0.00411
F15 0.01024 0.04770 0.00565
F16 -0.00180 -0.00815 0.00053
F17 0.13194 0.19678 0.11612
F18 0.09663 0.16489 -0.05614
F19 0.00115 -0.00317 -0.00124
F20 -0.00345 -0.00699 0.00309
F21 -0.00138 -0.00154 0.00108
F22 -0.00086 -0.00172 0.00393
F23 -0.00053 0.00061 0.00053
F24 -0.00306 -0.00013 0.00578
F25 0.00034 -0.00425 0.00360
F26 0.00103 -0.00233 -0.00020
F27 0.00702 -0.00631 0.00295
F28 0.00845 -0.00677 -0.00391
F29 0.00631 -0.00595 0.00108
F30 -0.00111 -0.00376 0.00108
F31 0.00034 -0.00040 -0.00016
F32 0.00575 0.00383 -0.00355
Na1 -0.00287 0.00021 -0.00344
Na2 0.00352 0.01538 0.00906
Sb1 -0.02987 0.01208 -0.03951
Sb2 -0.00518 0.00146 0.01057

B6 moved by -0.00550 -0.01395 -0.00001; energy -43160.169199
B1 -0.01631 0.00960 -0.00381
B2 0.00463 -0.00275 0.00125
B3 0.00180 0.01652 -0.00275
B4 -0.00124 0.00402 -0.00069
B5 -0.00082 -0.00497 0.00833
B6 0.20426 0.51221 -0.00993
B7 -0.00472 -0.01879 0.00324
B8 0.01019 -0.01198 -0.00167
F1 -0.00075 0.00085 -0.00027
F2 -0.00082 0.00087 -0.00064
F3 -0.00033 -0.00327 -0.00061
F4 -0.00085 -0.00221 0.00198
F5 0.00134 -0.00512 0.00214
F6 0.00317 -0.00409 0.00102
F7 0.00691 -0.00111 0.00180
F8 0.00355 -0.00205 0.00058
F9 -0.00286 -0.00187 0.00132
F10 0.00054 0.00005 0.00074
F11 0.00936 -0.08765 0.02601
F12 0.00068 -0.00225 -0.00110
F13 0.00076 -0.00165 0.00105
F14 0.00325 -0.00771 -0.00346
F15 -0.01126 -0.04595 -0.00290
F16 0.00159 0.00760 0.00078
F17 -0.11992 -0.18477 -0.10033
F18 -0.10469 -0.18105 0.07081
F19 -0.00108 0.00383 0.00051
F20 0.00258 0.00745 -0.00228
F21 -0.00001 0.00114 -0.00185
F22 0.00054 0.00330 -0.00233
F23 -0.00099 0.00254 -0.00119
F24 0.00352 0.00130 -0.00728
F25 -0.00085 0.00347 -0.00376
F26 -0.00084 0.00184 -0.00033
F27 -0.00575 0.00620 -0.00234
F28 -0.00803 0.00528 0.00173
F29 -0.00531 0.00673 -0.00201
F30 0.00014 0.00475 -0.00082
F31 -0.00142 0.00178 0.00080
F32 -0.00430 -0.00340 0.00431
Na1 0.00167 -0.00036 0.00270
Na2 -0.00222 -0.01523 -0.00819
Sb1 0.02887 -0.00925 0.04023
Sb2 0.00604 -0.00392 -0.01087

B6 moved by 0.00383 0.00312 0.01416; energy -43160.168883
B1 0.01197 -0.00154 -0.00957
B2 0.00273 -0.00030 0.00907
B3 -0.01575 0.00350 0.01350
B4 0.00335 0.00409 0.02483
B5 -0.00518 -0.00096 0.00829
B6 -0.29115 -0.07519 -0.53411
B7 0.00344 0.00742 -0.01798
B8 -0.00070 0.00245 -0.01583
F1 -0.00089 -0.00204 -0.00368
F2 -0.00090 0.00157 -0.00364
F3 -0.00152 -0.00547 -0.00709
F4 0.00667 -0.00070 -0.01089
F5 -0.00314 0.00106 0.00013
F6 0.00224 -0.00107 -0.00125
F7 -0.00562 0.00026 -0.00001
F8 -0.00514 0.00015 0.00885
F9 0.00439 0.00129 -0.00328
F10 -0.00119 0.00291 -0.00892
F11 0.15272 -0.07086 0.16379
F12 0.00150 -0.00193 -0.00973
F13 -0.00345 -0.00185 -0.00815
F14 0.00331 -0.00221 -0.00289
F15 0.00240 0.01060 0.04880
F16 -0.00246 -0.00782 0.00372
F17 0.13433 0.15021 0.18729
F18 0.00218 -0.02073 0.08416
F19 0.00031 0.00243 0.00413
F20 -0.00265 -0.00333 0.01016
F21 0.00105 0.00145 -0.00264
F22 0.00108 0.00094 0.00085
F23 0.00304 -0.00122 -0.00231
F24 0.00491 0.00062 -0.00976
F25 0.00103 0.00223 -0.00056
F26 0.00200 -0.00617 0.00586
F27 -0.00607 0.00468 -0.00375
F28 -0.00430 0.00240 0.00640
F29 0.00386 -0.00213 0.00474
F30 -0.00094 0.00017 0.00254
F31 0.00042 0.00017 -0.00280
F32 0.00644 0.00067 -0.00587
Na1 0.00773 -0.00462 0.00321
Na2 0.00154 0.01250 0.00746
Sb1 0.00866 -0.02421 0.02556
Sb2 -0.02222 0.02055 0.04135

B6 moved by -0.00383 -0.00312 -0.01416; energy -43160.168969
B1 -0.01415 0.00305 0.01242
B2 -0.00318 -0.00201 -0.01174
B3 0.01328 0.00111 -0.01545
B4 -0.00282 -0.00175 -0.02226
B5 0.00747 -0.00368 -0.00627
B6 0.28553 0.05252 0.52631
B7 -0.00123 -0.00900 0.01510
B8 -0.00170 -0.00219 0.01833
F1 0.00151 0.00321 0.00436
F2 0.00101 -0.00210 0.00545
F3 0.00087 0.00429 0.00640
F4 -0.00708 -0.00046 0.01235
F5 0.00331 -0.00048 -0.00136
F6 -0.00184 -0.00052 -0.00022
F7 0.00656 -0.00122 -0.00017
F8 0.00596 -0.00064 -0.00958
F9 -0.00384 -0.00058 0.00341
F10 0.00107 -0.00240 0.00711
F11 -0.16344 0.07779 -0.16743
F12 -0.00040 0.00055 0.00916
F13 0.00211 0.00199 0.00755
F14 -0.00171 -0.00097 0.00355
F15 0.00046 -0.01132 -0.05017
F16 0.00227 0.00730 -0.00250
F17 -0.12004 -0.13385 -0.17312
F18 -0.00228 0.02092 -0.08386
F19 -0.00024 -0.00177 -0.00488
F20 0.00181 0.00381 -0.00942
F21 -0.00246 -0.00187 0.00186
F22 -0.00145 0.00066 0.00065
F23 -0.00458 0.00440 0.00163
F24 -0.00444 0.00055 0.00820
F25 -0.00146 -0.00291 0.00045
F26 -0.00183 0.00573 -0.00643
F27 0.00730 -0.00474 0.00436
F28 0.00475 -0.00388 -0.00850
F29 -0.00289 0.00294 -0.00567
F30 0.00001 0.00082 -0.00234
F31 -0.00151 0.00121 0.00346
F32 -0.00493 -0.00025 0.00659
Na1 -0.00902 0.00454 -0.00395
Na2 -0.00023 -0.01231 -0.00671
Sb1 -0.00980 0.02670 -0.02507
Sb2 0.02331 -0.02326 -0.04165

F1 moved by 0.01500 -0.00001 0.00000; energy -43160.172731
B1 -0.00016 0.00067 0.00118
B2 0.06844 -0.02263 -0.01119
B3 -0.00181 0.00097 0.00060
B4 0.00038 0.00556 0.00314
B5 -0.00682 -0.00350 0.00266
B6 0.00198 0.00072 -0.00294
B7 -0.00027 -0.00064 0.00008
B8 0.00125 -0.00084 -0.00046
F1 -0.08017 0.03507 0.01768
F2 -0.01542 -0.01056 0.00266
F3 0.00273 -0.00873 -0.00163
F4 0.00029 0.00068 0.00045
F5 -0.00075 0.00002 -0.00037
F6 -0.00030 -0.00066 -0.00127
F7 0.00033 -0.00024 0.00008
F8 0.00027 -0.00025 -0.00011
F9 0.00076 0.00098 0.00028
F10 0.00033 -0.00126 -0.00055
F11 -0.00035 -0.00073 0.00086
F12 0.00102 -0.00146 -0.00098
F13 -0.00191 0.00065 -0.00122
F14 0.00373 -0.00167 -0.00083
F15 -0.00126 0.00161 0.00264
F16 -0.00010 -0.00062 -0.00007
F17 0.00000 -0.00061 0.00080
F18 0.00064 -0.00077 0.00228
F19 -0.00031 0.00061 0.00014
F20 -0.00008 0.00025 0.00002
F21 0.00534 -0.00046 0.00161
F22 0.00131 0.00094 0.00117
F23 0.00007 0.00154 -0.00039
F24 0.00437 0.00032 -0.00301
F25 0.00252 0.00150 0.00023
F26 -0.00001 -0.00051 0.00058
F27 0.02078 0.03133 0.02966
F28 -0.00118 0.00023 0.00141
F29 -0.00056 0.00056 -0.00107
F30 -0.00022 0.00077 -0.00103
F31 0.00516 -0.03326 -0.03497
F32 0.00097 0.00013 0.00020
Na1 -0.00035 0.00033 -0.00128
Na2 -0.00079 0.00136 0.00129
Sb1 -0.01270 0.00497 -0.00787
Sb2 0.00289 -0.00241 -0.00050

F1 moved by -0.01500 0.00001 0.00000; energy -43160.172715
B1 -0.00207 0.00085 0.00173
B2 -0.06983 0.02238 0.00937
B3 -0.00052 0.00365 -0.00258
B4 0.00013 -0.00330 -0.00047
B5 0.00913 -0.00118 -0.00070
B6 0.00040 -0.00095 0.00040
B7 0.00249 -0.00084 -0.00303
B8 -0.00364 0.00107 0.00297
F1 0.08219 -0.03586 -0.01700
F2 0.01536 0.01072 -0.00094
F3 -0.00345 0.00775 0.00095
F4 -0.00074 -0.00183 0.00108
F5 0.00094 0.00055 -0.00086
F6 0.00068 -0.00094 -0.00023
F7 0.00060 -0.00072 -0.00028
F8 0.00057 -0.00024 -0.00063
F9 -0.00026 -0.00026 -0.00011
F10 -0.00046 0.00182 -0.00128
F11 -0.00059 -0.00010 0.00009
F12 0.00006 0.00010 0.00033
F13 0.00066 -0.00058 0.00060
F14 -0.00211 -0.00151 0.00145
F15 0.00082 -0.00013 -0.00048
F16 -0.00009 0.00004 0.00133
F17 -0.00007 -0.00007 -0.00006
F18 -0.00080 0.00119 -0.00171
F19 0.00039 0.00004 -0.00088
F20 -0.00075 0.00023 0.00074
F21 -0.00664 -0.00001 -0.00231
F22 -0.00167 0.00067 0.00034
F23 -0.00165 0.00167 -0.00028
F24 -0.00399 0.00085 0.00147
F25 -0.00301 -0.00221 -0.00040
F26 0.00017 0.00009 -0.00115
F27 -0.01945 -0.03208 -0.02950
F28 0.00162 -0.00171 -0.00356
F29 0.00151 0.00026 0.00013
F30 -0.00070 0.00017 0.00125
F31 -0.00657 0.03438 0.03525
F32 0.00046 0.00030 0.00058
Na1 -0.00089 -0.00045 0.00057
Na2 0.00208 -0.00132 -0.00059
Sb1 0.01167 -0.00216 0.00859
Sb2 -0.00196 -0.00038 -0.00021

F1 moved by 0.00550 0.01395 0.00001; energy -43160.170610
B1 -0.00153 -0.00199 0.00236
B2 -0.00479 0.25787 0.07281
B3 -0.00781 -0.00109 0.00298
B4 0.00444 -0.00731 0.00120
B5 -0.00187 0.00123 0.00219
B6 0.00416 -0.00112 -0.00493
B7 0.00150 0.00348 -0.00319
B8 -0.00050 0.00255 -0.00476
F1 0.00116 -0.38708 -0.12602
F2 -0.01270 0.07344 -0.00996
F3 -0.00694 0.00885 0.00013
F4 0.00392 0.00320 -0.00156
F5 -0.00033 0.00131 -0.00294
F6 0.00078 -0.00032 -0.00125
F7 0.00026 0.00064 0.00000
F8 0.00063 0.00026 -0.00061
F9 0.00603 0.00767 -0.00047
F10 -0.00149 0.00358 -0.00269
F11 -0.00109 -0.00009 0.00076
F12 -0.00150 0.00138 0.00027
F13 -0.00335 0.00246 -0.00214
F14 0.00406 -0.00207 -0.00115
F15 -0.00381 0.00443 0.00649
F16 -0.00136 -0.00218 0.00209
F17 -0.00017 0.00033 0.00160
F18 -0.00003 -0.00073 0.00239
F19 0.00029 -0.00008 0.00089
F20 -0.00054 -0.00032 0.00134
F21 0.00008 -0.00214 -0.00016
F22 0.00004 0.00019 0.00078
F23 0.00087 -0.00044 -0.00060
F24 0.00217 -0.00069 -0.00287
F25 0.00035 -0.00174 0.00050
F26 0.00134 -0.00272 0.00428
F27 0.04587 0.02837 0.04307
F28 -0.00041 -0.00104 0.00180
F29 0.00127 -0.00031 0.00173
F30 0.00032 -0.00088 -0.00100
F31 -0.02056 0.00931 0.02442
F32 0.00256 0.00258 0.00027
Na1 0.00012 -0.00050 0.00298
Na2 0.00201 -0.00197 -0.00124
Sb1 -0.00891 0.01823 -0.00331
Sb2 -0.00453 -0.01458 -0.00653

F1 moved by -0.00550 -0.01395 -0.00001; energy -43160.170469
B1 -0.00068 0.00354 0.00054
B2 0.00934 -0.28541 -0.08734
B3 0.00540 0.00580 -0.00488
B4 -0.00396 0.00961 0.00151
B5 0.00415 -0.00579 -0.00014
B6 -0.00172 0.00089 0.00232
B7 0.00069 -0.00493 0.00032
B8 -0.00186 -0.00226 0.00722
F1 -0.00480 0.41586 0.13948
F2 0.01350 -0.07629 0.01211
F3 0.00611 -0.00993 -0.00085
F4 -0.00426 -0.00424 0.00304
F5 0.00050 -0.00076 0.00169
F6 -0.00041 -0.00129 -0.00027
F7 0.00067 -0.00160 -0.00020
F8 0.00021 -0.00075 -0.00013
F9 -0.00546 -0.00687 0.00063
F10 0.00138 -0.00302 0.00084
F11 0.00015 -0.00073 0.00020
F12 0.00260 -0.00276 -0.00093
F13 0.00207 -0.00239 0.00149
F14 -0.00242 -0.00117 0.00178
F15 0.00329 -0.00288 -0.00421
F16 0.00115 0.00155 -0.00087
F17 0.00010 -0.00101 -0.00085
F18 -0.00012 0.00112 -0.00177
F19 -0.00022 0.00072 -0.00164
F20 -0.00029 0.00079 -0.00061
F21 -0.00154 0.00172 -0.00065
F22 -0.00041 0.00140 0.00071
F23 -0.00241 0.00357 -0.00008
F24 -0.00167 0.00185 0.00132
F25 -0.00083 0.00108 -0.00067
F26 -0.00115 0.00225 -0.00477
F27 -0.04579 -0.02935 -0.04380
F28 0.00082 -0.00041 -0.00393
F29 -0.00031 0.00113 -0.00265
F30 -0.00123 0.00184 0.00118
F31 0.01940 -0.00720 -0.02347
F32 -0.00112 -0.00217 0.00049
Na1 -0.00136 0.00033 -0.00372
Na2 -0.00072 0.00200 0.00195
Sb1 0.00775 -0.01561 0.00378
Sb2 0.00548 0.01170 0.00575

F1 moved by 0.00383 0.00312 0.01416; energy -43160.171840
B1 0.00002 0.00325 -0.00133
B2 -0.00383 0.13891 0.11906
B3 -0.00444 0.00316 0.00292
B4 0.00258 -0.00193 0.00499
B5 -0.00385 -0.00188 0.00343
B6 0.00395 -0.00034 -0.00691
B7 0.00396 0.00004 -0.00708
B8 -0.00107 0.00093 -0.00714
F1 0.00236 -0.21821 -0.16311
F2 -0.00344 -0.00712 -0.01577
F3 -0.00246 0.00102 -0.00227
F4 0.00218 0.00009 -0.00274
F5 -0.00041 -0.00271 0.00207
F6 0.00006 -0.00094 -0.00126
F7 0.00041 -0.00054 0.00025
F8 0.00010 -0.00074 0.00171
F9 0.00443 0.00542 0.00014
F10 -0.00087 0.00245 -0.00344
F11 -0.00064 -0.00054 0.00154
F12 0.00036 -0.00023 -0.00101
F13 -0.00393 0.00229 -0.00276
F14 0.00287 -0.00322 -0.00091
F15 -0.00385 0.00422 0.00682
F16 -0.00142 -0.00085 0.00262
F17 0.00010 0.00018 0.00217
F18 0.00011 -0.00133 0.00366
F19 0.00092 0.00090 0.00211
F20 -0.00098 0.00010 0.00319
F21 0.00392 -0.00119 0.00028
F22 -0.00008 0.00071 0.00092
F23 0.00065 0.00061 -0.00098
F24 0.00246 -0.00012 -0.00469
F25 0.00080 -0.00012 0.00045
F26 0.00115 -0.00246 0.00447
F27 0.04331 0.03723 0.03091
F28 -0.00102 -0.00001 0.00283
F29 0.00161 -0.00014 0.00240
F30 -0.00197 0.00000 0.00236
F31 -0.03140 0.04166 0.02889
F32 0.00159 0.00087 -0.00036
Na1 -0.00120 0.00106 -0.00119
Na2 0.00197 -0.00237 -0.00148
Sb1 -0.01313 0.01226 -0.00377
Sb2 -0.00188 -0.01043 -0.00207

F1 moved by -0.00383 -0.00312 -0.01416; energy -43160.171802
B1 -0.00225 -0.00171 0.00417
B2 0.00536 -0.15134 -0.12350
B3 0.00209 0.00153 -0.00490
B4 -0.00202 0.00425 -0.00226
B5 0.00612 -0.00275 -0.00138
B6 -0.00152 0.00010 0.00431
B7 -0.00170 -0.00150 0.00412
B8 -0.00131 -0.00068 0.00958
F1 -0.00332 0.23069 0.16645
F2 0.00344 0.00767 0.01749
F3 0.00182 -0.00227 0.00152
F4 -0.00261 -0.00127 0.00422
F5 0.00060 0.00331 -0.00334
F6 0.00032 -0.00067 -0.00023
F7 0.00053 -0.00043 -0.00045
F8 0.00073 0.00025 -0.00244
F9 -0.00382 -0.00458 0.00002
F10 0.00074 -0.00191 0.00160
F11 -0.00031 -0.00029 -0.00057
F12 0.00071 -0.00114 0.00033
F13 0.00260 -0.00218 0.00209
F14 -0.00130 0.00000 0.00156
F15 0.00334 -0.00268 -0.00455
F16 0.00119 0.00026 -0.00135
F17 -0.00017 -0.00086 -0.00142
F18 -0.00026 0.00172 -0.00305
F19 -0.00083 -0.00025 -0.00284
F20 0.00014 0.00038 -0.00243
F21 -0.00525 0.00073 -0.00106
F22 -0.00030 0.00089 0.00057
F23 -0.00220 0.00256 0.00028
F24 -0.00197 0.00128 0.00312
F25 -0.00128 -0.00055 -0.00063
F26 -0.00097 0.00201 -0.00497
F27 -0.04318 -0.03873 -0.03086
F28 0.00144 -0.00144 -0.00494
F29 -0.00066 0.00097 -0.00332
F30 0.00102 0.00093 -0.00213
F31 0.03113 -0.04109 -0.02841
F32 -0.00016 -0.00046 0.00115
Na1 -0.00005 -0.00117 0.00050
Na2 -0.00068 0.00242 0.00218
Sb1 0.01199 -0.00963 0.00429
Sb2 0.00282 0.00757 0.00144

F2 moved by 0.01500 -0.00001 0.00000; energy -43160.172675
B1 -0.00110 0.00065 0.00107
B2 0.06112 -0.01978 0.01037
B3 0.00023 0.00219 -0.00158
B4 -0.00408 0.00566 0.00078
B5 -0.00538 -0.00528 0.00209
B6 0.00070 0.00103 -0.00241
B7 -0.00092 0.00119 -0.00085
B8 0.00057 -0.00123 -0.00014
F1 -0.01498 -0.00779 0.00271
F2 -0.08776 0.02609 -0.02016
F3 0.00008 -0.00232 -0.00094
F4 -0.00043 -0.00014 0.00088
F5 -0.00024 0.00032 -0.00055
F6 0.00004 -0.00079 -0.00068
F7 0.00065 -0.00040 -0.00009
F8 0.00030 -0.00025 -0.00015
F9 0.00118 0.00403 -0.00281
F10 0.00439 -0.00290 -0.00153
F11 0.00008 -0.00087 0.00112
F12 0.00399 -0.00469 0.00086
F13 0.00116 -0.00022 0.00033
F14 0.00191 -0.00195 0.00006
F15 -0.00010 0.00062 0.00123
F16 0.00015 -0.00077 0.00064
F17 0.00009 -0.00067 0.00061
F18 0.00048 -0.00046 0.00169
F19 -0.00019 0.00089 0.00021
F20 0.00006 -0.00006 -0.00009
F21 0.00888 0.00620 0.00217
F22 0.00187 0.00097 0.00173
F23 -0.00040 0.00268 -0.00051
F24 0.00260 0.00046 -0.00271
F25 0.00203 0.00049 0.00024
F26 -0.00024 -0.00003 -0.00012
F27 0.03419 -0.02578 0.04392
F28 -0.00053 -0.00030 0.00117
F29 -0.00033 0.00057 -0.00085
F30 0.00148 -0.00193 -0.00344
F31 -0.00314 0.01844 -0.03586
F32 -0.00036 -0.00054 0.00011
Na1 0.00165 -0.00030 0.00255
Na2 -0.00024 0.00098 0.00184
Sb1 -0.00935 0.00859 -0.00291
Sb2 -0.00008 -0.00264 -0.00005

F2 moved by -0.01500 0.00001 0.00000; energy -43160.172675
B1 -0.00113 0.00089 0.00180
B2 -0.06105 0.01495 -0.01063
B3 -0.00255 0.00251 -0.00040
B4 0.00450 -0.00325 0.00192
B5 0.00765 0.00058 -0.00006
B6 0.00167 -0.00124 -0.00015
B7 0.00314 -0.00273 -0.00209
B8 -0.00296 0.00145 0.00263
F1 0.01580 0.00835 -0.00189
F2 0.08748 -0.02393 0.02034
F3 -0.00070 0.00108 0.00023
F4 -0.00004 -0.00107 0.00065
F5 0.00043 0.00024 -0.00068
F6 0.00033 -0.00082 -0.00082
F7 0.00029 -0.00057 -0.00011
F8 0.00054 -0.00024 -0.00059
F9 -0.00074 -0.00344 0.00303
F10 -0.00433 0.00332 -0.00035
F11 -0.00100 0.00003 -0.00015
F12 -0.00281 0.00320 -0.00149
F13 -0.00238 0.00027 -0.00094
F14 -0.00034 -0.00126 0.00059
F15 -0.00033 0.00083 0.00092
F16 -0.00033 0.00020 0.00059
F17 -0.00016 -0.00002 0.00013
F18 -0.00063 0.00086 -0.00110
F19 0.00028 -0.00022 -0.00095
F20 -0.00089 0.00055 0.00085
F21 -0.01000 -0.00639 -0.00283
F22 -0.00222 0.00064 -0.00021
F23 -0.00119 0.00053 -0.00017
F24 -0.00211 0.00072 0.00114
F25 -0.00251 -0.00116 -0.00042
F26 0.00039 -0.00039 -0.00046
F27 -0.03335 0.02617 -0.04434
F28 0.00096 -0.00116 -0.00332
F29 0.00128 0.00026 -0.00009
F30 -0.00244 0.00294 0.00373
F31 0.00170 -0.01706 0.03642
F32 0.00177 0.00095 0.00067
Na1 -0.00296 0.00016 -0.00330
Na2 0.00153 -0.00094 -0.00113
Sb1 0.00829 -0.00591 0.00353
Sb2 0.00114 0.00005 -0.00057

F2 moved by 0.00550 0.01395 0.00001; energy -43160.171097
B1 -0.00259 -0.00187 0.00323
B2 0.01407 0.23350 -0.16127
B3 -0.00429 -0.00487 -0.00340
B4 0.00483 -0.00263 -0.00287
B5 -0.00071 -0.00483 -0.00003
B6 0.00119 -0.00089 0.00033
B7 0.00008 0.00085 -0.00083
B8 -0.00067 -0.00010 0.00334
F1 -0.01556 0.07773 -0.02118
F2 -0.00729 -0.31913 0.22700
F3 -0.00161 0.00265 0.00112
F4 0.00077 0.00179 0.00138
F5 0.00040 0.00216 -0.00189
F6 0.00133 -0.00019 0.00008
F7 0.00063 -0.00008 -0.00018
F8 0.00076 0.00014 -0.00162
F9 0.00770 0.01182 -0.00667
F10 -0.00136 0.00014 0.00033
F11 -0.00089 -0.00020 -0.00017
F12 -0.00453 0.00280 -0.00017
F13 -0.00112 0.00100 -0.00029
F14 0.00098 0.00120 0.00032
F15 0.00015 0.00107 0.00061
F16 0.00005 -0.00037 0.00073
F17 -0.00023 -0.00026 0.00011
F18 -0.00010 0.00093 -0.00066
F19 -0.00032 -0.00005 -0.00092
F20 -0.00010 -0.00002 -0.00031
F21 0.00563 0.00276 0.00210
F22 0.00083 0.00092 0.00145
F23 -0.00091 0.00310 -0.00017
F24 0.00012 0.00073 -0.00030
F25 -0.00002 -0.00056 -0.00016
F26 0.00021 0.00050 -0.00106
F27 -0.00639 -0.00912 -0.00150
F28 0.00040 -0.00092 -0.00181
F29 -0.00018 0.00023 -0.00157
F30 -0.00024 -0.00131 -0.00007
F31 0.00839 0.00480 -0.04156
F32 0.00135 0.00528 0.00391
Na1 0.00080 0.00128 0.00347
Na2 0.00026 0.00231 0.00035
Sb1 0.00312 -0.00029 0.00266
Sb2 -0.00496 -0.01206 -0.00187

F2 moved by -0.00550 -0.01395 -0.00001; energy -43160.171157
B1 0.00037 0.00338 -0.00031
B2 -0.01765 -0.22482 0.14388
B3 0.00199 0.00963 0.00147
B4 -0.00437 0.00491 0.00559
B5 0.00306 0.00024 0.00204
B6 0.00120 0.00068 -0.00288
B7 0.00213 -0.00230 -0.00208
B8 -0.00168 0.00034 -0.00083
F1 0.01542 -0.07390 0.02107
F2 0.01084 0.30597 -0.20992
F3 0.00096 -0.00383 -0.00182
F4 -0.00125 -0.00303 0.00014
F5 -0.00022 -0.00159 0.00065
F6 -0.00097 -0.00142 -0.00160
F7 0.00030 -0.00088 -0.00002
F8 0.00007 -0.00062 0.00087
F9 -0.00743 -0.01145 0.00716
F10 0.00122 0.00043 -0.00216
F11 -0.00005 -0.00063 0.00113
F12 0.00572 -0.00420 -0.00046
F13 -0.00014 -0.00093 -0.00033
F14 0.00062 -0.00445 0.00033
F15 -0.00060 0.00040 0.00156
F16 -0.00025 -0.00023 0.00051
F17 0.00015 -0.00043 0.00062
F18 -0.00005 -0.00053 0.00126
F19 0.00039 0.00069 0.00016
F20 -0.00073 0.00050 0.00104
F21 -0.00692 -0.00314 -0.00281
F22 -0.00120 0.00067 0.00005
F23 -0.00067 0.00006 -0.00050
F24 0.00034 0.00043 -0.00124
F25 -0.00044 -0.00012 -0.00001
F26 -0.00006 -0.00094 0.00050
F27 0.00814 0.00868 0.00265
F28 0.00002 -0.00054 -0.00031
F29 0.00111 0.00060 0.00062
F30 -0.00065 0.00223 0.00023
F31 -0.00954 -0.00374 0.04177
F32 0.00009 -0.00500 -0.00325
Na1 -0.00210 -0.00147 -0.00429
Na2 0.00100 -0.00227 0.00037
Sb1 -0.00421 0.00310 -0.00204
Sb2 0.00602 0.00945 0.00115

F2 moved by 0.00383 0.00312 0.01416; energy -43160.171654
B1 -0.00105 0.00225 -0.00256
B2 0.01320 -0.10784 0.17863
B3 -0.00411 0.00298 0.00061
B4 -0.00341 0.00272 0.00807
B5 -0.00477 -0.00542 0.00432
B6 0.00115 0.00147 -0.00601
B7 0.00381 -0.00573 -0.00612
B8 -0.00199 -0.00140 -0.00596
F1 -0.00408 0.00381 -0.01833
F2 -0.03629 0.15868 -0.26249
F3 -0.00018 -0.00211 -0.00232
F4 0.00114 -0.00071 -0.00167
F5 -0.00023 -0.00122 0.00040
F6 0.00093 -0.00096 -0.00017
F7 0.00046 -0.00041 0.00052
F8 0.00008 -0.00070 0.00234
F9 -0.00434 -0.00613 0.00211
F10 -0.00016 0.00118 -0.00369
F11 0.00066 -0.00130 0.00219
F12 0.00523 -0.00457 -0.00190
F13 -0.00060 0.00002 -0.00115
F14 0.00226 -0.00287 -0.00046
F15 -0.00112 0.00103 0.00281
F16 -0.00024 0.00086 0.00106
F17 0.00023 -0.00035 0.00184
F18 0.00034 -0.00131 0.00332
F19 0.00127 0.00223 0.00243
F20 -0.00115 0.00095 0.00353
F21 0.00858 0.00566 0.00016
F22 0.00005 0.00147 0.00099
F23 -0.00023 0.00245 -0.00101
F24 0.00310 0.00054 -0.00484
F25 0.00083 -0.00020 0.00042
F26 -0.00001 -0.00092 0.00166
F27 0.05095 -0.03242 0.04189
F28 -0.00082 0.00012 0.00271
F29 0.00154 0.00034 0.00204
F30 -0.00593 0.00545 0.00596
F31 -0.02363 -0.03077 0.04008
F32 0.00099 0.00334 0.00151
Na1 0.00287 -0.00045 0.01026
Na2 0.00228 -0.00216 -0.00136
Sb1 -0.01037 0.01170 -0.00286
Sb2 0.00278 0.00064 0.00099

F2 moved by -0.00383 -0.00312 -0.01416; energy -43160.171620
B1 -0.00119 -0.00072 0.00541
B2 -0.01313 0.11467 -0.18591
B3 0.00180 0.00165 -0.00265
B4 0.00384 -0.00037 -0.00528
B5 0.00704 0.00072 -0.00228
B6 0.00120 -0.00167 0.00346
B7 -0.00156 0.00415 0.00318
B8 -0.00042 0.00159 0.00844
F1 0.00479 -0.00355 0.01926
F2 0.03603 -0.16888 0.26861
F3 -0.00043 0.00088 0.00160
F4 -0.00160 -0.00047 0.00321
F5 0.00042 0.00178 -0.00162
F6 -0.00055 -0.00064 -0.00131
F7 0.00048 -0.00055 -0.00071
F8 0.00075 0.00021 -0.00305
F9 0.00473 0.00670 -0.00194
F10 0.00002 -0.00064 0.00185
F11 -0.00157 0.00046 -0.00122
F12 -0.00405 0.00312 0.00119
F13 -0.00064 0.00005 0.00052
F14 -0.00070 -0.00032 0.00112
F15 0.00070 0.00042 -0.00067
F16 0.00006 -0.00141 0.00017
F17 -0.00030 -0.00034 -0.00110
F18 -0.00049 0.00171 -0.00273
F19 -0.00118 -0.00155 -0.00315
F20 0.00031 -0.00045 -0.00277
F21 -0.00978 -0.00594 -0.00094
F22 -0.00043 0.00014 0.00051
F23 -0.00135 0.00076 0.00032
F24 -0.00261 0.00064 0.00327
F25 -0.00131 -0.00047 -0.00060
F26 0.00016 0.00052 -0.00225
F27 -0.05104 0.03327 -0.04223
F28 0.00124 -0.00157 -0.00484
F29 -0.00059 0.00049 -0.00297
F30 0.00484 -0.00439 -0.00562
F31 0.02319 0.03300 -0.03988
F32 0.00045 -0.00301 -0.00076
Na1 -0.00371 0.00008 -0.00963
Na2 -0.00100 0.00222 0.00205
Sb1 0.00933 -0.00906 0.00347
Sb2 -0.00172 -0.00327 -0.00154

F4 moved by 0.01500 -0.00001 0.00000; energy -43160.171559
B1 0.00859 0.00044 0.00121
B2 0.00105 -0.00589 -0.00550
B3 0.15023 -0.02445 -0.09157
B4 -0.01055 0.00247 -0.00389
B5 0.00154 -0.00078 -0.00178
B6 -0.00320 0.00231 0.00667
B7 -0.00055 -0.00269 0.00055
B8 -0.00177 -0.00319 0.00710
F1 0.00083 0.00476 0.00182
F2 -0.00015 0.00089 0.00216
F3 0.00382 -0.00019 0.00079
F4 -0.23768 0.05836 0.15951
F5 -0.00061 0.00007 0.00035
F6 -0.01396 -0.00179 -0.01536
F7 0.00000 0.00016 0.00282
F8 -0.00110 -0.00020 -0.00222
F9 -0.00358 -0.00202 0.00110
F10 0.00230 -0.00078 0.00171
F11 0.00019 -0.00078 -0.00078
F12 0.00273 -0.00083 -0.00002
F13 0.01000 -0.00257 -0.00640
F14 0.02595 -0.04502 -0.02492
F15 0.00497 -0.00467 -0.00688
F16 0.00214 0.00160 -0.00048
F17 0.00048 -0.00196 -0.00280
F18 0.00125 0.00074 -0.00233
F19 -0.00028 0.00115 -0.00196
F20 -0.00002 0.00055 -0.00093
F21 -0.00124 -0.00051 0.00022
F22 0.00068 0.00069 0.00161
F23 -0.00086 -0.00058 0.00325
F24 0.00013 0.00029 0.00077
F25 0.00050 -0.00151 -0.00038
F26 -0.00232 0.00273 -0.00614
F27 0.00203 -0.00115 0.00176
F28 0.00173 -0.00184 -0.00393
F29 -0.00053 0.00192 -0.00241
F30 -0.00023 0.00060 -0.00020
F31 -0.00163 0.00153 0.00171
F32 0.06613 0.01667 -0.04141
Na1 -0.00017 0.00006 -0.00020
Na2 -0.00188 -0.00177 0.00210
Sb1 -0.01056 0.00778 0.00184
Sb2 0.00563 -0.00066 0.02340

F4 moved by -0.01500 0.00001 0.00000; energy -43160.171614
B1 -0.01099 0.00107 0.00168
B2 -0.00150 0.00358 0.00281
B3 -0.14402 0.02561 0.07789
B4 0.01111 -0.00016 0.00654
B5 0.00078 -0.00392 0.00378
B6 0.00558 -0.00251 -0.00920
B7 0.00278 0.00117 -0.00347
B8 -0.00059 0.00342 -0.00458
F1 -0.00020 -0.00361 -0.00112
F2 0.00025 -0.00143 -0.00034
F3 -0.00455 -0.00102 -0.00146
F4 0.22771 -0.05620 -0.14489
F5 0.00082 0.00051 -0.00162
F6 0.01410 0.00022 0.01451
F7 0.00094 -0.00113 -0.00310
F8 0.00196 -0.00029 0.00147
F9 0.00407 0.00271 -0.00102
F10 -0.00241 0.00132 -0.00353
F11 -0.00113 -0.00006 0.00174
F12 -0.00167 -0.00055 -0.00061
F13 -0.01154 0.00280 0.00612
F14 -0.02444 0.04114 0.02514
F15 -0.00539 0.00612 0.00901
F16 -0.00232 -0.00217 0.00171
F17 -0.00056 0.00126 0.00352
F18 -0.00141 -0.00032 0.00292
F19 0.00035 -0.00050 0.00121
F20 -0.00082 -0.00006 0.00167
F21 -0.00018 0.00012 -0.00100
F22 -0.00106 0.00092 -0.00011
F23 -0.00069 0.00376 -0.00390
F24 0.00033 0.00089 -0.00231
F25 -0.00096 0.00084 0.00020
F26 0.00249 -0.00315 0.00558
F27 -0.00079 0.00107 -0.00114
F28 -0.00131 0.00038 0.00179
F29 0.00146 -0.00109 0.00145
F30 -0.00070 0.00037 0.00040
F31 0.00053 -0.00014 -0.00104
F32 -0.06262 -0.01560 0.04062
Na1 -0.00106 -0.00017 -0.00055
Na2 0.00314 0.00182 -0.00136
Sb1 0.00954 -0.00509 -0.00119
Sb2 -0.00501 -0.00196 -0.02429

F4 moved by 0.00550 0.01395 0.00001; energy -43160.172713
B1 0.00201 0.00416 0.00176
B2 -0.00052 -0.00786 -0.00171
B3 0.01949 0.06028 0.00102
B4 -0.00157 0.00284 -0.00014
B5 0.00175 -0.00353 0.00116
B6 -0.00058 0.00245 0.00117
B7 0.00095 -0.00233 -0.00075
B8 -0.00087 -0.00202 0.00347
F1 0.00164 0.00532 0.00053
F2 0.00043 0.00241 0.00063
F3 0.00095 -0.00163 -0.00031
F4 -0.03212 -0.07544 0.01292
F5 -0.00030 -0.00108 0.00069
F6 -0.00515 -0.01098 -0.00606
F7 -0.00005 -0.00123 -0.00061
F8 -0.00008 -0.00054 -0.00098
F9 -0.00150 -0.00144 0.00636
F10 0.00068 0.00008 -0.00002
F11 0.00004 -0.00088 0.00035
F12 0.00088 -0.00093 0.00004
F13 -0.00123 -0.00122 0.00202
F14 -0.03474 0.01818 0.02129
F15 0.00244 -0.00269 -0.00292
F16 0.00109 0.00082 0.00007
F17 0.00004 -0.00163 -0.00127
F18 0.00000 -0.00021 0.00018
F19 -0.00008 0.00097 -0.00091
F20 -0.00034 0.00054 -0.00011
F21 -0.00069 0.00022 -0.00041
F22 -0.00021 0.00111 0.00061
F23 -0.00186 0.00226 -0.00123
F24 -0.00008 0.00088 -0.00066
F25 -0.00047 0.00055 -0.00004
F26 -0.00125 0.00104 -0.00293
F27 0.00011 0.00226 -0.00009
F28 0.00015 -0.00029 -0.00120
F29 -0.00011 0.00133 -0.00144
F30 -0.00059 0.00103 0.00018
F31 -0.00042 0.00195 0.00042
F32 0.04543 -0.00303 -0.02643
Na1 -0.00086 -0.00058 -0.00078
Na2 -0.00058 -0.00152 0.00159
Sb1 0.00348 -0.00142 0.00022
Sb2 0.00471 0.01175 -0.00578

F4 moved by -0.00550 -0.01395 -0.00001; energy -43160.172733
B1 -0.00444 -0.00267 0.00110
B2 0.00003 0.00555 -0.00089
B3 -0.02316 -0.05501 -0.00188
B4 0.00212 -0.00050 0.00284
B5 0.00055 -0.00114 0.00085
B6 0.00299 -0.00269 -0.00377
B7 0.00129 0.00083 -0.00220
B8 -0.00150 0.00226 -0.00098
F1 -0.00108 -0.00428 0.00017
F2 -0.00030 -0.00292 0.00118
F3 -0.00162 0.00042 -0.00040
F4 0.03209 0.07379 -0.01241
F5 0.00051 0.00168 -0.00196
F6 0.00551 0.00935 0.00514
F7 0.00102 0.00024 0.00040
F8 0.00095 0.00006 0.00026
F9 0.00201 0.00214 -0.00611
F10 -0.00080 0.00045 -0.00182
F11 -0.00098 0.00005 0.00062
F12 0.00021 -0.00045 -0.00070
F13 -0.00009 0.00131 -0.00262
F14 0.03672 -0.02129 -0.02079
F15 -0.00292 0.00420 0.00513
F16 -0.00129 -0.00141 0.00117
F17 -0.00012 0.00096 0.00201
F18 -0.00016 0.00062 0.00041
F19 0.00016 -0.00032 0.00017
F20 -0.00050 -0.00006 0.00086
F21 -0.00072 -0.00062 -0.00038
F22 -0.00016 0.00049 0.00089
F23 0.00030 0.00095 0.00055
F24 0.00054 0.00030 -0.00090
F25 -0.00001 -0.00122 -0.00014
F26 0.00142 -0.00148 0.00238
F27 0.00111 -0.00230 0.00068
F28 0.00027 -0.00117 -0.00093
F29 0.00105 -0.00051 0.00049
F30 -0.00034 -0.00006 0.00003
F31 -0.00066 -0.00057 0.00022
F32 -0.04337 0.00312 0.02685
Na1 -0.00039 0.00047 0.00002
Na2 0.00186 0.00160 -0.00087
Sb1 -0.00441 0.00403 0.00044
Sb2 -0.00369 -0.01426 0.00479

F4 moved by 0.00383 0.00312 0.01416; energy -43160.172006
B1 -0.02232 -0.00109 -0.01171
B2 -0.00020 -0.00168 0.00457
B3 -0.03315 0.02669 0.10921
B4 0.00668 0.00199 0.01013
B5 -0.00108 0.00265 0.00497
B6 0.00960 -0.00416 -0.01252
B7 0.00240 0.00281 -0.00577
B8 0.00032 0.00512 -0.00803
F1 0.00041 0.00019 -0.00229
F2 0.00021 0.00113 -0.00156
F3 -0.00143 -0.00206 -0.00322
F4 0.09241 -0.05012 -0.20098
F5 0.00425 0.00336 0.00101
F6 -0.00765 0.00188 0.07828
F7 0.00559 -0.00271 0.00211
F8 0.00305 -0.00019 0.00669
F9 0.00283 0.00453 0.01152
F10 -0.00131 0.00124 -0.00411
F11 -0.00228 0.00044 0.00249
F12 -0.00017 -0.00071 -0.00168
F13 -0.01017 0.00282 0.00029
F14 -0.03170 0.02791 0.00539
F15 -0.00880 0.00947 0.01381
F16 -0.00378 -0.00365 0.00272
F17 -0.00011 0.00168 0.00402
F18 -0.00220 -0.00036 0.00375
F19 0.00032 -0.00122 0.00225
F20 -0.00074 -0.00044 0.00307
F21 -0.00055 -0.00109 -0.00118
F22 -0.00016 -0.00024 0.00091
F23 0.00279 -0.00446 0.00027
F24 0.00161 0.00014 -0.00412
F25 -0.00065 0.00048 0.00015
F26 0.00318 -0.00451 0.00847
F27 -0.00105 0.00099 -0.00139
F28 -0.00172 0.00058 0.00278
F29 0.00142 -0.00164 0.00220
F30 -0.00056 0.00020 0.00073
F31 0.00033 0.00089 -0.00138
F32 -0.01724 -0.00588 -0.00669
Na1 -0.00169 -0.00076 -0.00211
Na2 0.00097 0.00115 -0.00057
Sb1 0.00612 -0.00468 -0.00012
Sb2 0.00623 -0.00674 -0.01239

F4 moved by -0.00383 -0.00312 -0.01416; energy -43160.171968
B1 0.02015 0.00258 0.01444
B2 -0.00026 -0.00066 -0.00718
B3 0.03799 -0.02399 -0.11673
B4 -0.00609 0.00039 -0.00724
B5 0.00338 -0.00727 -0.00287
B6 -0.00713 0.00389 0.00980
B7 -0.00013 -0.00426 0.00280
B8 -0.00268 -0.00483 0.01039
F1 0.00023 0.00102 0.00295
F2 -0.00010 -0.00164 0.00333
F3 0.00079 0.00083 0.00246
F4 -0.09978 0.05067 0.20854
F5 -0.00409 -0.00281 -0.00225
F6 0.00879 -0.00343 -0.08256
F7 -0.00470 0.00179 -0.00232
F8 -0.00223 -0.00030 -0.00739
F9 -0.00224 -0.00366 -0.01079
F10 0.00117 -0.00070 0.00223
F11 0.00134 -0.00126 -0.00151
F12 0.00125 -0.00068 0.00098
F13 0.00865 -0.00266 -0.00090
F14 0.03326 -0.03082 -0.00426
F15 0.00823 -0.00785 -0.01144
F16 0.00352 0.00302 -0.00145
F17 0.00004 -0.00233 -0.00321
F18 0.00203 0.00075 -0.00308
F19 -0.00024 0.00186 -0.00296
F20 -0.00010 0.00092 -0.00230
F21 -0.00087 0.00068 0.00038
F22 -0.00023 0.00183 0.00057
F23 -0.00428 0.00753 -0.00092
F24 -0.00112 0.00102 0.00252
F25 0.00018 -0.00114 -0.00031
F26 -0.00296 0.00402 -0.00891
F27 0.00228 -0.00106 0.00200
F28 0.00210 -0.00201 -0.00484
F29 -0.00046 0.00244 -0.00310
F30 -0.00037 0.00076 -0.00052
F31 -0.00141 0.00049 0.00203
F32 0.01777 0.00614 0.00813
Na1 0.00042 0.00062 0.00138
Na2 0.00032 -0.00105 0.00124
Sb1 -0.00703 0.00727 0.00069
Sb2 -0.00534 0.00383 0.01215

F5 moved by 0.01500 -0.00001 0.00000; energy -43160.172546
B1 0.07545 0.06203 -0.02952
B2 0.00253 -0.00173 -0.00058
B3 -0.01145 0.00800 -0.02034
B4 -0.00006 0.00254 0.00265
B5 -0.00127 -0.00106 0.00318
B6 -0.00291 0.00016 -0.00360
B7 0.00178 -0.00124 -0.00144
B8 0.00169 -0.00282 -0.00133
F1 -0.00052 0.00049 0.00008
F2 -0.00028 0.00020 0.00056
F3 -0.00032 -0.00193 -0.00143
F4 -0.00096 -0.00074 0.00542
F5 -0.10489 -0.10015 0.04650
F6 0.05076 0.03425 0.01104
F7 -0.01562 -0.01452 0.00020
F8 -0.01008 0.01541 -0.01803
F9 -0.00020 -0.00006 0.00002
F10 0.00019 0.00033 -0.00116
F11 0.00124 -0.00093 0.00098
F12 0.00099 -0.00096 -0.00091
F13 -0.00121 0.00000 -0.00054
F14 0.00759 -0.00726 0.00190
F15 -0.00028 0.00097 0.00206
F16 -0.00022 -0.00027 0.00060
F17 0.00319 -0.00138 0.00210
F18 0.00153 -0.00089 0.00217
F19 0.00005 0.00136 0.00021
F20 -0.00049 0.00035 0.00059
F21 -0.00005 -0.00011 -0.00071
F22 -0.00032 0.00073 -0.00003
F23 -0.00026 0.00082 -0.00042
F24 0.00243 0.00098 -0.00526
F25 0.00405 0.00574 0.00178
F26 -0.00046 -0.00023 0.00037
F27 -0.00243 0.00119 -0.00051
F28 0.00049 0.00290 0.00106
F29 -0.00018 0.00126 -0.00066
F30 -0.00089 0.00097 -0.00005
F31 -0.00114 0.00000 0.00108
F32 0.00538 0.00101 0.00356
Na1 -0.00116 -0.00054 0.00107
Na2 -0.00058 -0.00007 0.00030
Sb1 -0.00312 -0.00401 -0.00034
Sb2 0.00202 -0.00084 -0.00269

F5 moved by -0.01500 0.00001 0.00000; energy -43160.172540
B1 -0.07905 -0.05988 0.03206
B2 -0.00305 -0.00061 -0.00214
B3 0.00922 -0.00338 0.01832
B4 0.00051 -0.00023 0.00003
B5 0.00364 -0.00363 -0.00126
B6 0.00530 -0.00041 0.00113
B7 0.00042 -0.00024 -0.00152
B8 -0.00410 0.00308 0.00394
F1 0.00117 0.00072 0.00063
F2 0.00039 -0.00073 0.00127
F3 -0.00031 0.00076 0.00074
F4 0.00047 -0.00043 -0.00386
F5 0.10576 0.10001 -0.04798
F6 -0.04910 -0.03455 -0.01247
F7 0.01674 0.01274 -0.00040
F8 0.01045 -0.01621 0.01774
F9 0.00068 0.00075 0.00018
F10 -0.00029 0.00019 -0.00067
F11 -0.00219 0.00011 -0.00004
F12 0.00011 -0.00042 0.00026
F13 -0.00003 0.00006 -0.00008
F14 -0.00608 0.00414 -0.00123
F15 -0.00014 0.00049 0.00007
F16 0.00004 -0.00032 0.00064
F17 -0.00333 0.00077 -0.00142
F18 -0.00168 0.00133 -0.00164
F19 0.00002 -0.00073 -0.00098
F20 -0.00034 0.00012 0.00016
F21 -0.00138 -0.00030 -0.00005
F22 -0.00004 0.00087 0.00157
F23 -0.00134 0.00239 -0.00025
F24 -0.00203 0.00018 0.00384
F25 -0.00464 -0.00662 -0.00203
F26 0.00063 -0.00017 -0.00096
F27 0.00374 -0.00130 0.00116
F28 -0.00008 -0.00449 -0.00328
F29 0.00112 -0.00043 -0.00031
F30 -0.00003 -0.00002 0.00026
F31 0.00005 0.00138 -0.00042
F32 -0.00395 -0.00060 -0.00276
Na1 -0.00006 0.00044 -0.00187
Na2 0.00180 0.00016 0.00043
Sb1 0.00203 0.00679 0.00111
Sb2 -0.00101 -0.00185 0.00202

F5 moved by 0.00550 0.01395 0.00001; energy -43160.169755
B1 0.08499 0.33770 -0.11265
B2 -0.00011 -0.00653 0.00458
B3 -0.01162 0.01490 -0.02355
B4 0.00022 0.00356 0.00064
B5 -0.00108 -0.00124 0.00441
B6 -0.00078 0.00555 -0.00249
B7 0.00259 -0.00286 0.00074
B8 -0.00032 -0.00878 -0.00532
F1 -0.00023 0.00171 -0.00289
F2 -0.00002 0.00177 -0.00111
F3 -0.00061 -0.00285 -0.00083
F4 -0.00072 -0.00195 0.00586
F5 -0.13721 -0.46614 0.15380
F6 0.05849 0.02385 0.01488
F7 -0.01111 0.07697 0.00060
F8 0.01104 0.02191 -0.04727
F9 -0.00067 -0.00088 -0.00040
F10 -0.00042 0.00039 0.00023
F11 0.00118 -0.00168 0.00064
F12 0.00080 -0.00111 -0.00067
F13 -0.00060 -0.00062 -0.00013
F14 0.00740 -0.00994 0.00181
F15 0.00019 -0.00027 0.00137
F16 -0.00011 0.00032 0.00015
F17 -0.00040 -0.00294 0.00013
F18 0.00110 -0.00284 0.00359
F19 0.00123 0.00345 0.00108
F20 -0.00092 0.00135 -0.00081
F21 -0.00019 0.00008 -0.00108
F22 -0.00107 0.00090 -0.00080
F23 -0.00019 0.00071 -0.00059
F24 0.00278 0.00115 -0.00625
F25 0.00502 0.00941 0.00252
F26 0.00054 0.00076 0.00268
F27 -0.00018 0.00123 -0.00043
F28 0.00340 0.00635 0.00259
F29 -0.00004 0.00277 -0.00011
F30 -0.00111 0.00154 -0.00067
F31 -0.00149 0.00411 -0.00219
F32 0.00535 0.00039 0.00436
Na1 -0.00188 -0.00109 0.00336
Na2 0.00374 -0.00379 -0.00025
Sb1 -0.01803 -0.00939 0.00325
Sb2 0.00106 0.00201 -0.00285

F5 moved by -0.00550 -0.01395 -0.00001; energy -43160.169938
B1 -0.07829 -0.30137 0.09975
B2 -0.00041 0.00415 -0.00734
B3 0.00945 -0.01015 0.02142
B4 0.00023 -0.00117 0.00204
B5 0.00343 -0.00346 -0.00246
B6 0.00310 -0.00582 -0.00004
B7 -0.00038 0.00136 -0.00365
B8 -0.00213 0.00902 0.00798
F1 0.00088 -0.00047 0.00362
F2 0.00014 -0.00229 0.00294
F3 0.00001 0.00163 0.00012
F4 0.00021 0.00076 -0.00431
F5 0.12728 0.42934 -0.13866
F6 -0.05639 -0.02474 -0.01621
F7 0.01149 -0.07567 -0.00084
F8 -0.01027 -0.02261 0.04600
F9 0.00114 0.00156 0.00058
F10 0.00031 0.00012 -0.00203
F11 -0.00211 0.00085 0.00033
F12 0.00030 -0.00028 0.00001
F13 -0.00064 0.00068 -0.00049
F14 -0.00594 0.00678 -0.00114
F15 -0.00061 0.00174 0.00078
F16 -0.00007 -0.00090 0.00108
F17 0.00038 0.00225 0.00062
F18 -0.00126 0.00328 -0.00306
F19 -0.00116 -0.00281 -0.00186
F20 0.00009 -0.00086 0.00154
F21 -0.00124 -0.00048 0.00031
F22 0.00070 0.00070 0.00231
F23 -0.00140 0.00251 -0.00008
F24 -0.00235 0.00002 0.00480
F25 -0.00555 -0.01020 -0.00274
F26 -0.00038 -0.00115 -0.00332
F27 0.00142 -0.00131 0.00108
F28 -0.00316 -0.00808 -0.00489
F29 0.00099 -0.00195 -0.00087
F30 0.00018 -0.00059 0.00087
F31 0.00044 -0.00277 0.00290
F32 -0.00391 0.00002 -0.00354
Na1 0.00064 0.00099 -0.00413
Na2 -0.00246 0.00388 0.00097
Sb1 0.01734 0.01215 -0.00267
Sb2 -0.00003 -0.00470 0.00223

F5 moved by 0.00383 0.00312 0.01416; energy -43160.172706
B1 0.00631 -0.00687 0.07809
B2 0.00046 0.00178 -0.00176
B3 -0.00667 0.00174 -0.00513
B4 0.00048 -0.00059 -0.00149
B5 0.00099 -0.00217 -0.00069
B6 -0.00085 -0.00125 -0.00043
B7 0.00043 0.00036 -0.00181
B8 -0.00097 -0.00231 0.00255
F1 0.00028 -0.00166 0.00280
F2 0.00004 -0.00105 0.00168
F3 -0.00106 0.00045 0.00115
F4 0.00051 0.00008 0.00388
F5 -0.00296 0.01468 -0.09033
F6 0.02117 0.01316 -0.00675
F7 -0.00525 0.02138 -0.01725
F8 -0.02020 -0.04354 0.03363
F9 0.00099 0.00120 0.00126
F10 -0.00007 0.00041 -0.00029
F11 -0.00078 -0.00015 0.00032
F12 -0.00002 -0.00028 0.00087
F13 0.00020 -0.00020 0.00066
F14 0.00252 -0.00246 0.00075
F15 -0.00005 0.00141 0.00220
F16 -0.00014 -0.00061 0.00091
F17 0.00182 -0.00110 0.00019
F18 -0.00001 0.00096 -0.00127
F19 -0.00011 0.00000 -0.00038
F20 -0.00030 0.00008 0.00012
F21 -0.00065 -0.00025 0.00009
F22 0.00020 0.00070 0.00137
F23 -0.00086 0.00156 0.00023
F24 0.00016 0.00063 -0.00039
F25 -0.00027 -0.00060 -0.00029
F26 0.00092 0.00125 0.00160
F27 -0.00009 0.00026 -0.00004
F28 0.00295 0.00137 -0.00242
F29 -0.00007 0.00100 -0.00129
F30 -0.00002 -0.00023 0.00048
F31 -0.00044 -0.00056 0.00056
F32 0.00211 0.00081 0.00092
Na1 0.00038 0.00049 -0.00319
Na2 0.00108 -0.00007 0.00143
Sb1 -0.00137 0.00242 0.00469
Sb2 -0.00078 -0.00224 -0.00725

F5 moved by -0.00383 -0.00312 -0.01416; energy -43160.172722
B1 -0.00896 0.00587 -0.07354
B2 -0.00092 -0.00406 -0.00094
B3 0.00438 0.00283 0.00334
B4 -0.00001 0.00289 0.00417
B5 0.00132 -0.00249 0.00268
B6 0.00324 0.00100 -0.00211
B7 0.00179 -0.00185 -0.00114
B8 -0.00141 0.00257 -0.00001
F1 0.00036 0.00279 -0.00202
F2 0.00007 0.00051 0.00014
F3 0.00040 -0.00161 -0.00182
F4 -0.00090 -0.00122 -0.00233
F5 0.00313 -0.01191 0.08839
F6 -0.02093 -0.01477 0.00488
F7 0.00609 -0.02279 0.01679
F8 0.02153 0.04392 -0.03481
F9 -0.00052 -0.00052 -0.00107
F10 -0.00004 0.00012 -0.00154
F11 -0.00016 -0.00067 0.00064
F12 0.00112 -0.00109 -0.00153
F13 -0.00144 0.00027 -0.00127
F14 -0.00094 -0.00070 -0.00011
F15 -0.00039 0.00006 -0.00006
F16 -0.00005 0.00003 0.00033
F17 -0.00190 0.00044 0.00055
F18 -0.00015 -0.00054 0.00185
F19 0.00017 0.00064 -0.00037
F20 -0.00053 0.00040 0.00064
F21 -0.00077 -0.00015 -0.00086
F22 -0.00056 0.00090 0.00014
F23 -0.00073 0.00164 -0.00090
F24 0.00030 0.00054 -0.00114
F25 -0.00022 -0.00012 0.00010
F26 -0.00078 -0.00171 -0.00224
F27 0.00131 -0.00034 0.00066
F28 -0.00257 -0.00293 0.00025
F29 0.00101 -0.00018 0.00034
F30 -0.00091 0.00119 -0.00027
F31 -0.00065 0.00191 0.00011
F32 -0.00073 -0.00041 -0.00018
Na1 -0.00162 -0.00059 0.00242
Na2 0.00015 0.00017 -0.00070
Sb1 0.00062 0.00037 -0.00409
Sb2 0.00180 -0.00045 0.00659

F6 moved by 0.01500 -0.00001 0.00000; energy -43160.171718
B1 -0.03960 -0.00622 -0.03106
B2 0.00108 -0.00432 -0.00088
B3 0.06364 0.01003 -0.00897
B4 -0.00345 0.00108 0.00050
B5 -0.00018 -0.00034 -0.00207
B6 -0.00351 -0.00145 0.00249
B7 -0.00035 0.00119 -0.00400
B8 0.00066 -0.00137 0.00243
F1 -0.00017 0.00143 0.00016
F2 -0.00009 0.00103 0.00144
F3 0.00117 -0.00094 -0.00055
F4 -0.01413 -0.00076 -0.00463
F5 0.04934 0.04160 -0.00106
F6 -0.21456 0.00179 -0.08230
F7 0.06719 -0.03081 -0.00174
F8 0.02344 0.00126 0.04224
F9 0.00082 0.00130 0.00158
F10 0.00199 0.00054 -0.00126
F11 -0.00022 -0.00028 -0.00095
F12 0.00114 -0.00052 0.00028
F13 -0.00011 -0.00001 0.00019
F14 0.01492 -0.03886 0.02963
F15 0.00067 0.00120 0.00131
F16 -0.00022 -0.00117 0.00124
F17 0.00373 0.00037 -0.00004
F18 0.00331 -0.00135 -0.00216
F19 -0.00072 -0.00044 -0.00045
F20 0.00009 -0.00059 0.00177
F21 -0.00069 -0.00058 0.00027
F22 0.00105 0.00048 0.00208
F23 -0.00088 0.00098 0.00121
F24 0.00110 0.00022 -0.00088
F25 0.00059 -0.00133 -0.00053
F26 0.00040 0.00040 0.00048
F27 0.00043 -0.00048 0.00025
F28 0.00139 -0.00110 -0.00256
F29 -0.00043 0.00187 -0.00175
F30 0.00009 -0.00037 0.00088
F31 -0.00110 0.00157 0.00002
F32 0.05999 0.02154 0.05891
Na1 0.00112 0.00044 -0.00387
Na2 -0.00554 0.00002 0.00277
Sb1 -0.01447 0.00519 0.00586
Sb2 0.00109 -0.00229 -0.00635

F6 moved by -0.01500 0.00001 0.00000; energy -43160.171686
B1 0.03313 0.00736 0.03262
B2 -0.00154 0.00198 -0.00181
B3 -0.06369 -0.00620 0.01103
B4 0.00388 0.00127 0.00213
B5 0.00251 -0.00437 0.00410
B6 0.00591 0.00128 -0.00497
B7 0.00259 -0.00273 0.00113
B8 -0.00305 0.00159 0.00011
F1 0.00081 -0.00023 0.00054
F2 0.00019 -0.00155 0.00037
F3 -0.00180 -0.00026 -0.00013
F4 0.01393 -0.00039 0.00511
F5 -0.05054 -0.04244 -0.00016
F6 0.22014 -0.00264 0.07816
F7 -0.06878 0.03115 0.00163
F8 -0.02305 -0.00180 -0.04415
F9 -0.00038 -0.00066 -0.00144
F10 -0.00210 -0.00002 -0.00053
F11 -0.00072 -0.00055 0.00190
F12 -0.00004 -0.00086 -0.00094
F13 -0.00110 0.00007 -0.00080
F14 -0.01385 0.03562 -0.02882
F15 -0.00107 0.00022 0.00077
F16 0.00005 0.00061 -0.00003
F17 -0.00382 -0.00108 0.00074
F18 -0.00341 0.00168 0.00270
F19 0.00080 0.00111 -0.00031
F20 -0.00092 0.00109 -0.00106
F21 -0.00073 0.00019 -0.00106
F22 -0.00144 0.00113 -0.00061
F23 -0.00072 0.00225 -0.00190
F24 -0.00065 0.00096 -0.00065
F25 -0.00107 0.00066 0.00036
F26 -0.00026 -0.00080 -0.00110
F27 0.00082 0.00040 0.00037
F28 -0.00097 -0.00036 0.00043
F29 0.00137 -0.00104 0.00080
F30 -0.00102 0.00134 -0.00068
F31 0.00000 -0.00018 0.00066
F32 -0.05738 -0.02041 -0.05631
Na1 -0.00238 -0.00056 0.00316
Na2 0.00687 0.00002 -0.00206
Sb1 0.01361 -0.00251 -0.00532
Sb2 -0.00013 -0.00037 0.00599

F6 moved by 0.00550 0.01395 0.00001; energy -43160.172422
B1 -0.00868 0.03065 -0.01233
B2 -0.00030 -0.00418 -0.00056
B3 0.01947 0.05674 -0.02348
B4 -0.00150 0.00187 0.00013
B5 0.00058 -0.00206 0.00194
B6 -0.00001 0.00248 -0.00098
B7 0.00092 -0.00037 -0.00167
B8 0.00068 -0.00343 0.00219
F1 0.00027 0.00134 0.00002
F2 0.00001 0.00082 0.00081
F3 0.00036 -0.00138 -0.00040
F4 -0.00628 -0.01046 0.00372
F5 0.04954 0.02694 0.00173
F6 -0.07708 -0.09930 0.00370
F7 -0.00134 -0.01057 -0.00122
F8 0.00826 -0.00674 0.01440
F9 0.00038 0.00057 0.00059
F10 0.00085 0.00043 -0.00044
F11 -0.00004 -0.00111 0.00002
F12 0.00079 -0.00074 0.00007
F13 -0.00025 -0.00018 0.00005
F14 -0.02323 0.01171 -0.02401
F15 -0.00011 0.00073 0.00158
F16 -0.00021 -0.00049 0.00074
F17 0.00113 -0.00127 -0.00020
F18 -0.00120 -0.00022 0.00121
F19 -0.00031 0.00059 -0.00054
F20 -0.00027 0.00018 0.00048
F21 -0.00052 -0.00007 -0.00054
F22 -0.00003 0.00077 0.00063
F23 -0.00064 0.00115 -0.00055
F24 0.00044 0.00081 -0.00188
F25 0.00016 0.00095 0.00021
F26 0.00025 0.00058 -0.00008
F27 -0.00013 0.00133 -0.00009
F28 -0.00018 0.00066 -0.00032
F29 0.00008 0.00263 -0.00180
F30 -0.00037 0.00025 0.00024
F31 -0.00041 0.00181 0.00007
F32 0.04204 0.00122 0.03825
Na1 0.00001 0.00013 -0.00123
Na2 -0.00173 -0.00132 0.00128
Sb1 -0.00185 -0.00234 0.00131
Sb2 0.00046 -0.00117 -0.00308

F6 moved by -0.00550 -0.01395 -0.00001; energy -43160.172442
B1 0.00573 -0.02884 0.01470
B2 -0.00018 0.00183 -0.00214
B3 -0.02182 -0.05119 0.02065
B4 0.00195 0.00047 0.00255
B5 0.00175 -0.00263 0.00008
B6 0.00235 -0.00265 -0.00153
B7 0.00131 -0.00115 -0.00124
B8 -0.00304 0.00361 0.00039
F1 0.00037 -0.00014 0.00069
F2 0.00009 -0.00135 0.00100
F3 -0.00098 0.00018 -0.00029
F4 0.00592 0.00927 -0.00283
F5 -0.05117 -0.02725 -0.00301
F6 0.07845 0.09744 -0.00404
F7 0.00262 0.00948 0.00109
F8 -0.00743 0.00634 -0.01524
F9 0.00008 0.00010 -0.00043
F10 -0.00096 0.00009 -0.00138
F11 -0.00088 0.00027 0.00094
F12 0.00032 -0.00065 -0.00073
F13 -0.00098 0.00024 -0.00066
F14 0.02510 -0.01474 0.02481
F15 -0.00029 0.00071 0.00053
F16 0.00003 -0.00008 0.00049
F17 -0.00120 0.00058 0.00093
F18 0.00106 0.00062 -0.00062
F19 0.00038 0.00008 -0.00022
F20 -0.00056 0.00031 0.00025
F21 -0.00090 -0.00032 -0.00025
F22 -0.00035 0.00083 0.00085
F23 -0.00095 0.00207 -0.00014
F24 0.00001 0.00037 0.00034
F25 -0.00064 -0.00163 -0.00039
F26 -0.00011 -0.00097 -0.00053
F27 0.00138 -0.00139 0.00071
F28 0.00059 -0.00212 -0.00181
F29 0.00086 -0.00175 0.00081
F30 -0.00057 0.00072 -0.00004
F31 -0.00068 -0.00042 0.00059
F32 -0.03988 -0.00103 -0.03673
Na1 -0.00125 -0.00024 0.00051
Na2 0.00297 0.00139 -0.00057
Sb1 0.00097 0.00500 -0.00072
Sb2 0.00053 -0.00151 0.00258

F6 moved by 0.00383 0.00312 0.01416; energy -43160.171025
B1 -0.07957 -0.00441 0.01187
B2 0.00073 -0.00332 0.00028
B3 0.04702 0.00337 0.10524
B4 -0.00108 0.00066 -0.00070
B5 -0.00067 0.00123 -0.00317
B6 0.00529 -0.00362 -0.00168
B7 -0.00041 0.00209 -0.00500
B8 -0.00042 0.00224 0.00102
F1 -0.00027 0.00060 -0.00008
F2 0.00008 0.00104 0.00134
F3 0.00049 -0.00096 -0.00031
F4 -0.01846 -0.00307 0.08626
F5 0.03121 0.02510 -0.01134
F6 -0.13461 0.01353 -0.29462
F7 0.02353 -0.01488 -0.01280
F8 0.04849 0.00091 0.05810
F9 0.00177 0.00253 0.00377
F10 0.00143 0.00070 -0.00096
F11 -0.00369 0.00084 0.00231
F12 0.00047 -0.00028 0.00128
F13 -0.00124 0.00015 0.00080
F14 0.02556 -0.04336 0.02094
F15 -0.00263 0.00397 0.00549
F16 -0.00091 -0.00177 0.00186
F17 0.00134 0.00012 -0.00034
F18 -0.00235 0.00228 -0.00112
F19 -0.00055 -0.00158 0.00011
F20 -0.00004 -0.00059 0.00194
F21 -0.00073 -0.00097 0.00061
F22 0.00134 0.00012 0.00277
F23 -0.00027 -0.00022 0.00161
F24 0.00125 0.00011 -0.00100
F25 0.00050 -0.00101 -0.00093
F26 0.00125 -0.00086 0.00256
F27 0.00001 -0.00011 -0.00020
F28 0.00167 -0.00190 -0.00336
F29 -0.00012 0.00001 -0.00094
F30 0.00026 -0.00067 0.00125
F31 -0.00081 0.00132 -0.00063
F32 0.06541 0.01753 0.04295
Na1 0.00068 0.00070 -0.00640
Na2 -0.00324 -0.00024 0.00374
Sb1 -0.01195 0.00450 0.00972
Sb2 0.00427 -0.00185 -0.02230

F6 moved by -0.00383 -0.00312 -0.01416; energy -43160.171134
B1 0.07545 0.00557 -0.01093
B2 -0.00117 0.00096 -0.00290
B3 -0.04025 -0.00206 -0.09065
B4 0.00153 0.00167 0.00340
B5 0.00296 -0.00586 0.00518
B6 -0.00287 0.00338 -0.00097
B7 0.00266 -0.00360 0.00203
B8 -0.00195 -0.00200 0.00142
F1 0.00090 0.00060 0.00076
F2 0.00002 -0.00154 0.00046
F3 -0.00111 -0.00025 -0.00040
F4 0.01733 0.00173 -0.08201
F5 -0.03080 -0.02436 0.01042
F6 0.12716 -0.01124 0.27648
F7 -0.02180 0.01368 0.01280
F8 -0.04965 -0.00138 -0.06095
F9 -0.00130 -0.00185 -0.00358
F10 -0.00152 -0.00017 -0.00087
F11 0.00280 -0.00168 -0.00138
F12 0.00063 -0.00111 -0.00194
F13 -0.00003 -0.00008 -0.00142
F14 -0.02388 0.03959 -0.02041
F15 0.00216 -0.00248 -0.00328
F16 0.00071 0.00118 -0.00061
F17 -0.00141 -0.00079 0.00110
F18 0.00218 -0.00185 0.00174
F19 0.00063 0.00224 -0.00084
F20 -0.00080 0.00108 -0.00117
F21 -0.00068 0.00056 -0.00139
F22 -0.00170 0.00147 -0.00126
F23 -0.00130 0.00340 -0.00229
F24 -0.00077 0.00106 -0.00057
F25 -0.00096 0.00033 0.00075
F26 -0.00108 0.00042 -0.00310
F27 0.00121 0.00004 0.00080
F28 -0.00125 0.00044 0.00123
F29 0.00106 0.00080 0.00001
F30 -0.00120 0.00165 -0.00104
F31 -0.00028 0.00008 0.00128
F32 -0.06181 -0.01658 -0.04102
Na1 -0.00195 -0.00083 0.00566
Na2 0.00447 0.00031 -0.00299
Sb1 0.01089 -0.00180 -0.00901
Sb2 -0.00319 -0.00079 0.02142

F7 moved by 0.01500 -0.00001 0.00000; energy -43160.171963
B1 0.12447 -0.12739 -0.07600
B2 -0.00062 -0.00100 -0.00116
B3 -0.01096 0.00465 -0.02317
B4 0.00025 -0.00057 0.00692
B5 0.00040 -0.00140 0.00061
B6 -0.00381 -0.00501 -0.00522
B7 0.00182 -0.00081 -0.00519
B8 -0.00127 -0.00053 0.00093
F1 0.00018 0.00043 0.00036
F2 0.00023 -0.00015 0.00083
F3 -0.00007 0.00013 -0.00215
F4 -0.00071 -0.00099 0.00646
F5 -0.01618 -0.00511 -0.00095
F6 0.06941 -0.03035 0.01131
F7 -0.18300 0.17945 0.09876
F8 -0.00457 -0.01568 -0.02511
F9 -0.00032 -0.00004 -0.00017
F10 0.00189 -0.00028 -0.00695
F11 0.00202 -0.00050 0.00158
F12 0.00140 -0.00055 -0.00178
F13 -0.00222 0.00061 -0.00125
F14 0.00387 -0.00598 0.00318
F15 -0.00091 0.00191 0.00247
F16 -0.00052 -0.00081 0.00132
F17 0.01046 0.00670 0.00813
F18 0.00153 0.00120 0.00002
F19 0.00009 0.00084 -0.00044
F20 -0.00037 -0.00113 0.00389
F21 -0.00049 -0.00043 -0.00044
F22 0.00037 0.00069 0.00140
F23 -0.00057 0.00111 -0.00007
F24 0.00047 0.00036 -0.00089
F25 -0.00156 -0.00364 -0.00079
F26 -0.00006 -0.00039 -0.00033
F27 0.00015 0.00034 0.00023
F28 -0.00051 -0.00045 -0.00050
F29 0.00120 0.00049 -0.00037
F30 -0.00108 0.00112 0.00069
F31 -0.00006 0.00025 0.00008
F32 0.00599 0.00253 0.00317
Na1 -0.00126 -0.00048 0.00129
Na2 0.00149 0.00038 0.00090
Sb1 0.00017 0.00196 0.00033
Sb2 0.00326 -0.00156 -0.00198

F7 moved by -0.01500 0.00001 0.00000; energy -43160.171953
B1 -0.12678 0.12256 0.07517
B2 0.00017 -0.00137 -0.00151
B3 0.00873 0.00002 0.02096
B4 0.00020 0.00296 -0.00433
B5 0.00191 -0.00327 0.00138
B6 0.00621 0.00489 0.00279
B7 0.00039 -0.00068 0.00230
B8 -0.00108 0.00073 0.00161
F1 0.00045 0.00078 0.00033
F2 -0.00013 -0.00037 0.00099
F3 -0.00055 -0.00135 0.00147
F4 0.00023 -0.00020 -0.00487
F5 0.01616 0.00656 -0.00022
F6 -0.06657 0.02753 -0.01271
F7 0.18309 -0.17398 -0.09537
F8 0.00490 0.01526 0.02460
F9 0.00080 0.00073 0.00036
F10 -0.00202 0.00082 0.00528
F11 -0.00300 -0.00034 -0.00066
F12 -0.00032 -0.00084 0.00114
F13 0.00101 -0.00056 0.00065
F14 -0.00227 0.00272 -0.00249
F15 0.00051 -0.00048 -0.00036
F16 0.00034 0.00024 -0.00009
F17 -0.01089 -0.00761 -0.00769
F18 -0.00169 -0.00083 0.00057
F19 -0.00002 -0.00019 -0.00031
F20 -0.00045 0.00163 -0.00320
F21 -0.00093 0.00003 -0.00033
F22 -0.00074 0.00091 0.00009
F23 -0.00102 0.00209 -0.00060
F24 0.00000 0.00082 -0.00066
F25 0.00114 0.00299 0.00061
F26 0.00021 -0.00001 -0.00024
F27 0.00110 -0.00042 0.00039
F28 0.00095 -0.00101 -0.00166
F29 -0.00029 0.00035 -0.00059
F30 0.00016 -0.00017 -0.00049
F31 -0.00106 0.00115 0.00058
F32 -0.00457 -0.00212 -0.00235
Na1 0.00004 0.00037 -0.00208
Na2 -0.00073 0.00000 -0.00017
Sb1 -0.00131 0.00073 0.00034
Sb2 -0.00228 -0.00111 0.00132

F7 moved by 0.00550 0.01395 0.00001; energy -43160.171548
B1 -0.05630 0.22197 0.08733
B2 -0.00162 -0.00353 -0.00091
B3 -0.00066 0.00486 0.00187
B4 0.00069 0.00499 -0.00174
B5 0.00146 -0.00289 0.00125
B6 0.00040 -0.00173 -0.00236
B7 0.00101 -0.00087 0.00270
B8 -0.00332 -0.00356 0.00217
F1 0.00049 0.00157 0.00002
F2 0.00020 0.00015 0.00085
F3 0.00005 -0.00180 -0.00122
F4 0.00019 -0.00170 0.00066
F5 -0.01801 0.07804 0.00641
F6 -0.00400 -0.00997 -0.00299
F7 0.09316 -0.29095 -0.11711
F8 -0.01547 -0.00519 0.02021
F9 0.00062 0.00064 0.00065
F10 -0.00161 -0.00084 0.00250
F11 -0.00037 -0.00038 0.00101
F12 0.00012 -0.00113 0.00061
F13 0.00001 -0.00069 0.00045
F14 0.00077 -0.00204 0.00007
F15 -0.00028 0.00124 0.00190
F16 0.00021 0.00040 -0.00015
F17 0.00525 0.00097 0.00350
F18 -0.00008 0.00097 -0.00003
F19 0.00067 0.00084 -0.00075
F20 -0.00129 0.00146 -0.00338
F21 -0.00084 -0.00009 -0.00039
F22 -0.00078 0.00084 0.00004
F23 -0.00094 0.00189 -0.00035
F24 0.00042 0.00101 -0.00122
F25 0.00132 0.00970 0.00215
F26 0.00072 0.00097 -0.00008
F27 0.00137 0.00131 0.00057
F28 0.00133 0.00096 -0.00124
F29 0.00056 0.00117 -0.00076
F30 -0.00009 -0.00015 -0.00053
F31 -0.00073 0.00182 -0.00011
F32 -0.00002 -0.00060 -0.00019
Na1 -0.00026 0.00080 -0.00161
Na2 0.00416 -0.00034 0.00050
Sb1 -0.00815 -0.00882 0.00186
Sb2 -0.00038 -0.00136 -0.00223

F7 moved by -0.00550 -0.01395 -0.00001; energy -43160.171526
B1 0.06263 -0.22853 -0.09104
B2 0.00113 0.00119 -0.00181
B3 -0.00159 -0.00024 -0.00368
B4 -0.00022 -0.00261 0.00443
B5 0.00086 -0.00179 0.00074
B6 0.00195 0.00146 -0.00020
B7 0.00121 -0.00063 -0.00558
B8 0.00090 0.00377 0.00042
F1 0.00015 -0.00036 0.00070
F2 -0.00009 -0.00068 0.00098
F3 -0.00068 0.00059 0.00052
F4 -0.00066 0.00052 0.00084
F5 0.01911 -0.08033 -0.00791
F6 0.00377 0.00858 0.00137
F7 -0.10096 0.29991 0.12346
F8 0.01626 0.00525 -0.02060
F9 -0.00014 0.00004 -0.00046
F10 0.00149 0.00132 -0.00432
F11 -0.00056 -0.00045 -0.00005
F12 0.00098 -0.00025 -0.00126
F13 -0.00126 0.00075 -0.00107
F14 0.00078 -0.00110 0.00056
F15 -0.00015 0.00023 0.00025
F16 -0.00040 -0.00097 0.00137
F17 -0.00540 -0.00164 -0.00282
F18 -0.00007 -0.00053 0.00059
F19 -0.00059 -0.00019 -0.00002
F20 0.00044 -0.00097 0.00407
F21 -0.00058 -0.00031 -0.00039
F22 0.00040 0.00076 0.00145
F23 -0.00065 0.00132 -0.00032
F24 0.00003 0.00017 -0.00031
F25 -0.00182 -0.01009 -0.00226
F26 -0.00057 -0.00136 -0.00053
F27 -0.00011 -0.00136 0.00006
F28 -0.00089 -0.00240 -0.00091
F29 0.00038 -0.00035 -0.00021
F30 -0.00084 0.00110 0.00073
F31 -0.00037 -0.00044 0.00078
F32 0.00142 0.00099 0.00094
Na1 -0.00098 -0.00089 0.00083
Na2 -0.00284 0.00045 0.00023
Sb1 0.00715 0.01136 -0.00125
Sb2 0.00139 -0.00134 0.00160

F7 moved by 0.00383 0.00312 0.01416; energy -43160.171913
B1 -0.05251 0.14066 0.14386
B2 -0.00112 -0.00183 -0.00186
B3 -0.00458 0.00508 0.00147
B4 0.00171 0.00251 -0.00601
B5 0.00111 -0.00230 -0.00104
B6 0.00048 -0.00339 -0.00178
B7 0.00020 0.00101 -0.00286
B8 -0.00156 0.00011 0.00360
F1 0.00050 0.00082 0.00057
F2 0.00012 -0.00023 0.00151
F3 -0.00128 -0.00144 0.00184
F4 0.00264 -0.00256 0.00357
F5 -0.00657 0.01787 -0.01617
F6 0.00923 -0.00835 -0.01153
F7 0.07909 -0.19058 -0.17947
F8 -0.03503 0.03589 0.05251
F9 0.00138 0.00155 0.00164
F10 -0.00351 0.00113 0.00532
F11 -0.00105 0.00006 0.00082
F12 -0.00066 -0.00065 0.00203
F13 0.00092 -0.00078 0.00144
F14 0.00126 -0.00250 -0.00004
F15 -0.00060 0.00193 0.00257
F16 -0.00025 -0.00095 0.00115
F17 0.00672 0.00287 0.00300
F18 -0.00003 0.00162 -0.00105
F19 -0.00035 -0.00064 -0.00081
F20 0.00042 -0.00131 0.00157
F21 -0.00075 -0.00012 0.00016
F22 0.00052 0.00064 0.00169
F23 -0.00080 0.00151 0.00014
F24 0.00004 0.00083 -0.00023
F25 0.00034 0.00448 0.00023
F26 0.00068 0.00022 0.00009
F27 0.00106 0.00087 0.00045
F28 0.00127 -0.00096 -0.00266
F29 0.00032 0.00061 -0.00119
F30 0.00007 -0.00040 0.00062
F31 -0.00064 0.00114 0.00009
F32 0.00069 -0.00010 -0.00025
Na1 0.00081 0.00096 -0.00425
Na2 0.00418 -0.00129 0.00292
Sb1 -0.00313 -0.00251 0.00337
Sb2 -0.00133 -0.00154 -0.00709

F7 moved by -0.00383 -0.00312 -0.01416; energy -43160.171907
B1 0.05542 -0.14541 -0.14148
B2 0.00064 -0.00053 -0.00079
B3 0.00226 -0.00038 -0.00319
B4 -0.00122 -0.00014 0.00861
B5 0.00119 -0.00237 0.00303
B6 0.00187 0.00316 -0.00079
B7 0.00203 -0.00251 -0.00011
B8 -0.00081 0.00012 -0.00109
F1 0.00013 0.00038 0.00012
F2 -0.00002 -0.00028 0.00030
F3 0.00062 0.00021 -0.00251
F4 -0.00298 0.00131 -0.00198
F5 0.00676 -0.01673 0.01523
F6 -0.00940 0.00690 0.00979
F7 -0.08386 0.19633 0.18099
F8 0.03720 -0.03755 -0.05490
F9 -0.00092 -0.00088 -0.00146
F10 0.00328 -0.00056 -0.00698
F11 0.00013 -0.00089 0.00015
F12 0.00175 -0.00074 -0.00267
F13 -0.00215 0.00083 -0.00203
F14 0.00032 -0.00068 0.00065
F15 0.00016 -0.00045 -0.00040
F16 0.00006 0.00037 0.00010
F17 -0.00697 -0.00362 -0.00231
F18 -0.00013 -0.00121 0.00164
F19 0.00042 0.00130 0.00007
F20 -0.00128 0.00182 -0.00083
F21 -0.00066 -0.00028 -0.00094
F22 -0.00088 0.00096 -0.00018
F23 -0.00078 0.00168 -0.00081
F24 0.00043 0.00035 -0.00132
F25 -0.00080 -0.00508 -0.00042
F26 -0.00053 -0.00064 -0.00066
F27 0.00018 -0.00092 0.00016
F28 -0.00084 -0.00050 0.00052
F29 0.00061 0.00022 0.00024
F30 -0.00100 0.00137 -0.00040
F31 -0.00045 0.00025 0.00056
F32 0.00070 0.00048 0.00098
Na1 -0.00206 -0.00109 0.00350
Na2 -0.00285 0.00135 -0.00212
Sb1 0.00207 0.00511 -0.00267
Sb2 0.00234 -0.00110 0.00638

F8 moved by 0.01500 -0.00001 0.00000; energy -43160.172727
B1 0.06693 0.00143 -0.04251
B2 0.00006 -0.00222 -0.00054
B3 -0.00474 0.00562 -0.01280
B4 -0.00093 0.00129 0.00350
B5 0.00024 -0.00216 0.00114
B6 -0.00754 -0.00002 -0.00483
B7 0.00078 0.00065 -0.00303
B8 -0.00147 -0.00303 -0.00036
F1 0.00016 0.00089 -0.00002
F2 -0.00007 0.00016 0.00048
F3 0.00002 -0.00087 -0.00099
F4 -0.00177 -0.00054 0.00396
F5 -0.00996 0.01588 -0.02346
F6 0.02354 -0.00152 0.04546
F7 -0.00405 -0.01563 -0.03376
F8 -0.08152 -0.00438 0.06278
F9 -0.00019 0.00061 0.00118
F10 0.00042 0.00041 -0.00185
F11 0.00632 -0.00176 0.00115
F12 0.00122 -0.00091 -0.00133
F13 -0.00073 0.00013 -0.00051
F14 0.00241 -0.00413 0.00162
F15 0.00172 0.00101 0.00180
F16 -0.00017 -0.00080 0.00087
F17 0.00497 0.00083 0.00134
F18 0.00138 0.00015 0.00089
F19 0.00064 0.00319 -0.00033
F20 -0.00022 -0.00051 0.00128
F21 -0.00035 -0.00001 -0.00059
F22 0.00032 0.00076 0.00102
F23 -0.00076 0.00148 -0.00026
F24 0.00064 0.00052 -0.00122
F25 -0.00013 -0.00073 -0.00010
F26 0.00017 0.00077 -0.00013
F27 0.00041 0.00004 0.00017
F28 -0.00015 0.00001 -0.00033
F29 0.00070 0.00101 -0.00029
F30 -0.00043 -0.00045 0.00120
F31 -0.00059 0.00097 0.00014
F32 0.00373 0.00110 0.00223
Na1 0.00215 0.00086 -0.00289
Na2 -0.00132 0.00095 0.00072
Sb1 -0.00327 0.00106 0.00091
Sb2 0.00143 -0.00215 -0.00177

F8 moved by -0.01500 0.00001 0.00000; energy -43160.172725
B1 -0.06797 0.00019 0.04245
B2 -0.00052 -0.00014 -0.00210
B3 0.00245 -0.00095 0.01091
B4 0.00139 0.00106 -0.00075
B5 0.00206 -0.00251 0.00089
B6 0.00988 -0.00012 0.00224
B7 0.00146 -0.00218 0.00009
B8 -0.00090 0.00322 0.00283
F1 0.00047 0.00031 0.00070
F2 0.00017 -0.00067 0.00131
F3 -0.00065 -0.00034 0.00027
F4 0.00130 -0.00065 -0.00243
F5 0.01057 -0.01511 0.02192
F6 -0.02295 -0.00003 -0.04618
F7 0.00542 0.01472 0.03355
F8 0.08015 0.00347 -0.06096
F9 0.00064 0.00004 -0.00102
F10 -0.00053 0.00011 0.00001
F11 -0.00706 0.00090 -0.00022
F12 -0.00011 -0.00048 0.00064
F13 -0.00052 -0.00006 -0.00012
F14 -0.00082 0.00093 -0.00098
F15 -0.00217 0.00041 0.00031
F16 -0.00002 0.00023 0.00036
F17 -0.00513 -0.00151 -0.00055
F18 -0.00152 0.00023 -0.00027
F19 -0.00057 -0.00249 -0.00041
F20 -0.00062 0.00100 -0.00052
F21 -0.00106 -0.00039 -0.00020
F22 -0.00070 0.00085 0.00047
F23 -0.00082 0.00171 -0.00042
F24 -0.00016 0.00066 -0.00035
F25 -0.00033 0.00006 -0.00008
F26 -0.00002 -0.00119 -0.00044
F27 0.00083 -0.00011 0.00044
F28 0.00057 -0.00146 -0.00179
F29 0.00024 -0.00017 -0.00065
F30 -0.00051 0.00144 -0.00100
F31 -0.00050 0.00042 0.00052
F32 -0.00232 -0.00071 -0.00146
Na1 -0.00344 -0.00096 0.00205
Na2 0.00256 -0.00087 -0.00002
Sb1 0.00219 0.00159 -0.00027
Sb2 -0.00040 -0.00048 0.00119

F8 moved by 0.00550 0.01395 0.00001; energy -43160.172661
B1 0.02547 0.06968 -0.03090
B2 -0.00036 -0.00299 0.00017
B3 -0.00226 0.00442 -0.00575
B4 -0.00013 0.00215 0.00121
B5 0.00081 -0.00295 0.00201
B6 -0.00222 0.00181 -0.00257
B7 0.00286 -0.00307 -0.00037
B8 -0.00421 -0.00713 -0.00076
F1 0.00026 0.00121 -0.00039
F2 0.00000 0.00028 0.00021
F3 -0.00018 -0.00126 -0.00061
F4 -0.00075 -0.00089 0.00203
F5 0.01099 0.02230 -0.05898
F6 0.01001 -0.00824 0.01823
F7 -0.01572 -0.00578 0.02743
F8 -0.03311 -0.08311 0.04992
F9 0.00066 0.00059 0.00200
F10 -0.00016 0.00017 -0.00046
F11 0.00212 -0.00179 0.00098
F12 0.00073 -0.00097 -0.00055
F13 -0.00037 -0.00022 -0.00014
F14 0.00178 -0.00344 0.00093
F15 0.00123 0.00071 0.00163
F16 -0.00002 0.00059 0.00029
F17 0.00150 -0.00106 0.00047
F18 0.00022 -0.00024 0.00075
F19 0.00300 0.00644 -0.00056
F20 -0.00105 0.00092 0.00006
F21 -0.00045 0.00007 -0.00074
F22 -0.00079 0.00103 0.00018
F23 -0.00088 0.00190 -0.00038
F24 0.00066 0.00075 -0.00173
F25 0.00059 0.00126 0.00032
F26 0.00155 0.00318 0.00001
F27 0.00060 0.00044 0.00016
F28 0.00021 0.00087 -0.00013
F29 0.00095 0.00153 -0.00018
F30 -0.00175 0.00187 -0.00107
F31 -0.00059 0.00136 -0.00011
F32 0.00147 0.00026 0.00103
Na1 0.00137 0.00206 -0.00308
Na2 0.00136 -0.00052 0.00010
Sb1 -0.00504 -0.00206 0.00142
Sb2 -0.00032 -0.00217 -0.00214

F8 moved by -0.00550 -0.01395 -0.00001; energy -43160.172663
B1 -0.02688 -0.06741 0.03068
B2 -0.00010 0.00065 -0.00281
B3 0.00001 0.00018 0.00396
B4 0.00059 0.00018 0.00153
B5 0.00149 -0.00172 0.00002
B6 0.00459 -0.00202 -0.00004
B7 -0.00059 0.00153 -0.00257
B8 0.00181 0.00730 0.00319
F1 0.00038 -0.00002 0.00107
F2 0.00010 -0.00079 0.00158
F3 -0.00045 0.00005 -0.00011
F4 0.00030 -0.00029 -0.00055
F5 -0.01091 -0.02200 0.05903
F6 -0.00992 0.00651 -0.02004
F7 0.01656 0.00445 -0.02787
F8 0.03359 0.08266 -0.04817
F9 -0.00021 0.00006 -0.00186
F10 0.00006 0.00036 -0.00138
F11 -0.00301 0.00094 0.00000
F12 0.00038 -0.00042 -0.00013
F13 -0.00088 0.00029 -0.00049
F14 -0.00021 0.00027 -0.00029
F15 -0.00169 0.00074 0.00051
F16 -0.00017 -0.00116 0.00094
F17 -0.00156 0.00038 0.00029
F18 -0.00037 0.00065 -0.00015
F19 -0.00285 -0.00560 -0.00023
F20 0.00020 -0.00043 0.00070
F21 -0.00096 -0.00047 -0.00005
F22 0.00040 0.00057 0.00131
F23 -0.00070 0.00131 -0.00030
F24 -0.00019 0.00042 0.00017
F25 -0.00106 -0.00194 -0.00050
F26 -0.00140 -0.00363 -0.00060
F27 0.00063 -0.00051 0.00045
F28 0.00020 -0.00230 -0.00197
F29 0.00000 -0.00071 -0.00075
F30 0.00078 -0.00087 0.00126
F31 -0.00050 0.00002 0.00077
F32 -0.00010 0.00012 -0.00029
Na1 -0.00262 -0.00222 0.00226
Na2 -0.00012 0.00061 0.00060
Sb1 0.00403 0.00471 -0.00079
Sb2 0.00136 -0.00049 0.00157

F8 moved by 0.00383 0.00312 0.01416; energy -43160.169651
B1 -0.04656 -0.00260 0.39449
B2 -0.00062 0.00064 -0.00625
B3 -0.00863 0.00694 -0.02334
B4 0.00096 0.00059 -0.00691
B5 0.00204 -0.00235 -0.00310
B6 0.00071 -0.00137 0.00693
B7 -0.00265 0.00462 0.00134
B8 -0.00122 0.00045 0.00961
F1 0.00052 0.00044 0.00221
F2 0.00023 -0.00141 0.00361
F3 -0.00057 0.00032 0.00214
F4 -0.00237 -0.00060 0.00912
F5 -0.01629 -0.03297 0.02995
F6 0.04813 -0.00369 0.06121
F7 -0.02789 0.02603 0.05434
F8 0.04099 0.00928 -0.53898
F9 0.00544 0.00638 0.00806
F10 -0.00044 -0.00024 0.00242
F11 -0.00368 0.00052 -0.00191
F12 -0.00116 -0.00011 0.00285
F13 0.00130 -0.00046 0.00188
F14 0.00311 -0.00533 0.00293
F15 0.00153 0.00176 0.00075
F16 0.00011 -0.00145 0.00056
F17 -0.00024 -0.00128 -0.00332
F18 0.00020 0.00160 -0.00301
F19 -0.00120 -0.00214 -0.00285
F20 0.00033 -0.00040 -0.00213
F21 -0.00120 -0.00051 0.00068
F22 0.00111 0.00043 0.00196
F23 -0.00119 0.00198 0.00082
F24 -0.00083 0.00060 0.00196
F25 -0.00034 -0.00011 -0.00039
F26 0.00106 0.00182 -0.00152
F27 0.00152 -0.00010 0.00127
F28 0.00174 -0.00231 -0.00463
F29 -0.00039 0.00108 -0.00275
F30 0.00258 -0.00444 0.00144
F31 -0.00097 0.00024 0.00161
F32 0.00554 0.00198 0.00411
Na1 -0.00053 -0.00001 0.00016
Na2 0.00281 -0.00163 0.00225
Sb1 0.00129 0.00419 0.00115
Sb2 -0.00426 -0.00642 -0.01076

F8 moved by -0.00383 -0.00312 -0.01416; energy -43160.169834
B1 0.03666 0.00047 -0.35422
B2 0.00016 -0.00301 0.00361
B3 0.00631 -0.00220 0.02115
B4 -0.00050 0.00176 0.00959
B5 0.00026 -0.00230 0.00508
B6 0.00172 0.00110 -0.00949
B7 0.00489 -0.00614 -0.00435
B8 -0.00112 -0.00016 -0.00708
F1 0.00011 0.00076 -0.00152
F2 -0.00012 0.00090 -0.00181
F3 -0.00006 -0.00154 -0.00284
F4 0.00188 -0.00060 -0.00755
F5 0.01621 0.03312 -0.03129
F6 -0.04598 0.00200 -0.06068
F7 0.02786 -0.02631 -0.05326
F8 -0.03324 -0.00644 0.49862
F9 -0.00510 -0.00586 -0.00817
F10 0.00033 0.00077 -0.00423
F11 0.00269 -0.00133 0.00289
F12 0.00226 -0.00127 -0.00352
F13 -0.00255 0.00052 -0.00249
F14 -0.00150 0.00207 -0.00226
F15 -0.00201 -0.00028 0.00143
F16 -0.00030 0.00087 0.00069
F17 0.00020 0.00060 0.00405
F18 -0.00036 -0.00118 0.00358
F19 0.00125 0.00273 0.00213
F20 -0.00116 0.00088 0.00290
F21 -0.00021 0.00011 -0.00146
F22 -0.00148 0.00117 -0.00045
F23 -0.00039 0.00120 -0.00149
F24 0.00130 0.00057 -0.00351
F25 -0.00012 -0.00056 0.00021
F26 -0.00091 -0.00228 0.00097
F27 -0.00028 0.00003 -0.00066
F28 -0.00130 0.00083 0.00247
F29 0.00132 -0.00026 0.00179
F30 -0.00355 0.00549 -0.00125
F31 -0.00012 0.00115 -0.00096
F32 -0.00405 -0.00155 -0.00328
Na1 -0.00043 0.00007 -0.00149
Na2 -0.00154 0.00169 -0.00150
Sb1 -0.00234 -0.00151 -0.00045
Sb2 0.00535 0.00383 0.01006

F9 moved by 0.01500 -0.00001 0.00000; energy -43160.171875
B1 -0.00053 0.00110 -0.00414
B2 0.00125 -0.00970 0.00137
B3 0.00194 0.00308 -0.00216
B4 -0.01588 0.00155 0.00200
B5 0.00071 0.00086 0.00043
B6 -0.00566 0.00592 0.00360
B7 0.00004 -0.00677 -0.00095
B8 0.00020 0.00017 0.00219
F1 0.00083 0.00658 0.00327
F2 0.00100 0.00752 -0.00589
F3 0.00245 -0.00108 0.00009
F4 -0.00406 -0.00095 0.00461
F5 -0.00035 -0.00051 0.00048
F6 0.00079 -0.00088 0.00074
F7 -0.00009 0.00014 0.00113
F8 0.00000 0.00039 0.00518
F9 -0.19367 -0.17535 -0.02066
F10 0.00221 -0.00040 -0.00027
F11 0.00234 -0.00180 0.00116
F12 0.01277 -0.00152 -0.00614
F13 0.01827 0.00283 0.00705
F14 0.00047 -0.00170 0.00042
F15 0.01282 -0.00092 -0.01126
F16 0.00427 0.00369 -0.00147
F17 0.00005 -0.00160 -0.00073
F18 0.00140 0.00045 -0.00160
F19 -0.00056 0.00147 -0.00152
F20 -0.00031 0.00108 0.00004
F21 -0.00124 -0.00033 -0.00029
F22 0.00065 0.00091 0.00128
F23 -0.00225 -0.00597 -0.00132
F24 0.00097 0.00005 -0.00129
F25 -0.00018 -0.00022 -0.00015
F26 -0.00305 -0.00201 -0.00129
F27 0.00012 0.00109 -0.00005
F28 -0.00015 -0.00061 -0.00115
F29 0.00020 0.00049 -0.00066
F30 -0.00181 0.00268 0.00057
F31 -0.00047 0.00182 -0.00035
F32 0.00012 -0.00031 0.00011
Na1 0.00305 0.00182 0.00105
Na2 0.00051 0.00006 0.00049
Sb1 -0.00043 0.00080 0.00107
Sb2 0.16130 0.16600 0.02495

F9 moved by -0.01500 0.00001 0.00000; energy -43160.171838
B1 -0.00171 0.00042 0.00702
B2 -0.00170 0.00733 -0.00403
B3 -0.00419 0.00157 0.00011
B4 0.01633 0.00086 0.00081
B5 0.00157 -0.00555 0.00156
B6 0.00801 -0.00617 -0.00616
B7 0.00216 0.00524 -0.00195
B8 -0.00260 0.00000 0.00036
F1 -0.00020 -0.00535 -0.00256
F2 -0.00092 -0.00797 0.00762
F3 -0.00307 -0.00017 -0.00082
F4 0.00359 -0.00020 -0.00298
F5 0.00054 0.00109 -0.00171
F6 -0.00041 -0.00073 -0.00222
F7 0.00103 -0.00111 -0.00133
F8 0.00082 -0.00087 -0.00591
F9 0.20014 0.18602 0.02225
F10 -0.00232 0.00094 -0.00160
F11 -0.00325 0.00096 -0.00019
F12 -0.01135 0.00011 0.00534
F13 -0.02010 -0.00297 -0.00791
F14 0.00111 -0.00149 0.00024
F15 -0.01361 0.00228 0.01375
F16 -0.00441 -0.00423 0.00268
F17 -0.00011 0.00092 0.00147
F18 -0.00155 -0.00005 0.00220
F19 0.00064 -0.00080 0.00078
F20 -0.00052 -0.00060 0.00069
F21 -0.00016 -0.00006 -0.00049
F22 -0.00101 0.00070 0.00023
F23 0.00069 0.00915 0.00062
F24 -0.00050 0.00113 -0.00025
F25 -0.00028 -0.00045 -0.00003
F26 0.00322 0.00169 0.00066
F27 0.00112 -0.00116 0.00066
F28 0.00058 -0.00085 -0.00100
F29 0.00073 0.00035 -0.00031
F30 0.00088 -0.00174 -0.00037
F31 -0.00063 -0.00043 0.00100
F32 0.00128 0.00070 0.00067
Na1 -0.00385 -0.00144 -0.00161
Na2 0.00076 0.00000 0.00024
Sb1 -0.00060 0.00189 -0.00043
Sb2 -0.16613 -0.17902 -0.02715

F9 moved by 0.00550 0.01395 0.00001; energy -43160.170686
B1 -0.00089 0.00174 -0.00666
B2 0.00153 -0.01495 0.00374
B3 0.00242 0.00358 -0.00411
B4 -0.01077 0.00470 0.00328
B5 0.00309 -0.00723 0.00159
B6 -0.00345 0.00519 0.00136
B7 0.00303 -0.01556 -0.00171
B8 -0.00210 -0.00320 0.00525
F1 0.00108 0.00982 0.00462
F2 0.00396 0.01299 -0.01127
F3 0.00241 -0.00284 0.00002
F4 -0.00382 -0.00163 0.00703
F5 -0.00044 -0.00108 0.00097
F6 0.00132 -0.00096 0.00175
F7 -0.00009 0.00019 0.00155
F8 0.00053 0.00014 0.00760
F9 -0.23159 -0.28427 -0.03199
F10 0.00154 -0.00051 -0.00062
F11 0.00186 -0.00172 0.00129
F12 0.00815 -0.00241 -0.00450
F13 0.00560 -0.00848 0.00312
F14 0.00038 -0.00181 0.00092
F15 0.00598 -0.00621 -0.00747
F16 0.00722 0.00870 -0.00358
F17 -0.00014 -0.00164 -0.00038
F18 0.00069 -0.00018 -0.00044
F19 0.00008 0.00301 -0.00181
F20 -0.00076 0.00230 0.00021
F21 -0.00073 0.00164 -0.00040
F22 -0.00083 0.00250 0.00016
F23 -0.00452 0.00853 0.00065
F24 -0.00059 0.00171 -0.00016
F25 -0.00010 -0.00004 -0.00017
F26 -0.00008 0.00482 -0.00597
F27 -0.00025 0.00192 -0.00047
F28 0.00077 -0.00086 -0.00224
F29 -0.00018 0.00154 -0.00165
F30 -0.00408 0.01254 0.00341
F31 -0.00023 0.00255 -0.00115
F32 -0.00012 -0.00067 0.00040
Na1 0.00230 0.00190 0.00105
Na2 0.00070 -0.00013 0.00052
Sb1 -0.00017 0.00034 0.00064
Sb2 0.21127 0.26397 0.03557

F9 moved by -0.00550 -0.01395 -0.00001; energy -43160.170557
B1 -0.00136 -0.00022 0.00956
B2 -0.00197 0.01260 -0.00633
B3 -0.00470 0.00106 0.00202
B4 0.01120 -0.00240 -0.00065
B5 -0.00075 0.00248 0.00042
B6 0.00577 -0.00536 -0.00385
B7 -0.00070 0.01403 -0.00128
B8 -0.00030 0.00335 -0.00271
F1 -0.00046 -0.00863 -0.00396
F2 -0.00371 -0.01323 0.01272
F3 -0.00306 0.00167 -0.00073
F4 0.00338 0.00050 -0.00543
F5 0.00063 0.00166 -0.00221
F6 -0.00094 -0.00065 -0.00322
F7 0.00103 -0.00116 -0.00175
F8 0.00030 -0.00065 -0.00831
F9 0.24992 0.30314 0.03552
F10 -0.00165 0.00103 -0.00119
F11 -0.00276 0.00087 -0.00032
F12 -0.00703 0.00100 0.00384
F13 -0.00672 0.00869 -0.00370
F14 0.00119 -0.00137 -0.00026
F15 -0.00635 0.00773 0.00961
F16 -0.00748 -0.00929 0.00485
F17 0.00006 0.00094 0.00111
F18 -0.00083 0.00059 0.00100
F19 0.00003 -0.00233 0.00108
F20 -0.00010 -0.00181 0.00057
F21 -0.00066 -0.00201 -0.00038
F22 0.00041 -0.00089 0.00132
F23 0.00299 -0.00542 -0.00136
F24 0.00105 -0.00052 -0.00139
F25 -0.00036 -0.00063 -0.00001
F26 0.00023 -0.00531 0.00547
F27 0.00145 -0.00198 0.00107
F28 -0.00034 -0.00059 0.00010
F29 0.00111 -0.00070 0.00070
F30 0.00305 -0.01131 -0.00313
F31 -0.00085 -0.00116 0.00177
F32 0.00152 0.00107 0.00039
Na1 -0.00270 -0.00130 -0.00151
Na2 0.00057 0.00021 0.00020
Sb1 -0.00082 0.00231 0.00004
Sb2 -0.22930 -0.28603 -0.03972

F9 moved by 0.00383 0.00312 0.01416; energy -43160.172564
B1 -0.00183 0.00087 -0.00812
B2 -0.00015 -0.00426 -0.00175
B3 0.00402 0.00117 -0.00855
B4 -0.00770 0.00147 0.00062
B5 0.00215 -0.00443 0.00236
B6 0.00137 -0.00007 -0.00334
B7 0.00173 -0.00808 -0.00054
B8 0.00135 0.00214 0.00053
F1 0.00077 0.00309 0.00199
F2 -0.00168 -0.00191 0.00114
F3 0.00108 -0.00071 0.00017
F4 -0.00073 0.00492 0.01215
F5 -0.00019 -0.00064 0.00122
F6 0.00199 -0.00090 0.00336
F7 -0.00001 0.00045 0.00197
F8 0.00145 0.00155 0.01003
F9 -0.10669 -0.12136 -0.05311
F10 0.00100 -0.00022 -0.00025
F11 0.00006 -0.00046 0.00083
F12 0.00451 -0.00135 -0.00322
F13 0.01016 0.00105 0.00335
F14 -0.00034 -0.00048 0.00128
F15 -0.00750 -0.00446 0.00169
F16 0.00411 0.00439 -0.00181
F17 -0.00014 -0.00055 0.00072
F18 -0.00026 -0.00055 0.00172
F19 -0.00079 0.00095 -0.00153
F20 -0.00048 0.00127 -0.00013
F21 -0.00085 0.00054 -0.00068
F22 -0.00061 0.00167 -0.00012
F23 -0.00251 0.00544 -0.00078
F24 -0.00011 0.00091 -0.00045
F25 -0.00025 -0.00030 0.00016
F26 -0.00426 -0.00697 0.00073
F27 0.00098 0.00009 0.00064
F28 -0.00059 -0.00050 -0.00002
F29 0.00049 -0.00014 0.00014
F30 -0.00216 0.00605 0.00086
F31 -0.00069 0.00114 0.00074
F32 -0.00021 -0.00014 0.00136
Na1 0.00189 0.00156 0.00213
Na2 0.00076 -0.00009 -0.00041
Sb1 -0.00011 0.00132 -0.00238
Sb2 0.10102 0.11650 0.03524

F9 moved by -0.00383 -0.00312 -0.01416; energy -43160.172559
B1 -0.00037 0.00066 0.01090
B2 -0.00031 0.00188 -0.00098
B3 -0.00646 0.00351 0.00656
B4 0.00813 0.00090 0.00206
B5 0.00019 -0.00027 -0.00034
B6 0.00096 -0.00009 0.00084
B7 0.00050 0.00651 -0.00236
B8 -0.00372 -0.00193 0.00200
F1 -0.00012 -0.00183 -0.00124
F2 0.00180 0.00141 0.00068
F3 -0.00170 -0.00050 -0.00086
F4 0.00019 -0.00634 -0.01110
F5 0.00036 0.00119 -0.00244
F6 -0.00158 -0.00071 -0.00486
F7 0.00093 -0.00139 -0.00214
F8 -0.00055 -0.00194 -0.01044
F9 0.10953 0.12475 0.05184
F10 -0.00111 0.00074 -0.00156
F11 -0.00097 -0.00038 0.00013
F12 -0.00343 -0.00004 0.00255
F13 -0.01158 -0.00106 -0.00397
F14 0.00195 -0.00274 -0.00063
F15 0.00704 0.00590 0.00041
F16 -0.00427 -0.00493 0.00302
F17 0.00007 -0.00014 0.00000
F18 0.00013 0.00096 -0.00114
F19 0.00087 -0.00029 0.00077
F20 -0.00035 -0.00078 0.00085
F21 -0.00057 -0.00093 -0.00010
F22 0.00023 -0.00006 0.00161
F23 0.00092 -0.00224 0.00012
F24 0.00056 0.00027 -0.00109
F25 -0.00021 -0.00037 -0.00034
F26 0.00443 0.00647 -0.00128
F27 0.00028 -0.00016 -0.00001
F28 0.00101 -0.00095 -0.00211
F29 0.00044 0.00098 -0.00109
F30 0.00121 -0.00504 -0.00067
F31 -0.00041 0.00025 -0.00006
F32 0.00165 0.00056 -0.00057
Na1 -0.00288 -0.00145 -0.00286
Na2 0.00051 0.00015 0.00113
Sb1 -0.00093 0.00137 0.00299
Sb2 -0.10235 -0.12194 -0.03429

F11 moved by 0.01500 -0.00001 0.00000; energy -43160.170874
B1 -0.00821 0.00054 0.00846
B2 -0.00132 0.00006 -0.00278
B3 0.00088 0.00185 0.00240
B4 0.00698 0.00013 -0.00357
B5 0.00386 -0.00016 -0.00001
B6 0.23611 -0.10585 0.13337
B7 0.00129 -0.00084 0.00034
B8 -0.00156 0.00650 0.00349
F1 0.00043 -0.00012 0.00029
F2 0.00059 -0.00092 0.00208
F3 -0.00135 0.00065 0.00085
F4 0.00044 -0.00031 -0.00139
F5 0.00180 0.00137 -0.00164
F6 0.00045 -0.00044 -0.00431
F7 0.00297 -0.00136 -0.00119
F8 0.00701 -0.00012 -0.00552
F9 0.00303 0.00171 -0.00043
F10 -0.00086 -0.00012 0.00052
F11 -0.32967 0.15681 -0.19090
F12 -0.00178 0.00192 0.00775
F13 -0.00308 0.00052 -0.00204
F14 0.00012 -0.00101 0.00026
F15 0.05803 -0.04778 -0.01538
F16 -0.00075 -0.00059 0.00029
F17 0.04279 0.00228 0.05307
F18 -0.00993 -0.01137 0.01052
F19 0.00028 -0.00344 -0.00156
F20 -0.00019 0.00066 -0.00069
F21 -0.00203 -0.00201 0.00064
F22 -0.00109 0.00073 0.00039
F23 0.00026 0.00051 -0.00031
F24 -0.00076 0.00036 0.00054
F25 -0.00050 -0.00092 0.00013
F26 0.00108 -0.00244 0.00025
F27 0.00182 -0.00102 0.00093
F28 0.00139 -0.00235 -0.00192
F29 0.00024 -0.00085 -0.00101
F30 0.00027 0.00029 -0.00021
F31 -0.00053 0.00058 0.00058
F32 -0.00035 0.00014 0.00064
Na1 -0.00097 0.00025 -0.00121
Na2 0.00103 -0.00238 -0.00093
Sb1 -0.00190 0.00485 -0.00419
Sb2 -0.00630 0.00363 0.01332

F11 moved by -0.01500 0.00001 0.00000; energy -43160.170961
B1 0.00598 0.00099 -0.00571
B2 0.00088 -0.00241 0.00014
B3 -0.00324 0.00284 -0.00441
B4 -0.00655 0.00220 0.00622
B5 -0.00159 -0.00447 0.00199
B6 -0.22036 0.09403 -0.12229
B7 0.00099 -0.00067 -0.00327
B8 -0.00084 -0.00629 -0.00104
F1 0.00020 0.00131 0.00040
F2 -0.00049 0.00041 -0.00028
F3 0.00072 -0.00186 -0.00156
F4 -0.00089 -0.00088 0.00292
F5 -0.00163 -0.00082 0.00043
F6 -0.00005 -0.00116 0.00286
F7 -0.00204 0.00041 0.00102
F8 -0.00637 -0.00036 0.00490
F9 -0.00257 -0.00105 0.00059
F10 0.00075 0.00064 -0.00234
F11 0.31405 -0.14532 0.17782
F12 0.00294 -0.00333 -0.00845
F13 0.00182 -0.00043 0.00143
F14 0.00148 -0.00221 0.00039
F15 -0.05686 0.04766 0.01721
F16 0.00056 0.00001 0.00095
F17 -0.04209 -0.00290 -0.05083
F18 0.00928 0.01236 -0.01056
F19 -0.00021 0.00415 0.00083
F20 -0.00065 -0.00018 0.00143
F21 0.00064 0.00161 -0.00142
F22 0.00071 0.00086 0.00112
F23 -0.00182 0.00267 -0.00037
F24 0.00124 0.00082 -0.00209
F25 0.00003 0.00026 -0.00032
F26 -0.00092 0.00201 -0.00082
F27 -0.00061 0.00098 -0.00033
F28 -0.00099 0.00091 -0.00019
F29 0.00072 0.00166 0.00007
F30 -0.00123 0.00069 0.00042
F31 -0.00057 0.00080 0.00007
F32 0.00178 0.00026 0.00013
Na1 -0.00077 -0.00016 0.00012
Na2 0.00025 0.00244 0.00167
Sb1 0.00098 -0.00222 0.00494
Sb2 0.00736 -0.00631 -0.01385

F11 moved by 0.00550 0.01395 0.00001; energy -43160.172650
B1 -0.00279 0.00240 0.00177
B2 0.00082 -0.00152 -0.00070
B3 -0.00087 0.00418 -0.00116
B4 0.00172 0.00217 0.00032
B5 0.00035 -0.00485 0.00435
B6 -0.01065 0.08792 -0.02954
B7 -0.00163 -0.00473 -0.00113
B8 0.00137 -0.00498 0.00050
F1 0.00006 0.00078 0.00019
F2 -0.00016 -0.00013 0.00050
F3 -0.00055 -0.00091 -0.00032
F4 -0.00033 -0.00082 0.00099
F5 0.00024 -0.00038 -0.00038
F6 0.00041 -0.00141 -0.00069
F7 0.00131 -0.00074 -0.00003
F8 0.00162 -0.00108 -0.00084
F9 -0.00003 0.00005 0.00038
F10 -0.00021 -0.00012 -0.00044
F11 0.02199 -0.10612 0.03460
F12 0.00083 -0.00066 0.00428
F13 -0.00073 -0.00053 -0.00031
F14 0.00111 -0.00237 -0.00019
F15 -0.02041 0.00067 0.00399
F16 0.00046 0.00166 0.00041
F17 0.02697 -0.01472 0.03017
F18 -0.02461 0.03207 -0.04439
F19 -0.00067 0.00226 0.00002
F20 0.00022 0.00130 0.00030
F21 -0.00040 0.00086 -0.00144
F22 0.00085 0.00246 -0.00052
F23 -0.00112 0.00269 -0.00068
F24 0.00127 0.00088 -0.00277
F25 -0.00026 0.00054 -0.00081
F26 -0.00008 0.00118 -0.00076
F27 -0.00070 0.00130 -0.00021
F28 -0.00165 0.00088 0.00011
F29 -0.00079 0.00285 -0.00024
F30 -0.00012 0.00114 0.00000
F31 -0.00071 0.00089 0.00044
F32 0.00017 -0.00034 0.00081
Na1 0.00125 0.00106 0.00059
Na2 -0.00015 -0.00160 -0.00114
Sb1 0.00453 -0.00152 0.00706
Sb2 0.00207 -0.00267 -0.00315

F11 moved by -0.00550 -0.01395 -0.00001; energy -43160.172672
B1 0.00058 -0.00089 0.00112
B2 -0.00129 -0.00083 -0.00196
B3 -0.00145 0.00048 -0.00083
B4 -0.00129 0.00018 0.00238
B5 0.00196 0.00013 -0.00230
B6 0.01223 -0.08637 0.02593
B7 0.00381 0.00320 -0.00182
B8 -0.00372 0.00512 0.00202
F1 0.00057 0.00043 0.00051
F2 0.00027 -0.00039 0.00131
F3 -0.00007 -0.00029 -0.00038
F4 -0.00014 -0.00037 0.00057
F5 -0.00005 0.00096 -0.00086
F6 -0.00003 -0.00019 -0.00081
F7 -0.00039 -0.00022 -0.00017
F8 -0.00081 0.00059 0.00011
F9 0.00048 0.00062 -0.00020
F10 0.00010 0.00064 -0.00138
F11 -0.02232 0.10375 -0.03364
F12 0.00027 -0.00073 -0.00503
F13 -0.00049 0.00058 -0.00029
F14 0.00047 -0.00082 0.00084
F15 0.01965 0.00126 -0.00168
F16 -0.00064 -0.00223 0.00082
F17 -0.02716 0.01372 -0.02935
F18 0.02498 -0.03206 0.04590
F19 0.00073 -0.00156 -0.00076
F20 -0.00105 -0.00082 0.00046
F21 -0.00101 -0.00124 0.00064
F22 -0.00119 -0.00081 0.00199
F23 -0.00048 0.00053 0.00000
F24 -0.00080 0.00030 0.00121
F25 -0.00020 -0.00121 0.00064
F26 0.00022 -0.00157 0.00016
F27 0.00194 -0.00137 0.00082
F28 0.00206 -0.00232 -0.00225
F29 0.00171 -0.00197 -0.00069
F30 -0.00080 -0.00018 0.00021
F31 -0.00039 0.00050 0.00021
F32 0.00125 0.00074 -0.00004
Na1 -0.00238 -0.00118 -0.00128
Na2 0.00141 0.00170 0.00186
Sb1 -0.00555 0.00418 -0.00638
Sb2 -0.00099 -0.00006 0.00237

F11 moved by 0.00383 0.00312 0.01416; energy -43160.171440
B1 -0.00376 0.00114 0.00572
B2 -0.00167 -0.00035 -0.00492
B3 0.00056 0.00178 -0.00491
B4 0.00590 -0.00074 -0.00931
B5 0.00443 -0.00050 -0.00133
B6 0.15824 -0.07245 0.16703
B7 0.00157 -0.00148 0.00307
B8 -0.00106 0.00180 0.00640
F1 0.00065 0.00066 0.00123
F2 0.00069 -0.00123 0.00275
F3 -0.00110 0.00197 0.00232
F4 -0.00133 -0.00027 0.00270
F5 0.00091 0.00029 -0.00102
F6 -0.00108 -0.00081 0.00085
F7 0.00216 -0.00057 -0.00025
F8 0.00251 -0.00017 -0.00401
F9 0.00128 0.00107 0.00013
F10 -0.00058 -0.00085 0.00224
F11 -0.23095 0.10981 -0.23021
F12 0.00100 0.00402 0.01485
F13 -0.00301 0.00188 0.00070
F14 0.00030 -0.00135 0.00138
F15 -0.00443 -0.00173 -0.01394
F16 -0.00025 0.00054 -0.00035
F17 0.06459 -0.00052 0.04599
F18 0.01101 -0.03981 0.02301
F19 -0.00012 -0.00165 -0.00225
F20 -0.00007 0.00077 -0.00219
F21 -0.00190 -0.00218 0.00088
F22 -0.00131 0.00030 0.00045
F23 -0.00085 0.00131 0.00009
F24 -0.00152 0.00035 0.00220
F25 -0.00045 -0.00137 0.00070
F26 0.00015 0.00010 -0.00171
F27 0.00280 -0.00167 0.00166
F28 0.00174 -0.00204 -0.00269
F29 -0.00036 0.00116 -0.00171
F30 -0.00016 0.00028 -0.00064
F31 -0.00072 0.00065 0.00135
F32 0.00006 0.00034 0.00186
Na1 -0.00128 0.00060 0.00094
Na2 0.00051 -0.00281 -0.00163
Sb1 -0.00461 0.00690 -0.00898
Sb2 0.00152 -0.00324 0.00148

F11 moved by -0.00383 -0.00312 -0.01416; energy -43160.171463
B1 0.00146 0.00038 -0.00280
B2 0.00122 -0.00201 0.00228
B3 -0.00286 0.00289 0.00295
B4 -0.00558 0.00310 0.01210
B5 -0.00216 -0.00420 0.00331
B6 -0.14549 0.06413 -0.16490
B7 0.00067 -0.00003 -0.00602
B8 -0.00134 -0.00158 -0.00389
F1 -0.00001 0.00054 -0.00053
F2 -0.00059 0.00073 -0.00096
F3 0.00049 -0.00321 -0.00305
F4 0.00086 -0.00092 -0.00115
F5 -0.00071 0.00028 -0.00021
F6 0.00143 -0.00079 -0.00233
F7 -0.00120 -0.00039 0.00005
F8 -0.00164 -0.00032 0.00327
F9 -0.00084 -0.00041 0.00007
F10 0.00049 0.00139 -0.00409
F11 0.21851 -0.10233 0.22599
F12 -0.00002 -0.00562 -0.01611
F13 0.00185 -0.00186 -0.00133
F14 0.00128 -0.00185 -0.00073
F15 0.00325 0.00372 0.01624
F16 0.00006 -0.00112 0.00159
F17 -0.06236 -0.00018 -0.04398
F18 -0.01114 0.03964 -0.02257
F19 0.00021 0.00232 0.00152
F20 -0.00077 -0.00029 0.00294
F21 0.00050 0.00182 -0.00168
F22 0.00095 0.00130 0.00106
F23 -0.00074 0.00190 -0.00077
F24 0.00200 0.00083 -0.00376
F25 -0.00001 0.00070 -0.00088
F26 -0.00001 -0.00050 0.00113
F27 -0.00158 0.00161 -0.00106
F28 -0.00131 0.00058 0.00054
F29 0.00130 -0.00034 0.00076
F30 -0.00078 0.00069 0.00085
F31 -0.00038 0.00074 -0.00070
F32 0.00134 0.00005 -0.00110
Na1 -0.00025 -0.00059 -0.00184
Na2 0.00077 0.00286 0.00236
Sb1 0.00361 -0.00424 0.00969
Sb2 -0.00047 0.00054 -0.00232

F12 moved by 0.01500 -0.00001 0.00000; energy -43160.171127
B1 -0.00275 0.00148 0.00481
B2 -0.00093 0.00403 -0.00619
B3 -0.00431 0.00139 -0.00096
B4 0.20078 -0.01605 -0.17743
B5 0.00369 -0.00596 -0.00022
B6 0.00441 -0.00153 -0.00080
B7 0.00160 -0.00047 -0.00094
B8 -0.00142 0.00116 0.00210
F1 0.00079 -0.00179 0.00055
F2 0.00342 -0.00704 0.00636
F3 0.00534 -0.02441 -0.02993
F4 0.00198 -0.00111 -0.00048
F5 0.00053 0.00039 -0.00136
F6 0.00077 -0.00078 -0.00101
F7 0.00132 -0.00128 -0.00143
F8 0.00108 -0.00031 -0.00234
F9 0.01215 0.00372 0.00033
F10 -0.00275 0.01080 -0.02720
F11 -0.00285 0.00082 0.00135
F12 -0.29641 0.02699 0.24177
F13 0.08827 -0.00453 -0.00469
F14 0.00093 -0.00137 0.00040
F15 -0.00068 0.00115 0.00255
F16 -0.00070 -0.00108 0.00107
F17 -0.00072 -0.00032 -0.00011
F18 -0.00070 0.00065 -0.00041
F19 -0.00006 -0.00057 -0.00079
F20 -0.00046 0.00021 -0.00006
F21 -0.00141 0.00037 0.00004
F22 -0.00073 0.00115 0.00054
F23 0.00233 0.00547 -0.00042
F24 -0.00084 0.00114 0.00031
F25 -0.00016 -0.00004 -0.00032
F26 0.00124 -0.00054 0.00099
F27 0.00218 -0.00068 0.00142
F28 0.00081 -0.00131 -0.00191
F29 0.00049 0.00024 -0.00062
F30 0.00003 0.00010 -0.00004
F31 -0.00126 0.00037 0.00139
F32 0.00141 0.00080 0.00178
Na1 0.00139 -0.00203 -0.00191
Na2 0.00167 -0.00028 0.00178
Sb1 -0.00005 0.00269 0.00157
Sb2 -0.01942 0.00834 -0.00963

F12 moved by -0.01500 0.00001 0.00000; energy -43160.171167
B1 0.00054 0.00002 -0.00194
B2 0.00045 -0.00640 0.00357
B3 0.00197 0.00330 -0.00098
B4 -0.19090 0.01691 0.16389
B5 -0.00139 0.00139 0.00223
B6 -0.00196 0.00127 -0.00171
B7 0.00063 -0.00109 -0.00199
B8 -0.00094 -0.00092 0.00039
F1 -0.00017 0.00301 0.00013
F2 -0.00337 0.00667 -0.00465
F3 -0.00641 0.02317 0.02907
F4 -0.00242 -0.00009 0.00198
F5 -0.00035 0.00019 0.00013
F6 -0.00041 -0.00082 -0.00050
F7 -0.00040 0.00033 0.00124
F8 -0.00025 -0.00017 0.00161
F9 -0.01198 -0.00309 -0.00006
F10 0.00211 -0.01041 0.02567
F11 0.00187 -0.00165 -0.00045
F12 0.28621 -0.02733 -0.22598
F13 -0.08610 0.00477 0.00362
F14 0.00066 -0.00184 0.00025
F15 0.00020 0.00033 -0.00036
F16 0.00049 0.00053 0.00016
F17 0.00063 -0.00036 0.00083
F18 0.00054 -0.00024 0.00099
F19 0.00014 0.00122 0.00005
F20 -0.00037 0.00028 0.00080
F21 -0.00002 -0.00083 -0.00082
F22 0.00036 0.00044 0.00096
F23 -0.00393 -0.00241 -0.00027
F24 0.00132 0.00003 -0.00187
F25 -0.00031 -0.00065 0.00015
F26 -0.00108 0.00010 -0.00154
F27 -0.00096 0.00062 -0.00082
F28 -0.00039 -0.00015 -0.00022
F29 0.00045 0.00059 -0.00033
F30 -0.00097 0.00088 0.00026
F31 0.00018 0.00102 -0.00075
F32 0.00002 -0.00040 -0.00104
Na1 -0.00279 0.00218 0.00138
Na2 -0.00042 0.00036 -0.00109
Sb1 -0.00096 -0.00003 -0.00093
Sb2 0.02051 -0.01079 0.00888

F12 moved by 0.00550 0.01395 0.00001; energy -43160.172520
B1 -0.00142 0.00187 0.00134
B2 0.00111 -0.00389 -0.00070
B3 -0.00271 0.00228 -0.00203
B4 0.06053 0.06369 -0.05073
B5 -0.00155 -0.00985 0.00074
B6 0.00020 0.00177 -0.00229
B7 0.00028 -0.00456 -0.00022
B8 -0.00119 -0.00063 0.00128
F1 -0.00023 0.00208 0.00055
F2 -0.00238 0.00218 -0.00098
F3 -0.02951 0.01144 0.03350
F4 0.00044 -0.00097 0.00037
F5 0.00000 0.00001 -0.00035
F6 0.00056 -0.00090 -0.00045
F7 0.00092 -0.00127 -0.00047
F8 0.00046 -0.00046 -0.00042
F9 0.00386 0.00018 0.00003
F10 0.01557 0.00177 -0.04631
F11 0.00113 -0.00090 0.00515
F12 -0.08036 -0.08390 0.06076
F13 0.03659 -0.01267 -0.00206
F14 0.00098 -0.00151 0.00057
F15 0.00008 0.00019 0.00114
F16 -0.00093 0.00308 -0.00106
F17 0.00028 -0.00048 0.00069
F18 -0.00003 -0.00040 0.00078
F19 0.00000 0.00071 -0.00011
F20 -0.00018 0.00080 -0.00043
F21 0.00148 0.00416 -0.00047
F22 0.00044 0.00172 0.00089
F23 0.00320 0.00774 -0.00048
F24 0.00063 0.00174 -0.00061
F25 0.00085 0.00121 -0.00034
F26 0.00057 -0.00003 -0.00006
F27 -0.00007 0.00060 -0.00016
F28 0.00002 -0.00036 -0.00080
F29 0.00037 0.00058 -0.00060
F30 -0.00070 0.00163 0.00031
F31 -0.00111 0.00129 0.00028
F32 0.00114 -0.00012 0.00143
Na1 -0.00414 0.00780 0.00375
Na2 0.00124 0.00006 0.00201
Sb1 -0.00154 -0.00218 -0.00111
Sb2 -0.00484 0.00442 -0.00242

F12 moved by -0.00550 -0.01395 -0.00001; energy -43160.172524
B1 -0.00079 -0.00036 0.00152
B2 -0.00158 0.00154 -0.00196
B3 0.00040 0.00238 0.00004
B4 -0.06135 -0.06241 0.05446
B5 0.00380 0.00525 0.00129
B6 0.00213 -0.00198 -0.00027
B7 0.00194 0.00308 -0.00273
B8 -0.00117 0.00084 0.00122
F1 0.00086 -0.00087 0.00014
F2 0.00245 -0.00268 0.00276
F3 0.02910 -0.01242 -0.03433
F4 -0.00091 -0.00021 0.00116
F5 0.00018 0.00057 -0.00088
F6 -0.00019 -0.00070 -0.00105
F7 0.00001 0.00031 0.00028
F8 0.00037 -0.00002 -0.00031
F9 -0.00346 0.00049 0.00015
F10 -0.01565 -0.00153 0.04382
F11 -0.00203 0.00005 -0.00411
F12 0.08276 0.08407 -0.06184
F13 -0.03776 0.01245 0.00136
F14 0.00061 -0.00169 0.00008
F15 -0.00050 0.00127 0.00099
F16 0.00078 -0.00372 0.00233
F17 -0.00034 -0.00021 0.00005
F18 -0.00011 0.00080 -0.00018
F19 0.00008 -0.00005 -0.00063
F20 -0.00066 -0.00032 0.00118
F21 -0.00288 -0.00451 -0.00032
F22 -0.00080 -0.00013 0.00062
F23 -0.00496 -0.00475 -0.00020
F24 -0.00014 -0.00057 -0.00096
F25 -0.00131 -0.00189 0.00016
F26 -0.00043 -0.00039 -0.00052
F27 0.00131 -0.00067 0.00077
F28 0.00039 -0.00109 -0.00133
F29 0.00056 0.00025 -0.00035
F30 -0.00023 -0.00067 -0.00011
F31 0.00002 0.00009 0.00038
F32 0.00029 0.00052 -0.00066
Na1 0.00268 -0.00785 -0.00432
Na2 0.00002 0.00001 -0.00132
Sb1 0.00050 0.00483 0.00173
Sb2 0.00602 -0.00718 0.00184

F12 moved by 0.00383 0.00312 0.01416; energy -43160.171668
B1 0.00045 -0.00024 -0.00413
B2 -0.00082 -0.00203 0.00025
B3 -0.00487 0.00064 -0.00236
B4 -0.08962 0.02580 0.19395
B5 -0.00089 -0.00308 0.00475
B6 -0.00652 0.00404 -0.00960
B7 0.00166 0.00073 -0.00268
B8 -0.00070 -0.00058 -0.00170
F1 -0.00034 0.00136 -0.00026
F2 0.00121 -0.00120 -0.00033
F3 -0.03845 0.03491 0.03131
F4 0.00057 -0.00050 -0.00098
F5 -0.00040 0.00011 0.00069
F6 0.00095 -0.00065 0.00070
F7 -0.00066 0.00070 0.00198
F8 -0.00039 -0.00015 0.00268
F9 -0.00229 -0.00121 -0.00087
F10 -0.03073 -0.02602 0.03974
F11 0.00726 0.00148 0.01500
F12 0.14714 -0.03953 -0.26509
F13 0.01022 -0.00166 -0.01446
F14 0.00120 -0.00121 0.00048
F15 0.00151 -0.00052 0.00047
F16 0.00032 -0.00254 0.00098
F17 0.00234 0.00042 0.00330
F18 0.00087 -0.00200 0.00369
F19 0.00022 0.00125 0.00062
F20 -0.00055 -0.00001 0.00153
F21 0.00035 0.00132 -0.00176
F22 -0.00045 0.00093 -0.00011
F23 0.00034 0.00268 -0.00150
F24 0.00143 0.00053 -0.00250
F25 -0.00062 -0.00117 0.00065
F26 -0.00033 -0.00057 0.00013
F27 0.00048 0.00000 0.00011
F28 -0.00100 0.00031 0.00119
F29 0.00069 0.00045 0.00043
F30 -0.00067 0.00031 0.00003
F31 0.00021 0.00032 0.00013
F32 0.00332 0.00135 0.00198
Na1 -0.00215 0.00332 0.00365
Na2 -0.00037 0.00054 -0.00356
Sb1 -0.00131 -0.00047 -0.00425
Sb2 0.00139 0.00178 0.00569

F12 moved by -0.00383 -0.00312 -0.01416; energy -43160.171660
B1 -0.00268 0.00175 0.00700
B2 0.00035 -0.00028 -0.00296
B3 0.00256 0.00402 0.00031
B4 0.09987 -0.02354 -0.19766
B5 0.00321 -0.00162 -0.00273
B6 0.00873 -0.00415 0.00700
B7 0.00057 -0.00224 -0.00023
B8 -0.00167 0.00078 0.00423
F1 0.00098 -0.00018 0.00096
F2 -0.00111 0.00066 0.00216
F3 0.03886 -0.03690 -0.03238
F4 -0.00105 -0.00068 0.00255
F5 0.00059 0.00047 -0.00192
F6 -0.00057 -0.00096 -0.00218
F7 0.00159 -0.00165 -0.00217
F8 0.00122 -0.00033 -0.00341
F9 0.00274 0.00187 0.00101
F10 0.03144 0.02727 -0.04208
F11 -0.00794 -0.00214 -0.01345
F12 -0.15690 0.03785 0.27111
F13 -0.01224 0.00177 0.01375
F14 0.00039 -0.00199 0.00018
F15 -0.00189 0.00195 0.00163
F16 -0.00050 0.00194 0.00025
F17 -0.00237 -0.00110 -0.00254
F18 -0.00101 0.00238 -0.00307
F19 -0.00015 -0.00058 -0.00137
F20 -0.00028 0.00050 -0.00079
F21 -0.00177 -0.00171 0.00097
F22 0.00007 0.00068 0.00159
F23 -0.00194 0.00054 0.00083
F24 -0.00096 0.00064 0.00096
F25 0.00015 0.00049 -0.00083
F26 0.00047 0.00017 -0.00074
F27 0.00078 -0.00008 0.00052
F28 0.00142 -0.00176 -0.00332
F29 0.00025 0.00039 -0.00138
F30 -0.00027 0.00065 0.00017
F31 -0.00131 0.00106 0.00055
F32 -0.00192 -0.00095 -0.00123
Na1 0.00067 -0.00317 -0.00424
Na2 0.00164 -0.00048 0.00427
Sb1 0.00028 0.00316 0.00485
Sb2 -0.00029 -0.00457 -0.00621

F13 moved by 0.01500 -0.00001 0.00000; energy -43160.172010
B1 0.00100 -0.00090 -0.00213
B2 -0.00269 0.00231 0.00014
B3 -0.01101 0.00164 0.00457
B4 -0.01845 -0.00896 -0.02947
B5 -0.00114 0.00534 0.00427
B6 0.00973 -0.00498 -0.00542
B7 0.00256 -0.00182 -0.00262
B8 0.00149 0.00591 -0.00781
F1 -0.00097 -0.00180 -0.00223
F2 0.00182 -0.00147 0.00070
F3 0.01991 0.04046 0.03072
F4 0.01066 -0.00555 -0.01118
F5 -0.00050 0.00054 0.00035
F6 0.00068 -0.00060 -0.00158
F7 -0.00115 0.00084 0.00167
F8 0.00031 0.00007 0.00163
F9 0.01979 -0.00071 0.00681
F10 0.03355 -0.02068 0.04811
F11 -0.00291 0.00043 -0.00162
F12 0.08608 0.00475 -0.01299
F13 -0.17432 0.02043 -0.05496
F14 0.00272 -0.00269 -0.00055
F15 -0.00710 0.00382 0.01117
F16 -0.00319 0.00006 0.00064
F17 -0.00051 0.00111 0.00226
F18 -0.00098 -0.00024 0.00250
F19 -0.00002 -0.00178 0.00183
F20 -0.00063 0.00031 0.00137
F21 -0.00058 -0.00358 -0.00144
F22 -0.00039 0.00006 0.00033
F23 0.00886 -0.00381 -0.00292
F24 0.00164 -0.00050 -0.00267
F25 -0.00073 -0.00105 0.00058
F26 0.00397 -0.00510 0.01144
F27 0.00030 0.00000 0.00000
F28 -0.00263 0.00085 0.00332
F29 0.00168 -0.00148 0.00193
F30 -0.00095 0.00147 0.00048
F31 0.00102 -0.00067 0.00005
F32 0.00547 0.00213 0.00062
Na1 -0.00522 0.00267 0.00249
Na2 -0.00061 0.00088 -0.00451
Sb1 -0.00011 -0.00219 -0.00487
Sb2 0.02352 -0.02555 0.00892

F13 moved by -0.01500 0.00001 0.00000; energy -43160.171988
B1 -0.00321 0.00241 0.00501
B2 0.00225 -0.00470 -0.00280
B3 0.00865 0.00305 -0.00654
B4 0.01125 0.01016 0.02863
B5 0.00344 -0.01004 -0.00227
B6 -0.00740 0.00478 0.00295
B7 -0.00031 0.00032 -0.00030
B8 -0.00388 -0.00572 0.01036
F1 0.00161 0.00301 0.00293
F2 -0.00172 0.00098 0.00109
F3 -0.02033 -0.04208 -0.03174
F4 -0.01087 0.00416 0.01244
F5 0.00068 0.00004 -0.00159
F6 -0.00031 -0.00100 0.00006
F7 0.00208 -0.00180 -0.00187
F8 0.00052 -0.00055 -0.00236
F9 -0.01856 0.00116 -0.00626
F10 -0.03399 0.02160 -0.05098
F11 0.00200 -0.00126 0.00258
F12 -0.08830 -0.00647 0.01279
F13 0.18130 -0.01625 0.05757
F14 -0.00112 -0.00053 0.00120
F15 0.00657 -0.00231 -0.00914
F16 0.00298 -0.00065 0.00061
F17 0.00044 -0.00180 -0.00154
F18 0.00084 0.00066 -0.00193
F19 0.00010 0.00245 -0.00258
F20 -0.00021 0.00018 -0.00063
F21 -0.00082 0.00319 0.00066
F22 0.00000 0.00154 0.00116
F23 -0.01055 0.00706 0.00225
F24 -0.00118 0.00168 0.00114
F25 0.00027 0.00038 -0.00075
F26 -0.00383 0.00471 -0.01208
F27 0.00093 -0.00007 0.00061
F28 0.00306 -0.00231 -0.00547
F29 -0.00074 0.00232 -0.00289
F30 0.00000 -0.00050 -0.00027
F31 -0.00212 0.00206 0.00061
F32 -0.00404 -0.00173 0.00015
Na1 0.00396 -0.00284 -0.00327
Na2 0.00188 -0.00081 0.00525
Sb1 -0.00091 0.00487 0.00551
Sb2 -0.02036 0.02062 -0.00838

F13 moved by 0.00550 0.01395 0.00001; energy -43160.172275
B1 -0.00085 0.00195 0.00105
B2 -0.00087 -0.00376 -0.00125
B3 -0.00379 0.00316 -0.00023
B4 0.02647 0.05537 0.00608
B5 0.00324 -0.01079 0.00118
B6 0.00176 0.00081 -0.00459
B7 0.00079 -0.00447 -0.00204
B8 -0.00245 -0.00314 0.00437
F1 0.00042 0.00194 0.00098
F2 0.00049 0.00034 0.00065
F3 0.03600 0.03130 0.03608
F4 0.00119 -0.00264 -0.00011
F5 -0.00015 -0.00026 -0.00035
F6 0.00034 -0.00092 -0.00088
F7 0.00042 -0.00093 -0.00019
F8 0.00047 -0.00042 -0.00008
F9 0.01007 -0.00965 0.00495
F10 -0.01164 -0.00700 -0.00850
F11 -0.00093 -0.00085 0.00159
F12 0.02817 -0.00935 -0.00320
F13 -0.04791 -0.13211 -0.01116
F14 0.00143 -0.00222 0.00036
F15 -0.00054 -0.00211 0.00312
F16 -0.00005 0.00066 0.00042
F17 0.00013 -0.00029 0.00102
F18 -0.00017 -0.00057 0.00143
F19 0.00028 0.00156 -0.00094
F20 -0.00042 0.00072 0.00056
F21 -0.00120 0.00200 -0.00032
F22 -0.00067 0.00206 0.00030
F23 -0.00611 0.00613 0.00078
F24 -0.00029 0.00289 -0.00078
F25 0.00063 0.00093 -0.00034
F26 -0.00214 0.00215 -0.00677
F27 0.00055 0.00112 -0.00019
F28 0.00072 -0.00063 -0.00163
F29 -0.00002 0.00142 -0.00133
F30 -0.00028 0.00205 0.00077
F31 -0.00057 0.00107 0.00023
F32 0.00162 -0.00001 0.00057
Na1 -0.00100 0.00003 -0.00026
Na2 0.00091 0.00003 0.00061
Sb1 -0.00206 -0.00305 -0.00016
Sb2 -0.03195 0.07540 -0.02186

F13 moved by -0.00550 -0.01395 -0.00001; energy -43160.172272
B1 -0.00139 -0.00044 0.00184
B2 0.00036 0.00138 -0.00142
B3 0.00149 0.00150 -0.00179
B4 -0.02880 -0.05305 -0.00488
B5 -0.00088 0.00603 0.00081
B6 0.00059 -0.00099 0.00207
B7 0.00142 0.00289 -0.00091
B8 0.00007 0.00334 -0.00182
F1 0.00022 -0.00070 -0.00026
F2 -0.00037 -0.00086 0.00116
F3 -0.03786 -0.03345 -0.03817
F4 -0.00171 0.00148 0.00169
F5 0.00034 0.00084 -0.00089
F6 0.00004 -0.00068 -0.00061
F7 0.00052 -0.00003 -0.00001
F8 0.00037 -0.00007 -0.00066
F9 -0.00939 0.01033 -0.00471
F10 0.01188 0.00726 0.00706
F11 0.00000 0.00000 -0.00063
F12 -0.02710 0.00824 0.00253
F13 0.04862 0.13333 0.01236
F14 0.00014 -0.00096 0.00030
F15 0.00009 0.00356 -0.00108
F16 -0.00011 -0.00123 0.00080
F17 -0.00020 -0.00040 -0.00030
F18 0.00002 0.00098 -0.00085
F19 -0.00020 -0.00090 0.00018
F20 -0.00041 -0.00023 0.00019
F21 -0.00024 -0.00237 -0.00046
F22 0.00030 -0.00044 0.00120
F23 0.00450 -0.00290 -0.00145
F24 0.00074 -0.00167 -0.00078
F25 -0.00110 -0.00162 0.00016
F26 0.00228 -0.00256 0.00617
F27 0.00071 -0.00117 0.00081
F28 -0.00028 -0.00084 -0.00053
F29 0.00095 -0.00059 0.00038
F30 -0.00064 -0.00106 -0.00055
F31 -0.00051 0.00031 0.00043
F32 -0.00020 0.00041 0.00021
Na1 -0.00026 -0.00013 -0.00048
Na2 0.00036 0.00004 0.00008
Sb1 0.00104 0.00572 0.00086
Sb2 0.03461 -0.07833 0.02189

F13 moved by 0.00383 0.00312 0.01416; energy -43160.172314
B1 0.00020 -0.00093 -0.00372
B2 -0.00184 0.00067 0.00076
B3 -0.00480 0.00096 -0.00147
B4 -0.02863 0.00672 0.02556
B5 -0.00081 0.00202 0.00483
B6 0.00894 -0.00459 -0.01143
B7 0.00191 -0.00149 -0.00295
B8 0.00001 0.00264 -0.00441
F1 -0.00074 -0.00102 -0.00182
F2 0.00106 -0.00056 -0.00012
F3 0.03879 0.04613 0.02913
F4 -0.00392 0.00279 -0.00031
F5 -0.00028 0.00048 0.00058
F6 0.00077 -0.00062 0.00003
F7 -0.00071 0.00077 0.00192
F8 0.00023 0.00002 0.00221
F9 0.01298 -0.00144 0.00392
F10 0.04414 -0.02312 0.04032
F11 -0.00265 0.00028 0.00169
F12 0.01823 -0.00185 -0.01614
F13 -0.09264 -0.01661 -0.11385
F14 0.00114 -0.00106 0.00034
F15 0.00054 -0.00290 0.02329
F16 -0.00140 -0.00047 0.00054
F17 0.00015 0.00169 0.00347
F18 -0.00114 -0.00134 0.00424
F19 0.00013 -0.00037 0.00116
F20 -0.00058 0.00026 0.00160
F21 -0.00068 -0.00186 -0.00153
F22 -0.00039 0.00057 0.00017
F23 0.00591 -0.00232 -0.00228
F24 0.00172 -0.00002 -0.00295
F25 -0.00046 -0.00083 0.00053
F26 0.00127 -0.00254 0.00469
F27 0.00026 -0.00017 -0.00010
F28 -0.00171 0.00046 0.00244
F29 0.00116 -0.00043 0.00110
F30 -0.00058 0.00130 0.00042
F31 0.00077 -0.00034 -0.00003
F32 0.00319 0.00124 0.00113
Na1 -0.00241 0.00043 0.00109
Na2 -0.00041 0.00062 -0.00418
Sb1 -0.00091 -0.00169 -0.00539
Sb2 0.00418 -0.00153 0.01545

F13 moved by -0.00383 -0.00312 -0.01416; energy -43160.172306
B1 -0.00245 0.00245 0.00662
B2 0.00138 -0.00302 -0.00346
B3 0.00253 0.00370 -0.00057
B4 0.02486 -0.00510 -0.02527
B5 0.00316 -0.00674 -0.00284
B6 -0.00643 0.00429 0.00882
B7 0.00033 -0.00005 0.00003
B8 -0.00242 -0.00248 0.00702
F1 0.00139 0.00222 0.00252
F2 -0.00095 0.00003 0.00195
F3 -0.04061 -0.04874 -0.03039
F4 0.00351 -0.00398 0.00187
F5 0.00047 0.00010 -0.00182
F6 -0.00040 -0.00099 -0.00151
F7 0.00165 -0.00173 -0.00212
F8 0.00061 -0.00051 -0.00297
F9 -0.01214 0.00199 -0.00370
F10 -0.04563 0.02449 -0.04313
F11 0.00168 -0.00110 -0.00071
F12 -0.01648 0.00051 0.01561
F13 0.09671 0.01827 0.11591
F14 0.00043 -0.00213 0.00032
F15 -0.00086 0.00412 -0.02019
F16 0.00123 -0.00011 0.00069
F17 -0.00023 -0.00235 -0.00271
F18 0.00095 0.00174 -0.00362
F19 -0.00006 0.00105 -0.00193
F20 -0.00026 0.00023 -0.00087
F21 -0.00074 0.00148 0.00076
F22 0.00000 0.00104 0.00132
F23 -0.00755 0.00557 0.00162
F24 -0.00128 0.00120 0.00143
F25 -0.00001 0.00015 -0.00071
F26 -0.00117 0.00218 -0.00543
F27 0.00099 0.00009 0.00072
F28 0.00217 -0.00195 -0.00462
F29 -0.00024 0.00129 -0.00208
F30 -0.00035 -0.00032 -0.00021
F31 -0.00187 0.00174 0.00069
F32 -0.00178 -0.00084 -0.00034
Na1 0.00115 -0.00054 -0.00183
Na2 0.00168 -0.00056 0.00492
Sb1 -0.00012 0.00442 0.00604
Sb2 -0.00286 -0.00118 -0.01590

F14 moved by 0.01500 -0.00001 0.00000; energy -43160.172450
B1 -0.01515 -0.00244 -0.00291
B2 -0.00892 -0.00458 -0.00455
B3 0.07541 -0.02309 -0.00373
B4 -0.00208 0.00021 -0.00035
B5 0.00512 -0.00402 -0.00182
B6 0.00100 -0.00271 0.00201
B7 0.00064 -0.00087 -0.00099
B8 -0.00666 0.00252 0.00629
F1 0.00324 0.00293 0.00128
F2 0.00119 -0.00054 0.00224
F3 0.00054 0.00084 0.00062
F4 0.02500 -0.04851 -0.02961
F5 0.00698 0.00483 -0.00165
F6 0.01484 -0.03235 0.02849
F7 0.00356 -0.00170 -0.00017
F8 0.00205 0.00020 0.00155
F9 -0.00008 0.00003 -0.00097
F10 0.00033 -0.00003 -0.00036
F11 -0.00115 0.00020 0.00001
F12 0.00068 -0.00055 0.00003
F13 0.00130 -0.00004 -0.00044
F14 -0.11850 0.07413 0.00365
F15 0.00124 -0.00020 -0.00133
F16 0.00045 0.00015 0.00030
F17 -0.00012 0.00020 -0.00041
F18 -0.00019 0.00197 -0.00461
F19 0.00017 -0.00098 -0.00204
F20 -0.00039 0.00014 -0.00004
F21 -0.00163 -0.00014 -0.00027
F22 -0.00027 0.00101 0.00127
F23 -0.00292 0.00299 0.00129
F24 0.00015 -0.00057 0.00331
F25 -0.00172 -0.00385 -0.00076
F26 0.00044 0.00090 -0.00259
F27 0.01044 -0.00970 0.00701
F28 0.00607 -0.00739 -0.01110
F29 0.00153 -0.00035 -0.00065
F30 -0.00024 0.00024 0.00009
F31 0.00259 0.00381 0.00000
F32 -0.00771 0.03428 -0.00018
Na1 -0.00034 0.00041 -0.00079
Na2 0.00070 0.00035 0.00063
Sb1 0.00461 0.01498 0.00028
Sb2 -0.00221 -0.00275 0.01192

F14 moved by -0.01500 0.00001 0.00000; energy -43160.172432
B1 0.01265 0.00380 0.00578
B2 0.00827 0.00227 0.00179
B3 -0.07749 0.02869 0.00154
B4 0.00258 0.00212 0.00304
B5 -0.00273 -0.00075 0.00378
B6 0.00138 0.00244 -0.00454
B7 0.00160 -0.00065 -0.00193
B8 0.00415 -0.00224 -0.00366
F1 -0.00260 -0.00173 -0.00053
F2 -0.00105 -0.00003 -0.00039
F3 -0.00118 -0.00201 -0.00131
F4 -0.02538 0.04820 0.03160
F5 -0.00670 -0.00412 0.00035
F6 -0.01395 0.03100 -0.03010
F7 -0.00257 0.00073 -0.00004
F8 -0.00118 -0.00067 -0.00228
F9 0.00056 0.00065 0.00115
F10 -0.00046 0.00054 -0.00146
F11 0.00021 -0.00103 0.00095
F12 0.00041 -0.00083 -0.00069
F13 -0.00254 0.00010 -0.00018
F14 0.11891 -0.07846 -0.00288
F15 -0.00166 0.00166 0.00346
F16 -0.00064 -0.00072 0.00093
F17 0.00004 -0.00086 0.00115
F18 -0.00001 -0.00152 0.00513
F19 -0.00009 0.00160 0.00125
F20 -0.00045 0.00035 0.00077
F21 0.00021 -0.00025 -0.00050
F22 -0.00011 0.00061 0.00023
F23 0.00129 0.00026 -0.00204
F24 0.00032 0.00170 -0.00473
F25 0.00121 0.00309 0.00056
F26 -0.00027 -0.00129 0.00196
F27 -0.00897 0.00937 -0.00621
F28 -0.00551 0.00576 0.00869
F29 -0.00055 0.00116 -0.00030
F30 -0.00069 0.00072 0.00012
F31 -0.00367 -0.00248 0.00066
F32 0.00874 -0.03418 0.00102
Na1 -0.00091 -0.00051 0.00004
Na2 0.00061 -0.00024 0.00007
Sb1 -0.00493 -0.01234 0.00017
Sb2 0.00318 0.00007 -0.01244

F14 moved by 0.00550 0.01395 0.00001; energy -43160.170703
B1 0.01217 0.00787 0.00436
B2 -0.00270 -0.00661 0.00309
B3 -0.01994 0.25993 -0.00897
B4 -0.00125 0.00132 -0.00014
B5 0.00086 -0.00074 0.00853
B6 0.00251 0.00455 -0.00229
B7 0.00224 -0.00079 -0.00137
B8 0.00132 -0.00176 -0.00029
F1 0.00129 0.00104 -0.00079
F2 0.00013 0.00260 -0.00042
F3 -0.00006 -0.00207 -0.00050
F4 -0.03122 0.01709 0.02154
F5 -0.00273 -0.00434 0.00096
F6 -0.02931 0.01437 -0.02752
F7 -0.00244 0.00019 -0.00018
F8 -0.00134 -0.00101 -0.00248
F9 0.00002 0.00004 0.00088
F10 0.00110 0.00127 -0.00038
F11 -0.00015 -0.00120 0.00063
F12 0.00082 -0.00064 0.00013
F13 -0.00091 -0.00023 0.00050
F14 0.03209 -0.39189 0.02100
F15 -0.00109 0.00077 0.00225
F16 -0.00062 -0.00074 0.00079
F17 -0.00018 -0.00211 -0.00057
F18 -0.00115 -0.00330 0.00315
F19 -0.00007 0.00089 -0.00004
F20 -0.00051 0.00054 0.00056
F21 -0.00039 0.00029 -0.00203
F22 -0.00081 0.00065 -0.00063
F23 -0.00030 -0.00162 -0.00117
F24 -0.00179 0.00163 -0.00496
F25 -0.00767 0.00798 0.00314
F26 0.00015 -0.00055 0.00068
F27 -0.00094 0.00304 -0.00126
F28 -0.00214 0.00149 0.00239
F29 -0.00017 0.00162 -0.00089
F30 -0.00084 0.00086 0.00003
F31 0.00416 0.00656 -0.00077
F32 0.02432 0.09028 -0.00361
Na1 -0.00092 -0.00085 0.00000
Na2 -0.00237 -0.00434 0.00179
Sb1 0.02950 -0.00496 -0.00757
Sb2 0.00136 0.00284 -0.00764

F14 moved by -0.00550 -0.01395 -0.00001; energy -43160.170841
B1 -0.01441 -0.00632 -0.00146
B2 0.00240 0.00424 -0.00580
B3 0.00953 -0.23261 0.00565
B4 0.00169 0.00108 0.00277
B5 0.00142 -0.00402 -0.00656
B6 -0.00011 -0.00470 -0.00028
B7 -0.00002 -0.00073 -0.00154
B8 -0.00364 0.00194 0.00280
F1 -0.00070 0.00017 0.00150
F2 -0.00005 -0.00311 0.00225
F3 -0.00057 0.00084 -0.00020
F4 0.03041 -0.01851 -0.01990
F5 0.00287 0.00490 -0.00219
F6 0.02937 -0.01617 0.02583
F7 0.00339 -0.00117 -0.00002
F8 0.00218 0.00052 0.00173
F9 0.00045 0.00063 -0.00070
F10 -0.00119 -0.00077 -0.00141
F11 -0.00077 0.00035 0.00034
F12 0.00028 -0.00075 -0.00078
F13 -0.00031 0.00028 -0.00111
F14 -0.02240 0.36359 -0.01872
F15 0.00065 0.00069 -0.00010
F16 0.00044 0.00017 0.00044
F17 0.00010 0.00140 0.00129
F18 0.00097 0.00370 -0.00248
F19 0.00014 -0.00022 -0.00070
F20 -0.00032 -0.00005 0.00017
F21 -0.00101 -0.00068 0.00128
F22 0.00043 0.00096 0.00213
F23 -0.00129 0.00485 0.00039
F24 0.00230 -0.00044 0.00345
F25 0.00746 -0.00897 -0.00346
F26 -0.00001 0.00014 -0.00126
F27 0.00205 -0.00298 0.00180
F28 0.00252 -0.00288 -0.00445
F29 0.00108 -0.00078 -0.00008
F30 -0.00009 0.00010 0.00017
F31 -0.00547 -0.00535 0.00146
F32 -0.02195 -0.08613 0.00426
Na1 -0.00032 0.00074 -0.00076
Na2 0.00361 0.00441 -0.00103
Sb1 -0.03071 0.00712 0.00826
Sb2 -0.00037 -0.00551 0.00699

F14 moved by 0.00383 0.00312 0.01416; energy -43160.172640
B1 -0.01095 0.00035 -0.00115
B2 -0.00034 -0.00145 0.00179
B3 0.01039 0.03597 0.05688
B4 0.00002 0.00051 0.00154
B5 -0.00073 0.00382 -0.00130
B6 0.00456 0.00304 -0.00554
B7 0.00012 -0.00049 -0.00366
B8 -0.00096 0.00075 -0.00050
F1 -0.00003 0.00004 -0.00046
F2 0.00001 0.00042 0.00009
F3 -0.00016 -0.00092 -0.00078
F4 -0.02647 0.02570 0.00438
F5 0.00213 0.00096 -0.00061
F6 0.02358 -0.03820 0.01939
F7 0.00303 -0.00184 -0.00091
F8 0.00154 -0.00020 0.00173
F9 0.00021 0.00078 0.00088
F10 0.00011 0.00067 -0.00137
F11 -0.00058 -0.00098 0.00161
F12 0.00070 -0.00043 -0.00009
F13 -0.00118 0.00032 0.00000
F14 -0.01043 -0.05281 -0.08328
F15 -0.00237 0.00186 0.00412
F16 -0.00020 -0.00054 0.00124
F17 -0.00053 -0.00102 0.00043
F18 -0.00588 -0.00072 0.00847
F19 0.00004 0.00007 0.00018
F20 -0.00036 0.00022 0.00149
F21 -0.00107 -0.00140 -0.00005
F22 0.00114 0.00001 0.00226
F23 0.00056 -0.00031 0.01227
F24 0.00316 -0.00164 -0.00080
F25 -0.00306 0.00229 0.00001
F26 0.00015 -0.00067 0.00112
F27 -0.00047 0.00108 -0.00064
F28 0.00017 -0.00090 -0.00115
F29 0.00054 0.00019 -0.00009
F30 -0.00026 0.00041 0.00052
F31 0.00098 0.00244 -0.00109
F32 0.00488 0.02570 -0.01638
Na1 -0.00063 -0.00003 -0.00153
Na2 -0.00024 -0.00073 0.00121
Sb1 0.00478 0.00009 0.00717
Sb2 0.00411 -0.00248 -0.00745

F14 moved by -0.00383 -0.00312 -0.01416; energy -43160.172630
B1 0.00861 0.00113 0.00402
B2 -0.00010 -0.00085 -0.00449
B3 -0.01241 -0.03348 -0.05916
B4 0.00045 0.00182 0.00115
B5 0.00305 -0.00843 0.00330
B6 -0.00222 -0.00334 0.00305
B7 0.00209 -0.00102 0.00073
B8 -0.00142 -0.00052 0.00302
F1 0.00067 0.00116 0.00116
F2 0.00009 -0.00096 0.00172
F3 -0.00047 -0.00027 0.00008
F4 0.02579 -0.02682 -0.00320
F5 -0.00194 -0.00035 -0.00063
F6 -0.02343 0.03728 -0.02097
F7 -0.00208 0.00087 0.00071
F8 -0.00069 -0.00028 -0.00246
F9 0.00025 -0.00010 -0.00072
F10 -0.00023 -0.00015 -0.00045
F11 -0.00036 0.00016 -0.00066
F12 0.00040 -0.00095 -0.00058
F13 -0.00006 -0.00025 -0.00062
F14 0.01243 0.05145 0.08450
F15 0.00197 -0.00041 -0.00200
F16 0.00002 -0.00003 -0.00001
F17 0.00047 0.00036 0.00031
F18 0.00592 0.00115 -0.00824
F19 0.00004 0.00059 -0.00093
F20 -0.00047 0.00026 -0.00075
F21 -0.00035 0.00098 -0.00072
F22 -0.00149 0.00158 -0.00075
F23 -0.00208 0.00350 -0.01233
F24 -0.00264 0.00275 -0.00067
F25 0.00266 -0.00306 -0.00021
F26 0.00000 0.00026 -0.00171
F27 0.00171 -0.00115 0.00126
F28 0.00026 -0.00057 -0.00099
F29 0.00040 0.00063 -0.00085
F30 -0.00067 0.00055 -0.00031
F31 -0.00211 -0.00109 0.00177
F32 -0.00361 -0.02563 0.01685
Na1 -0.00061 -0.00008 0.00078
Na2 0.00153 0.00082 -0.00050
Sb1 -0.00624 0.00267 -0.00643
Sb2 -0.00309 -0.00023 0.00691

F15 moved by 0.01500 -0.00001 0.00000; energy -43160.172088
B1 -0.00191 -0.00042 0.00049
B2 0.00050 0.00128 0.00255
B3 -0.00712 0.00537 0.00819
B4 0.00509 0.00060 0.00151
B5 -0.00207 0.00391 0.00025
B6 0.06496 -0.01278 -0.01202
B7 0.00183 -0.00288 -0.00458
B8 0.00127 0.00804 -0.00596
F1 -0.00072 -0.00281 -0.00243
F2 0.00017 0.00010 -0.00018
F3 -0.00171 -0.00070 -0.00125
F4 0.00495 0.00025 -0.00984
F5 0.00002 0.00075 -0.00052
F6 0.00106 -0.00105 -0.00346
F7 -0.00025 -0.00027 -0.00036
F8 0.00238 0.00057 0.00082
F9 0.01369 0.00180 -0.01177
F10 -0.00079 0.00076 -0.00191
F11 0.05618 -0.04381 -0.00921
F12 0.00012 -0.00021 0.00147
F13 -0.00743 0.00240 0.00184
F14 0.00224 -0.00311 -0.00203
F15 -0.16464 0.05865 0.09028
F16 0.00018 0.00310 0.00271
F17 -0.01112 -0.01220 -0.01422
F18 0.02737 0.01389 -0.05544
F19 -0.00036 -0.00191 0.00059
F20 -0.00078 0.00039 0.00205
F21 -0.00023 -0.00185 0.00001
F22 0.00100 -0.00008 0.00217
F23 0.00497 -0.00317 -0.00089
F24 0.00175 -0.00007 -0.00306
F25 -0.00060 0.00040 -0.00100
F26 0.00609 -0.01145 0.00321
F27 -0.00222 0.00162 -0.00135
F28 -0.00185 -0.00096 0.00184
F29 0.00166 -0.00206 0.00138
F30 -0.00120 0.00196 0.00109
F31 0.00005 0.00026 -0.00102
F32 0.00242 0.00025 -0.00142
Na1 -0.00544 0.00007 -0.00354
Na2 0.00065 0.00145 0.00194
Sb1 0.00732 -0.00465 0.01008
Sb2 0.00252 -0.00147 0.01291

F15 moved by -0.01500 0.00001 0.00000; energy -43160.172066
B1 -0.00029 0.00191 0.00236
B2 -0.00096 -0.00363 -0.00521
B3 0.00480 -0.00071 -0.01020
B4 -0.00470 0.00173 0.00116
B5 0.00437 -0.00861 0.00175
B6 -0.06791 0.01669 0.01548
B7 0.00040 0.00134 0.00165
B8 -0.00356 -0.00778 0.00841
F1 0.00136 0.00401 0.00313
F2 -0.00006 -0.00061 0.00198
F3 0.00109 -0.00049 0.00055
F4 -0.00542 -0.00144 0.01138
F5 0.00016 -0.00017 -0.00071
F6 -0.00068 -0.00056 0.00198
F7 0.00117 -0.00068 0.00016
F8 -0.00151 -0.00104 -0.00153
F9 -0.01275 -0.00107 0.01141
F10 0.00070 -0.00024 0.00010
F11 -0.05872 0.04458 0.01053
F12 0.00100 -0.00118 -0.00215
F13 0.00624 -0.00231 -0.00231
F14 -0.00066 -0.00009 0.00269
F15 0.16997 -0.06184 -0.09475
F16 -0.00039 -0.00371 -0.00149
F17 0.01137 0.01104 0.01437
F18 -0.02787 -0.01377 0.05727
F19 0.00041 0.00257 -0.00134
F20 -0.00006 0.00010 -0.00131
F21 -0.00118 0.00146 -0.00079
F22 -0.00136 0.00169 -0.00068
F23 -0.00661 0.00641 0.00022
F24 -0.00129 0.00125 0.00152
F25 0.00013 -0.00108 0.00083
F26 -0.00567 0.01067 -0.00374
F27 0.00346 -0.00169 0.00196
F28 0.00225 -0.00048 -0.00398
F29 -0.00072 0.00287 -0.00230
F30 0.00026 -0.00099 -0.00088
F31 -0.00115 0.00113 0.00168
F32 -0.00099 0.00015 0.00219
Na1 0.00419 -0.00020 0.00281
Na2 0.00061 -0.00135 -0.00121
Sb1 -0.00837 0.00733 -0.00945
Sb2 -0.00104 -0.00126 -0.01361

F15 moved by 0.00550 0.01395 0.00001; energy -43160.172779
B1 -0.00357 0.00161 -0.00205
B2 0.00008 -0.00329 -0.00237
B3 0.00207 0.00289 -0.00558
B4 -0.00042 0.00241 0.00097
B5 0.00241 -0.00632 0.00186
B6 0.02427 0.04195 -0.00553
B7 -0.00026 -0.00759 0.00163
B8 0.00049 -0.00331 0.00288
F1 0.00074 0.00267 0.00177
F2 0.00000 0.00025 0.00075
F3 0.00007 -0.00131 -0.00008
F4 -0.00333 -0.00174 0.00704
F5 0.00029 -0.00064 0.00026
F6 0.00096 -0.00106 0.00133
F7 0.00132 -0.00034 0.00066
F8 0.00142 -0.00006 0.00102
F9 0.00364 -0.00549 -0.00748
F10 0.00007 0.00010 -0.00048
F11 -0.02364 0.00036 0.00236
F12 0.00076 -0.00120 -0.00082
F13 -0.00030 -0.00305 -0.00287
F14 0.00046 -0.00178 0.00072
F15 -0.00577 -0.07768 -0.02206
F16 0.00336 0.00670 0.00125
F17 -0.01314 0.02611 0.04620
F18 0.01694 -0.00707 -0.02603
F19 -0.00009 0.00133 -0.00064
F20 0.00013 0.00161 -0.00102
F21 -0.00080 0.00087 -0.00062
F22 -0.00011 0.00200 -0.00012
F23 -0.00476 0.00443 -0.00007
F24 -0.00024 0.00119 -0.00025
F25 -0.00026 -0.00024 -0.00020
F26 -0.00261 0.00209 -0.00127
F27 0.00104 0.00011 0.00059
F28 -0.00075 0.00110 -0.00353
F29 -0.00061 0.00170 -0.00116
F30 -0.00047 0.00260 -0.00017
F31 -0.00087 0.00111 0.00087
F32 -0.00079 -0.00036 0.00169
Na1 0.00000 -0.00078 0.00106
Na2 0.00045 -0.00241 -0.00105
Sb1 0.00024 0.00304 0.00042
Sb2 0.00158 0.01748 0.01009

F15 moved by -0.00550 -0.01395 -0.00001; energy -43160.172762
B1 0.00134 -0.00009 0.00495
B2 -0.00053 0.00097 -0.00027
B3 -0.00444 0.00181 0.00367
B4 0.00091 -0.00008 0.00172
B5 -0.00012 0.00170 0.00015
B6 -0.02171 -0.04205 0.00298
B7 0.00252 0.00614 -0.00463
B8 -0.00286 0.00357 -0.00041
F1 -0.00012 -0.00150 -0.00109
F2 0.00011 -0.00077 0.00105
F3 -0.00071 0.00011 -0.00063
F4 0.00292 0.00057 -0.00561
F5 -0.00010 0.00122 -0.00150
F6 -0.00058 -0.00055 -0.00286
F7 -0.00039 -0.00062 -0.00087
F8 -0.00056 -0.00041 -0.00176
F9 -0.00305 0.00622 0.00762
F10 -0.00018 0.00043 -0.00135
F11 0.02298 -0.00164 -0.00144
F12 0.00033 -0.00018 0.00018
F13 -0.00099 0.00313 0.00230
F14 0.00113 -0.00144 -0.00009
F15 0.00507 0.07893 0.02314
F16 -0.00373 -0.00753 -0.00009
F17 0.01273 -0.02659 -0.04459
F18 -0.01699 0.00778 0.02656
F19 0.00017 -0.00069 -0.00010
F20 -0.00097 -0.00113 0.00180
F21 -0.00061 -0.00128 -0.00016
F22 -0.00028 -0.00041 0.00162
F23 0.00323 -0.00126 -0.00062
F24 0.00072 -0.00002 -0.00132
F25 -0.00021 -0.00043 0.00001
F26 0.00281 -0.00253 0.00074
F27 0.00018 -0.00016 0.00001
F28 0.00119 -0.00259 0.00148
F29 0.00155 -0.00088 0.00022
F30 -0.00046 -0.00164 0.00039
F31 -0.00023 0.00027 -0.00022
F32 0.00222 0.00076 -0.00093
Na1 -0.00128 0.00068 -0.00183
Na2 0.00082 0.00249 0.00178
Sb1 -0.00119 -0.00043 0.00036
Sb2 -0.00060 -0.01994 -0.01041

F15 moved by 0.00383 0.00312 0.01416; energy -43160.172160
B1 -0.00504 0.00006 -0.00139
B2 -0.00140 -0.00458 -0.00748
B3 0.00706 -0.00073 -0.01368
B4 -0.01029 0.00061 -0.00476
B5 0.00587 -0.01054 0.00162
B6 0.01785 0.01156 0.04559
B7 -0.00009 -0.00450 0.00660
B8 -0.00326 -0.00103 0.00898
F1 0.00170 0.00529 0.00438
F2 0.00020 -0.00063 0.00250
F3 0.00185 0.00119 0.00236
F4 -0.00748 -0.00182 0.01513
F5 0.00106 0.00010 0.00048
F6 0.00076 -0.00048 0.00343
F7 0.00187 -0.00011 0.00107
F8 0.00169 0.00023 -0.00048
F9 -0.00845 -0.00465 0.00114
F10 0.00194 -0.00128 0.00255
F11 -0.01061 0.00078 -0.01382
F12 0.00188 -0.00118 -0.00095
F13 0.00775 -0.00183 0.01855
F14 -0.00127 0.00017 0.00320
F15 0.05836 -0.06486 -0.16849
F16 0.00277 0.00482 -0.00140
F17 -0.01589 0.05562 0.05922
F18 -0.03775 -0.01481 0.03829
F19 -0.00033 0.00084 -0.00286
F20 0.00033 0.00124 -0.00353
F21 -0.00146 0.00144 -0.00062
F22 -0.00136 0.00221 -0.00138
F23 -0.00993 0.00850 0.00049
F24 -0.00229 0.00152 0.00327
F25 -0.00037 -0.00134 0.00104
F26 0.00041 0.00142 -0.00638
F27 0.00436 -0.00191 0.00296
F28 0.00238 -0.00401 -0.00073
F29 -0.00038 0.00179 -0.00205
F30 -0.00005 0.00083 -0.00143
F31 -0.00131 0.00129 0.00255
F32 -0.00196 -0.00012 0.00345
Na1 0.00121 0.00026 0.00276
Na2 0.00043 -0.00337 -0.00287
Sb1 -0.00527 0.00840 -0.01594
Sb2 0.00453 0.01357 0.01858

F15 moved by -0.00383 -0.00312 -0.01416; energy -43160.172136
B1 0.00281 0.00146 0.00440
B2 0.00095 0.00230 0.00486
B3 -0.00946 0.00544 0.01187
B4 0.01097 0.00176 0.00744
B5 -0.00363 0.00602 0.00033
B6 -0.01931 -0.00924 -0.04411
B7 0.00232 0.00302 -0.00959
B8 0.00090 0.00124 -0.00647
F1 -0.00109 -0.00415 -0.00374
F2 -0.00010 0.00011 -0.00070
F3 -0.00253 -0.00242 -0.00308
F4 0.00712 0.00067 -0.01383
F5 -0.00087 0.00049 -0.00173
F6 -0.00040 -0.00113 -0.00501
F7 -0.00093 -0.00086 -0.00130
F8 -0.00083 -0.00071 -0.00031
F9 0.00909 0.00549 -0.00090
F10 -0.00209 0.00182 -0.00441
F11 0.01066 -0.00226 0.01455
F12 -0.00082 -0.00019 0.00034
F13 -0.00922 0.00206 -0.02004
F14 0.00289 -0.00340 -0.00259
F15 -0.05580 0.06388 0.16843
F16 -0.00302 -0.00550 0.00266
F17 0.01514 -0.05449 -0.05704
F18 0.03699 0.01507 -0.03792
F19 0.00041 -0.00020 0.00213
F20 -0.00117 -0.00075 0.00429
F21 0.00005 -0.00187 -0.00014
F22 0.00101 -0.00064 0.00292
F23 0.00852 -0.00542 -0.00117
F24 0.00279 -0.00037 -0.00484
F25 -0.00009 0.00068 -0.00124
F26 -0.00032 -0.00178 0.00587
F27 -0.00315 0.00185 -0.00237
F28 -0.00196 0.00250 -0.00142
F29 0.00132 -0.00097 0.00109
F30 -0.00089 0.00013 0.00166
F31 0.00022 0.00009 -0.00191
F32 0.00340 0.00052 -0.00270
Na1 -0.00252 -0.00036 -0.00359
Na2 0.00084 0.00344 0.00363
Sb1 0.00430 -0.00576 0.01677
Sb2 -0.00248 -0.01760 -0.02114

F17 moved by 0.01500 -0.00001 0.00000; energy -43160.171858
B1 -0.01457 0.00343 0.00070
B2 -0.00027 -0.00066 -0.00192
B3 -0.00305 0.00295 0.00037
B4 0.00193 0.00079 -0.00263
B5 0.00209 -0.00184 0.00070
B6 0.13967 0.07647 0.07461
B7 0.00155 -0.00378 0.00168
B8 -0.00174 0.00152 0.00139
F1 0.00035 0.00044 0.00052
F2 0.00018 -0.00052 0.00121
F3 -0.00067 -0.00019 0.00059
F4 0.00029 -0.00072 0.00059
F5 0.00340 -0.00145 0.00087
F6 0.00399 -0.00104 -0.00024
F7 0.01132 0.00109 0.00403
F8 0.00555 -0.00059 -0.00191
F9 0.00030 0.00019 -0.00001
F10 -0.00029 -0.00003 0.00052
F11 0.04154 0.01176 0.05266
F12 -0.00012 -0.00010 0.00221
F13 -0.00108 0.00039 -0.00005
F14 0.00071 -0.00172 -0.00015
F15 -0.01157 -0.00849 -0.00996
F16 -0.00007 0.00099 0.00018
F17 -0.19605 -0.13448 -0.12036
F18 0.01323 0.05117 -0.00074
F19 0.00039 -0.00016 -0.00059
F20 0.00018 0.00315 -0.00174
F21 -0.00106 -0.00073 -0.00007
F22 -0.00095 0.00073 0.00035
F23 -0.00067 0.00144 -0.00034
F24 -0.00009 0.00058 -0.00039
F25 -0.00083 -0.00007 -0.00086
F26 0.00009 -0.00060 -0.00026
F27 0.00057 0.00025 0.00036
F28 -0.00017 -0.00072 -0.00137
F29 0.00072 -0.00044 -0.00053
F30 -0.00041 0.00114 -0.00046
F31 -0.00065 0.00069 0.00055
F32 0.00128 -0.00031 -0.00160
Na1 -0.00402 0.00103 -0.00132
Na2 0.00242 -0.00258 -0.00068
Sb1 0.00603 0.00222 0.00412
Sb2 0.00056 -0.00129 -0.00010

F17 moved by -0.01500 0.00001 0.00000; energy -43160.171844
B1 0.01217 -0.00188 0.00216
B2 -0.00019 -0.00168 -0.00076
B3 0.00068 0.00170 -0.00240
B4 -0.00148 0.00155 0.00528
B5 0.00022 -0.00285 0.00129
B6 -0.13998 -0.08330 -0.08341
B7 0.00069 0.00224 -0.00458
B8 -0.00065 -0.00131 0.00114
F1 0.00029 0.00076 0.00019
F2 -0.00007 0.00000 0.00060
F3 0.00003 -0.00101 -0.00127
F4 -0.00075 -0.00047 0.00098
F5 -0.00312 0.00196 -0.00205
F6 -0.00356 -0.00057 -0.00122
F7 -0.01002 -0.00193 -0.00402
F8 -0.00455 0.00010 0.00113
F9 0.00014 0.00047 0.00019
F10 0.00018 0.00055 -0.00233
F11 -0.04336 -0.01294 -0.05337
F12 0.00122 -0.00129 -0.00288
F13 -0.00014 -0.00034 -0.00054
F14 0.00088 -0.00148 0.00081
F15 0.01091 0.01050 0.01275
F16 -0.00011 -0.00156 0.00105
F17 0.19900 0.14103 0.12835
F18 -0.01322 -0.05158 0.00126
F19 -0.00031 0.00083 -0.00016
F20 -0.00103 -0.00264 0.00245
F21 -0.00036 0.00034 -0.00071
F22 0.00057 0.00087 0.00115
F23 -0.00093 0.00177 -0.00034
F24 0.00055 0.00060 -0.00115
F25 0.00037 -0.00059 0.00069
F26 0.00005 0.00020 -0.00033
F27 0.00067 -0.00031 0.00025
F28 0.00060 -0.00074 -0.00078
F29 0.00022 0.00127 -0.00042
F30 -0.00052 -0.00016 0.00066
F31 -0.00045 0.00070 0.00011
F32 0.00015 0.00072 0.00239
Na1 0.00277 -0.00115 0.00059
Na2 -0.00110 0.00258 0.00137
Sb1 -0.00700 0.00045 -0.00347
Sb2 0.00055 -0.00142 -0.00069

F17 moved by 0.00550 0.01395 0.00001; energy -43160.170792
B1 -0.01098 0.00890 0.00215
B2 0.00182 -0.00196 -0.00226
B3 0.00138 0.00725 -0.00245
B4 -0.00072 0.00200 -0.00351
B5 0.00192 -0.00333 0.00346
B6 0.12984 0.18091 0.10286
B7 -0.00052 -0.00652 0.00636
B8 0.00317 -0.00468 0.00333
F1 0.00008 0.00131 0.00082
F2 -0.00020 -0.00015 0.00105
F3 -0.00018 -0.00095 0.00060
F4 -0.00153 -0.00134 0.00323
F5 0.00027 -0.00255 -0.00009
F6 0.00226 -0.00208 -0.00004
F7 0.01117 -0.00126 0.00312
F8 0.00337 -0.00153 -0.00191
F9 -0.00091 -0.00054 0.00035
F10 0.00037 -0.00043 0.00148
F11 0.01776 -0.01083 0.02259
F12 0.00032 -0.00061 0.00139
F13 0.00056 -0.00031 0.00151
F14 0.00126 -0.00358 -0.00023
F15 -0.01502 0.02786 0.04707
F16 0.00089 0.00295 -0.00074
F17 -0.19431 -0.28381 -0.17872
F18 0.04759 0.07697 0.00120
F19 -0.00029 0.00097 -0.00095
F20 0.00250 0.00637 -0.00468
F21 -0.00092 -0.00017 -0.00060
F22 -0.00120 0.00132 -0.00122
F23 -0.00195 0.00257 -0.00050
F24 0.00088 0.00093 -0.00244
F25 0.00063 0.00203 -0.00053
F26 -0.00059 0.00147 -0.00143
F27 -0.00137 0.00208 -0.00028
F28 -0.00201 0.00111 -0.00050
F29 -0.00299 0.00341 -0.00223
F30 0.00004 0.00104 -0.00127
F31 -0.00142 0.00140 0.00139
F32 -0.00218 -0.00205 0.00222
Na1 -0.00232 0.00097 -0.00037
Na2 0.00082 0.00194 0.00096
Sb1 0.00624 -0.00249 0.00976
Sb2 0.00650 -0.00465 -0.00999

F17 moved by -0.00550 -0.01395 -0.00001; energy -43160.170709
B1 0.00872 -0.00724 0.00080
B2 -0.00226 -0.00038 -0.00044
B3 -0.00375 -0.00262 0.00048
B4 0.00120 0.00036 0.00614
B5 0.00041 -0.00135 -0.00142
B6 -0.13973 -0.19366 -0.12063
B7 0.00273 0.00500 -0.00912
B8 -0.00551 0.00486 -0.00077
F1 0.00055 -0.00011 -0.00012
F2 0.00031 -0.00037 0.00077
F3 -0.00045 -0.00025 -0.00129
F4 0.00108 0.00016 -0.00170
F5 -0.00012 0.00311 -0.00116
F6 -0.00186 0.00047 -0.00146
F7 -0.00997 0.00026 -0.00321
F8 -0.00251 0.00102 0.00114
F9 0.00138 0.00122 -0.00017
F10 -0.00048 0.00094 -0.00327
F11 -0.01821 0.01044 -0.02137
F12 0.00077 -0.00077 -0.00202
F13 -0.00180 0.00038 -0.00212
F14 0.00033 0.00040 0.00089
F15 0.01482 -0.02640 -0.04551
F16 -0.00106 -0.00349 0.00194
F17 0.20781 0.29757 0.19472
F18 -0.05004 -0.07971 -0.00083
F19 0.00037 -0.00032 0.00019
F20 -0.00324 -0.00571 0.00528
F21 -0.00050 -0.00024 -0.00018
F22 0.00080 0.00029 0.00268
F23 0.00036 0.00064 -0.00018
F24 -0.00042 0.00025 0.00088
F25 -0.00105 -0.00267 0.00038
F26 0.00073 -0.00187 0.00083
F27 0.00260 -0.00214 0.00090
F28 0.00244 -0.00255 -0.00163
F29 0.00389 -0.00256 0.00126
F30 -0.00096 -0.00009 0.00145
F31 0.00031 -0.00001 -0.00071
F32 0.00363 0.00243 -0.00149
Na1 0.00104 -0.00107 -0.00039
Na2 0.00050 -0.00114 0.00022
Sb1 -0.00736 0.00495 -0.00909
Sb2 -0.00546 0.00195 0.00931

F17 moved by 0.00383 0.00312 0.01416; energy -43160.170756
B1 -0.01148 0.00582 0.00820
B2 -0.00051 -0.00205 -0.00501
B3 0.00663 0.00634 -0.00443
B4 -0.00119 0.00061 -0.00792
B5 0.00305 -0.00309 -0.00159
B6 0.12712 0.12571 0.17247
B7 0.00073 -0.00285 0.00372
B8 -0.00003 -0.00171 0.00638
F1 0.00068 0.00181 0.00193
F2 0.00024 -0.00063 0.00247
F3 0.00014 0.00048 0.00213
F4 -0.00342 -0.00127 0.00582
F5 0.00238 -0.00156 -0.00068
F6 0.00094 -0.00156 -0.00105
F7 0.01232 -0.00010 0.00192
F8 0.00282 -0.00085 -0.00487
F9 -0.00104 -0.00022 0.00085
F10 0.00055 -0.00071 0.00269
F11 0.05898 0.01004 0.04336
F12 -0.00006 -0.00008 0.00343
F13 0.00136 -0.00002 0.00276
F14 0.00015 -0.00273 0.00051
F15 -0.01868 0.05566 0.05919
F16 0.00069 0.00191 -0.00018
F17 -0.18919 -0.22322 -0.26017
F18 0.01019 0.02475 -0.01678
F19 -0.00017 -0.00012 -0.00181
F20 0.00035 0.00189 -0.00355
F21 -0.00120 -0.00054 0.00042
F22 -0.00060 0.00076 0.00079
F23 -0.00257 0.00273 0.00039
F24 -0.00118 0.00070 0.00194
F25 -0.00124 -0.00081 -0.00097
F26 -0.00039 0.00156 -0.00206
F27 0.00226 -0.00091 0.00147
F28 0.00056 -0.00096 -0.00361
F29 -0.00137 0.00176 -0.00264
F30 -0.00041 0.00037 -0.00064
F31 -0.00115 0.00127 0.00162
F32 -0.00589 -0.00103 0.00603
Na1 -0.00363 0.00156 -0.00184
Na2 0.00114 0.00069 0.00265
Sb1 0.00304 0.00745 0.00313
Sb2 0.00913 -0.00692 -0.01650

F17 moved by -0.00383 -0.00312 -0.01416; energy -43160.170640
B1 0.00919 -0.00422 -0.00516
B2 0.00005 -0.00029 0.00233
B3 -0.00889 -0.00162 0.00249
B4 0.00165 0.00173 0.01056
B5 -0.00076 -0.00155 0.00354
B6 -0.13932 -0.14315 -0.18803
B7 0.00152 0.00140 -0.00673
B8 -0.00237 0.00195 -0.00388
F1 -0.00004 -0.00062 -0.00123
F2 -0.00014 0.00011 -0.00066
F3 -0.00077 -0.00169 -0.00282
F4 0.00295 0.00008 -0.00428
F5 -0.00216 0.00211 -0.00057
F6 -0.00056 -0.00005 -0.00048
F7 -0.01103 -0.00080 -0.00206
F8 -0.00202 0.00036 0.00408
F9 0.00152 0.00091 -0.00067
F10 -0.00065 0.00123 -0.00449
F11 -0.06191 -0.01119 -0.04350
F12 0.00116 -0.00131 -0.00408
F13 -0.00259 0.00008 -0.00337
F14 0.00144 -0.00049 0.00013
F15 0.01879 -0.05592 -0.05849
F16 -0.00089 -0.00251 0.00144
F17 0.20447 0.24058 0.27545
F18 -0.00994 -0.02375 0.01769
F19 0.00025 0.00077 0.00107
F20 -0.00121 -0.00145 0.00432
F21 -0.00021 0.00014 -0.00119
F22 0.00025 0.00083 0.00074
F23 0.00101 0.00045 -0.00106
F24 0.00164 0.00047 -0.00346
F25 0.00076 0.00013 0.00077
F26 0.00055 -0.00199 0.00150
F27 -0.00100 0.00083 -0.00085
F28 -0.00013 -0.00051 0.00145
F29 0.00233 -0.00095 0.00168
F30 -0.00053 0.00059 0.00086
F31 0.00005 0.00012 -0.00096
F32 0.00717 0.00143 -0.00515
Na1 0.00240 -0.00169 0.00108
Na2 0.00017 -0.00008 -0.00161
Sb1 -0.00400 -0.00473 -0.00235
Sb2 -0.00818 0.00425 0.01590

F18 moved by 0.01500 -0.00001 0.00000; energy -43160.172196
B1 -0.00750 0.00161 0.00171
B2 -0.00368 -0.00101 -0.00159
B3 -0.00142 0.00637 0.00488
B4 0.00225 0.00010 0.00035
B5 0.00296 -0.00280 -0.00126
B6 0.09967 0.07024 -0.04168
B7 0.00114 -0.00321 -0.00345
B8 -0.00350 0.00203 0.00353
F1 0.00104 0.00037 0.00040
F2 0.00060 -0.00051 0.00125
F3 -0.00040 0.00077 0.00050
F4 0.00109 -0.00103 -0.00172
F5 0.00168 0.00093 -0.00113
F6 0.00351 -0.00329 -0.00347
F7 0.00206 -0.00112 -0.00035
F8 0.00186 -0.00050 -0.00042
F9 0.00171 0.00058 -0.00057
F10 -0.00036 0.00052 -0.00097
F11 -0.00995 -0.02346 0.02001
F12 -0.00007 -0.00040 0.00078
F13 -0.00153 0.00029 -0.00122
F14 0.00070 -0.00268 -0.00561
F15 0.02755 0.00825 -0.04813
F16 -0.00063 0.00042 0.00151
F17 0.01310 0.04724 -0.00297
F18 -0.15148 -0.10030 0.06083
F19 0.00006 -0.00040 -0.00072
F20 -0.00031 0.00178 0.00104
F21 -0.00119 -0.00053 0.00002
F22 0.00014 0.00086 0.00188
F23 -0.00044 0.00154 -0.00034
F24 -0.00218 0.00009 0.00326
F25 -0.00335 0.00072 -0.00408
F26 0.00088 -0.00059 -0.00013
F27 0.00453 -0.00396 0.00142
F28 0.00620 -0.00608 -0.00112
F29 0.00147 -0.00015 -0.00055
F30 -0.00060 0.00123 0.00061
F31 0.00061 0.00078 -0.00042
F32 -0.00032 -0.00083 -0.00007
Na1 -0.00191 0.00056 -0.00159
Na2 0.00053 -0.00186 -0.00008
Sb1 0.01850 0.00433 0.01290
Sb2 -0.00299 0.00302 0.00668

F18 moved by -0.01500 0.00001 0.00000; energy -43160.172199
B1 0.00535 -0.00012 0.00122
B2 0.00322 -0.00132 -0.00111
B3 -0.00091 -0.00177 -0.00693
B4 -0.00178 0.00224 0.00230
B5 -0.00063 -0.00186 0.00324
B6 -0.09779 -0.06780 0.03731
B7 0.00108 0.00172 0.00055
B8 0.00113 -0.00180 -0.00095
F1 -0.00040 0.00083 0.00030
F2 -0.00050 -0.00002 0.00057
F3 -0.00023 -0.00197 -0.00120
F4 -0.00157 -0.00015 0.00329
F5 -0.00153 -0.00035 -0.00011
F6 -0.00321 0.00178 0.00203
F7 -0.00115 0.00016 0.00014
F8 -0.00104 0.00002 -0.00034
F9 -0.00124 0.00010 0.00075
F10 0.00026 0.00000 -0.00084
F11 0.00927 0.02232 -0.01878
F12 0.00117 -0.00098 -0.00142
F13 0.00029 -0.00022 0.00061
F14 0.00088 -0.00048 0.00634
F15 -0.02768 -0.00650 0.04918
F16 0.00045 -0.00099 -0.00027
F17 -0.01335 -0.04709 0.00364
F18 0.15120 0.09758 -0.05819
F19 0.00002 0.00105 -0.00004
F20 -0.00052 -0.00131 -0.00031
F21 -0.00024 0.00012 -0.00080
F22 -0.00051 0.00074 -0.00038
F23 -0.00115 0.00166 -0.00033
F24 0.00263 0.00108 -0.00477
F25 0.00292 -0.00141 0.00389
F26 -0.00075 0.00018 -0.00046
F27 -0.00327 0.00388 -0.00080
F28 -0.00557 0.00440 -0.00101
F29 -0.00053 0.00097 -0.00042
F30 -0.00033 -0.00027 -0.00041
F31 -0.00171 0.00061 0.00109
F32 0.00175 0.00124 0.00085
Na1 0.00063 -0.00068 0.00083
Na2 0.00074 0.00197 0.00081
Sb1 -0.01946 -0.00184 -0.01172
Sb2 0.00404 -0.00571 -0.00739

F18 moved by 0.00550 0.01395 0.00001; energy -43160.170862
B1 -0.00430 0.00418 -0.00187
B2 0.00181 -0.00162 0.00184
B3 -0.00190 0.00922 -0.00166
B4 0.00067 0.00243 0.00456
B5 -0.00121 -0.00216 0.00416
B6 0.08230 0.19008 -0.08904
B7 0.00008 -0.00558 -0.00416
B8 0.00347 -0.00345 -0.00434
F1 -0.00034 -0.00005 -0.00077
F2 -0.00036 0.00063 -0.00051
F3 -0.00063 -0.00249 -0.00165
F4 0.00075 -0.00136 -0.00070
F5 -0.00035 -0.00214 0.00081
F6 0.00003 -0.00161 0.00063
F7 0.00202 -0.00035 0.00087
F8 0.00092 -0.00077 0.00109
F9 0.00100 -0.00005 -0.00085
F10 0.00000 0.00101 -0.00182
F11 -0.01518 0.02768 -0.03692
F12 0.00074 -0.00135 -0.00203
F13 -0.00137 -0.00049 -0.00191
F14 0.00239 -0.00613 -0.00234
F15 0.02267 -0.00923 -0.03218
F16 -0.00032 0.00093 0.00217
F17 0.05383 0.07802 -0.00305
F18 -0.15264 -0.29781 0.14679
F19 -0.00032 0.00188 0.00095
F20 0.00053 0.00382 0.00168
F21 0.00002 0.00045 -0.00122
F22 0.00048 0.00138 0.00024
F23 0.00036 0.00083 -0.00091
F24 0.00211 0.00060 -0.00433
F25 -0.00305 0.00568 -0.00880
F26 0.00001 -0.00109 0.00131
F27 -0.00257 0.00275 -0.00131
F28 -0.00789 0.00373 0.00188
F29 -0.00125 0.00241 -0.00013
F30 -0.00069 0.00198 0.00048
F31 -0.00043 0.00102 -0.00029
F32 -0.00038 -0.00117 0.00129
Na1 0.00141 -0.00104 0.00121
Na2 -0.00062 -0.00573 -0.00210
Sb1 0.02147 -0.00030 0.02529
Sb2 -0.00324 0.00524 0.00758

F18 moved by -0.00550 -0.01395 -0.00001; energy -43160.170959
B1 0.00198 -0.00261 0.00474
B2 -0.00219 -0.00072 -0.00450
B3 -0.00045 -0.00450 -0.00029
B4 -0.00022 -0.00005 -0.00188
B5 0.00350 -0.00250 -0.00208
B6 -0.07224 -0.17433 0.07244
B7 0.00215 0.00409 0.00137
B8 -0.00581 0.00364 0.00685
F1 0.00096 0.00125 0.00145
F2 0.00045 -0.00114 0.00231
F3 0.00000 0.00125 0.00093
F4 -0.00121 0.00017 0.00223
F5 0.00053 0.00269 -0.00203
F6 0.00038 -0.00002 -0.00213
F7 -0.00105 -0.00064 -0.00106
F8 -0.00007 0.00028 -0.00183
F9 -0.00055 0.00073 0.00104
F10 -0.00011 -0.00050 0.00002
F11 0.01389 -0.02834 0.03719
F12 0.00036 -0.00004 0.00136
F13 0.00013 0.00055 0.00130
F14 -0.00077 0.00294 0.00293
F15 -0.02326 0.01036 0.03437
F16 0.00014 -0.00151 -0.00099
F17 -0.05163 -0.07557 0.00361
F18 0.14317 0.27997 -0.13137
F19 0.00040 -0.00122 -0.00170
F20 -0.00137 -0.00340 -0.00102
F21 -0.00142 -0.00084 0.00043
F22 -0.00088 0.00023 0.00121
F23 -0.00194 0.00237 0.00023
F24 -0.00159 0.00059 0.00269
F25 0.00268 -0.00659 0.00897
F26 0.00013 0.00069 -0.00191
F27 0.00369 -0.00269 0.00189
F28 0.00836 -0.00515 -0.00400
F29 0.00216 -0.00157 -0.00083
F30 -0.00023 -0.00103 -0.00030
F31 -0.00069 0.00037 0.00097
F32 0.00179 0.00156 -0.00052
Na1 -0.00265 0.00093 -0.00194
Na2 0.00191 0.00579 0.00277
Sb1 -0.02272 0.00244 -0.02471
Sb2 0.00426 -0.00795 -0.00824

F18 moved by 0.00383 0.00312 0.01416; energy -43160.172433
B1 -0.00246 -0.00053 0.00751
B2 -0.00785 -0.00133 -0.00679
B3 0.00331 -0.00346 -0.00125
B4 -0.00018 -0.00150 -0.00586
B5 0.00568 -0.00436 -0.00707
B6 0.02282 -0.00590 0.07412
B7 -0.00040 -0.00499 -0.00167
B8 -0.00336 0.00082 0.00706
F1 0.00220 0.00179 0.00267
F2 0.00138 -0.00161 0.00367
F3 0.00042 0.00352 0.00309
F4 -0.00227 0.00003 0.00392
F5 0.00209 0.00255 -0.00305
F6 -0.00157 0.00042 -0.00216
F7 0.00082 -0.00077 -0.00117
F8 0.00133 -0.00016 -0.00357
F9 -0.00113 0.00027 0.00169
F10 0.00006 -0.00038 0.00098
F11 0.00455 -0.04749 0.02667
F12 -0.00018 -0.00004 0.00290
F13 0.00116 0.00029 0.00249
F14 -0.00355 0.00190 0.00741
F15 -0.04324 -0.00574 0.03900
F16 0.00040 0.00288 0.00224
F17 0.01294 0.02621 -0.01839
F18 -0.00379 0.03657 -0.13450
F19 0.00000 -0.00062 -0.00167
F20 -0.00005 0.00156 -0.00054
F21 -0.00191 -0.00079 0.00127
F22 0.00078 0.00087 0.00351
F23 -0.00263 0.00326 0.00114
F24 -0.00536 -0.00002 0.00954
F25 -0.00236 -0.00427 -0.00031
F26 0.00036 0.00110 -0.00147
F27 0.01183 -0.01119 0.00466
F28 0.00268 -0.00295 -0.00697
F29 0.00077 0.00009 -0.00182
F30 -0.00058 0.00119 0.00062
F31 0.00089 0.00054 0.00022
F32 0.00021 0.00097 0.00040
Na1 -0.00287 0.00139 -0.00267
Na2 0.00108 0.00032 0.00171
Sb1 0.00148 0.01758 0.00753
Sb2 0.00652 -0.00809 -0.01513

F18 moved by -0.00383 -0.00312 -0.01416; energy -43160.172429
B1 0.00023 0.00199 -0.00454
B2 0.00722 -0.00101 0.00403
B3 -0.00559 0.00802 -0.00065
B4 0.00064 0.00380 0.00847
B5 -0.00329 -0.00033 0.00895
B6 -0.01969 0.00698 -0.07728
B7 0.00263 0.00351 -0.00133
B8 0.00096 -0.00059 -0.00451
F1 -0.00153 -0.00057 -0.00194
F2 -0.00125 0.00106 -0.00181
F3 -0.00105 -0.00465 -0.00375
F4 0.00179 -0.00120 -0.00235
F5 -0.00187 -0.00192 0.00176
F6 0.00194 -0.00201 0.00061
F7 0.00010 -0.00020 0.00094
F8 -0.00049 -0.00032 0.00279
F9 0.00160 0.00041 -0.00150
F10 -0.00017 0.00090 -0.00279
F11 -0.00545 0.04741 -0.02560
F12 0.00127 -0.00133 -0.00352
F13 -0.00237 -0.00023 -0.00307
F14 0.00497 -0.00502 -0.00647
F15 0.04334 0.00753 -0.03676
F16 -0.00058 -0.00350 -0.00104
F17 -0.01330 -0.02724 0.01882
F18 0.00215 -0.03779 0.13468
F19 0.00008 0.00126 0.00092
F20 -0.00080 -0.00109 0.00130
F21 0.00048 0.00038 -0.00203
F22 -0.00114 0.00073 -0.00196
F23 0.00102 -0.00004 -0.00179
F24 0.00572 0.00118 -0.01089
F25 0.00186 0.00350 0.00014
F26 -0.00021 -0.00151 0.00088
F27 -0.01032 0.01084 -0.00395
F28 -0.00228 0.00151 0.00474
F29 0.00018 0.00073 0.00086
F30 -0.00035 -0.00023 -0.00040
F31 -0.00195 0.00084 0.00043
F32 0.00122 -0.00055 0.00035
Na1 0.00160 -0.00149 0.00188
Na2 0.00020 -0.00019 -0.00093
Sb1 -0.00207 -0.01492 -0.00610
Sb2 -0.00543 0.00533 0.01432

F21 moved by 0.01500 -0.00001 0.00000; energy -43160.170419
B1 -0.00166 0.00067 0.00219
B2 -0.00964 -0.00031 -0.01116
B3 -0.00047 0.00107 -0.00090
B4 0.00255 -0.00330 0.00009
B5 0.27678 0.16012 0.00530
B6 0.00210 -0.00122 0.00061
B7 -0.02159 -0.00027 -0.00673
B8 0.00123 0.00453 0.00566
F1 0.00624 -0.00087 0.00385
F2 0.00933 0.00266 0.00731
F3 -0.00006 0.00130 0.00010
F4 -0.00076 -0.00037 0.00104
F5 0.00076 0.00060 -0.00080
F6 0.00021 -0.00061 -0.00082
F7 0.00068 -0.00070 -0.00016
F8 0.00077 -0.00011 -0.00102
F9 -0.00030 0.00051 0.00004
F10 -0.00112 0.00139 -0.00056
F11 -0.00180 0.00044 -0.00063
F12 -0.00014 0.00192 0.00040
F13 -0.00051 -0.00052 -0.00019
F14 -0.00013 -0.00091 0.00005
F15 0.00026 0.00044 0.00020
F16 0.00458 0.00286 0.00016
F17 -0.00039 -0.00043 -0.00005
F18 -0.00055 0.00118 -0.00107
F19 0.00061 -0.00299 -0.00667
F20 0.00262 -0.00011 0.00473
F21 -0.39176 -0.23600 -0.02113
F22 0.05910 0.02204 0.04836
F23 -0.00931 0.02936 0.00020
F24 0.06562 0.02339 -0.04231
F25 -0.00083 -0.00099 -0.00077
F26 -0.00095 -0.00096 -0.00039
F27 0.00537 -0.00094 0.00184
F28 0.00192 -0.00302 -0.00388
F29 -0.00059 0.00026 -0.00084
F30 0.00480 -0.00237 -0.00069
F31 0.00016 0.00087 0.00286
F32 0.00072 0.00080 0.00047
Na1 -0.00337 -0.00356 0.00268
Na2 0.00137 -0.00008 -0.00104
Sb1 -0.00440 0.00185 0.01312
Sb2 0.00257 0.00234 0.00047

F21 moved by -0.01500 0.00001 0.00000; energy -43160.170553
B1 -0.00059 0.00083 0.00070
B2 0.00917 -0.00204 0.00861
B3 -0.00185 0.00362 -0.00112
B4 -0.00208 0.00553 0.00258
B5 -0.25391 -0.14541 -0.00237
B6 0.00029 0.00097 -0.00310
B7 0.02374 -0.00125 0.00381
B8 -0.00365 -0.00434 -0.00311
F1 -0.00574 0.00212 -0.00327
F2 -0.00954 -0.00337 -0.00570
F3 -0.00058 -0.00246 -0.00079
F4 0.00030 -0.00082 0.00051
F5 -0.00057 -0.00001 -0.00044
F6 0.00017 -0.00100 -0.00067
F7 0.00025 -0.00026 -0.00004
F8 0.00007 -0.00038 0.00027
F9 0.00078 0.00016 0.00013
F10 0.00101 -0.00080 -0.00122
F11 0.00086 -0.00125 0.00156
F12 0.00124 -0.00330 -0.00106
F13 -0.00076 0.00062 -0.00044
F14 0.00171 -0.00230 0.00062
F15 -0.00069 0.00103 0.00194
F16 -0.00475 -0.00341 0.00106
F17 0.00031 -0.00025 0.00077
F18 0.00039 -0.00075 0.00163
F19 -0.00051 0.00368 0.00599
F20 -0.00343 0.00059 -0.00395
F21 0.36782 0.21536 0.01927
F22 -0.05826 -0.01970 -0.04543
F23 0.00716 -0.02668 -0.00087
F24 -0.06314 -0.02136 0.03941
F25 0.00034 0.00030 0.00060
F26 0.00112 0.00056 -0.00021
F27 -0.00414 0.00087 -0.00125
F28 -0.00148 0.00155 0.00172
F29 0.00154 0.00057 -0.00012
F30 -0.00574 0.00334 0.00090
F31 -0.00123 0.00051 -0.00224
F32 0.00070 -0.00040 0.00031
Na1 0.00196 0.00335 -0.00335
Na2 -0.00010 0.00015 0.00175
Sb1 0.00345 0.00083 -0.01235
Sb2 -0.00162 -0.00505 -0.00110

F21 moved by 0.00550 0.01395 0.00001; energy -43160.170058
B1 -0.00096 0.00021 0.00226
B2 -0.00827 0.00357 -0.00938
B3 -0.00082 -0.00014 0.00171
B4 0.00307 -0.00870 0.00132
B5 0.25266 0.23735 0.00624
B6 0.00452 -0.00303 0.00077
B7 -0.01436 0.00086 -0.00567
B8 0.00106 0.00484 0.00231
F1 0.00233 -0.00178 0.00119
F2 0.00923 0.00146 0.00719
F3 -0.00029 0.00247 -0.00005
F4 -0.00072 0.00002 -0.00005
F5 0.00042 0.00064 -0.00081
F6 -0.00017 -0.00046 -0.00149
F7 0.00034 -0.00037 -0.00003
F8 0.00072 0.00001 -0.00100
F9 -0.00012 0.00227 0.00042
F10 -0.00112 0.00603 0.00128
F11 -0.00262 0.00160 -0.00180
F12 0.00087 0.00433 0.00035
F13 -0.00370 0.00324 -0.00181
F14 0.00051 -0.00090 -0.00107
F15 -0.00157 0.00230 0.00243
F16 0.00235 0.00074 0.00088
F17 -0.00066 -0.00014 -0.00003
F18 -0.00054 0.00131 -0.00086
F19 -0.00022 -0.00295 -0.00336
F20 0.00153 -0.00015 0.00353
F21 -0.36484 -0.33018 -0.02101
F22 0.04097 0.00173 0.03106
F23 0.02881 0.08928 -0.00013
F24 0.03892 -0.00040 -0.02382
F25 -0.00092 -0.00126 -0.00040
F26 -0.00127 -0.00148 0.00091
F27 0.00416 -0.00127 0.00161
F28 0.00088 -0.00216 -0.00230
F29 0.00002 -0.00016 -0.00034
F30 0.00363 -0.00221 -0.00070
F31 0.00028 0.00023 0.00236
F32 0.00127 0.00131 0.00003
Na1 -0.00509 -0.00314 0.00279
Na2 0.00092 -0.00008 -0.00120
Sb1 -0.00338 0.00290 0.00833
Sb2 0.01218 -0.00783 -0.00172

F21 moved by -0.00550 -0.01395 -0.00001; energy -43160.170214
B1 -0.00127 0.00131 0.00062
B2 0.00779 -0.00609 0.00678
B3 -0.00148 0.00486 -0.00369
B4 -0.00271 0.01111 0.00143
B5 -0.22280 -0.22503 -0.00308
B6 -0.00218 0.00284 -0.00334
B7 0.01667 -0.00239 0.00276
B8 -0.00342 -0.00458 0.00027
F1 -0.00164 0.00302 -0.00046
F2 -0.00942 -0.00204 -0.00557
F3 -0.00032 -0.00371 -0.00067
F4 0.00025 -0.00122 0.00159
F5 -0.00024 -0.00007 -0.00042
F6 0.00054 -0.00115 0.00000
F7 0.00060 -0.00060 -0.00017
F8 0.00011 -0.00049 0.00027
F9 0.00054 -0.00161 -0.00024
F10 0.00105 -0.00560 -0.00321
F11 0.00172 -0.00245 0.00279
F12 0.00025 -0.00582 -0.00105
F13 0.00250 -0.00320 0.00120
F14 0.00107 -0.00234 0.00172
F15 0.00115 -0.00084 -0.00029
F16 -0.00257 -0.00135 0.00036
F17 0.00059 -0.00054 0.00077
F18 0.00040 -0.00092 0.00146
F19 0.00033 0.00360 0.00255
F20 -0.00237 0.00064 -0.00279
F21 0.33442 0.31043 0.01902
F22 -0.04115 -0.00045 -0.02931
F23 -0.02903 -0.08256 -0.00058
F24 -0.03828 0.00117 0.02216
F25 0.00045 0.00059 0.00023
F26 0.00142 0.00105 -0.00148
F27 -0.00292 0.00122 -0.00100
F28 -0.00046 0.00069 0.00015
F29 0.00091 0.00099 -0.00062
F30 -0.00457 0.00319 0.00090
F31 -0.00136 0.00118 -0.00171
F32 0.00014 -0.00092 0.00074
Na1 0.00368 0.00282 -0.00342
Na2 0.00035 0.00013 0.00194
Sb1 0.00238 -0.00022 -0.00772
Sb2 -0.01110 0.00532 0.00106

F21 moved by 0.00383 0.00312 0.01416; energy -43160.172182
B1 -0.00122 0.00131 -0.00046
B2 -0.00608 -0.00132 -0.00453
B3 -0.00219 0.00410 -0.00128
B4 0.00153 -0.00338 0.00509
B5 0.11075 0.08496 0.06558
B6 0.00087 0.00102 -0.00283
B7 -0.02046 -0.00133 -0.00631
B8 -0.00012 -0.00213 -0.00312
F1 0.00360 -0.00066 0.00141
F2 0.00603 0.00217 0.00300
F3 -0.00045 0.00036 -0.00089
F4 0.00014 -0.00066 -0.00024
F5 -0.00003 -0.00016 -0.00001
F6 0.00074 -0.00108 -0.00001
F7 0.00042 -0.00048 0.00046
F8 0.00037 -0.00045 0.00055
F9 0.00016 0.00075 -0.00015
F10 -0.00073 0.00541 0.00001
F11 -0.00021 -0.00126 0.00111
F12 0.00090 0.00065 -0.00147
F13 -0.00228 0.00111 -0.00159
F14 0.00068 -0.00304 0.00065
F15 -0.00006 0.00065 0.00096
F16 0.00427 0.00334 -0.00029
F17 0.00006 -0.00065 0.00099
F18 0.00013 -0.00037 0.00157
F19 -0.00184 0.00165 0.00343
F20 0.00230 0.00007 0.00508
F21 -0.16538 -0.12437 -0.08971
F22 0.07475 0.02157 0.03978
F23 0.00360 0.02167 -0.01598
F24 -0.01897 -0.00757 -0.00712
F25 -0.00074 -0.00054 0.00074
F26 -0.00083 0.00047 -0.00015
F27 0.00243 -0.00037 0.00152
F28 -0.00105 0.00056 0.00127
F29 0.00042 0.00060 0.00083
F30 0.00399 -0.00223 -0.00119
F31 0.00106 0.00115 0.00232
F32 0.00091 0.00016 0.00053
Na1 -0.00178 -0.00077 0.00308
Na2 0.00071 -0.00036 -0.00206
Sb1 0.00043 0.00251 -0.00420
Sb2 0.00318 -0.00313 0.00360

F21 moved by -0.00383 -0.00312 -0.01416; energy -43160.172199
B1 -0.00101 0.00020 0.00337
B2 0.00574 -0.00103 0.00190
B3 -0.00011 0.00056 -0.00074
B4 -0.00109 0.00578 -0.00247
B5 -0.10607 -0.08777 -0.06600
B6 0.00150 -0.00123 0.00032
B7 0.02254 -0.00020 0.00336
B8 -0.00225 0.00233 0.00567
F1 -0.00306 0.00190 -0.00074
F2 -0.00612 -0.00278 -0.00124
F3 -0.00019 -0.00158 0.00020
F4 -0.00061 -0.00053 0.00180
F5 0.00022 0.00074 -0.00123
F6 -0.00037 -0.00052 -0.00149
F7 0.00051 -0.00049 -0.00067
F8 0.00047 -0.00004 -0.00131
F9 0.00031 -0.00009 0.00033
F10 0.00064 -0.00504 -0.00187
F11 -0.00072 0.00042 -0.00016
F12 0.00020 -0.00206 0.00082
F13 0.00106 -0.00106 0.00099
F14 0.00091 -0.00015 0.00000
F15 -0.00037 0.00081 0.00117
F16 -0.00442 -0.00387 0.00151
F17 -0.00014 -0.00005 -0.00027
F18 -0.00027 0.00078 -0.00098
F19 0.00186 -0.00097 -0.00411
F20 -0.00311 0.00041 -0.00429
F21 0.16035 0.12223 0.09045
F22 -0.07277 -0.01933 -0.03722
F23 -0.00532 -0.01890 0.01500
F24 0.01892 0.00856 0.00602
F25 0.00030 -0.00012 -0.00091
F26 0.00099 -0.00088 -0.00045
F27 -0.00124 0.00031 -0.00091
F28 0.00147 -0.00201 -0.00341
F29 0.00051 0.00023 -0.00179
F30 -0.00488 0.00317 0.00138
F31 -0.00222 0.00022 -0.00173
F32 0.00050 0.00023 0.00025
Na1 0.00053 0.00066 -0.00389
Na2 0.00056 0.00044 0.00279
Sb1 -0.00145 0.00014 0.00473
Sb2 -0.00225 0.00050 -0.00425

Na1 moved by 0.01500 -0.00001 0.00000; energy -43160.173057
B1 -0.00164 0.00133 -0.00607
B2 -0.00140 -0.00379 0.00337
B3 -0.00289 0.00311 -0.00023
B4 0.00861 -0.00301 -0.00606
B5 0.01120 0.00495 0.00131
B6 0.01488 -0.00796 0.00568
B7 0.01295 -0.01310 -0.00590
B8 -0.00177 0.00336 0.00159
F1 0.00058 0.00130 -0.00049
F2 0.00238 0.00040 0.00358
F3 -0.00175 0.00143 0.00100
F4 0.00021 -0.00102 -0.00036
F5 -0.00046 -0.00085 0.00084
F6 0.00194 -0.00081 0.00018
F7 -0.00019 0.00016 0.00146
F8 0.00320 0.00078 -0.00132
F9 0.00344 0.00140 0.00129
F10 -0.00093 0.00021 0.00108
F11 -0.00031 0.00147 -0.00030
F12 0.00270 -0.00532 -0.00152
F13 -0.00521 0.00146 -0.00126
F14 0.00107 -0.00204 0.00033
F15 -0.00503 0.00332 0.00378
F16 -0.00128 0.00350 0.00059
F17 -0.00344 -0.00081 -0.00182
F18 -0.00134 0.00290 -0.00234
F19 0.00181 -0.00021 -0.00023
F20 -0.00235 0.00179 0.00284
F21 -0.00330 -0.00381 -0.00013
F22 -0.00639 0.00071 -0.00163
F23 -0.00075 -0.00163 -0.00057
F24 -0.00228 0.00027 0.00033
F25 -0.00036 -0.00022 0.00005
F26 -0.00002 -0.00151 0.00048
F27 -0.00064 0.00076 -0.00064
F28 0.00023 -0.00092 -0.00123
F29 0.00087 -0.00057 -0.00050
F30 0.00037 0.00397 0.00279
F31 0.00051 0.00094 -0.00108
F32 0.00144 0.00022 0.00027
Na1 -0.03598 0.00293 -0.00067
Na2 0.00110 0.00036 -0.00006
Sb1 0.00158 -0.00004 0.00089
Sb2 0.00865 0.00453 0.00061

Na1 moved by -0.01500 0.00001 0.00000; energy -43160.173074
B1 -0.00058 0.00018 0.00891
B2 0.00096 0.00139 -0.00598
B3 0.00058 0.00156 -0.00178
B4 -0.00822 0.00530 0.00872
B5 -0.00890 -0.00956 0.00063
B6 -0.01246 0.00770 -0.00813
B7 -0.01076 0.01171 0.00301
B8 -0.00067 -0.00321 0.00088
F1 0.00004 -0.00008 0.00118
F2 -0.00224 -0.00089 -0.00184
F3 0.00113 -0.00264 -0.00170
F4 -0.00068 -0.00017 0.00192
F5 0.00064 0.00142 -0.00207
F6 -0.00155 -0.00079 -0.00167
F7 0.00111 -0.00112 -0.00165
F8 -0.00239 -0.00131 0.00076
F9 -0.00346 -0.00125 -0.00131
F10 0.00084 0.00031 -0.00290
F11 -0.00011 -0.00251 0.00161
F12 -0.00147 0.00367 0.00063
F13 0.00398 -0.00137 0.00066
F14 0.00051 -0.00117 0.00032
F15 0.00459 -0.00184 -0.00163
F16 0.00109 -0.00412 0.00065
F17 0.00335 0.00012 0.00253
F18 0.00119 -0.00246 0.00289
F19 -0.00172 0.00085 -0.00053
F20 0.00152 -0.00132 -0.00213
F21 0.00203 0.00352 -0.00073
F22 0.00602 0.00087 0.00315
F23 -0.00083 0.00482 -0.00010
F24 0.00274 0.00090 -0.00186
F25 -0.00011 -0.00046 -0.00023
F26 0.00018 0.00112 -0.00108
F27 0.00185 -0.00082 0.00124
F28 0.00019 -0.00052 -0.00088
F29 0.00009 0.00140 -0.00045
F30 -0.00187 -0.00266 -0.00259
F31 -0.00159 0.00045 0.00172
F32 -0.00003 0.00018 0.00051
Na1 0.03503 -0.00236 -0.00002
Na2 0.00016 -0.00029 0.00080
Sb1 -0.00258 0.00270 -0.00025
Sb2 -0.00763 -0.00729 -0.00128

Na1 moved by 0.00550 0.01395 0.00001; energy -43160.173053
B1 -0.00070 0.00048 -0.00580
B2 -0.00173 -0.00274 -0.00384
B3 -0.00216 0.00399 -0.00040
B4 -0.00549 0.00045 0.00857
B5 0.01111 0.00888 -0.00105
B6 0.00253 -0.00123 -0.00266
B7 0.00044 0.00300 -0.00049
B8 0.00541 0.01397 0.00905
F1 0.00078 0.00031 0.00117
F2 0.00071 0.00145 0.00142
F3 0.00041 -0.00234 -0.00201
F4 0.00003 -0.00131 -0.00021
F5 -0.00056 -0.00100 0.00077
F6 0.00130 -0.00080 0.00022
F7 -0.00017 0.00075 0.00137
F8 0.00227 0.00195 -0.00133
F9 0.00260 0.00149 0.00128
F10 0.00052 0.00218 -0.00301
F11 -0.00031 0.00135 0.00043
F12 -0.00051 0.00616 0.00099
F13 0.00028 -0.00040 -0.00066
F14 0.00132 -0.00273 0.00045
F15 -0.00183 0.00088 0.00249
F16 -0.00064 -0.00267 0.00135
F17 -0.00026 0.00010 0.00076
F18 0.00004 -0.00004 0.00087
F19 -0.00168 0.00300 0.00041
F20 -0.00029 -0.00008 -0.00038
F21 -0.00482 -0.00317 0.00020
F22 -0.00249 -0.00058 -0.00011
F23 -0.00051 -0.00406 -0.00027
F24 -0.00237 -0.00043 0.00138
F25 -0.00025 -0.00047 -0.00012
F26 -0.00174 -0.00574 0.00183
F27 0.00094 -0.00005 0.00039
F28 0.00153 -0.00377 -0.00420
F29 -0.00164 -0.00071 -0.00252
F30 0.00012 0.00125 -0.00014
F31 -0.00046 0.00093 0.00036
F32 0.00087 0.00014 -0.00001
Na1 -0.01100 -0.03535 -0.00743
Na2 0.00111 -0.00068 0.00108
Sb1 -0.00105 0.00367 0.00005
Sb2 0.00834 0.01393 -0.00029

Na1 moved by -0.00550 -0.01395 -0.00001; energy -43160.173060
B1 -0.00154 0.00105 0.00864
B2 0.00126 0.00028 0.00123
B3 -0.00014 0.00068 -0.00164
B4 0.00589 0.00191 -0.00587
B5 -0.00870 -0.01353 0.00300
B6 -0.00025 0.00109 0.00009
B7 0.00185 -0.00461 -0.00245
B8 -0.00781 -0.01370 -0.00642
F1 -0.00014 0.00092 -0.00046
F2 -0.00057 -0.00194 0.00046
F3 -0.00103 0.00112 0.00130
F4 -0.00050 0.00013 0.00179
F5 0.00075 0.00156 -0.00199
F6 -0.00091 -0.00080 -0.00170
F7 0.00110 -0.00171 -0.00156
F8 -0.00148 -0.00243 0.00076
F9 -0.00297 -0.00150 -0.00140
F10 -0.00062 -0.00166 0.00119
F11 -0.00062 -0.00220 0.00053
F12 0.00186 -0.00773 -0.00189
F13 -0.00148 0.00043 0.00006
F14 0.00026 -0.00047 0.00020
F15 0.00145 0.00054 -0.00038
F16 0.00045 0.00212 -0.00012
F17 0.00020 -0.00079 -0.00002
F18 -0.00018 0.00043 -0.00027
F19 0.00182 -0.00160 -0.00067
F20 -0.00056 0.00058 0.00113
F21 0.00357 0.00294 -0.00111
F22 0.00206 0.00219 0.00159
F23 -0.00108 0.00727 -0.00039
F24 0.00281 0.00161 -0.00290
F25 -0.00022 -0.00020 -0.00005
F26 0.00191 0.00534 -0.00243
F27 0.00028 -0.00001 0.00021
F28 -0.00109 0.00230 0.00204
F29 0.00256 0.00155 0.00154
F30 -0.00106 -0.00025 0.00037
F31 -0.00063 0.00047 0.00028
F32 0.00054 0.00025 0.00079
Na1 0.01022 0.03523 0.00664
Na2 0.00016 0.00074 -0.00035
Sb1 0.00004 -0.00100 0.00059
Sb2 -0.00746 -0.01661 -0.00041

Na1 moved by 0.00383 0.00312 0.01416; energy -43160.172956
B1 -0.00335 -0.00137 0.01694
B2 0.00338 -0.01266 0.01482
B3 0.00141 0.00308 0.00662
B4 -0.00768 0.00484 0.00716
B5 -0.00175 -0.00234 -0.00263
B6 0.01092 -0.00762 0.00258
B7 0.00095 -0.00101 -0.00662
B8 0.00327 0.01135 0.00763
F1 -0.00040 0.00437 -0.00105
F2 0.00316 0.00319 0.00934
F3 0.00048 -0.00261 -0.00213
F4 0.00008 -0.00129 -0.00134
F5 0.00125 0.00306 -0.00395
F6 -0.00258 -0.00037 -0.00561
F7 0.00181 -0.00196 -0.00340
F8 -0.00114 -0.00145 0.00132
F9 0.00256 0.00157 0.00258
F10 0.00131 0.00013 -0.00301
F11 -0.00092 0.00145 0.00169
F12 -0.00077 0.00464 0.00304
F13 0.00150 -0.00078 0.00038
F14 0.00056 -0.00138 -0.00082
F15 -0.00442 0.00386 0.00527
F16 -0.00048 -0.00075 0.00199
F17 -0.00157 0.00004 -0.00121
F18 -0.00141 0.00267 -0.00245
F19 -0.00099 0.00178 0.00214
F20 -0.00038 0.00005 0.00252
F21 0.00076 0.00053 0.00208
F22 0.00050 0.00053 0.00289
F23 -0.00045 0.00111 0.00012
F24 0.00086 0.00091 -0.00160
F25 -0.00014 -0.00022 -0.00090
F26 -0.00078 -0.00398 0.00227
F27 -0.00412 0.00218 -0.00359
F28 0.00199 -0.00347 -0.00500
F29 -0.00116 -0.00105 -0.00237
F30 0.00037 0.00117 0.00293
F31 0.00100 0.00194 -0.00443
F32 -0.00045 -0.00088 -0.00156
Na1 -0.00927 -0.01439 -0.04670
Na2 0.00042 0.00081 0.00297
Sb1 0.00069 -0.00056 0.00791
Sb2 0.00497 0.00488 -0.00685

Na1 moved by -0.00383 -0.00312 -0.01416; energy -43160.172968
B1 0.00105 0.00284 -0.01402
B2 -0.00388 0.01039 -0.01761
B3 -0.00373 0.00156 -0.00859
B4 0.00815 -0.00254 -0.00440
B5 0.00399 -0.00237 0.00464
B6 -0.00852 0.00739 -0.00514
B7 0.00133 -0.00056 0.00362
B8 -0.00566 -0.01105 -0.00514
F1 0.00104 -0.00322 0.00174
F2 -0.00347 -0.00346 -0.00896
F3 -0.00111 0.00140 0.00141
F4 -0.00053 0.00011 0.00286
F5 -0.00105 -0.00248 0.00272
F6 0.00296 -0.00122 0.00410
F7 -0.00086 0.00100 0.00320
F8 0.00172 0.00079 -0.00155
F9 -0.00239 -0.00116 -0.00243
F10 -0.00143 0.00041 0.00117
F11 0.00031 -0.00242 -0.00055
F12 0.00213 -0.00631 -0.00388
F13 -0.00274 0.00084 -0.00100
F14 0.00101 -0.00181 0.00146
F15 0.00398 -0.00240 -0.00312
F16 0.00029 0.00019 -0.00075
F17 0.00150 -0.00072 0.00196
F18 0.00126 -0.00226 0.00304
F19 0.00111 -0.00059 -0.00260
F20 -0.00046 0.00044 -0.00175
F21 -0.00215 -0.00089 -0.00286
F22 -0.00089 0.00108 -0.00139
F23 -0.00113 0.00211 -0.00080
F24 -0.00037 0.00027 0.00003
F25 -0.00032 -0.00045 0.00072
F26 0.00092 0.00355 -0.00283
F27 0.00538 -0.00226 0.00422
F28 -0.00157 0.00200 0.00287
F29 0.00210 0.00186 0.00142
F30 -0.00129 -0.00019 -0.00269
F31 -0.00211 -0.00057 0.00511
F32 0.00186 0.00129 0.00233
Na1 0.00840 0.01444 0.04668
Na2 0.00085 -0.00074 -0.00226
Sb1 -0.00173 0.00325 -0.00725
Sb2 -0.00396 -0.00756 0.00623

Sb1 moved by 0.01500 -0.00001 0.00000; energy -43160.171280
B1 0.01649 0.03050 -0.00454
B2 0.06566 -0.01123 0.02412
B3 0.02096 -0.05237 0.00188
B4 -0.00232 0.01370 0.00082
B5 0.01004 -0.00216 -0.01677
B6 -0.01942 -0.02354 0.01929
B7 -0.00474 0.00149 0.00492
B8 0.02195 -0.01506 -0.02575
F1 -0.01187 -0.00350 -0.00880
F2 -0.00872 0.00719 -0.00876
F3 0.00212 -0.00688 -0.00208
F4 -0.01023 0.00756 0.00859
F5 -0.00232 -0.01780 0.00296
F6 -0.01383 0.00317 -0.00991
F7 0.00123 -0.00906 -0.00119
F8 -0.00232 -0.00408 0.00318
F9 0.00032 0.00066 0.00043
F10 -0.00068 -0.00538 0.00288
F11 -0.00192 0.00559 -0.00482
F12 0.00100 -0.00196 -0.00101
F13 -0.00021 -0.00179 -0.00042
F14 0.00501 0.02880 -0.00172
F15 0.00764 -0.00160 -0.00562
F16 0.00143 -0.00030 -0.00116
F17 0.00647 0.00441 0.00127
F18 0.01871 0.01650 -0.00677
F19 0.00006 0.00672 0.00734
F20 0.00049 -0.00101 -0.00467
F21 -0.00470 -0.00176 0.00201
F22 0.00042 0.00053 0.00465
F23 -0.00353 0.00363 0.00376
F24 0.00539 0.00301 0.00357
F25 0.16043 0.16612 0.02467
F26 -0.00341 -0.00283 0.00754
F27 0.02374 -0.04605 0.00869
F28 0.00221 -0.00049 0.00172
F29 -0.00631 0.00474 0.00149
F30 0.00231 -0.00157 -0.00214
F31 -0.02045 0.00279 0.00610
F32 0.00274 0.01181 0.00013
Na1 0.00146 -0.00146 0.00065
Na2 0.00879 0.00527 0.00171
Sb1 -0.27244 -0.11522 -0.03435
Sb2 0.00234 0.00287 -0.00395

Sb1 moved by -0.01500 0.00001 0.00000; energy -43160.171271
B1 -0.01873 -0.02845 0.00722
B2 -0.06635 0.00827 -0.02655
B3 -0.02342 0.05789 -0.00385
B4 0.00281 -0.01144 0.00184
B5 -0.00730 -0.00268 0.01861
B6 0.02189 0.02333 -0.02176
B7 0.00693 -0.00300 -0.00789
B8 -0.02475 0.01541 0.02843
F1 0.01251 0.00481 0.00941
F2 0.00893 -0.00766 0.01061
F3 -0.00272 0.00576 0.00141
F4 0.00987 -0.00885 -0.00718
F5 0.00284 0.01817 -0.00423
F6 0.01425 -0.00488 0.00847
F7 -0.00023 0.00794 0.00097
F8 0.00315 0.00352 -0.00381
F9 0.00015 0.00002 -0.00026
F10 0.00055 0.00592 -0.00471
F11 0.00096 -0.00640 0.00576
F12 0.00009 0.00059 0.00036
F13 -0.00101 0.00185 -0.00018
F14 -0.00457 -0.03217 0.00261
F15 -0.00806 0.00305 0.00774
F16 -0.00160 -0.00027 0.00239
F17 -0.00656 -0.00508 -0.00057
F18 -0.01928 -0.01602 0.00693
F19 0.00004 -0.00613 -0.00817
F20 -0.00133 0.00150 0.00543
F21 0.00316 0.00134 -0.00279
F22 -0.00080 0.00109 -0.00305
F23 0.00186 -0.00034 -0.00445
F24 -0.00525 -0.00179 -0.00478
F25 -0.16701 -0.17744 -0.02648
F26 0.00363 0.00247 -0.00820
F27 -0.02010 0.04298 -0.00651
F28 -0.00134 -0.00139 -0.00454
F29 0.00736 -0.00395 -0.00240
F30 -0.00322 0.00252 0.00235
F31 0.01949 -0.00128 -0.00556
F32 -0.00146 -0.01156 0.00065
Na1 -0.00270 0.00136 -0.00140
Na2 -0.00749 -0.00526 -0.00102
Sb1 0.27621 0.13172 0.03564
Sb2 -0.00137 -0.00551 0.00346

Sb1 moved by 0.00550 0.01395 0.00001; energy -43160.170119
B1 0.00669 0.03385 -0.00687
B2 -0.02257 -0.02199 -0.02204
B3 -0.01242 0.01026 0.00345
B4 0.00027 0.03345 0.00499
B5 0.00837 -0.01061 -0.00746
B6 -0.00469 0.00095 -0.02150
B7 -0.00043 -0.00331 0.00674
B8 -0.01151 0.00470 0.01592
F1 -0.00082 0.01474 0.00346
F2 0.00360 -0.00192 0.00676
F3 -0.00037 -0.01579 -0.00685
F4 0.00203 -0.00262 -0.00272
F5 -0.00593 -0.01517 0.00505
F6 -0.00145 -0.00439 -0.00091
F7 0.00126 -0.01389 -0.00209
F8 -0.00086 -0.00494 0.00457
F9 -0.00024 -0.00033 0.00050
F10 -0.00152 -0.01209 0.00497
F11 0.00230 -0.00232 0.00403
F12 0.00201 -0.00519 -0.00189
F13 -0.00383 -0.00372 -0.00185
F14 0.01523 -0.00125 -0.00275
F15 -0.00288 0.00383 0.00621
F16 0.00093 0.00288 -0.00174
F17 0.00326 -0.00258 0.00746
F18 0.00984 0.00387 0.01349
F19 0.00010 -0.00069 -0.00237
F20 -0.00086 -0.00076 -0.00616
F21 -0.00171 0.00058 0.00124
F22 -0.00084 0.00122 0.00182
F23 -0.00311 0.00706 -0.00060
F24 0.00269 0.01426 -0.00717
F25 0.21110 0.26438 0.03510
F26 0.00288 0.00385 -0.00628
F27 -0.01192 0.06851 -0.00970
F28 0.00102 0.01806 0.01105
F29 0.00265 -0.00116 -0.00219
F30 0.00034 -0.00020 -0.00088
F31 0.00108 0.00373 0.00268
F32 0.00498 -0.00340 -0.00069
Na1 -0.00113 0.00228 -0.00216
Na2 0.00907 0.01509 0.00259
Sb1 -0.20773 -0.37516 -0.02771
Sb2 0.00515 -0.00415 0.00244

Sb1 moved by -0.00550 -0.01395 -0.00001; energy -43160.169959
B1 -0.00857 -0.03214 0.00952
B2 0.02172 0.01957 0.01920
B3 0.01009 -0.00611 -0.00536
B4 0.00018 -0.03079 -0.00198
B5 -0.00577 0.00585 0.00919
B6 0.00672 -0.00170 0.01896
B7 0.00261 0.00181 -0.00980
B8 0.00879 -0.00426 -0.01310
F1 0.00147 -0.01343 -0.00276
F2 -0.00341 0.00135 -0.00486
F3 -0.00024 0.01439 0.00603
F4 -0.00256 0.00153 0.00427
F5 0.00603 0.01561 -0.00620
F6 0.00168 0.00283 -0.00068
F7 -0.00041 0.01298 0.00197
F8 0.00164 0.00443 -0.00519
F9 0.00071 0.00101 -0.00032
F10 0.00144 0.01260 -0.00687
F11 -0.00321 0.00158 -0.00311
F12 -0.00085 0.00376 0.00112
F13 0.00246 0.00379 0.00113
F14 -0.01368 -0.00151 0.00339
F15 0.00250 -0.00232 -0.00411
F16 -0.00112 -0.00345 0.00298
F17 -0.00317 0.00202 -0.00656
F18 -0.00985 -0.00306 -0.01306
F19 -0.00003 0.00124 0.00152
F20 0.00003 0.00123 0.00700
F21 0.00021 -0.00103 -0.00199
F22 0.00050 0.00039 -0.00019
F23 0.00147 -0.00377 -0.00004
F24 -0.00246 -0.01303 0.00614
F25 -0.23083 -0.28509 -0.03889
F26 -0.00268 -0.00420 0.00558
F27 0.01478 -0.06950 0.01105
F28 -0.00014 -0.01974 -0.01375
F29 -0.00160 0.00191 0.00124
F30 -0.00127 0.00116 0.00112
F31 -0.00207 -0.00234 -0.00205
F32 -0.00343 0.00388 0.00144
Na1 -0.00011 -0.00236 0.00140
Na2 -0.00793 -0.01498 -0.00192
Sb1 0.22435 0.39853 0.03144
Sb2 -0.00400 0.00136 -0.00295

Sb1 moved by 0.00383 0.00312 0.01416; energy -43160.171909
B1 -0.00194 0.00600 -0.00566
B2 0.03715 -0.01552 -0.00062
B3 -0.00641 0.00610 -0.01539
B4 0.00052 0.02227 0.01099
B5 -0.03915 0.01098 0.05339
B6 -0.01430 -0.03986 0.03387
B7 0.00997 0.00382 0.02568
B8 -0.04521 0.02733 0.04728
F1 -0.00987 0.00261 -0.00226
F2 -0.00368 0.00424 -0.00251
F3 -0.00001 -0.01124 -0.00237
F4 -0.00008 -0.00028 0.00079
F5 -0.00233 -0.00293 0.00510
F6 0.00269 -0.00194 0.00578
F7 0.00078 -0.00336 0.00192
F8 0.00023 -0.00103 0.00172
F9 0.00084 0.00026 -0.00264
F10 -0.00025 -0.00516 0.00268
F11 -0.00440 0.00868 -0.00968
F12 0.00213 -0.00384 -0.00523
F13 -0.00616 0.00028 -0.00535
F14 0.00486 -0.00423 0.00783
F15 0.00974 -0.00260 -0.01695
F16 -0.00183 -0.00127 -0.00617
F17 0.00535 0.00808 0.00200
F18 0.01658 0.02459 0.00058
F19 0.00031 -0.00869 -0.01359
F20 -0.00175 -0.00150 -0.01172
F21 0.01048 0.00314 -0.00809
F22 -0.00606 0.00028 -0.01853
F23 0.00977 -0.00884 -0.00736
F24 0.02417 -0.01038 -0.01621
F25 0.10081 0.11768 0.03519
F26 0.00673 0.00566 -0.01797
F27 0.00997 -0.01803 0.01845
F28 0.01392 0.00812 0.01608
F29 0.01254 -0.00701 -0.00038
F30 -0.00138 -0.00134 -0.00654
F31 -0.01235 0.00302 0.00992
F32 0.00276 -0.00026 0.00421
Na1 0.00015 -0.00027 0.00695
Na2 0.00484 0.00403 -0.00557
Sb1 -0.12853 -0.12056 -0.13969
Sb2 -0.00160 0.00289 0.03004

Sb1 moved by -0.00383 -0.00312 -0.01416; energy -43160.171881
B1 -0.00036 -0.00469 0.00876
B2 -0.03796 0.01269 -0.00264
B3 0.00423 -0.00179 0.01335
B4 -0.00009 -0.01959 -0.00835
B5 0.04102 -0.01558 -0.05098
B6 0.01683 0.04018 -0.03657
B7 -0.00772 -0.00541 -0.02857
B8 0.04298 -0.02729 -0.04487
F1 0.01042 -0.00118 0.00312
F2 0.00388 -0.00477 0.00451
F3 -0.00054 0.01004 0.00182
F4 -0.00048 -0.00085 0.00090
F5 0.00259 0.00364 -0.00638
F6 -0.00231 0.00039 -0.00733
F7 0.00016 0.00243 -0.00215
F8 0.00062 0.00057 -0.00258
F9 -0.00039 0.00039 0.00283
F10 0.00014 0.00557 -0.00439
F11 0.00348 -0.00957 0.01065
F12 -0.00102 0.00241 0.00458
F13 0.00491 -0.00025 0.00475
F14 -0.00335 0.00126 -0.00716
F15 -0.01021 0.00402 0.01917
F16 0.00164 0.00072 0.00739
F17 -0.00553 -0.00884 -0.00141
F18 -0.01770 -0.02417 -0.00117
F19 -0.00025 0.00931 0.01278
F20 0.00094 0.00203 0.01245
F21 -0.01178 -0.00349 0.00729
F22 0.00569 0.00132 0.02000
F23 -0.01126 0.01196 0.00666
F24 -0.02382 0.01118 0.01574
F25 -0.10375 -0.12136 -0.03389
F26 -0.00659 -0.00605 0.01738
F27 -0.00793 0.01739 -0.01767
F28 -0.01198 -0.01143 -0.02109
F29 -0.01167 0.00789 -0.00062
F30 0.00042 0.00233 0.00673
F31 0.01134 -0.00160 -0.00921
F32 -0.00132 0.00072 -0.00342
Na1 -0.00141 0.00015 -0.00770
Na2 -0.00356 -0.00394 0.00638
Sb1 0.12901 0.12876 0.14170
Sb2 0.00270 -0.00552 -0.03084
```

The force constants are Φ(iα, jβ) = −ΔF(jβ)/Δu(iα), with the forces at rest taken off. In the first cell the force on B1 changes by -0.26497 eV/Å along its shift, so its spring that way is 0.26497/0.015 = 17.665 eV/Å² from this one sense. The two senses are averaged, and symmetry supplies the other atoms.

An exact Φ is symmetric, and each row sums to zero over the atoms, since moving the whole crystal costs nothing. The raw one is asymmetric by 0.0015 eV/Å² in root mean square and 0.027 at most, and its sums miss zero by up to 0.00089. Both faults were taken out. That repair, weighted by the masses and applied to a mode's eigenvector, measures the mode's noise, which is taken as no less than the root-mean-square asymmetry divided by the mode's mean mass, weighted by the squared displacements. For the lowest mode its size is 0.000314 eV/Å²/amu, which is worth 521.47 × √0.000314 = 9.2 cm⁻¹. A mode whose frequency is under its own noise can't be told from zero.

Each site's own block of Φ gives the springs that hold it when all other atoms stand still, and the frequencies at which it would rattle alone:

| Site | Atoms | Principal springs (eV/Å²) | Lone frequencies (cm⁻¹) |
| --- | --- | --- | --- |
| B1 | 2 | 13.01 48.56 52.17 | 572 1105 1146 |
| B2 | 2 | 16.42 45.84 49.97 | 643 1074 1121 |
| B3 | 2 | 27.01 36.57 44.47 | 824 959 1058 |
| B6 | 2 | 24.53 36.61 46.72 | 786 960 1084 |
| F1 | 2 | 5.12 5.68 34.04 | 271 285 698 |
| F2 | 2 | 5.65 6.35 38.84 | 284 302 746 |
| F4 | 2 | 5.15 6.40 27.32 | 272 303 625 |
| F5 | 2 | 4.77 5.92 34.98 | 261 291 708 |
| F6 | 2 | 6.52 11.32 23.00 | 306 402 574 |
| F7 | 2 | 5.41 5.81 38.80 | 278 288 745 |
| F8 | 2 | 4.88 5.72 38.78 | 264 286 745 |
| F9 | 2 | 2.45 2.78 27.11 | 187 199 623 |
| F11 | 2 | 5.03 5.50 36.80 | 268 281 726 |
| F12 | 2 | 5.38 6.55 36.97 | 278 306 727 |
| F13 | 2 | 5.14 9.56 14.38 | 271 370 454 |
| F14 | 2 | 5.91 7.06 30.28 | 291 318 658 |
| F15 | 2 | 4.68 5.79 20.54 | 259 288 542 |
| F17 | 2 | 5.46 5.81 33.56 | 279 288 693 |
| F18 | 2 | 5.95 7.14 27.52 | 292 320 628 |
| F21 | 2 | 5.50 5.76 36.88 | 281 287 727 |
| Na1 | 2 | 2.18 2.50 3.47 | 160 172 203 |
| Sb1 | 2 | 8.43 12.93 30.45 | 137 170 261 |

### The modes

Dividing Φ by the square roots of the two masses gives the dynamical matrix, whose eigenvalues are the squared frequencies. Three are the crystal's rigid translations, which leaves 129 optical modes. The matrix was first split by the point group's representations, so that each mode has a label however close two frequencies lie. By symmetry the optical modes are 66Ag, allowed in Raman spectra alone; 63Au, allowed in infrared spectra alone.

For the highest mode the eigenvalue is 6.4202 eV/Å²/amu, and 521.47 × √6.4202 = 1321.3 cm⁻¹. These are transverse frequencies, without the field of a long polar wave. The number of atoms that take part is the inverse of the sum of the squares of their shares of the kinetic energy.

| Mode | cm⁻¹ | THz | Symmetry | Allowed in | Atoms taking part | Kinetic energy and motion |
| --- | --- | --- | --- | --- | --- | --- |
| 1 | 31.1 | 0.93 | Ag | Raman | 29.1 | F 86% |
| 2 | 46.7 | 1.40 | Ag | Raman | 20.1 | F 82% |
| 3 | 50.9 | 1.53 | Au | infrared | 15.2 | F 84% |
| 4 | 52.1 | 1.56 | Ag | Raman | 17.8 | F 70%, Sb 25% |
| 5 | 55.5 | 1.66 | Au | infrared | 22.5 | F 82% |
| 6 | 56.4 | 1.69 | Au | infrared | 18.9 | F 95% |
| 7 | 61.0 | 1.83 | Au | infrared | 23.2 | F 92% |
| 8 | 61.7 | 1.85 | Ag | Raman | 27.5 | F 83% |
| 9 | 64.2 | 1.92 | Ag | Raman | 17.2 | F 76%, Sb 21% |
| 10 | 65.6 | 1.97 | Ag | Raman | 26.1 | F 86% |
| 11 | 69.7 | 2.09 | Au | infrared | 22.0 | F 82% |
| 12 | 72.0 | 2.16 | Ag | Raman | 28.1 | F 80% |
| 13 | 75.1 | 2.25 | Ag | Raman | 18.9 | F 69%, Sb 22% |
| 14 | 79.2 | 2.37 | Au | infrared | 21.7 | F 79%, Sb 16% |
| 15 | 81.0 | 2.43 | Ag | Raman | 18.3 | F 67%, Sb 26% |
| 16 | 83.7 | 2.51 | Ag | Raman | 21.1 | F 86% |
| 17 | 83.9 | 2.52 | Au | infrared | 22.4 | F 79% |
| 18 | 85.7 | 2.57 | Au | infrared | 21.6 | F 87% |
| 19 | 88.0 | 2.64 | Ag | Raman | 23.3 | F 82% |
| 20 | 92.2 | 2.76 | Au | infrared | 22.4 | F 91% |
| 21 | 94.3 | 2.83 | Ag | Raman | 20.5 | F 68%, Sb 24% |
| 22 | 95.8 | 2.87 | Au | infrared | 28.5 | F 81% |
| 23 | 97.5 | 2.92 | Au | infrared | 18.6 | F 87% |
| 24 | 98.1 | 2.94 | Ag | Raman | 28.8 | F 89% |
| 25 | 101.5 | 3.04 | Ag | Raman | 25.0 | F 81% |
| 26 | 104.1 | 3.12 | Au | infrared | 23.9 | F 79% |
| 27 | 111.2 | 3.33 | Ag | Raman | 29.2 | F 80% |
| 28 | 112.2 | 3.36 | Au | infrared | 18.1 | F 67%, Sb 21% |
| 29 | 113.2 | 3.39 | Au | infrared | 24.9 | F 91% |
| 30 | 114.1 | 3.42 | Ag | Raman | 16.1 | F 87% |
| 31 | 120.1 | 3.60 | Ag | Raman | 27.2 | F 87% |
| 32 | 122.8 | 3.68 | Au | infrared | 22.4 | F 85% |
| 33 | 128.6 | 3.86 | Ag | Raman | 28.1 | F 76% |
| 34 | 132.0 | 3.96 | Au | infrared | 31.0 | F 86% |
| 35 | 135.1 | 4.05 | Ag | Raman | 14.0 | F 85% |
| 36 | 138.0 | 4.14 | Au | infrared | 19.3 | F 80% |
| 37 | 141.8 | 4.25 | Ag | Raman | 25.4 | F 77% |
| 38 | 142.6 | 4.28 | Au | infrared | 27.7 | F 73% |
| 39 | 150.7 | 4.52 | Ag | Raman | 13.8 | F 89% |
| 40 | 155.3 | 4.66 | Au | infrared | 22.9 | F 83% |
| 41 | 157.9 | 4.73 | Ag | Raman | 16.9 | F 66%, Na 25% |
| 42 | 163.8 | 4.91 | Au | infrared | 5.8 | Na 57%, F 34% |
| 43 | 165.5 | 4.96 | Ag | Raman | 4.8 | Na 63%, F 25% |
| 44 | 173.4 | 5.20 | Ag | Raman | 16.5 | F 73% |
| 45 | 174.9 | 5.24 | Au | infrared | 5.8 | Na 58%, F 38% |
| 46 | 179.8 | 5.39 | Au | infrared | 16.4 | F 68%, Na 23% |
| 47 | 185.9 | 5.57 | Ag | Raman | 11.5 | F 59%, Na 36% |
| 48 | 192.3 | 5.76 | Au | infrared | 4.2 | F 82% |
| 49 | 196.1 | 5.88 | Ag | Raman | 8.4 | F 58%, Na 38% |
| 50 | 203.4 | 6.10 | Au | infrared | 3.8 | Na 72%, F 25% |
| 51 | 207.1 | 6.21 | Ag | Raman | 6.4 | F 63%, Na 30% |
| 52 | 211.9 | 6.35 | Au | infrared | 3.8 | F 92% |
| 53 | 212.4 | 6.37 | Ag | Raman | 5.1 | F 83% |
| 54 | 221.3 | 6.63 | Au | infrared | 18.3 | F 80% |
| 55 | 240.0 | 7.20 | Au | infrared | 14.4 | F 83% |
| 56 | 242.0 | 7.26 | Ag | Raman | 12.7 | F 78% |
| 57 | 250.5 | 7.51 | Ag | Raman | 8.6 | F 82% |
| 58 | 267.6 | 8.02 | Au | infrared | 10.6 | F 96% |
| 59 | 275.7 | 8.26 | Ag | Raman | 10.5 | F 95% |
| 60 | 278.8 | 8.36 | Ag | Raman | 9.6 | F 97% |
| 61 | 280.5 | 8.41 | Au | infrared | 11.6 | F 94% |
| 62 | 330.7 | 9.91 | Au | infrared | 15.6 | F 99% |
| 63 | 337.7 | 10.12 | Ag | Raman | 10.5 | F 98% |
| 64 | 340.1 | 10.20 | Ag | Raman | 9.1 | F 99% |
| 65 | 341.6 | 10.24 | Au | infrared | 12.4 | F 99% |
| 66 | 354.4 | 10.63 | Au | infrared | 17.0 | F 100% |
| 67 | 355.0 | 10.64 | Au | infrared | 18.8 | F 100% |
| 68 | 359.1 | 10.76 | Ag | Raman | 22.6 | F 99% |
| 69 | 361.8 | 10.85 | Ag | Raman | 18.9 | F 100% |
| 70 | 385.6 | 11.56 | Au | infrared | 16.0 | F 93% |
| 71 | 388.1 | 11.63 | Ag | Raman | 9.5 | F 95% |
| 72 | 396.7 | 11.89 | Au | infrared | 16.8 | F 94% |
| 73 | 400.9 | 12.02 | Ag | Raman | 12.5 | F 96% |
| 74 | 447.4 | 13.41 | Au | infrared | 4.5 | F 89%; stretches B–F |
| 75 | 453.9 | 13.61 | Ag | Raman | 3.8 | F 92%; stretches B–F |
| 76 | 464.8 | 13.93 | Au | infrared | 15.5 | F 82%, B 18% |
| 77 | 465.1 | 13.94 | Ag | Raman | 14.3 | F 85% |
| 78 | 477.8 | 14.32 | Au | infrared | 12.3 | F 85% |
| 79 | 480.6 | 14.41 | Ag | Raman | 11.9 | F 89% |
| 80 | 493.6 | 14.80 | Au | infrared | 18.4 | F 73%, B 27% |
| 81 | 497.3 | 14.91 | Au | infrared | 11.4 | F 90% |
| 82 | 497.5 | 14.92 | Ag | Raman | 20.9 | F 82%, B 18% |
| 83 | 499.2 | 14.97 | Ag | Raman | 26.5 | F 81%, B 19% |
| 84 | 500.9 | 15.02 | Ag | Raman | 9.6 | F 92% |
| 85 | 502.7 | 15.07 | Au | infrared | 13.4 | F 88% |
| 86 | 509.9 | 15.29 | Au | infrared | 18.0 | F 90% |
| 87 | 510.3 | 15.30 | Ag | Raman | 17.9 | F 91% |
| 88 | 512.1 | 15.35 | Au | infrared | 16.8 | F 90% |
| 89 | 514.7 | 15.43 | Ag | Raman | 12.2 | F 89% |
| 90 | 518.2 | 15.53 | Au | infrared | 16.1 | F 91% |
| 91 | 520.0 | 15.59 | Ag | Raman | 12.3 | F 90% |
| 92 | 537.0 | 16.10 | Ag | Raman | 11.3 | F 93% |
| 93 | 539.6 | 16.18 | Au | infrared | 14.7 | F 94% |
| 94 | 541.5 | 16.23 | Ag | Raman | 15.2 | F 91% |
| 95 | 542.9 | 16.28 | Au | infrared | 19.6 | F 91% |
| 96 | 565.1 | 16.94 | Au | infrared | 13.5 | F 78%, B 22% |
| 97 | 575.8 | 17.26 | Ag | Raman | 15.8 | F 68%, B 31% |
| 98 | 628.1 | 18.83 | Au | infrared | 6.5 | B 51%, F 47% |
| 99 | 637.1 | 19.10 | Ag | Raman | 6.3 | B 53%, F 46% |
| 100 | 664.2 | 19.91 | Ag | Raman | 2.8 | F 86% |
| 101 | 664.8 | 19.93 | Au | infrared | 3.0 | F 85% |
| 102 | 724.2 | 21.71 | Ag | Raman | 9.6 | F 67%, B 33%; stretches B–F |
| 103 | 725.8 | 21.76 | Au | infrared | 10.3 | F 71%, B 28%; stretches B–F |
| 104 | 740.9 | 22.21 | Au | infrared | 15.3 | F 86% |
| 105 | 747.0 | 22.39 | Ag | Raman | 14.2 | F 88% |
| 106 | 826.9 | 24.79 | Au | infrared | 15.6 | F 88% |
| 107 | 829.8 | 24.88 | Ag | Raman | 14.1 | F 88% |
| 108 | 860.5 | 25.80 | Au | infrared | 13.0 | F 73%, B 27%; stretches B–F |
| 109 | 864.4 | 25.91 | Ag | Raman | 12.4 | F 60%, B 40%; stretches B–F |
| 110 | 876.9 | 26.29 | Ag | Raman | 13.8 | F 60%, B 40%; stretches B–F |
| 111 | 888.6 | 26.64 | Au | infrared | 9.3 | B 53%, F 46%; stretches B–F |
| 112 | 972.4 | 29.15 | Au | infrared | 7.3 | B 69%, F 31%; stretches B–F |
| 113 | 977.5 | 29.31 | Ag | Raman | 6.0 | B 71%, F 29%; stretches B–F |
| 114 | 1050.2 | 31.48 | Ag | Raman | 3.3 | B 80%, F 20%; stretches B–F |
| 115 | 1057.6 | 31.71 | Au | infrared | 6.6 | B 77%, F 23%; stretches B–F |
| 116 | 1081.2 | 32.41 | Ag | Raman | 3.7 | B 76%, F 24%; stretches B–F |
| 117 | 1081.5 | 32.42 | Au | infrared | 6.4 | B 78%, F 21%; stretches B–F |
| 118 | 1177.4 | 35.30 | Au | infrared | 7.0 | B 76%, F 24%; stretches B–F |
| 119 | 1184.5 | 35.51 | Ag | Raman | 4.6 | B 76%, F 24%; stretches B–F |
| 120 | 1186.8 | 35.58 | Au | infrared | 9.8 | B 77%, F 23%; stretches B–F |
| 121 | 1202.3 | 36.05 | Ag | Raman | 6.4 | B 77%, F 23%; stretches B–F |
| 122 | 1221.2 | 36.61 | Au | infrared | 9.0 | B 77%, F 23%; stretches B–F |
| 123 | 1231.7 | 36.93 | Ag | Raman | 9.4 | B 77%, F 23%; stretches B–F |
| 124 | 1239.0 | 37.14 | Au | infrared | 4.8 | B 77%, F 23%; stretches B–F |
| 125 | 1242.2 | 37.24 | Ag | Raman | 7.4 | B 77%, F 23%; stretches B–F |
| 126 | 1272.2 | 38.14 | Au | infrared | 6.7 | B 77%, F 23%; stretches B–F |
| 127 | 1282.8 | 38.46 | Ag | Raman | 7.8 | B 77%, F 22%; stretches B–F |
| 128 | 1292.4 | 38.75 | Ag | Raman | 4.4 | B 77%, F 23%; stretches B–F |
| 129 | 1321.3 | 39.61 | Au | infrared | 6.1 | B 77%, F 23%; stretches B–F |

The eigenvectors of the lowest and highest modes follow, weighted by mass and of unit length, with one partner of any degenerate set:

| Atom | 31 cm⁻¹ (Ag) | 47 cm⁻¹ (Ag) | 51 cm⁻¹ (Au) | 1292 cm⁻¹ (Ag) | 1321 cm⁻¹ (Au) |
| --- | --- | --- | --- | --- | --- |
| B1 | -0.022 -0.041 -0.013 | 0.043 -0.016 -0.027 | -0.020 0.025 -0.006 | -0.192 0.286 0.455 | -0.177 0.171 0.453 |
| B2 | 0.094 0.077 0.003 | 0.036 0.058 0.041 | -0.090 0.010 -0.010 | -0.071 -0.095 0.190 | 0.095 0.089 -0.264 |
| B3 | -0.055 0.012 0.009 | -0.005 0.042 -0.002 | 0.010 0.080 -0.015 | -0.008 0.031 0.025 | 0.017 -0.006 -0.015 |
| B4 | -0.094 -0.077 -0.003 | -0.036 -0.058 -0.041 | -0.090 0.010 -0.010 | 0.071 0.095 -0.190 | 0.095 0.089 -0.264 |
| B5 | 0.055 -0.012 -0.009 | 0.005 -0.042 0.002 | 0.010 0.080 -0.015 | 0.008 -0.031 -0.025 | 0.017 -0.006 -0.015 |
| B6 | -0.058 -0.030 0.012 | 0.018 0.024 -0.055 | 0.041 -0.032 -0.001 | 0.064 0.000 0.045 | 0.099 -0.019 0.140 |
| B7 | 0.022 0.041 0.013 | -0.043 0.016 0.027 | -0.020 0.025 -0.006 | 0.192 -0.286 -0.455 | -0.177 0.171 0.453 |
| B8 | 0.058 0.030 -0.012 | -0.018 -0.024 0.055 | 0.041 -0.032 -0.001 | -0.064 0.000 -0.045 | 0.099 -0.019 0.140 |
| F1 | 0.166 0.107 0.005 | 0.086 0.066 0.096 | -0.315 0.056 -0.138 | 0.004 0.007 -0.010 | -0.005 0.006 0.022 |
| F2 | 0.069 0.101 0.007 | -0.065 0.051 0.041 | 0.012 0.120 0.086 | 0.000 0.061 -0.065 | 0.001 -0.075 0.087 |
| F3 | -0.166 -0.107 -0.005 | -0.086 -0.066 -0.096 | -0.315 0.056 -0.138 | -0.004 -0.007 0.010 | -0.005 0.006 0.022 |
| F4 | -0.129 -0.109 -0.017 | -0.024 0.034 -0.028 | -0.022 -0.017 -0.021 | 0.007 -0.005 -0.003 | -0.006 0.002 0.015 |
| F5 | -0.008 -0.120 -0.142 | -0.011 0.069 0.167 | -0.032 0.007 -0.087 | 0.006 -0.030 -0.014 | 0.013 0.010 -0.028 |
| F6 | -0.083 -0.056 -0.025 | 0.008 0.019 -0.031 | -0.016 -0.030 -0.029 | 0.005 -0.005 -0.018 | 0.005 -0.002 -0.013 |
| F7 | -0.100 -0.142 0.077 | 0.058 0.101 -0.248 | -0.007 0.005 0.066 | 0.104 -0.178 -0.115 | 0.085 -0.139 -0.093 |
| F8 | -0.068 0.080 -0.020 | 0.080 -0.281 -0.049 | -0.041 0.119 -0.006 | 0.031 -0.005 -0.202 | 0.031 0.003 -0.210 |
| F9 | -0.080 0.041 -0.098 | -0.043 -0.055 -0.035 | -0.052 0.031 -0.022 | 0.002 -0.004 0.004 | 0.009 0.011 0.003 |
| F10 | -0.069 -0.101 -0.007 | 0.065 -0.051 -0.041 | 0.012 0.120 0.086 | 0.000 -0.061 0.065 | 0.001 -0.075 0.087 |
| F11 | -0.077 -0.081 -0.019 | 0.056 -0.032 -0.172 | 0.041 -0.090 -0.022 | -0.027 0.012 -0.017 | -0.053 0.028 -0.044 |
| F12 | -0.139 -0.072 -0.021 | -0.122 -0.062 -0.123 | -0.076 0.063 0.017 | -0.050 -0.002 0.063 | -0.070 0.004 0.085 |
| F13 | -0.133 -0.138 0.023 | -0.096 -0.165 0.041 | -0.060 -0.221 0.000 | -0.001 -0.006 0.008 | 0.001 -0.003 0.012 |
| F14 | 0.078 0.054 -0.017 | 0.027 0.064 0.008 | 0.191 0.149 0.022 | 0.001 -0.011 -0.002 | -0.002 0.005 0.002 |
| F15 | 0.051 0.111 0.050 | 0.038 -0.096 0.025 | 0.052 -0.089 0.010 | -0.006 0.002 0.004 | 0.002 -0.002 -0.012 |
| F16 | 0.008 0.120 0.142 | 0.011 -0.069 -0.167 | -0.032 0.007 -0.087 | -0.006 0.030 0.014 | 0.013 0.010 -0.028 |
| F17 | -0.203 -0.025 0.118 | 0.012 0.102 -0.143 | 0.053 0.003 -0.052 | -0.015 -0.013 -0.017 | -0.027 -0.029 -0.035 |
| F18 | -0.039 -0.124 -0.076 | -0.021 0.115 0.015 | 0.079 -0.018 0.041 | -0.007 -0.001 -0.006 | 0.000 0.013 -0.018 |
| F19 | 0.203 0.025 -0.118 | -0.012 -0.102 0.143 | 0.053 0.003 -0.052 | 0.015 0.013 0.017 | -0.027 -0.029 -0.035 |
| F20 | 0.068 -0.080 0.020 | -0.080 0.281 0.049 | -0.041 0.119 -0.006 | -0.031 0.005 0.202 | 0.031 0.003 -0.210 |
| F21 | 0.182 -0.149 -0.025 | 0.028 -0.085 0.020 | -0.108 0.269 -0.049 | 0.007 0.007 0.004 | -0.009 -0.004 0.003 |
| F22 | 0.083 0.056 0.025 | -0.008 -0.019 0.031 | -0.016 -0.030 -0.029 | -0.005 0.005 0.018 | 0.005 -0.002 -0.013 |
| F23 | -0.078 -0.054 0.017 | -0.027 -0.064 -0.008 | 0.191 0.149 0.022 | -0.001 0.011 0.002 | -0.002 0.005 0.002 |
| F24 | 0.129 0.109 0.017 | 0.024 -0.034 0.028 | -0.022 -0.017 -0.021 | -0.007 0.005 0.003 | -0.006 0.002 0.015 |
| F25 | 0.080 -0.041 0.098 | 0.043 0.055 0.035 | -0.052 0.031 -0.022 | -0.002 0.004 -0.004 | 0.009 0.011 0.003 |
| F26 | 0.039 0.124 0.076 | 0.021 -0.115 -0.015 | 0.079 -0.018 0.041 | 0.007 0.001 0.006 | 0.000 0.013 -0.018 |
| F27 | 0.133 0.138 -0.023 | 0.096 0.165 -0.041 | -0.060 -0.221 0.000 | 0.001 0.006 -0.008 | 0.001 -0.003 0.012 |
| F28 | -0.051 -0.111 -0.050 | -0.038 0.096 -0.025 | 0.052 -0.089 0.010 | 0.006 -0.002 -0.004 | 0.002 -0.002 -0.012 |
| F29 | 0.077 0.081 0.019 | -0.056 0.032 0.172 | 0.041 -0.090 -0.022 | 0.027 -0.012 0.017 | -0.053 0.028 -0.044 |
| F30 | 0.100 0.142 -0.077 | -0.058 -0.101 0.248 | -0.007 0.005 0.066 | -0.104 0.178 0.115 | 0.085 -0.139 -0.093 |
| F31 | 0.139 0.072 0.021 | 0.122 0.062 0.123 | -0.076 0.063 0.017 | 0.050 0.002 -0.063 | -0.070 0.004 0.085 |
| F32 | -0.182 0.149 0.025 | -0.028 0.085 -0.020 | -0.108 0.269 -0.049 | -0.007 -0.007 -0.004 | -0.009 -0.004 0.003 |
| Na1 | -0.022 -0.009 -0.017 | -0.040 -0.072 -0.005 | -0.017 0.027 0.040 | -0.007 0.009 -0.010 | 0.005 0.000 -0.002 |
| Na2 | 0.022 0.009 0.017 | 0.040 0.072 0.005 | -0.017 0.027 0.040 | 0.007 -0.009 0.010 | 0.005 0.000 -0.002 |
| Sb1 | 0.104 0.058 -0.176 | 0.003 0.258 -0.044 | 0.144 -0.177 0.065 | 0.001 -0.002 0.006 | -0.003 -0.002 -0.005 |
| Sb2 | -0.104 -0.058 0.176 | -0.003 -0.258 0.044 | 0.144 -0.177 0.065 | -0.001 0.002 -0.006 | -0.003 -0.002 -0.005 |

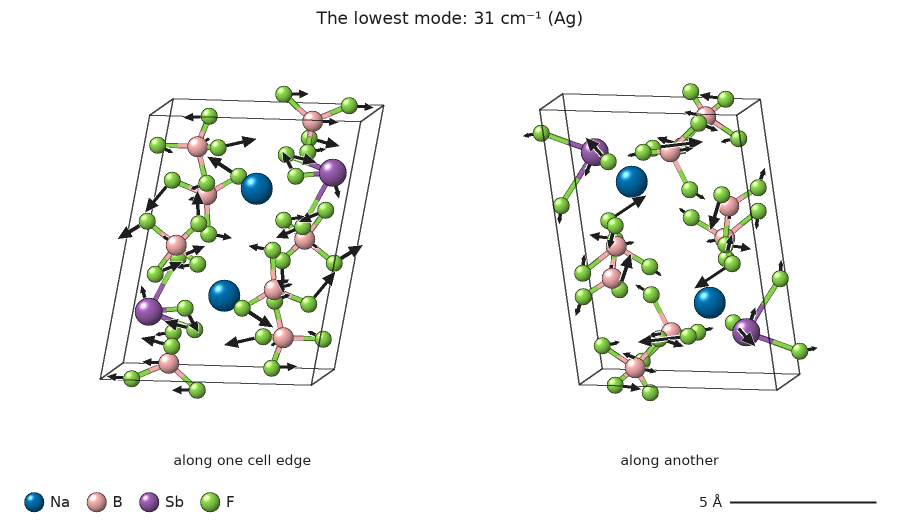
The lowest mode of polymorph S81 of NaB4SbF16, at 31 cm⁻¹ (Ag). Its kinetic energy and motion: F 86%. The arrows give the atoms' displacements, much enlarged and seen along two edges of the cell. Those under 15% of the largest are left out.

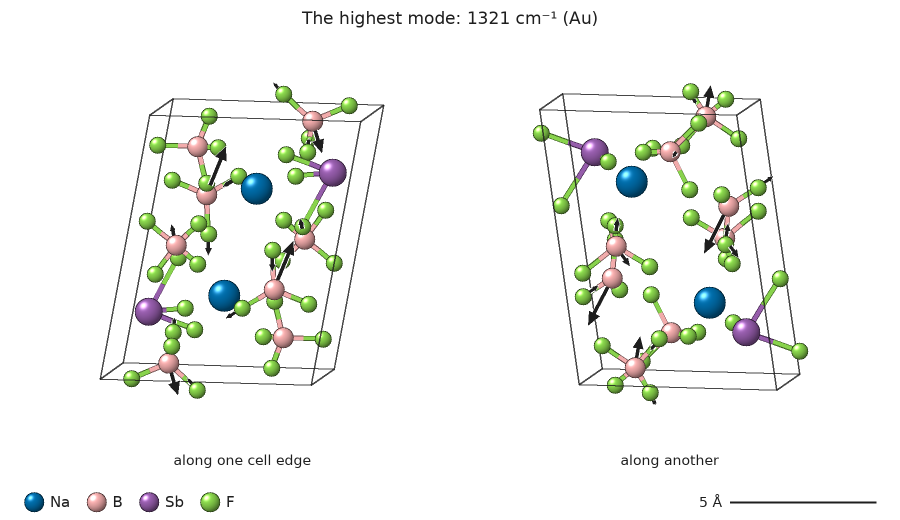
The highest mode of polymorph S81 of NaB4SbF16, at 1321 cm⁻¹ (Au). Its kinetic energy and motion: B 77%, F 23%; stretches B–F. The arrows give the atoms' displacements, much enlarged and seen along two edges of the cell. Those under 15% of the largest are left out.

### Convergence and error bars

To test the settings, a mode was frozen in, by 0.03 Å for the atom that moves most, in both senses. The table has its normal coordinate Q in Å √amu, and the returned forces projected on it, in eV/(Å √amu). The frequency is 521.47 times the root of (F₋ − F₊)/2Q.

| Mode | k-mesh | Cutoff (eV) | Q | F₊ | F₋ | cm⁻¹ |
| --- | --- | --- | --- | --- | --- | --- |
| 84 cm⁻¹ (Au) | 4×3×3 | 500 | 0.49801 | -0.012947 | 0.012946 | 84.08 |
| 84 cm⁻¹ (Au) | 5×5×4 | 500 | 0.49801 | -0.012947 | 0.012946 | 84.08 |
| 84 cm⁻¹ (Au) | 4×3×3 | 650 | 0.49801 | -0.012979 | 0.012979 | 84.18 |
| 1321 cm⁻¹ (Au) | 4×3×3 | 500 | 0.19137 | -1.233540 | 1.233537 | 1323.93 |
| 1321 cm⁻¹ (Au) | 5×5×4 | 500 | 0.19137 | -1.233540 | 1.233537 | 1323.93 |
| 1321 cm⁻¹ (Au) | 4×3×3 | 650 | 0.19137 | -1.233852 | 1.233851 | 1324.10 |

So the mode at 84 cm⁻¹ (Au) moves by 0.00 for the finer mesh, 0.10 for the higher cutoff, 0.16 for freezing the mode in place of single atoms and 0.33 for the noise in the force constants, which add in quadrature to ±0.4 cm⁻¹.

So the mode at 1321 cm⁻¹ (Au) moves by 0.00 for the finer mesh, 0.17 for the higher cutoff, 2.62 for freezing the mode in place of single atoms and 0.11 for the noise in the force constants, which add in quadrature to ±2.7 cm⁻¹.

The error bars are numerical, and rounded up. They leave out the functional's own error, which is usually the larger, and all effects of temperature.

### Against the learned potential

The search for structures calculated the same modes in its learned interatomic potential, which is neither PET-MAD nor PET-OMat, and returned the frequencies in the last column.

| Place | DFT (cm⁻¹) | Potential (cm⁻¹) |
| --- | --- | --- |
| 1 | 31 | 31 |
| 2 | 47 | 41 |
| 3 | 51 | 44 |
| 4 | 52 | 45 |
| 5 | 55 | 45 |
| 6 | 56 | 52 |
| 7 | 61 | 55 |
| 8 | 62 | 56 |
| 9 | 64 | 58 |
| 10 | 66 | 61 |
| 11 | 70 | 62 |
| 12 | 72 | 65 |
| 13 | 75 | 68 |
| 14 | 79 | 72 |
| 15 | 81 | 75 |
| 16 | 84 | 75 |
| 17 | 84 | 77 |
| 18 | 86 | 78 |
| 19 | 88 | 80 |
| 20 | 92 | 85 |
| 21 | 94 | 86 |
| 22 | 96 | 88 |
| 23 | 98 | 90 |
| 24 | 98 | 93 |
| 25 | 102 | 96 |
| 26 | 104 | 96 |
| 27 | 111 | 101 |
| 28 | 112 | 104 |
| 29 | 113 | 107 |
| 30 | 114 | 108 |
| 31 | 120 | 111 |
| 32 | 123 | 120 |
| 33 | 129 | 120 |
| 34 | 132 | 125 |
| 35 | 135 | 127 |
| 36 | 138 | 135 |
| 37 | 142 | 136 |
| 38 | 143 | 137 |
| 39 | 151 | 142 |
| 40 | 155 | 148 |
| 41 | 158 | 150 |
| 42 | 164 | 152 |
| 43 | 165 | 155 |
| 44 | 173 | 165 |
| 45 | 175 | 172 |
| 46 | 180 | 178 |
| 47 | 186 | 179 |
| 48 | 192 | 183 |
| 49 | 196 | 186 |
| 50 | 203 | 189 |
| 51 | 207 | 200 |
| 52 | 212 | 211 |
| 53 | 212 | 211 |
| 54 | 221 | 232 |
| 55 | 240 | 249 |
| 56 | 242 | 252 |
| 57 | 251 | 255 |
| 58 | 268 | 276 |
| 59 | 276 | 281 |
| 60 | 279 | 285 |
| 61 | 281 | 286 |
| 62 | 331 | 334 |
| 63 | 338 | 340 |
| 64 | 340 | 344 |
| 65 | 342 | 345 |
| 66 | 354 | 358 |
| 67 | 355 | 361 |
| 68 | 359 | 363 |
| 69 | 362 | 367 |
| 70 | 386 | 395 |
| 71 | 388 | 395 |
| 72 | 397 | 403 |
| 73 | 401 | 408 |
| 74 | 447 | 443 |
| 75 | 454 | 450 |
| 76 | 465 | 477 |
| 77 | 465 | 478 |
| 78 | 478 | 486 |
| 79 | 481 | 488 |
| 80 | 494 | 504 |
| 81 | 497 | 505 |
| 82 | 498 | 506 |
| 83 | 499 | 507 |
| 84 | 501 | 513 |
| 85 | 503 | 514 |
| 86 | 510 | 517 |
| 87 | 510 | 518 |
| 88 | 512 | 519 |
| 89 | 515 | 520 |
| 90 | 518 | 524 |
| 91 | 520 | 526 |
| 92 | 537 | 549 |
| 93 | 540 | 550 |
| 94 | 542 | 553 |
| 95 | 543 | 554 |
| 96 | 565 | 576 |
| 97 | 576 | 588 |
| 98 | 628 | 638 |
| 99 | 637 | 646 |
| 100 | 664 | 678 |
| 101 | 665 | 678 |
| 102 | 724 | 725 |
| 103 | 726 | 727 |
| 104 | 741 | 744 |
| 105 | 747 | 751 |
| 106 | 827 | 840 |
| 107 | 830 | 842 |
| 108 | 860 | 873 |
| 109 | 864 | 877 |
| 110 | 877 | 890 |
| 111 | 889 | 904 |
| 112 | 972 | 990 |
| 113 | 978 | 996 |
| 114 | 1050 | 1093 |
| 115 | 1058 | 1098 |
| 116 | 1081 | 1123 |
| 117 | 1081 | 1125 |
| 118 | 1177 | 1207 |
| 119 | 1184 | 1215 |
| 120 | 1187 | 1216 |
| 121 | 1202 | 1230 |
| 122 | 1221 | 1246 |
| 123 | 1232 | 1254 |
| 124 | 1239 | 1258 |
| 125 | 1242 | 1263 |
| 126 | 1272 | 1292 |
| 127 | 1283 | 1301 |
| 128 | 1292 | 1310 |
| 129 | 1321 | 1339 |

Paired in order of frequency, the learned potential's 129 optical modes differ from DFT's by 13 cm⁻¹ in root mean square, and by 43 at most. Above 100 cm⁻¹ the potential is 1.5% higher at the median. Its lowest is 31 cm⁻¹ and its highest 1339. Each method is on its own relaxed cell.

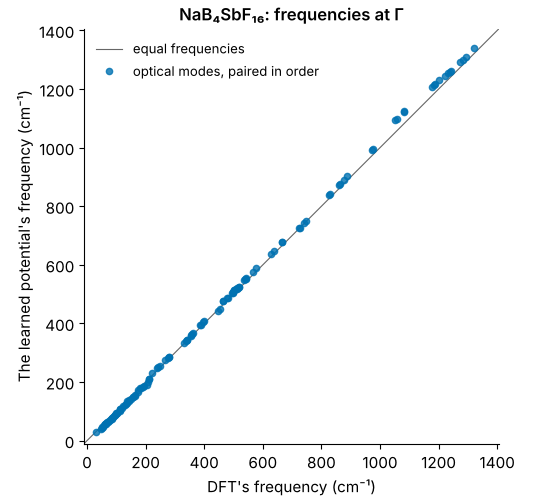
The optical frequencies at Γ of polymorph S81 of NaB4SbF16, in the learned potential against DFT, paired in order of frequency and not by symmetry. An imaginary frequency is drawn as negative.

```
Our DFT code, r²SCAN+rVV10, a relaxation of the cell and the atoms: 44 atoms (P-1 at rest), 4×3×3 k-points, 500 eV, 39 s on one NVIDIA GB200 GPU
Our DFT code, r²SCAN+rVV10, the forces and stress at rest: 44 atoms (P-1 at rest), 4×3×3 k-points, 500 eV, 3 s on one NVIDIA GB200 GPU
Our DFT code, r²SCAN+rVV10, the forces of a displaced cell: 44 atoms (P-1 at rest), 4×3×3 k-points, 500 eV, 3 s (median of 132 runs) on one NVIDIA GB200 GPU
Our DFT code, r²SCAN+rVV10, the forces of a frozen mode: 44 atoms (P-1 at rest), 4×3×3 k-points, 500 eV, 3 s (median of 4 runs) on one NVIDIA GB200 GPU
Our DFT code, r²SCAN+rVV10, the forces of a frozen mode: 44 atoms (P-1 at rest), 5×5×4 k-points, 500 eV, 5 s (median of 4 runs) on one NVIDIA GB200 GPU
Our DFT code, r²SCAN+rVV10, the forces of a frozen mode: 44 atoms (P-1 at rest), 4×3×3 k-points, 650 eV, 4 s (median of 4 runs) on one NVIDIA GB200 GPU
```

### Limits

Only Γ was calculated, so these modes say nothing of distortions that enlarge the cell. They are harmonic, at 0 K.

## Permittivity and Born charges: polymorph S81 of NaB4SbF16

### The electrons' response

A steady field polarises the electrons while the nuclei stay where they are. Density-functional perturbation theory gives that response, local fields included, here in r²SCAN in our DFT code, starting from a mesh of 3×3×2 k-points. The cell is the one that was relaxed for the vibrations, in r²SCAN+rVV10, and the axes are its Cartesian ones. The gap in this run is 6.47 eV.

It printed the following, with the sites numbered from 0 in the order B1, B2, B3, B4, B5, B6, B7, B8, F1, F2, F3, F4, F5, F6, F7, F8, F9, F10, F11, F12, F13, F14, F15, F16, F17, F18, F19, F20, F21, F22, F23, F24, F25, F26, F27, F28, F29, F30, F31, F32, Na1, Na2, Sb1, Sb2.

```
  ε∞ (high-frequency dielectric tensor):
        2.009931    -0.044350    -0.000441
       -0.044350     1.926739    -0.007744
       -0.000441    -0.007745     2.042390
  Born effective charges Z* (e; rows j = field, columns β = displacement):
    site 0:
         2.47682    0.28262    0.01911
        -0.01512    2.34525   -0.07327
         0.26527   -0.07542    2.46974
    site 1:
         2.66785    0.07214    0.19805
        -0.39616    2.35423   -0.16780
         0.24471    0.10105    2.35665
    site 2:
         2.59699   -0.50768    0.15284
        -0.01063    2.32038   -0.04552
        -0.39449    0.19813    2.59095
    site 3:
         2.66785    0.07214    0.19805
        -0.39616    2.35423   -0.16780
         0.24471    0.10105    2.35665
    site 4:
         2.59699   -0.50768    0.15284
        -0.01063    2.32038   -0.04552
        -0.39449    0.19813    2.59095
    site 5:
         2.25474   -0.34130   -0.00615
        -0.24367    2.35636    0.03894
        -0.52995   -0.07685    2.88657
    site 6:
         2.47682    0.28262    0.01911
        -0.01512    2.34525   -0.07327
         0.26527   -0.07542    2.46974
    site 7:
         2.25474   -0.34130   -0.00615
        -0.24367    2.35636    0.03894
        -0.52995   -0.07685    2.88657
    site 8:
        -0.66840   -0.09320   -0.14608
         0.03960   -1.20958   -0.33137
        -0.11646   -0.43986   -0.79400
    site 9:
        -0.62423    0.07647   -0.14786
         0.09808   -0.98218    0.43598
        -0.09082    0.33638   -0.93982
    site 10:
        -0.66840   -0.09320   -0.14608
         0.03960   -1.20958   -0.33137
        -0.11646   -0.43986   -0.79400
    site 11:
        -0.94509    0.14093    0.61989
         0.07800   -0.50626   -0.03848
         0.77256   -0.02910   -1.78010
    site 12:
        -0.88882   -0.52404    0.19162
        -0.31649   -1.12260    0.26912
         0.09752    0.24798   -0.63371
    site 13:
        -1.42448    0.04616   -0.67060
         0.02784   -0.47141    0.10260
        -0.57535    0.05942   -1.21632
    site 14:
        -0.74265    0.22565    0.11611
         0.25255   -0.96807   -0.20859
         0.04885   -0.15200   -0.64530
    site 15:
        -0.57882   -0.06025    0.04623
        -0.02690   -0.54286    0.08471
         0.08004    0.07083   -1.33615
    site 16:
        -0.95844   -0.58783   -0.09459
        -0.50637   -1.07703   -0.12340
        -0.05987   -0.09386   -0.49601
    site 17:
        -0.62423    0.07647   -0.14786
         0.09808   -0.98218    0.43598
        -0.09082    0.33638   -0.93982
    site 18:
        -0.97303    0.33885   -0.31153
         0.33662   -0.73872    0.20945
        -0.20814    0.19853   -0.83483
    site 19:
        -0.99298    0.06053    0.37181
         0.14839   -0.59777   -0.07774
         0.25725   -0.08002   -0.88789
    site 20:
        -1.64537    0.49915   -0.63862
         0.47753   -0.90318    0.22531
        -0.71175    0.26978   -0.77815
    site 21:
        -1.16949    0.69464    0.09987
         0.47031   -1.22354   -0.01193
         0.21235   -0.12030   -0.55894
    site 22:
        -0.96070    0.48920    0.68100
         0.44735   -0.81897   -0.56462
         0.92108   -0.77576   -1.74786
    site 23:
        -0.88882   -0.52404    0.19162
        -0.31649   -1.12260    0.26912
         0.09752    0.24798   -0.63371
    site 24:
        -0.70574   -0.11709   -0.13883
        -0.19655   -0.94586   -0.23102
        -0.18823   -0.25056   -0.96497
    site 25:
        -0.66974    0.01017   -0.14453
         0.00354   -0.89786    0.45069
        -0.04848    0.61858   -1.44350
    site 26:
        -0.70574   -0.11709   -0.13883
        -0.19655   -0.94586   -0.23102
        -0.18823   -0.25056   -0.96497
    site 27:
        -0.57882   -0.06025    0.04623
        -0.02690   -0.54286    0.08471
         0.08004    0.07083   -1.33615
    site 28:
        -1.06929   -0.26822   -0.02631
        -0.29941   -0.84550   -0.00265
         0.07180    0.00225   -0.58809
    site 29:
        -1.42448    0.04616   -0.67060
         0.02784   -0.47141    0.10260
        -0.57535    0.05942   -1.21632
    site 30:
        -1.16949    0.69464    0.09987
         0.47031   -1.22354   -0.01193
         0.21235   -0.12030   -0.55894
    site 31:
        -0.94509    0.14093    0.61989
         0.07800   -0.50626   -0.03848
         0.77256   -0.02910   -1.78010
    site 32:
        -0.95844   -0.58783   -0.09459
        -0.50637   -1.07703   -0.12340
        -0.05987   -0.09386   -0.49601
    site 33:
        -0.66974    0.01017   -0.14453
         0.00354   -0.89786    0.45069
        -0.04848    0.61858   -1.44350
    site 34:
        -1.64537    0.49915   -0.63862
         0.47753   -0.90318    0.22531
        -0.71175    0.26978   -0.77815
    site 35:
        -0.96070    0.48920    0.68100
         0.44735   -0.81897   -0.56462
         0.92108   -0.77576   -1.74786
    site 36:
        -0.97303    0.33885   -0.31153
         0.33662   -0.73872    0.20945
        -0.20814    0.19853   -0.83483
    site 37:
        -0.74265    0.22565    0.11611
         0.25255   -0.96807   -0.20859
         0.04885   -0.15200   -0.64530
    site 38:
        -0.99298    0.06053    0.37181
         0.14839   -0.59777   -0.07774
         0.25725   -0.08002   -0.88789
    site 39:
        -1.06929   -0.26822   -0.02631
        -0.29941   -0.84550   -0.00265
         0.07180    0.00225   -0.58809
    site 40:
         1.22244    0.01192    0.01590
         0.00124    1.22907   -0.00850
        -0.00452    0.02287    1.19146
    site 41:
         1.22244    0.01192    0.01590
         0.00124    1.22907   -0.00850
        -0.00452    0.02287    1.19146
    site 42:
         3.79846   -0.44882   -0.18734
        -0.36975    3.24613    0.06810
        -0.04338   -0.03204    4.15030
    site 43:
         3.79846   -0.44882   -0.18734
        -0.36975    3.24613    0.06810
        -0.04338   -0.03204    4.15030
  Z* charge neutrality: 4.546e-4 e pre-enforcement
```

The principal values of the electronic permittivity ε∞ are 1.907, 2.029 and 2.043, with a mean of 1.993. Their square roots, 1.381, 1.424 and 1.429, are the refractive indices well below the gap and above the vibrations.

### Born charges

A Born charge Z*(αβ) is the dipole along α that appears for each Å that the atom moves along β, which is also the force along β in a field along α. The charges have to sum to zero over the cell. Our DFT code's raw ones missed that by 0.00045 e, which it took off itself. The printed tensors come to the following in e, for one atom of each site:

| Site | Atoms | Mean | Principal values of the symmetric part |
| --- | --- | --- | --- |
| B1 | 2 | 2.431 | 2.19 2.48 2.62 |
| B2 | 2 | 2.460 | 2.22 2.32 2.84 |
| B3 | 2 | 2.503 | 2.16 2.51 2.84 |
| B6 | 2 | 2.499 | 1.96 2.54 3.00 |
| F1 | 2 | -0.891 | -1.45 -0.72 -0.50 |
| F2 | 2 | -0.849 | -1.38 -0.61 -0.56 |
| F4 | 2 | -1.077 | -2.18 -0.61 -0.44 |
| F5 | 2 | -0.882 | -1.54 -0.60 -0.51 |
| F6 | 2 | -1.037 | -1.96 -0.70 -0.46 |
| F7 | 2 | -0.785 | -1.19 -0.61 -0.56 |
| F8 | 2 | -0.819 | -1.35 -0.60 -0.51 |
| F9 | 2 | -0.844 | -1.58 -0.49 -0.46 |
| F11 | 2 | -0.849 | -1.40 -0.64 -0.50 |
| F12 | 2 | -0.826 | -1.28 -0.62 -0.57 |
| F13 | 2 | -1.109 | -2.24 -0.68 -0.41 |
| F14 | 2 | -0.984 | -1.80 -0.65 -0.50 |
| F15 | 2 | -1.176 | -2.62 -0.49 -0.42 |
| F17 | 2 | -0.872 | -1.29 -0.71 -0.62 |
| F18 | 2 | -1.004 | -1.78 -0.68 -0.55 |
| F21 | 2 | -0.834 | -1.26 -0.65 -0.59 |
| Na1 | 2 | 1.214 | 1.19 1.22 1.24 |
| Sb1 | 2 | 3.732 | 3.03 3.95 4.21 |

The mean Born charges are +2.47 on B (nominally +3), -0.93 on F (nominally -1), +1.21 on Na (nominally +1) and +3.73 on Sb (nominally +3). A Born charge differs from the ion's own charge because electrons shift along the bonds as their lengths change. The nominal charges are only those assumed for the formula, and needn't be the ions' own.

### The lattice's part

In a slow field the ions move too, along the modes that were calculated for the vibrations at Γ. A mode with the mass-weighted eigenvector e has the dipole p(α) = Σ Z*(αβ) e(β)/√m, summed over the atoms, and adds 4π(e²/4πε₀) p(α) p(β)/(V ω²) to the permittivity, where e²/4πε₀ = 14.400 eV Å.

For the mode that adds most, at 84 cm⁻¹ (Au), |p|² is 0.24720 e²/amu, ω² is 0.02590 eV/Å²/amu and V is 533.65 Å³. So it adds 4π × 14.400 × 0.24720/(533.65 × 0.02590) = 3.237 to the trace, or 1.079 to the mean. All the real modes that carry a dipole follow.

| cm⁻¹ | Symmetry | Dipole p (e/√amu) | Δε xx | yy | zz | yz | xz | xy | Mean |
| --- | --- | --- | --- | --- | --- | --- | --- | --- | --- |
| 50.9 | Au | 0.0257 -0.0433 0.0953 | 0.023 | 0.067 | 0.323 | -0.147 | 0.087 | -0.040 | 0.138 |
| 55.5 | Au | -0.0329 0.0257 0.1796 | 0.032 | 0.020 | 0.966 | 0.138 | -0.177 | -0.025 | 0.339 |
| 56.4 | Au | 0.0284 0.0077 0.0080 | 0.023 | 0.002 | 0.002 | 0.002 | 0.007 | 0.006 | 0.009 |
| 61.0 | Au | 0.0280 -0.0072 -0.0711 | 0.019 | 0.001 | 0.125 | 0.013 | -0.049 | -0.005 | 0.049 |
| 69.7 | Au | -0.0681 0.0520 0.3565 | 0.088 | 0.051 | 2.415 | 0.352 | -0.461 | -0.067 | 0.851 |
| 79.2 | Au | 0.0280 0.0938 0.2785 | 0.012 | 0.129 | 1.141 | 0.384 | 0.115 | 0.039 | 0.427 |
| 83.9 | Au | 0.0922 -0.0616 0.4847 | 0.111 | 0.050 | 3.076 | -0.391 | 0.585 | -0.074 | 1.079 |
| 85.7 | Au | -0.0483 -0.0523 0.2309 | 0.029 | 0.034 | 0.670 | -0.152 | -0.140 | 0.032 | 0.244 |
| 92.2 | Au | 0.0027 0.0720 -0.1242 | 0.000 | 0.056 | 0.167 | -0.097 | -0.004 | 0.002 | 0.075 |
| 95.8 | Au | -0.0492 -0.0583 0.1108 | 0.024 | 0.034 | 0.123 | -0.065 | -0.055 | 0.029 | 0.061 |
| 97.5 | Au | 0.0541 0.0751 -0.2302 | 0.028 | 0.055 | 0.514 | -0.168 | -0.121 | 0.039 | 0.199 |
| 104.1 | Au | 0.3700 -0.2375 -0.1012 | 1.165 | 0.480 | 0.087 | 0.205 | -0.319 | -0.748 | 0.577 |
| 112.2 | Au | -0.3587 -0.0926 0.0705 | 0.942 | 0.063 | 0.036 | -0.048 | -0.185 | 0.243 | 0.347 |
| 113.2 | Au | -0.0319 -0.0329 -0.0324 | 0.007 | 0.008 | 0.008 | 0.008 | 0.007 | 0.008 | 0.008 |
| 122.8 | Au | -0.2812 0.0776 0.0971 | 0.483 | 0.037 | 0.058 | 0.046 | -0.167 | -0.133 | 0.193 |
| 132.0 | Au | 0.0601 0.1281 0.0396 | 0.019 | 0.087 | 0.008 | 0.027 | 0.013 | 0.041 | 0.038 |
| 138.0 | Au | -0.1432 -0.0679 -0.0575 | 0.099 | 0.022 | 0.016 | 0.019 | 0.040 | 0.047 | 0.046 |
| 142.6 | Au | 0.4360 -0.3137 0.1844 | 0.862 | 0.446 | 0.154 | -0.262 | 0.365 | -0.620 | 0.488 |
| 155.3 | Au | 0.1500 -0.0807 0.2992 | 0.086 | 0.025 | 0.342 | -0.092 | 0.172 | -0.046 | 0.151 |
| 163.8 | Au | 0.2353 0.1037 -0.2026 | 0.190 | 0.037 | 0.141 | -0.072 | -0.164 | 0.084 | 0.123 |
| 174.9 | Au | 0.3372 -0.1296 0.3026 | 0.343 | 0.051 | 0.276 | -0.118 | 0.308 | -0.132 | 0.223 |
| 179.8 | Au | -0.0622 -0.1165 -0.1490 | 0.011 | 0.039 | 0.063 | 0.050 | 0.026 | 0.021 | 0.038 |
| 192.3 | Au | -0.1753 0.0502 0.0382 | 0.077 | 0.006 | 0.004 | 0.005 | -0.017 | -0.022 | 0.029 |
| 203.4 | Au | 0.1572 -0.2644 -0.3961 | 0.055 | 0.156 | 0.350 | 0.233 | -0.139 | -0.093 | 0.187 |
| 211.9 | Au | 0.2298 -0.1622 -0.1462 | 0.109 | 0.054 | 0.044 | 0.049 | -0.069 | -0.077 | 0.069 |
| 221.3 | Au | 0.4964 -0.0758 0.3629 | 0.464 | 0.011 | 0.248 | -0.052 | 0.339 | -0.071 | 0.241 |
| 240.0 | Au | -0.1358 0.1998 -0.0661 | 0.030 | 0.064 | 0.007 | -0.021 | 0.014 | -0.043 | 0.033 |
| 267.6 | Au | -0.0142 0.0009 0.0128 | 0.000 | 0.000 | 0.000 | 0.000 | 0.000 | 0.000 | 0.000 |
| 280.5 | Au | 0.1421 0.0252 -0.0043 | 0.024 | 0.001 | 0.000 | 0.000 | -0.001 | 0.004 | 0.008 |
| 330.7 | Au | 0.0354 -0.0156 0.0740 | 0.001 | 0.000 | 0.005 | -0.001 | 0.002 | 0.000 | 0.002 |
| 341.6 | Au | 0.0087 -0.0446 -0.0796 | 0.000 | 0.002 | 0.005 | 0.003 | -0.001 | 0.000 | 0.002 |
| 354.4 | Au | 0.0534 -0.0984 0.0668 | 0.002 | 0.007 | 0.003 | -0.005 | 0.003 | -0.004 | 0.004 |
| 355.0 | Au | 0.0447 -0.0443 0.0206 | 0.001 | 0.001 | 0.000 | -0.001 | 0.001 | -0.001 | 0.001 |
| 385.6 | Au | -0.1170 0.1268 0.0876 | 0.008 | 0.010 | 0.005 | 0.007 | -0.006 | -0.009 | 0.008 |
| 396.7 | Au | 0.3094 -0.0328 0.3923 | 0.056 | 0.001 | 0.090 | -0.008 | 0.071 | -0.006 | 0.049 |
| 447.4 | Au | -0.5270 0.0420 -0.4116 | 0.128 | 0.001 | 0.078 | -0.008 | 0.100 | -0.010 | 0.069 |
| 464.8 | Au | -0.6413 -0.0989 -0.4201 | 0.176 | 0.004 | 0.075 | 0.018 | 0.115 | 0.027 | 0.085 |
| 477.8 | Au | 0.4000 -0.0344 0.1153 | 0.065 | 0.000 | 0.005 | -0.002 | 0.019 | -0.006 | 0.023 |
| 493.6 | Au | 0.6755 0.0383 0.5708 | 0.173 | 0.001 | 0.123 | 0.008 | 0.146 | 0.010 | 0.099 |
| 497.3 | Au | 0.1164 0.0190 -0.0904 | 0.005 | 0.000 | 0.003 | -0.001 | -0.004 | 0.001 | 0.003 |
| 502.7 | Au | 0.2627 -0.0701 0.0555 | 0.025 | 0.002 | 0.001 | -0.001 | 0.005 | -0.007 | 0.009 |
| 509.9 | Au | -0.1704 -0.2129 0.0386 | 0.010 | 0.016 | 0.001 | -0.003 | -0.002 | 0.013 | 0.009 |
| 512.1 | Au | -0.1824 0.1353 -0.1200 | 0.012 | 0.006 | 0.005 | -0.006 | 0.008 | -0.009 | 0.008 |
| 518.2 | Au | -0.1965 0.0972 -0.2174 | 0.013 | 0.003 | 0.016 | -0.007 | 0.015 | -0.007 | 0.011 |
| 539.6 | Au | -0.3336 0.0931 0.0995 | 0.035 | 0.003 | 0.003 | 0.003 | -0.011 | -0.010 | 0.014 |
| 542.9 | Au | -0.2854 0.1041 0.0013 | 0.025 | 0.003 | 0.000 | 0.000 | 0.000 | -0.009 | 0.010 |
| 565.1 | Au | -0.3652 -0.0107 -0.2855 | 0.039 | 0.000 | 0.024 | 0.001 | 0.030 | 0.001 | 0.021 |
| 628.1 | Au | 0.6462 0.2593 0.3975 | 0.098 | 0.016 | 0.037 | 0.024 | 0.060 | 0.039 | 0.050 |
| 664.8 | Au | 0.3232 0.4159 -0.1516 | 0.022 | 0.036 | 0.005 | -0.013 | -0.010 | 0.028 | 0.021 |
| 725.8 | Au | 0.6070 -0.5216 -0.6483 | 0.064 | 0.048 | 0.074 | 0.059 | -0.069 | -0.055 | 0.062 |
| 740.9 | Au | -0.2321 0.0071 -0.2468 | 0.009 | 0.000 | 0.010 | 0.000 | 0.010 | 0.000 | 0.006 |
| 826.9 | Au | 0.2164 -0.0765 0.5571 | 0.006 | 0.001 | 0.042 | -0.006 | 0.016 | -0.002 | 0.016 |
| 860.5 | Au | 0.2047 0.2414 0.7002 | 0.005 | 0.007 | 0.061 | 0.021 | 0.018 | 0.006 | 0.025 |
| 888.6 | Au | -1.0373 0.2033 0.8099 | 0.126 | 0.005 | 0.077 | 0.019 | -0.098 | -0.025 | 0.069 |
| 972.4 | Au | 0.0772 -0.4924 0.5191 | 0.001 | 0.024 | 0.026 | -0.025 | 0.004 | -0.004 | 0.017 |
| 1057.6 | Au | 0.5289 0.2537 -0.4781 | 0.023 | 0.005 | 0.019 | -0.010 | -0.021 | 0.011 | 0.016 |
| 1081.5 | Au | 0.3477 -1.0928 -0.2108 | 0.010 | 0.094 | 0.004 | 0.018 | -0.006 | -0.030 | 0.036 |
| 1177.4 | Au | 0.0600 1.2177 0.1573 | 0.000 | 0.099 | 0.002 | 0.013 | 0.001 | 0.005 | 0.034 |
| 1186.8 | Au | -0.0892 0.2172 0.7217 | 0.001 | 0.003 | 0.034 | 0.010 | -0.004 | -0.001 | 0.013 |
| 1221.2 | Au | -1.0727 0.1137 -0.2201 | 0.071 | 0.001 | 0.003 | -0.002 | 0.015 | -0.008 | 0.025 |
| 1239.0 | Au | -0.1726 -1.2631 1.0039 | 0.002 | 0.096 | 0.061 | -0.076 | -0.010 | 0.013 | 0.053 |
| 1272.2 | Au | 0.5730 -0.2486 -0.9362 | 0.019 | 0.004 | 0.050 | 0.013 | -0.031 | -0.008 | 0.024 |
| 1321.3 | Au | 0.0724 0.3920 0.5989 | 0.000 | 0.008 | 0.019 | 0.012 | 0.002 | 0.001 | 0.009 |

With ε∞, the static permittivity is:

```
 8.598  -1.702   0.376
-1.702   4.518  -0.107
 0.376  -0.107  14.371
```

Its principal values are 3.90, 9.19 and 14.40, with a mean of 9.16, of which the lattice gives 78%. It is the value at fixed cell shape, harmonic and at 0 K.

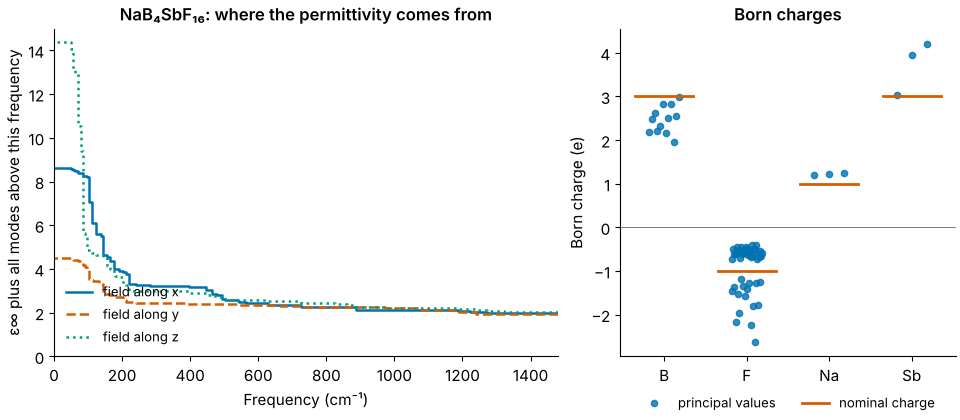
Left: the diagonal entries of the permittivity of polymorph S81 of NaB4SbF16, as ε∞ plus what each real polar mode adds, summed from the highest mode down, so that they reach the static values at zero frequency. Right: the three principal values of the Born charge of each site, by element.

### Longitudinal modes

A long longitudinal wave of polarisation carries its own field, which stiffens it. For a wave along the unit vector q, the dynamical matrix gains 4π(e²/4πε₀) (q·p)(q·p)′/(V q·ε∞·q) between any two polar modes. The table has the polar modes' frequencies in cm⁻¹, in order, without that field and for waves along each axis. A row needn't be one mode throughout, since the field mixes them.

| No field | q along x | q along y | q along z |
| --- | --- | --- | --- |
| 50.9 | 51.0 | 51.2 | 51.2 |
| 55.5 | 55.6 | 55.6 | 56.4 |
| 56.4 | 56.5 | 56.4 | 56.7 |
| 61.0 | 61.1 | 61.0 | 61.2 |
| 69.7 | 69.9 | 70.0 | 72.7 |
| 79.2 | 79.2 | 80.0 | 80.3 |
| 83.9 | 84.3 | 84.3 | 85.4 |
| 85.7 | 85.8 | 86.0 | 91.7 |
| 92.2 | 92.2 | 92.6 | 94.9 |
| 95.8 | 95.8 | 96.0 | 96.4 |
| 97.5 | 97.6 | 97.9 | 103.6 |
| 104.1 | 107.1 | 108.9 | 111.7 |
| 112.2 | 113.2 | 113.0 | 113.1 |
| 113.2 | 117.5 | 114.2 | 120.5 |
| 122.8 | 127.9 | 123.4 | 127.3 |
| 132.0 | 132.2 | 133.0 | 132.3 |
| 138.0 | 138.4 | 138.2 | 138.2 |
| 142.6 | 152.2 | 152.3 | 145.1 |
| 155.3 | 157.8 | 157.3 | 159.9 |
| 163.8 | 167.4 | 165.6 | 167.3 |
| 174.9 | 179.6 | 176.5 | 178.7 |
| 179.8 | 185.1 | 182.0 | 186.5 |
| 192.3 | 195.1 | 192.5 | 192.4 |
| 203.4 | 204.7 | 208.2 | 210.1 |
| 211.9 | 213.6 | 217.2 | 214.8 |
| 221.3 | 238.2 | 222.8 | 239.4 |
| 240.0 | 254.1 | 245.7 | 254.4 |
| 267.6 | 267.6 | 267.6 | 267.7 |
| 280.5 | 282.7 | 280.6 | 280.5 |
| 330.7 | 330.7 | 330.7 | 331.0 |
| 341.6 | 341.6 | 341.8 | 342.0 |
| 354.4 | 354.5 | 354.8 | 354.6 |
| 355.0 | 355.1 | 355.3 | 355.0 |
| 385.6 | 385.9 | 386.4 | 385.8 |
| 396.7 | 399.5 | 396.8 | 402.6 |
| 447.4 | 451.3 | 447.5 | 451.6 |
| 464.8 | 471.4 | 465.2 | 470.6 |
| 477.8 | 481.9 | 477.8 | 478.3 |
| 493.6 | 497.2 | 493.6 | 497.2 |
| 497.3 | 501.2 | 497.3 | 502.5 |
| 502.7 | 508.4 | 502.8 | 507.2 |
| 509.9 | 511.2 | 511.0 | 510.0 |
| 512.1 | 516.2 | 513.3 | 513.3 |
| 518.2 | 525.4 | 518.7 | 523.2 |
| 539.6 | 541.4 | 539.9 | 540.2 |
| 542.9 | 552.0 | 543.3 | 542.9 |
| 565.1 | 575.5 | 565.1 | 568.8 |
| 628.1 | 644.4 | 629.8 | 633.2 |
| 664.8 | 670.8 | 669.5 | 665.5 |
| 725.8 | 736.3 | 733.6 | 734.6 |
| 740.9 | 747.1 | 740.9 | 744.4 |
| 826.9 | 828.1 | 827.1 | 832.1 |
| 860.5 | 861.1 | 861.7 | 868.4 |
| 888.6 | 921.9 | 889.4 | 910.8 |
| 972.4 | 972.6 | 976.4 | 980.3 |
| 1057.6 | 1063.9 | 1058.2 | 1062.6 |
| 1081.5 | 1085.4 | 1098.8 | 1082.6 |
| 1177.4 | 1177.4 | 1186.3 | 1177.6 |
| 1186.8 | 1186.9 | 1198.2 | 1193.9 |
| 1221.2 | 1237.6 | 1221.4 | 1221.7 |
| 1239.0 | 1245.5 | 1269.7 | 1251.7 |
| 1272.2 | 1285.8 | 1290.7 | 1296.5 |
| 1321.3 | 1321.5 | 1330.3 | 1339.0 |

The Lyddane–Sachs–Teller relation checks the bookkeeping: the product of the squared frequencies with the field, over that without it, has to equal ε(0)/ε∞ along q. Along x the product is 4.278, and 8.598/2.010 = 4.278. Along y the product is 2.345, and 4.518/1.927 = 2.345. Along z the product is 7.036, and 14.371/2.042 = 7.036.

Over all directions the highest polar vibration reaches 1342 cm⁻¹, against 1321 without the field.

### Error bars

The response was calculated again on the same structure on a mesh of 4×4×3, to see how much rests on the k-points. That run printed:

```
  ε∞ (high-frequency dielectric tensor):
        2.009997    -0.044321    -0.000414
       -0.044321     1.926778    -0.007705
       -0.000414    -0.007705     2.042507
  Born effective charges Z* (e; rows j = field, columns β = displacement):
    site 0:
         2.47680    0.28262    0.01911
        -0.01512    2.34525   -0.07327
         0.26529   -0.07543    2.46973
    site 1:
         2.66782    0.07215    0.19803
        -0.39618    2.35425   -0.16781
         0.24468    0.10106    2.35663
    site 2:
         2.59699   -0.50770    0.15283
        -0.01063    2.32037   -0.04552
        -0.39452    0.19813    2.59091
    site 3:
         2.66782    0.07215    0.19803
        -0.39618    2.35425   -0.16781
         0.24468    0.10106    2.35663
    site 4:
         2.59699   -0.50770    0.15283
        -0.01063    2.32037   -0.04552
        -0.39452    0.19813    2.59091
    site 5:
         2.25472   -0.34131   -0.00613
        -0.24369    2.35635    0.03895
        -0.52998   -0.07686    2.88658
    site 6:
         2.47680    0.28262    0.01911
        -0.01512    2.34525   -0.07327
         0.26529   -0.07543    2.46973
    site 7:
         2.25472   -0.34131   -0.00613
        -0.24369    2.35635    0.03895
        -0.52998   -0.07686    2.88658
    site 8:
        -0.66837   -0.09319   -0.14608
         0.03961   -1.20958   -0.33136
        -0.11644   -0.43986   -0.79399
    site 9:
        -0.62423    0.07647   -0.14785
         0.09808   -0.98219    0.43599
        -0.09082    0.33637   -0.93982
    site 10:
        -0.66837   -0.09319   -0.14608
         0.03961   -1.20958   -0.33136
        -0.11644   -0.43986   -0.79399
    site 11:
        -0.94510    0.14093    0.61990
         0.07800   -0.50626   -0.03847
         0.77257   -0.02909   -1.78006
    site 12:
        -0.88882   -0.52404    0.19162
        -0.31649   -1.12260    0.26912
         0.09751    0.24798   -0.63371
    site 13:
        -1.42447    0.04616   -0.67059
         0.02784   -0.47141    0.10261
        -0.57531    0.05941   -1.21630
    site 14:
        -0.74265    0.22564    0.11611
         0.25255   -0.96807   -0.20859
         0.04885   -0.15200   -0.64530
    site 15:
        -0.57882   -0.06025    0.04622
        -0.02690   -0.54286    0.08471
         0.08002    0.07083   -1.33615
    site 16:
        -0.95846   -0.58785   -0.09459
        -0.50638   -1.07704   -0.12341
        -0.05989   -0.09388   -0.49602
    site 17:
        -0.62423    0.07647   -0.14785
         0.09808   -0.98219    0.43599
        -0.09082    0.33637   -0.93982
    site 18:
        -0.97303    0.33886   -0.31153
         0.33662   -0.73872    0.20945
        -0.20813    0.19853   -0.83483
    site 19:
        -0.99298    0.06053    0.37181
         0.14839   -0.59777   -0.07774
         0.25726   -0.08003   -0.88790
    site 20:
        -1.64536    0.49914   -0.63862
         0.47753   -0.90318    0.22531
        -0.71174    0.26977   -0.77815
    site 21:
        -1.16950    0.69465    0.09987
         0.47031   -1.22353   -0.01193
         0.21235   -0.12030   -0.55894
    site 22:
        -0.96069    0.48919    0.68099
         0.44736   -0.81897   -0.56462
         0.92110   -0.77576   -1.74787
    site 23:
        -0.88882   -0.52404    0.19162
        -0.31649   -1.12260    0.26912
         0.09751    0.24798   -0.63371
    site 24:
        -0.70574   -0.11709   -0.13883
        -0.19654   -0.94586   -0.23103
        -0.18822   -0.25057   -0.96498
    site 25:
        -0.66974    0.01018   -0.14455
         0.00354   -0.89785    0.45068
        -0.04848    0.61858   -1.44351
    site 26:
        -0.70574   -0.11709   -0.13883
        -0.19654   -0.94586   -0.23103
        -0.18822   -0.25057   -0.96498
    site 27:
        -0.57882   -0.06025    0.04622
        -0.02690   -0.54286    0.08471
         0.08002    0.07083   -1.33615
    site 28:
        -1.06929   -0.26821   -0.02631
        -0.29941   -0.84550   -0.00266
         0.07181    0.00226   -0.58809
    site 29:
        -1.42447    0.04616   -0.67059
         0.02784   -0.47141    0.10261
        -0.57531    0.05941   -1.21630
    site 30:
        -1.16950    0.69465    0.09987
         0.47031   -1.22353   -0.01193
         0.21235   -0.12030   -0.55894
    site 31:
        -0.94510    0.14093    0.61990
         0.07800   -0.50626   -0.03847
         0.77257   -0.02909   -1.78006
    site 32:
        -0.95846   -0.58785   -0.09459
        -0.50638   -1.07704   -0.12341
        -0.05989   -0.09388   -0.49602
    site 33:
        -0.66974    0.01018   -0.14455
         0.00354   -0.89785    0.45068
        -0.04848    0.61858   -1.44351
    site 34:
        -1.64536    0.49914   -0.63862
         0.47753   -0.90318    0.22531
        -0.71174    0.26977   -0.77815
    site 35:
        -0.96069    0.48919    0.68099
         0.44736   -0.81897   -0.56462
         0.92110   -0.77576   -1.74787
    site 36:
        -0.97303    0.33886   -0.31153
         0.33662   -0.73872    0.20945
        -0.20813    0.19853   -0.83483
    site 37:
        -0.74265    0.22564    0.11611
         0.25255   -0.96807   -0.20859
         0.04885   -0.15200   -0.64530
    site 38:
        -0.99298    0.06053    0.37181
         0.14839   -0.59777   -0.07774
         0.25726   -0.08003   -0.88790
    site 39:
        -1.06929   -0.26821   -0.02631
        -0.29941   -0.84550   -0.00266
         0.07181    0.00226   -0.58809
    site 40:
         1.22244    0.01192    0.01590
         0.00124    1.22907   -0.00850
        -0.00452    0.02288    1.19146
    site 41:
         1.22244    0.01192    0.01590
         0.00124    1.22907   -0.00850
        -0.00452    0.02288    1.19146
    site 42:
         3.79847   -0.44880   -0.18733
        -0.36973    3.24613    0.06810
        -0.04336   -0.03203    4.15030
    site 43:
         3.79847   -0.44880   -0.18733
        -0.36973    3.24613    0.06810
        -0.04336   -0.03203    4.15030
  Z* charge neutrality: 4.555e-4 e pre-enforcement
```

Its mean ε∞ is 1.9931, and its Born charges differ from the first run's by at most 0.001 e.

The response was calculated again on the same structure in HSE06, from a mesh of 2×2×2, to see how much rests on the functional. That run printed:

```
  ε∞ (high-frequency dielectric tensor):
        1.972437    -0.041383     0.000394
       -0.041383     1.895525    -0.006918
        0.000394    -0.006918     2.002168
  Born effective charges Z* (e; rows j = field, columns β = displacement):
    site 0:
         2.48602    0.26779    0.02293
        -0.01261    2.33900   -0.07017
         0.26709   -0.06982    2.46542
    site 1:
         2.67075    0.07118    0.20168
        -0.38627    2.34831   -0.16463
         0.24673    0.09409    2.36018
    site 2:
         2.58563   -0.48445    0.15708
        -0.01479    2.30989   -0.04346
        -0.37504    0.18197    2.58363
    site 3:
         2.67075    0.07118    0.20168
        -0.38627    2.34831   -0.16463
         0.24673    0.09409    2.36018
    site 4:
         2.58563   -0.48445    0.15708
        -0.01479    2.30989   -0.04346
        -0.37504    0.18197    2.58363
    site 5:
         2.25423   -0.33333   -0.00849
        -0.23892    2.35220    0.03894
        -0.50705   -0.06788    2.86492
    site 6:
         2.48602    0.26779    0.02293
        -0.01261    2.33900   -0.07017
         0.26709   -0.06982    2.46542
    site 7:
         2.25423   -0.33333   -0.00849
        -0.23892    2.35220    0.03894
        -0.50705   -0.06788    2.86492
    site 8:
        -0.66872   -0.09225   -0.14453
         0.03959   -1.20337   -0.32767
        -0.11319   -0.43198   -0.79076
    site 9:
        -0.62471    0.07722   -0.14870
         0.09501   -0.97962    0.43219
        -0.09064    0.33737   -0.94243
    site 10:
        -0.66872   -0.09225   -0.14453
         0.03959   -1.20337   -0.32767
        -0.11319   -0.43198   -0.79076
    site 11:
        -0.93897    0.13262    0.60961
         0.07593   -0.50732   -0.03403
         0.75600   -0.02419   -1.76710
    site 12:
        -0.88162   -0.50874    0.18587
        -0.31423   -1.11542    0.26645
         0.09350    0.24271   -0.63280
    site 13:
        -1.42354    0.04568   -0.67120
         0.02860   -0.47105    0.10047
        -0.58058    0.06018   -1.21036
    site 14:
        -0.74727    0.22892    0.11648
         0.25070   -0.96635   -0.20741
         0.04775   -0.15178   -0.64437
    site 15:
        -0.58129   -0.05780    0.04320
        -0.02710   -0.54208    0.08346
         0.07979    0.06972   -1.33342
    site 16:
        -0.97461   -0.60207   -0.09570
        -0.52175   -1.10204   -0.12547
        -0.06256   -0.09637   -0.49974
    site 17:
        -0.62471    0.07722   -0.14870
         0.09501   -0.97962    0.43219
        -0.09064    0.33737   -0.94243
    site 18:
        -0.97178    0.33395   -0.30764
         0.33235   -0.73710    0.20644
        -0.20843    0.19328   -0.82980
    site 19:
        -0.99287    0.06163    0.37165
         0.14660   -0.59919   -0.07878
         0.25648   -0.07930   -0.88868
    site 20:
        -1.65954    0.50479   -0.64376
         0.48951   -0.91789    0.23479
        -0.71479    0.27600   -0.78608
    site 21:
        -1.15949    0.67889    0.09955
         0.46593   -1.21507   -0.01280
         0.20457   -0.11308   -0.56211
    site 22:
        -0.96079    0.48648    0.68083
         0.44620   -0.82649   -0.57123
         0.91192   -0.77347   -1.74822
    site 23:
        -0.88162   -0.50874    0.18587
        -0.31423   -1.11542    0.26645
         0.09350    0.24271   -0.63280
    site 24:
        -0.70581   -0.11876   -0.14027
        -0.19730   -0.94482   -0.23150
        -0.18896   -0.24803   -0.95803
    site 25:
        -0.67396    0.00977   -0.14248
         0.00490   -0.89649    0.44594
        -0.05353    0.60783   -1.43042
    site 26:
        -0.70581   -0.11876   -0.14027
        -0.19730   -0.94482   -0.23150
        -0.18896   -0.24803   -0.95803
    site 27:
        -0.58129   -0.05780    0.04320
        -0.02710   -0.54208    0.08346
         0.07979    0.06972   -1.33342
    site 28:
        -1.06546   -0.26886   -0.02462
        -0.29746   -0.84416   -0.00125
         0.06735    0.00291   -0.58768
    site 29:
        -1.42354    0.04568   -0.67120
         0.02860   -0.47105    0.10047
        -0.58058    0.06018   -1.21036
    site 30:
        -1.15949    0.67889    0.09955
         0.46593   -1.21507   -0.01280
         0.20457   -0.11308   -0.56211
    site 31:
        -0.93897    0.13262    0.60961
         0.07593   -0.50732   -0.03403
         0.75600   -0.02419   -1.76710
    site 32:
        -0.97461   -0.60207   -0.09570
        -0.52175   -1.10204   -0.12547
        -0.06256   -0.09637   -0.49974
    site 33:
        -0.67396    0.00977   -0.14248
         0.00490   -0.89649    0.44594
        -0.05353    0.60783   -1.43042
    site 34:
        -1.65954    0.50479   -0.64376
         0.48951   -0.91789    0.23479
        -0.71479    0.27600   -0.78608
    site 35:
        -0.96079    0.48648    0.68083
         0.44620   -0.82649   -0.57123
         0.91192   -0.77347   -1.74822
    site 36:
        -0.97178    0.33395   -0.30764
         0.33235   -0.73710    0.20644
        -0.20843    0.19328   -0.82980
    site 37:
        -0.74727    0.22892    0.11648
         0.25070   -0.96635   -0.20741
         0.04775   -0.15178   -0.64437
    site 38:
        -0.99287    0.06163    0.37165
         0.14660   -0.59919   -0.07878
         0.25648   -0.07930   -0.88868
    site 39:
        -1.06546   -0.26886   -0.02462
        -0.29746   -0.84416   -0.00125
         0.06735    0.00291   -0.58768
    site 40:
         1.22677    0.01220    0.01582
         0.00045    1.23266   -0.00761
        -0.00487    0.02469    1.19701
    site 41:
         1.22677    0.01220    0.01582
         0.00045    1.23266   -0.00761
        -0.00487    0.02469    1.19701
    site 42:
         3.80702   -0.44483   -0.17731
        -0.36535    3.28638    0.06734
        -0.03153   -0.03486    4.14083
    site 43:
         3.80702   -0.44483   -0.17731
        -0.36535    3.28638    0.06734
        -0.03153   -0.03486    4.14083
  Z* charge neutrality: 7.008e-6 e pre-enforcement
```

Its mean ε∞ is 1.9567, and its Born charges differ from the first run's by at most 0.041 e.

The mean of ε∞ is 1.99 ± 0.01. None of the tests changes it in these digits. With the field's response in HSE06 instead it is 1.96, which the error bar leaves out.

The mean static permittivity is 9.16 ± 0.10. Worked out again, it changes by 0.090 with every frequency raised by 0.23%, as the tests moved the first frozen mode, with its noise added in quadrature. With the field's response in HSE06 instead it is 9.09, which the error bar leaves out.

The error bars are numerical, and rounded up. They leave out the functional's own error, which is usually the larger, and all effects of temperature.

```
Our DFT code, r²SCAN, ε∞ and the Born charges: 44 atoms (P-1 at rest), 3×3×2 k-points, 500 eV, 28 s on one NVIDIA GB200 GPU
Our DFT code, HSE06, ε∞ and the Born charges: 44 atoms (P-1 at rest), 2×2×2 k-points, 500 eV, 39 s on one NVIDIA GB200 GPU
Our DFT code, r²SCAN, ε∞ and the Born charges on the finer mesh: 44 atoms (P-1 at rest), 4×4×3 k-points, 500 eV, 57 s on one NVIDIA GB200 GPU
```

### Limits

The static value is harmonic, at 0 K and fixed cell shape, and leaves out any conduction by ions or electrons.

## The vibrations under pressure: polymorph S81 of NaB4SbF16

The modes are from r²SCAN+rVV10, in our DFT code.

Pressure shortens bonds and usually raises their frequencies, and a mode that falls instead may point to a coming distortion. The elastic constants and the atoms' shifts under strain, from strained cells, gave the cell and the atoms for a small pressure of each sign. Each of those cells then had its force constants calculated as the relaxed one had, by displacements of 0.015 Å in r²SCAN+rVV10, in our DFT code.

### The squeezed cell

Its vectors, as rows in Å, are:

```
 7.5693  -0.0158   0.0006
 2.9712   7.5340   0.0118
 2.4935   2.0315   9.2416
```

It returned this stress in GPa, positive in tension:

```
-0.2827  -0.0021   0.0014
-0.0021  -0.2924  -0.0013
 0.0014  -0.0013  -0.2879
```

So its pressure is +0.2867 GPa from the relaxed cell's 0.0009, at a volume -1.20% from it. The largest force left on an atom is 5.8 meV/Å. Its displaced cells returned these forces in eV/Å, with the shifts in Å:

```
at rest
B1 -0.00174 0.00122 0.00101
B2 0.00035 -0.00132 -0.00144
B3 -0.00086 0.00223 -0.00062
B4 -0.00035 0.00132 0.00144
B5 0.00086 -0.00223 0.00062
B6 -0.00093 0.00027 -0.00165
B7 0.00174 -0.00122 -0.00101
B8 0.00093 -0.00027 0.00165
F1 0.00069 -0.00085 -0.00028
F2 -0.00009 0.00136 -0.00011
F3 -0.00069 0.00085 0.00028
F4 0.00056 -0.00084 0.00036
F5 0.00051 0.00238 -0.00154
F6 -0.00021 -0.00127 -0.00010
F7 0.00169 -0.00244 -0.00093
F8 0.00004 -0.00053 0.00170
F9 -0.00085 -0.00057 0.00033
F10 0.00009 -0.00136 0.00011
F11 0.00332 -0.00275 0.00384
F12 0.00200 -0.00029 -0.00168
F13 -0.00081 -0.00009 -0.00033
F14 0.00080 0.00029 0.00017
F15 -0.00104 0.00146 0.00182
F16 -0.00051 -0.00238 0.00154
F17 -0.00257 -0.00288 -0.00213
F18 0.00162 0.00388 -0.00202
F19 0.00257 0.00288 0.00213
F20 -0.00004 0.00053 -0.00170
F21 0.00132 0.00171 -0.00059
F22 0.00021 0.00127 0.00010
F23 -0.00080 -0.00029 -0.00017
F24 -0.00056 0.00084 -0.00036
F25 0.00085 0.00057 -0.00033
F26 -0.00162 -0.00388 0.00202
F27 0.00081 0.00009 0.00033
F28 0.00104 -0.00146 -0.00182
F29 -0.00332 0.00275 -0.00384
F30 -0.00169 0.00244 0.00093
F31 -0.00200 0.00029 0.00168
F32 -0.00132 -0.00171 0.00059
Na1 -0.00093 -0.00056 -0.00016
Na2 0.00093 0.00056 0.00016
Sb1 -0.00048 0.00088 0.00105
Sb2 0.00048 -0.00088 -0.00105

B1 moved by 0.01500 -0.00003 0.00000
B1 -0.26733 0.05847 0.17058
B2 -0.00110 0.00272 -0.00355
B3 0.03802 -0.01798 0.10243
B4 0.00242 0.00034 -0.00600
B5 0.00365 -0.00504 0.00180
B6 0.02085 0.00779 0.00443
B7 0.00187 -0.00302 0.00552
B8 -0.00234 0.00742 0.00309
F1 0.00165 -0.00170 0.00084
F2 -0.00007 -0.00026 0.00028
F3 -0.00209 0.00182 0.00347
F4 0.01044 -0.00126 -0.02480
F5 0.07738 0.05719 -0.02566
F6 -0.03263 0.00550 -0.07269
F7 0.12841 -0.11389 -0.06679
F8 0.06615 0.00079 -0.05640
F9 -0.00032 -0.00059 -0.00064
F10 -0.00198 -0.00165 0.00353
F11 -0.00369 -0.00172 0.00285
F12 0.00037 0.00001 0.00034
F13 0.00129 -0.00063 0.00061
F14 -0.01305 0.02011 -0.01084
F15 -0.00191 -0.00080 -0.00151
F16 0.00017 -0.00102 0.00033
F17 -0.01591 -0.00813 -0.00822
F18 -0.00494 0.00310 -0.00152
F19 0.00306 0.00103 0.00206
F20 -0.00042 0.00256 -0.00611
F21 0.00079 0.00209 -0.00065
F22 -0.00128 0.00163 -0.00122
F23 -0.00127 0.00111 -0.00142
F24 -0.00222 0.00131 0.00132
F25 -0.00020 0.00315 0.00010
F26 -0.00157 -0.00506 0.00072
F27 0.00228 -0.00085 0.00098
F28 0.00181 -0.00324 -0.00291
F29 -0.00315 -0.00042 -0.00261
F30 -0.00099 0.00207 -0.00015
F31 -0.00148 -0.00085 0.00238
F32 -0.02412 -0.00929 -0.01441
Na1 -0.00154 0.00005 -0.00241
Na2 0.01301 -0.00484 -0.00205
Sb1 0.01731 0.00212 -0.00482
Sb2 -0.00530 -0.00020 0.00972

B1 moved by -0.01500 0.00003 0.00000
B1 0.25735 -0.06274 -0.17779
B2 0.00180 -0.00529 0.00066
B3 -0.03912 0.02229 -0.10266
B4 -0.00309 0.00231 0.00886
B5 -0.00193 0.00057 -0.00055
B6 -0.02278 -0.00753 -0.00803
B7 0.00166 0.00053 -0.00756
B8 0.00416 -0.00788 0.00016
F1 -0.00028 -0.00003 -0.00138
F2 -0.00011 0.00297 -0.00050
F3 0.00070 -0.00012 -0.00291
F4 -0.00922 -0.00043 0.02525
F5 -0.07474 -0.05172 0.02263
F6 0.03758 -0.00763 0.07341
F7 -0.12494 0.11473 0.06853
F8 -0.06740 -0.00203 0.06367
F9 -0.00142 -0.00058 0.00126
F10 0.00213 -0.00108 -0.00331
F11 0.01038 -0.00378 0.00495
F12 0.00363 -0.00060 -0.00370
F13 -0.00292 0.00045 -0.00126
F14 0.01452 -0.01940 0.01106
F15 -0.00024 0.00381 0.00527
F16 -0.00119 -0.00371 0.00275
F17 0.01099 0.00247 0.00411
F18 0.00814 0.00475 -0.00252
F19 0.00210 0.00473 0.00220
F20 0.00032 -0.00149 0.00273
F21 0.00187 0.00133 -0.00054
F22 0.00169 0.00091 0.00141
F23 -0.00033 -0.00168 0.00105
F24 0.00109 0.00038 -0.00206
F25 0.00190 -0.00197 -0.00075
F26 -0.00168 -0.00272 0.00331
F27 -0.00070 0.00104 -0.00033
F28 0.00023 0.00032 -0.00072
F29 -0.00346 0.00587 -0.00503
F30 -0.00242 0.00285 0.00202
F31 -0.00250 0.00140 0.00098
F32 0.02144 0.00588 0.01558
Na1 -0.00038 -0.00121 0.00214
Na2 -0.01111 0.00604 0.00240
Sb1 -0.01805 -0.00052 0.00696
Sb2 0.00632 -0.00157 -0.01178

B1 moved by 0.00550 0.01395 0.00002
B1 -0.03415 -0.64034 0.05045
B2 0.00232 0.00940 -0.00827
B3 0.01438 -0.01983 0.04734
B4 -0.00043 -0.00525 0.00599
B5 0.00252 -0.00270 -0.00218
B6 0.00705 -0.00575 0.00027
B7 0.00015 0.00140 -0.00761
B8 0.00436 0.01894 0.00540
F1 0.00093 -0.00387 0.00327
F2 -0.00021 -0.00184 0.00211
F3 -0.00106 0.00536 0.00119
F4 0.00385 0.00258 -0.01143
F5 0.07858 0.30210 -0.08900
F6 -0.01921 0.03397 -0.03738
F7 -0.07248 0.22838 0.09135
F8 0.02463 0.06767 -0.03558
F9 -0.00034 0.00028 -0.00018
F10 0.00114 -0.00069 -0.00408
F11 0.00054 -0.00066 0.00351
F12 0.00208 0.00065 -0.00228
F13 -0.00156 0.00149 -0.00161
F14 -0.00719 0.01590 -0.00527
F15 -0.00241 0.00188 -0.00010
F16 -0.00072 -0.00381 0.00275
F17 -0.00502 0.00223 -0.00164
F18 0.00009 0.00664 -0.00396
F19 -0.00004 -0.00242 0.00181
F20 0.00118 -0.00155 0.00233
F21 0.00106 0.00133 0.00007
F22 0.00149 0.00108 0.00200
F23 -0.00108 0.00025 -0.00034
F24 -0.00296 0.00011 0.00444
F25 -0.00512 -0.01122 -0.00315
F26 -0.00394 -0.00828 -0.00120
F27 0.00025 -0.00360 0.00082
F28 -0.00070 -0.00831 -0.00410
F29 -0.00337 -0.00239 -0.00317
F30 -0.00152 0.00226 0.00232
F31 -0.00155 -0.00416 0.00429
F32 -0.00929 -0.00308 -0.00597
Na1 -0.00061 -0.00085 -0.00310
Na2 -0.00616 0.00687 0.00040
Sb1 0.03408 0.02373 -0.00818
Sb2 0.00045 -0.00399 0.00764

B1 moved by -0.00550 -0.01395 -0.00002
B1 0.04788 0.67098 -0.07492
B2 -0.00162 -0.01208 0.00546
B3 -0.01616 0.02448 -0.04880
B4 -0.00028 0.00791 -0.00314
B5 -0.00080 -0.00175 0.00342
B6 -0.00897 0.00636 -0.00357
B7 0.00334 -0.00388 0.00555
B8 -0.00247 -0.01950 -0.00219
F1 0.00044 0.00217 -0.00386
F2 0.00002 0.00459 -0.00234
F3 -0.00032 -0.00368 -0.00062
F4 -0.00275 -0.00427 0.01223
F5 -0.08671 -0.33252 0.10147
F6 0.01975 -0.03600 0.03757
F7 0.06764 -0.22578 -0.08671
F8 -0.02538 -0.06988 0.04301
F9 -0.00139 -0.00145 0.00082
F10 -0.00097 -0.00201 0.00432
F11 0.00614 -0.00486 0.00417
F12 0.00192 -0.00123 -0.00109
F13 -0.00006 -0.00168 0.00096
F14 0.00878 -0.01537 0.00558
F15 0.00035 0.00102 0.00376
F16 -0.00030 -0.00094 0.00034
F17 -0.00011 -0.00805 -0.00263
F18 0.00317 0.00108 -0.00005
F19 0.00517 0.00816 0.00249
F20 -0.00125 0.00262 -0.00570
F21 0.00159 0.00209 -0.00126
F22 -0.00107 0.00147 -0.00181
F23 -0.00051 -0.00083 -0.00001
F24 0.00184 0.00157 -0.00518
F25 0.00683 0.01230 0.00246
F26 0.00072 0.00053 0.00531
F27 0.00136 0.00374 -0.00018
F28 0.00280 0.00535 0.00042
F29 -0.00330 0.00791 -0.00450
F30 -0.00187 0.00266 -0.00045
F31 -0.00244 0.00475 -0.00097
F32 0.00677 -0.00030 0.00727
Na1 -0.00126 -0.00035 0.00281
Na2 0.00804 -0.00584 -0.00007
Sb1 -0.03507 -0.02184 0.01039
Sb2 0.00052 0.00232 -0.00982

B1 moved by 0.00382 0.00311 0.01417
B1 0.10597 -0.14181 -0.61292
B2 0.00124 -0.00221 0.00391
B3 0.03461 -0.00866 0.05228
B4 -0.00243 0.00327 0.01685
B5 0.00051 -0.00343 0.00868
B6 0.00417 0.00572 -0.01222
B7 0.00753 -0.01001 -0.00163
B8 0.00035 0.00084 -0.01271
F1 0.00064 -0.00068 -0.00224
F2 -0.00046 0.00227 -0.00384
F3 0.00049 -0.00032 -0.00450
F4 0.00264 0.00033 -0.01971
F5 0.00452 -0.01111 0.07612
F6 -0.03952 0.00576 0.00071
F7 -0.06697 0.15088 0.14494
F8 -0.01742 -0.00007 0.35342
F9 -0.00589 -0.00652 -0.00671
F10 0.00055 -0.00088 -0.00513
F11 0.00812 -0.00442 0.00653
F12 0.00492 -0.00135 -0.00761
F13 -0.00399 0.00111 -0.00493
F14 -0.00745 0.01169 -0.00534
F15 -0.00241 -0.00204 -0.00113
F16 -0.00039 -0.00022 0.00074
F17 -0.00609 -0.00167 0.00366
F18 0.00041 0.00097 0.00435
F19 0.00505 0.00812 0.00491
F20 -0.00135 0.00217 0.00127
F21 0.00189 0.00225 -0.00271
F22 -0.00218 0.00204 -0.00275
F23 -0.00048 0.00001 -0.00274
F24 0.00051 0.00074 -0.00380
F25 -0.00021 -0.00211 -0.00001
F26 -0.00405 -0.00719 0.00188
F27 -0.00013 -0.00110 -0.00060
F28 -0.00217 0.00106 0.00548
F29 -0.00158 0.00067 0.00075
F30 -0.00505 0.00788 -0.00066
F31 -0.00132 0.00020 0.00079
F32 -0.01187 -0.00555 -0.00627
Na1 -0.00803 -0.00496 0.01716
Na2 -0.00280 0.00369 -0.00480
Sb1 0.00465 0.00014 -0.00657
Sb2 0.00552 0.00443 0.02709

B1 moved by -0.00382 -0.00311 -0.01417
B1 -0.11449 0.13093 0.65310
B2 -0.00053 -0.00042 -0.00691
B3 -0.03566 0.01311 -0.05387
B4 0.00168 -0.00061 -0.01404
B5 0.00124 -0.00106 -0.00750
B6 -0.00612 -0.00520 0.00907
B7 -0.00410 0.00763 -0.00033
B8 0.00149 -0.00142 0.01617
F1 0.00074 -0.00100 0.00171
F2 0.00028 0.00043 0.00368
F3 -0.00183 0.00204 0.00509
F4 -0.00167 -0.00198 0.02043
F5 -0.00274 0.01900 -0.08131
F6 0.04040 -0.00808 0.00095
F7 0.06548 -0.14964 -0.14636
F8 0.02452 0.00266 -0.38810
F9 0.00423 0.00543 0.00742
F10 -0.00036 -0.00186 0.00539
F11 -0.00149 -0.00109 0.00113
F12 -0.00093 0.00077 0.00427
F13 0.00240 -0.00129 0.00429
F14 0.00899 -0.01110 0.00574
F15 0.00041 0.00497 0.00475
F16 -0.00062 -0.00453 0.00233
F17 0.00099 -0.00411 -0.00801
F18 0.00285 0.00681 -0.00843
F19 0.00008 -0.00240 -0.00070
F20 0.00128 -0.00111 -0.00472
F21 0.00076 0.00117 0.00154
F22 0.00261 0.00051 0.00295
F23 -0.00113 -0.00055 0.00239
F24 -0.00166 0.00094 0.00314
F25 0.00189 0.00323 -0.00066
F26 0.00084 -0.00049 0.00211
F27 0.00178 0.00124 0.00128
F28 0.00426 -0.00401 -0.00919
F29 -0.00507 0.00485 -0.00846
F30 0.00169 -0.00304 0.00253
F31 -0.00269 0.00037 0.00261
F32 0.00932 0.00218 0.00761
Na1 0.00626 0.00387 -0.01762
Na2 0.00471 -0.00262 0.00512
Sb1 -0.00544 0.00174 0.00859
Sb2 -0.00461 -0.00629 -0.02920

B2 moved by 0.01500 -0.00003 0.00000
B1 -0.00320 0.00386 0.00175
B2 -0.35567 0.07201 0.19093
B3 -0.00545 0.00487 -0.00115
B4 0.00547 -0.00994 0.00658
B5 0.02258 0.00292 -0.00451
B6 -0.00136 -0.00461 0.00268
B7 0.00454 -0.00237 -0.00368
B8 -0.01235 0.00660 0.00691
F1 0.07038 -0.03804 -0.01743
F2 0.06070 -0.00552 -0.00160
F3 -0.00059 0.00536 0.00173
F4 0.00195 -0.00168 0.00019
F5 0.00335 0.00133 -0.00133
F6 0.00115 -0.00189 0.00072
F7 0.00130 -0.00381 -0.00150
F8 0.00034 -0.00080 0.00127
F9 0.00071 0.00085 -0.00033
F10 -0.00427 0.00539 -0.00410
F11 0.00222 -0.00120 0.00228
F12 0.00131 0.00144 -0.00251
F13 -0.00334 0.00024 -0.00146
F14 -0.00783 0.00073 0.00225
F15 -0.00036 0.00154 0.00045
F16 -0.00081 -0.00226 0.00185
F17 -0.00266 -0.00064 -0.00301
F18 -0.00187 0.00723 -0.00966
F19 0.00427 0.00116 0.00055
F20 -0.00121 0.00062 -0.00064
F21 -0.00809 -0.00321 -0.00328
F22 -0.00351 0.00086 -0.00026
F23 -0.00310 -0.00099 0.00035
F24 -0.01139 0.00314 0.00878
F25 -0.01543 -0.00483 -0.00318
F26 0.00042 -0.00420 0.00117
F27 -0.01635 0.03519 -0.03255
F28 0.00588 -0.00405 -0.01376
F29 0.00343 0.00174 0.00066
F30 -0.00170 0.00294 0.00240
F31 0.19907 -0.01072 -0.15746
F32 0.00102 0.00052 0.00088
Na1 -0.00215 -0.00170 0.00429
Na2 0.00935 -0.00900 -0.00848
Sb1 0.06554 -0.04909 0.03360
Sb2 -0.00226 0.00000 -0.00041

B2 moved by -0.01500 0.00003 0.00000
B1 -0.00029 -0.00147 0.00026
B2 0.35579 -0.07231 -0.16904
B3 0.00370 -0.00027 -0.00006
B4 -0.00618 0.01244 -0.00359
B5 -0.02077 -0.00720 0.00590
B6 -0.00046 0.00516 -0.00601
B7 -0.00097 -0.00007 0.00165
B8 0.01425 -0.00713 -0.00366
F1 -0.06812 0.03315 0.01523
F2 -0.06149 0.01139 -0.00200
F3 -0.00082 -0.00360 -0.00118
F4 -0.00080 -0.00001 0.00051
F5 -0.00234 0.00345 -0.00177
F6 -0.00156 -0.00066 -0.00090
F7 0.00208 -0.00105 -0.00036
F8 -0.00026 -0.00025 0.00213
F9 -0.00242 -0.00200 0.00100
F10 0.00443 -0.00799 0.00425
F11 0.00443 -0.00431 0.00541
F12 0.00272 -0.00201 -0.00088
F13 0.00168 -0.00038 0.00078
F14 0.00945 -0.00027 -0.00191
F15 -0.00174 0.00141 0.00324
F16 -0.00023 -0.00250 0.00124
F17 -0.00248 -0.00513 -0.00125
F18 0.00511 0.00050 0.00567
F19 0.00087 0.00458 0.00371
F20 0.00112 0.00045 -0.00275
F21 0.01069 0.00657 0.00199
F22 0.00387 0.00168 0.00039
F23 0.00153 0.00033 -0.00072
F24 0.01030 -0.00152 -0.00953
F25 0.01695 0.00594 0.00252
F26 -0.00365 -0.00358 0.00289
F27 0.00945 -0.03626 0.02967
F28 -0.00382 0.00112 0.01014
F29 -0.01008 0.00376 -0.00833
F30 -0.00173 0.00197 -0.00051
F31 -0.19360 0.01008 0.14516
F32 -0.00367 -0.00399 0.00029
Na1 0.00024 0.00056 -0.00468
Na2 -0.00748 0.01004 0.00871
Sb1 -0.06685 0.05118 -0.03188
Sb2 0.00319 -0.00185 -0.00175

B2 moved by 0.00550 0.01395 0.00002
B1 0.00145 0.01149 -0.00267
B2 -0.06096 -0.62093 0.11379
B3 0.00990 0.01924 -0.00144
B4 -0.00859 0.01441 0.00488
B5 0.00892 -0.00286 0.00155
B6 -0.00343 0.00100 0.00087
B7 0.00181 -0.00786 0.00158
B8 -0.00285 -0.00100 0.00697
F1 0.00240 0.27637 0.08750
F2 0.00685 0.23039 -0.15051
F3 0.00353 -0.00768 -0.00115
F4 -0.00338 -0.00621 0.00206
F5 0.00105 -0.00320 0.00274
F6 -0.00270 -0.00338 -0.00074
F7 0.00173 -0.00541 -0.00130
F8 -0.00082 -0.00210 0.00392
F9 -0.00828 -0.01081 0.00160
F10 0.00272 -0.00436 0.00017
F11 0.00405 -0.00298 0.00395
F12 0.00659 -0.00428 -0.00309
F13 0.00151 -0.00385 0.00104
F14 -0.00563 -0.00377 0.00245
F15 0.00150 -0.00156 -0.00203
F16 0.00066 -0.00053 -0.00078
F17 -0.00212 -0.00304 -0.00327
F18 0.00048 0.00461 -0.00490
F19 0.00281 0.00318 0.00083
F20 -0.00035 0.00148 -0.00214
F21 -0.00129 0.00449 -0.00293
F22 -0.00121 0.00184 -0.00063
F23 -0.00253 -0.00007 -0.00048
F24 -0.00331 0.00288 0.00323
F25 -0.00489 0.00203 -0.00198
F26 -0.00189 -0.00240 -0.00099
F27 -0.01378 0.07086 -0.01583
F28 0.00231 -0.00096 -0.00703
F29 -0.00179 0.00376 -0.00414
F30 -0.00325 0.00704 0.00214
F31 0.05498 0.06492 -0.04092
F32 -0.00458 -0.00924 -0.00094
Na1 -0.00376 -0.00170 -0.00907
Na2 0.00010 -0.00214 0.00158
Sb1 0.01464 -0.03503 0.00530
Sb2 0.01145 0.02731 0.01076

B2 moved by -0.00550 -0.01395 -0.00002
B1 -0.00497 -0.00900 0.00463
B2 0.06730 0.60608 -0.14395
B3 -0.01162 -0.01484 0.00010
B4 0.00788 -0.01170 -0.00202
B5 -0.00712 -0.00165 -0.00031
B6 0.00157 -0.00048 -0.00416
B7 0.00167 0.00541 -0.00358
B8 0.00472 0.00047 -0.00359
F1 -0.00556 -0.25304 -0.07627
F2 -0.00409 -0.23879 0.16485
F3 -0.00491 0.00938 0.00171
F4 0.00451 0.00455 -0.00136
F5 0.00000 0.00793 -0.00578
F6 0.00231 0.00083 0.00060
F7 0.00168 0.00049 -0.00056
F8 0.00089 0.00102 -0.00050
F9 0.00661 0.00971 -0.00098
F10 -0.00254 0.00159 0.00007
F11 0.00260 -0.00253 0.00373
F12 -0.00259 0.00368 -0.00027
F13 -0.00311 0.00367 -0.00170
F14 0.00714 0.00437 -0.00208
F15 -0.00357 0.00449 0.00567
F16 -0.00167 -0.00420 0.00386
F17 -0.00302 -0.00273 -0.00100
F18 0.00275 0.00316 0.00086
F19 0.00232 0.00255 0.00340
F20 0.00028 -0.00041 -0.00128
F21 0.00391 -0.00104 0.00172
F22 0.00162 0.00071 0.00082
F23 0.00092 -0.00047 0.00011
F24 0.00215 -0.00119 -0.00391
F25 0.00652 -0.00087 0.00129
F26 -0.00134 -0.00534 0.00500
F27 0.01327 -0.07163 0.01569
F28 -0.00022 -0.00197 0.00333
F29 -0.00487 0.00173 -0.00358
F30 -0.00013 -0.00215 -0.00028
F31 -0.06087 -0.06493 0.04594
F32 0.00191 0.00588 0.00217
Na1 0.00193 0.00057 0.00875
Na2 0.00177 0.00331 -0.00126
Sb1 -0.01540 0.03649 -0.00313
Sb2 -0.01059 -0.02916 -0.01275

B2 moved by 0.00382 0.00311 0.01417
B1 -0.00327 -0.00222 0.00765
B2 0.09345 -0.06118 -0.54783
B3 0.00617 -0.00073 -0.01151
B4 0.00361 0.00393 -0.00791
B5 0.01844 0.00333 -0.00411
B6 -0.00347 -0.00229 0.01109
B7 -0.00478 0.00450 0.01484
B8 0.00370 0.00040 0.02589
F1 0.00262 0.14216 0.12193
F2 0.02197 -0.11133 0.18071
F3 0.00205 -0.00116 0.00359
F4 -0.00402 -0.00102 0.00750
F5 0.00181 0.00686 -0.00244
F6 -0.00007 -0.00121 0.00125
F7 0.00178 -0.00291 -0.00176
F8 0.00063 0.00033 -0.00336
F9 0.00030 0.00150 -0.00154
F10 -0.00068 -0.00495 0.00715
F11 0.00193 -0.00134 0.00007
F12 -0.00168 0.00152 0.00011
F13 0.00069 -0.00136 0.00164
F14 -0.00508 0.00524 0.00379
F15 0.00337 -0.00175 -0.00596
F16 0.00094 -0.00314 -0.00183
F17 -0.00306 -0.00320 -0.00600
F18 0.00058 0.00789 -0.01002
F19 -0.00084 -0.00072 -0.00601
F20 0.00167 -0.00017 -0.01025
F21 -0.01040 -0.00309 -0.00131
F22 -0.00156 0.00040 -0.00183
F23 -0.00320 -0.00123 0.00068
F24 -0.00801 0.00212 0.01200
F25 -0.00262 0.00177 -0.00248
F26 -0.00226 0.00001 -0.00655
F27 -0.03323 0.03826 0.01971
F28 0.00236 -0.00224 -0.01114
F29 -0.00640 0.00360 -0.01279
F30 0.00332 -0.00167 -0.00623
F31 -0.11191 0.02132 0.20024
F32 -0.00283 -0.00254 0.00442
Na1 0.00268 -0.00534 0.01465
Na2 -0.00476 0.00843 0.00439
Sb1 0.03808 -0.04631 0.00860
Sb2 0.00201 0.00949 0.01089

B2 moved by -0.00382 -0.00311 -0.01417
B1 -0.00021 0.00466 -0.00559
B2 -0.09507 0.05852 0.54799
B3 -0.00789 0.00513 0.01031
B4 -0.00433 -0.00130 0.01071
B5 -0.01653 -0.00765 0.00527
B6 0.00162 0.00279 -0.01435
B7 0.00823 -0.00686 -0.01681
B8 -0.00191 -0.00084 -0.02265
F1 -0.00321 -0.13472 -0.12064
F2 -0.02267 0.10576 -0.17661
F3 -0.00345 0.00290 -0.00301
F4 0.00515 -0.00066 -0.00677
F5 -0.00078 -0.00211 -0.00067
F6 -0.00036 -0.00132 -0.00147
F7 0.00162 -0.00198 -0.00012
F8 -0.00055 -0.00139 0.00673
F9 -0.00201 -0.00265 0.00222
F10 0.00087 0.00222 -0.00692
F11 0.00471 -0.00416 0.00760
F12 0.00568 -0.00210 -0.00344
F13 -0.00228 0.00116 -0.00227
F14 0.00667 -0.00464 -0.00345
F15 -0.00545 0.00468 0.00961
F16 -0.00196 -0.00164 0.00492
F17 -0.00208 -0.00255 0.00171
F18 0.00265 -0.00012 0.00596
F19 0.00597 0.00643 0.01024
F20 -0.00174 0.00123 0.00682
F21 0.01287 0.00643 0.00012
F22 0.00196 0.00212 0.00201
F23 0.00160 0.00061 -0.00102
F24 0.00684 -0.00045 -0.01267
F25 0.00425 -0.00065 0.00178
F26 -0.00096 -0.00780 0.01061
F27 0.03060 -0.03897 -0.02214
F28 -0.00020 -0.00074 0.00741
F29 -0.00022 0.00190 0.00518
F30 -0.00664 0.00653 0.00804
F31 0.11719 -0.02065 -0.20300
F32 0.00018 -0.00085 -0.00325
Na1 -0.00451 0.00408 -0.01490
Na2 0.00669 -0.00734 -0.00405
Sb1 -0.03919 0.04814 -0.00639
Sb2 -0.00110 -0.01119 -0.01309

B3 moved by 0.01500 -0.00003 0.00000
B1 0.03712 0.00250 0.02727
B2 -0.00419 0.01198 0.00431
B3 -0.60668 -0.07352 0.04674
B4 0.02137 0.00144 0.01416
B5 0.00014 -0.00317 0.00721
B6 -0.00036 -0.00335 -0.01646
B7 0.00453 -0.00053 -0.00231
B8 0.00025 0.00203 -0.00537
F1 0.00004 -0.00770 -0.00208
F2 0.00139 -0.00266 -0.00283
F3 -0.00876 0.00079 -0.00288
F4 0.14448 -0.03550 -0.06458
F5 -0.00988 -0.00499 -0.00293
F6 0.06246 -0.00409 0.02771
F7 -0.00823 0.00189 -0.00282
F8 -0.00361 -0.00034 -0.00524
F9 0.00224 0.00204 0.00451
F10 -0.00648 -0.00084 -0.00458
F11 0.00541 -0.00327 0.00520
F12 -0.00113 -0.00072 -0.00473
F13 -0.01072 0.00096 -0.00175
F14 0.07640 -0.04474 0.00160
F15 -0.00699 0.00733 0.01086
F16 -0.00301 -0.00382 0.00235
F17 -0.00442 0.00070 0.00603
F18 0.00147 0.00322 0.00282
F19 0.00353 0.00326 0.00386
F20 -0.00096 0.00052 -0.00049
F21 0.00202 0.00179 -0.00191
F22 -0.00114 0.00118 -0.00144
F23 0.00314 -0.00208 -0.00285
F24 -0.00018 0.00133 -0.00291
F25 0.00047 0.00276 0.00033
F26 0.00018 -0.00706 0.00693
F27 -0.00146 0.00333 -0.00183
F28 -0.00221 0.00119 0.00351
F29 -0.00051 0.00083 -0.00063
F30 -0.00246 0.00307 0.00097
F31 0.00062 -0.00360 -0.00032
F32 0.27676 0.15815 0.01170
Na1 -0.00267 -0.00094 0.00313
Na2 0.01117 0.00745 -0.00727
Sb1 0.02178 -0.02041 -0.00611
Sb2 0.00912 0.00357 -0.04689

B3 moved by -0.01500 0.00003 0.00000
B1 -0.04011 0.00010 -0.02582
B2 0.00491 -0.01465 -0.00720
B3 0.59523 0.05389 -0.05715
B4 -0.02196 0.00133 -0.01112
B5 0.00154 -0.00126 -0.00599
B6 -0.00157 0.00380 0.01308
B7 -0.00106 -0.00190 0.00027
B8 0.00163 -0.00257 0.00862
F1 0.00133 0.00603 0.00150
F2 -0.00157 0.00538 0.00261
F3 0.00735 0.00087 0.00337
F4 -0.15241 0.03735 0.07692
F5 0.01086 0.00968 -0.00003
F6 -0.06464 0.00211 -0.03074
F7 0.01153 -0.00674 0.00108
F8 0.00351 -0.00075 0.00850
F9 -0.00390 -0.00313 -0.00382
F10 0.00666 -0.00190 0.00478
F11 0.00126 -0.00224 0.00249
F12 0.00511 0.00012 0.00133
F13 0.00897 -0.00110 0.00108
F14 -0.07545 0.04613 -0.00127
F15 0.00488 -0.00435 -0.00715
F16 0.00198 -0.00094 0.00073
F17 -0.00069 -0.00642 -0.01020
F18 0.00181 0.00455 -0.00685
F19 0.00161 0.00248 0.00040
F20 0.00088 0.00054 -0.00289
F21 0.00063 0.00162 0.00073
F22 0.00157 0.00136 0.00164
F23 -0.00470 0.00150 0.00251
F24 -0.00091 0.00034 0.00217
F25 0.00130 -0.00164 -0.00100
F26 -0.00340 -0.00071 -0.00286
F27 0.00306 -0.00315 0.00249
F28 0.00426 -0.00410 -0.00712
F29 -0.00611 0.00468 -0.00704
F30 -0.00093 0.00182 0.00090
F31 -0.00463 0.00418 0.00369
F32 -0.25832 -0.14256 -0.00958
Na1 0.00082 -0.00020 -0.00343
Na2 -0.00926 -0.00627 0.00754
Sb1 -0.02295 0.02201 0.00818
Sb2 -0.00809 -0.00535 0.04464

B3 moved by 0.00550 0.01395 0.00002
B1 -0.00590 -0.01290 0.00840
B2 0.00104 0.01971 -0.00639
B3 -0.30098 -0.57502 0.00499
B4 0.01236 -0.00114 0.01079
B5 -0.00025 0.00114 -0.01050
B6 -0.00628 -0.01300 -0.00178
B7 0.00016 -0.00041 -0.00206
B8 -0.00614 0.00601 0.00093
F1 -0.00081 -0.00636 0.00085
F2 0.00027 -0.00748 0.00112
F3 -0.00473 0.00478 -0.00101
F4 0.03177 0.05293 -0.00890
F5 0.00198 0.01014 -0.00639
F6 0.03115 0.04851 0.00067
F7 0.00020 0.00088 0.00009
F8 0.00179 0.00047 0.00257
F9 0.00097 0.00137 0.00029
F10 -0.00506 -0.00267 -0.00356
F11 0.00364 -0.00092 0.00347
F12 -0.00002 -0.00014 -0.00429
F13 -0.00505 0.00137 -0.00226
F14 0.00988 0.22904 -0.01425
F15 -0.00036 0.00303 0.00147
F16 -0.00022 -0.00227 0.00153
F17 -0.00268 0.00318 0.00359
F18 0.00539 0.00893 -0.00806
F19 0.00340 0.00188 0.00213
F20 -0.00022 -0.00014 -0.00118
F21 0.00036 -0.00032 0.00145
F22 0.00158 0.00078 0.00261
F23 -0.00087 0.00127 0.00486
F24 0.00106 -0.00077 0.00358
F25 0.00370 -0.00476 -0.00167
F26 -0.00140 -0.00477 0.00193
F27 0.00714 -0.01015 0.00439
F28 0.00571 -0.00685 -0.00820
F29 -0.00024 -0.00133 -0.00054
F30 -0.00110 0.00179 0.00094
F31 -0.00460 -0.00746 0.00256
F32 0.25286 0.23534 0.01369
Na1 -0.00081 0.00065 0.00132
Na2 0.01161 0.01166 -0.00634
Sb1 -0.04420 0.02163 0.01010
Sb2 0.00391 -0.00768 -0.00296

B3 moved by -0.00550 -0.01395 -0.00002
B1 0.00303 0.01571 -0.00631
B2 -0.00047 -0.02227 0.00359
B3 0.26060 0.58705 -0.00845
B4 -0.01293 0.00375 -0.00785
B5 0.00201 -0.00555 0.01179
B6 0.00440 0.01354 -0.00154
B7 0.00333 -0.00201 0.00003
B8 0.00794 -0.00649 0.00227
F1 0.00223 0.00463 -0.00147
F2 -0.00045 0.01015 -0.00139
F3 0.00333 -0.00308 0.00156
F4 -0.02851 -0.05528 0.00804
F5 -0.00099 -0.00555 0.00337
F6 -0.03088 -0.05153 0.00069
F7 0.00302 -0.00572 -0.00196
F8 -0.00184 -0.00157 0.00066
F9 -0.00264 -0.00247 0.00040
F10 0.00521 0.00000 0.00376
F11 0.00302 -0.00459 0.00421
F12 0.00399 -0.00044 0.00091
F13 0.00334 -0.00152 0.00162
F14 -0.00040 -0.25205 0.01602
F15 -0.00174 -0.00007 0.00222
F16 -0.00082 -0.00250 0.00156
F17 -0.00245 -0.00892 -0.00783
F18 -0.00216 -0.00121 0.00406
F19 0.00175 0.00386 0.00214
F20 0.00014 0.00121 -0.00222
F21 0.00226 0.00372 -0.00266
F22 -0.00117 0.00176 -0.00242
F23 -0.00071 -0.00190 -0.00524
F24 -0.00217 0.00243 -0.00429
F25 -0.00201 0.00579 0.00098
F26 -0.00181 -0.00302 0.00216
F27 -0.00540 0.01020 -0.00368
F28 -0.00362 0.00390 0.00454
F29 -0.00635 0.00679 -0.00707
F30 -0.00228 0.00310 0.00092
F31 0.00065 0.00806 0.00076
F32 -0.22802 -0.22192 -0.01138
Na1 -0.00103 -0.00181 -0.00160
Na2 -0.00960 -0.01055 0.00659
Sb1 0.04310 -0.01970 -0.00803
Sb2 -0.00287 0.00603 0.00047

B3 moved by 0.00382 0.00311 0.01417
B1 0.10050 0.00885 0.03156
B2 -0.00079 0.00514 -0.01225
B3 -0.11057 -0.15521 -0.38316
B4 0.00138 0.00367 0.00167
B5 0.00672 -0.01550 0.00264
B6 -0.01560 0.00383 0.01241
B7 0.00298 -0.00421 0.00705
B8 0.00005 -0.00631 0.00933
F1 0.00176 0.00008 0.00246
F2 -0.00034 -0.00371 0.00207
F3 -0.00137 0.00232 0.00134
F4 -0.05116 0.03966 0.11661
F5 -0.01909 -0.01280 0.00131
F6 0.00352 -0.00831 0.10119
F7 -0.02114 0.00990 0.00475
F8 -0.01156 -0.00081 -0.01842
F9 -0.00094 -0.00233 -0.00566
F10 -0.00118 -0.00300 0.00182
F11 0.00691 -0.00383 -0.00053
F12 0.00096 -0.00138 -0.00390
F13 0.00170 -0.00082 -0.00261
F14 0.01215 0.04111 0.05715
F15 0.00674 -0.00526 -0.00995
F16 0.00126 0.00007 -0.00119
F17 -0.00156 -0.00295 -0.00282
F18 0.00802 0.00201 -0.00373
F19 0.00256 0.00531 -0.00079
F20 -0.00013 0.00136 -0.00575
F21 0.00135 0.00399 -0.00126
F22 -0.00262 0.00328 -0.00349
F23 -0.00269 0.00856 -0.00302
F24 -0.00277 0.00175 0.00448
F25 0.00087 0.00055 0.00082
F26 -0.00339 -0.00067 -0.00546
F27 0.00496 -0.00272 0.00416
F28 0.00078 -0.00104 -0.00176
F29 -0.00309 0.00542 -0.00555
F30 -0.00204 0.00278 -0.00111
F31 -0.00331 -0.00198 0.00563
F32 0.10331 0.07953 0.06811
Na1 -0.00046 -0.00001 0.00810
Na2 0.00527 0.00200 -0.00585
Sb1 -0.00376 0.00541 -0.01415
Sb2 -0.01414 -0.00376 0.04775

B3 moved by -0.00382 -0.00311 -0.01417
B1 -0.10453 -0.00627 -0.03012
B2 0.00148 -0.00772 0.00928
B3 0.12477 0.14982 0.39783
B4 -0.00195 -0.00102 0.00112
B5 -0.00494 0.01086 -0.00148
B6 0.01387 -0.00329 -0.01574
B7 0.00052 0.00177 -0.00907
B8 0.00178 0.00579 -0.00600
F1 -0.00039 -0.00181 -0.00301
F2 0.00016 0.00638 -0.00223
F3 -0.00002 -0.00060 -0.00075
F4 0.04580 -0.03963 -0.11116
F5 0.02028 0.01762 -0.00439
F6 -0.01321 0.00915 -0.11922
F7 0.02466 -0.01486 -0.00659
F8 0.01150 -0.00029 0.02165
F9 -0.00067 0.00124 0.00630
F10 0.00136 0.00027 -0.00157
F11 -0.00030 -0.00167 0.00823
F12 0.00297 0.00079 0.00057
F13 -0.00339 0.00067 0.00202
F14 -0.01127 -0.03742 -0.05678
F15 -0.00884 0.00821 0.01363
F16 -0.00229 -0.00482 0.00427
F17 -0.00359 -0.00283 -0.00148
F18 -0.00487 0.00579 -0.00031
F19 0.00257 0.00041 0.00504
F20 0.00006 -0.00030 0.00234
F21 0.00131 -0.00054 0.00009
F22 0.00302 -0.00071 0.00367
F23 0.00111 -0.00899 0.00265
F24 0.00162 -0.00006 -0.00515
F25 0.00084 0.00053 -0.00151
F26 0.00019 -0.00708 0.00950
F27 -0.00330 0.00285 -0.00346
F28 0.00133 -0.00192 -0.00195
F29 -0.00354 0.00008 -0.00214
F30 -0.00135 0.00211 0.00298
F31 -0.00071 0.00256 -0.00226
F32 -0.10455 -0.08155 -0.06903
Na1 -0.00138 -0.00112 -0.00843
Na2 -0.00344 -0.00092 0.00620
Sb1 0.00253 -0.00348 0.01640
Sb2 0.01484 0.00195 -0.04999

B6 moved by 0.01500 -0.00003 0.00000
B1 0.02003 0.00129 0.00068
B2 -0.00011 -0.00383 -0.00345
B3 -0.00021 -0.00371 -0.01499
B4 -0.01363 0.00249 0.00773
B5 0.00015 -0.00953 0.00149
B6 -0.53952 -0.00895 -0.15074
B7 -0.00154 0.00372 -0.00182
B8 0.00225 -0.01303 0.00461
F1 0.00148 0.00202 0.00183
F2 -0.00059 0.00152 -0.00001
F3 0.00175 0.00063 -0.00017
F4 -0.00378 -0.00104 0.01038
F5 -0.00352 0.00196 -0.00255
F6 -0.00494 -0.00069 0.00533
F7 -0.00329 -0.00134 -0.00060
F8 -0.00868 -0.00077 0.00341
F9 -0.00767 -0.00276 0.00292
F10 0.00185 -0.00154 -0.00112
F11 0.22160 -0.10110 0.11856
F12 0.00513 -0.00258 -0.01007
F13 0.00772 -0.00283 0.00613
F14 0.00064 0.00179 0.00354
F15 0.06993 -0.00300 -0.00029
F16 0.00249 -0.00249 0.00102
F17 0.13782 0.08785 0.08445
F18 0.10222 0.04855 -0.01596
F19 0.00194 0.00773 0.00240
F20 -0.00030 -0.00266 -0.00099
F21 0.00221 0.00499 -0.00194
F22 0.00216 0.00264 0.00005
F23 -0.00622 0.00452 0.00048
F24 -0.00108 0.00141 0.00115
F25 0.00238 -0.00102 0.00251
F26 -0.00398 0.00196 -0.00089
F27 0.00340 -0.00227 0.00138
F28 0.00339 -0.00050 -0.00490
F29 -0.00376 0.00575 -0.00420
F30 -0.00174 0.00017 0.00103
F31 -0.00228 0.00037 0.00229
F32 0.00119 -0.00028 0.00067
Na1 0.01274 -0.00441 0.00725
Na2 0.00035 0.00787 0.00335
Sb1 -0.02182 0.00236 -0.01017
Sb2 0.02390 -0.02131 -0.04981

B6 moved by -0.01500 0.00003 0.00000
B1 -0.02356 0.00123 0.00159
B2 0.00078 0.00120 0.00058
B3 -0.00140 0.00814 0.01394
B4 0.01299 0.00014 -0.00489
B5 0.00157 0.00507 -0.00029
B6 0.54177 -0.00172 0.15966
B7 0.00499 -0.00611 -0.00021
B8 -0.00039 0.01248 -0.00129
F1 -0.00011 -0.00374 -0.00240
F2 0.00042 0.00120 -0.00019
F3 -0.00313 0.00109 0.00075
F4 0.00492 -0.00062 -0.00975
F5 0.00456 0.00282 -0.00061
F6 0.00449 -0.00186 -0.00568
F7 0.00673 -0.00359 -0.00132
F8 0.00878 -0.00033 -0.00012
F9 0.00609 0.00171 -0.00226
F10 -0.00168 -0.00119 0.00133
F11 -0.22784 0.10677 -0.12382
F12 -0.00116 0.00200 0.00676
F13 -0.00937 0.00268 -0.00679
F14 0.00091 -0.00117 -0.00321
F15 -0.06589 0.00180 -0.00210
F16 -0.00352 -0.00227 0.00207
F17 -0.14022 -0.08765 -0.08302
F18 -0.09899 -0.04267 0.01312
F19 0.00319 -0.00201 0.00186
F20 0.00023 0.00371 -0.00241
F21 0.00044 -0.00157 0.00075
F22 -0.00172 -0.00009 0.00015
F23 0.00466 -0.00510 -0.00082
F24 -0.00006 0.00026 -0.00184
F25 -0.00068 0.00209 -0.00313
F26 0.00078 -0.00971 0.00496
F27 -0.00173 0.00238 -0.00071
F28 -0.00126 -0.00244 0.00120
F29 -0.00289 -0.00024 -0.00348
F30 -0.00163 0.00469 0.00084
F31 -0.00171 0.00021 0.00107
F32 -0.00388 -0.00314 0.00051
Na1 -0.01462 0.00333 -0.00770
Na2 0.00152 -0.00678 -0.00304
Sb1 0.02063 -0.00047 0.01213
Sb2 -0.02300 0.01946 0.04778

B6 moved by 0.00550 0.01395 0.00002
B1 0.01340 -0.00766 0.00626
B2 -0.00436 0.00030 -0.00398
B3 -0.00404 -0.01191 0.00116
B4 0.00119 -0.00149 0.00342
B5 0.00270 0.00054 -0.00684
B6 -0.20649 -0.50641 -0.02252
B7 0.00771 0.01699 -0.00585
B8 -0.01044 0.01204 0.00439
F1 0.00173 -0.00115 0.00032
F2 0.00077 0.00024 0.00141
F3 -0.00068 0.00352 0.00057
F4 0.00123 0.00077 -0.00093
F5 -0.00067 0.00779 -0.00429
F6 -0.00313 0.00204 -0.00183
F7 -0.00470 -0.00185 -0.00283
F8 -0.00310 0.00129 0.00071
F9 0.00232 0.00166 -0.00094
F10 -0.00052 -0.00117 -0.00149
F11 -0.00740 0.08464 -0.02226
F12 0.00186 0.00129 -0.00086
F13 -0.00222 0.00160 -0.00172
F14 -0.00157 0.00636 0.00398
F15 0.00917 0.04856 0.00656
F16 -0.00218 -0.01032 0.00139
F17 0.12756 0.19082 0.11324
F18 0.10063 0.17020 -0.05836
F19 0.00369 -0.00064 0.00127
F20 -0.00311 -0.00680 0.00101
F21 0.00067 0.00036 0.00088
F22 -0.00053 -0.00130 0.00326
F23 -0.00050 -0.00133 0.00069
F24 -0.00377 0.00011 0.00606
F25 0.00161 -0.00333 0.00356
F26 -0.00071 -0.00604 0.00212
F27 0.00696 -0.00603 0.00287
F28 0.00929 -0.00746 -0.00459
F29 0.00253 -0.00372 -0.00225
F30 -0.00234 -0.00177 0.00189
F31 -0.00119 -0.00079 0.00123
F32 0.00377 0.00185 -0.00341
Na1 -0.00331 -0.00031 -0.00327
Na2 0.00383 0.01587 0.00882
Sb1 -0.03035 0.01059 -0.03881
Sb2 -0.00528 0.00200 0.00992

B6 moved by -0.00550 -0.01395 -0.00002
B1 -0.01683 0.01007 -0.00421
B2 0.00504 -0.00292 0.00114
B3 0.00227 0.01637 -0.00237
B4 -0.00183 0.00414 -0.00048
B5 -0.00107 -0.00495 0.00795
B6 0.20025 0.51315 -0.01251
B7 -0.00421 -0.01947 0.00364
B8 0.01227 -0.01248 -0.00119
F1 -0.00036 -0.00059 -0.00090
F2 -0.00095 0.00249 -0.00163
F3 -0.00071 -0.00183 -0.00002
F4 -0.00007 -0.00245 0.00159
F5 0.00170 -0.00303 0.00120
F6 0.00269 -0.00459 0.00162
F7 0.00809 -0.00301 0.00096
F8 0.00315 -0.00235 0.00268
F9 -0.00395 -0.00276 0.00158
F10 0.00068 -0.00153 0.00168
F11 0.01550 -0.09226 0.03158
F12 0.00212 -0.00189 -0.00252
F13 0.00056 -0.00178 0.00101
F14 0.00316 -0.00579 -0.00365
F15 -0.01186 -0.04535 -0.00229
F16 0.00113 0.00560 0.00178
F17 -0.12092 -0.18442 -0.10261
F18 -0.10565 -0.17922 0.06843
F19 0.00144 0.00638 0.00300
F20 0.00299 0.00785 -0.00433
F21 0.00201 0.00306 -0.00206
F22 0.00101 0.00382 -0.00297
F23 -0.00103 0.00070 -0.00103
F24 0.00264 0.00156 -0.00674
F25 0.00005 0.00435 -0.00420
F26 -0.00249 -0.00179 0.00197
F27 -0.00532 0.00616 -0.00222
F28 -0.00722 0.00451 0.00090
F29 -0.00910 0.00917 -0.00540
F30 -0.00109 0.00669 0.00002
F31 -0.00279 0.00136 0.00210
F32 -0.00639 -0.00524 0.00458
Na1 0.00151 -0.00086 0.00295
Na2 -0.00193 -0.01470 -0.00836
Sb1 0.02942 -0.00867 0.04098
Sb2 0.00608 -0.00353 -0.01167

B6 moved by 0.00382 0.00311 0.01417
B1 0.01132 -0.00111 -0.01008
B2 0.00333 -0.00046 0.00906
B3 -0.01548 0.00336 0.01395
B4 0.00272 0.00425 0.02509
B5 -0.00545 -0.00095 0.00815
B6 -0.29050 -0.07246 -0.53706
B7 0.00389 0.00700 -0.01773
B8 0.00140 0.00205 -0.01548
F1 -0.00054 -0.00351 -0.00438
F2 -0.00105 0.00318 -0.00468
F3 -0.00189 -0.00408 -0.00655
F4 0.00742 -0.00094 -0.01126
F5 -0.00266 0.00319 -0.00079
F6 0.00189 -0.00153 -0.00058
F7 -0.00445 -0.00175 -0.00087
F8 -0.00551 -0.00015 0.01096
F9 0.00326 0.00033 -0.00303
F10 -0.00106 0.00129 -0.00790
F11 0.15452 -0.07496 0.16739
F12 0.00296 -0.00152 -0.01117
F13 -0.00359 -0.00202 -0.00819
F14 0.00330 -0.00028 -0.00301
F15 0.00066 0.01184 0.05052
F16 -0.00283 -0.00995 0.00463
F17 0.13184 0.14646 0.18653
F18 0.00402 -0.01632 0.08147
F19 0.00284 0.00498 0.00668
F20 -0.00227 -0.00311 0.00824
F21 0.00308 0.00337 -0.00290
F22 0.00151 0.00149 0.00011
F23 0.00300 -0.00303 -0.00220
F24 0.00416 0.00091 -0.00950
F25 0.00218 0.00315 -0.00071
F26 0.00030 -0.00974 0.00809
F27 -0.00593 0.00489 -0.00374
F28 -0.00343 0.00158 0.00574
F29 0.00010 0.00020 0.00146
F30 -0.00212 0.00214 0.00337
F31 -0.00103 -0.00022 -0.00147
F32 0.00444 -0.00127 -0.00574
Na1 0.00748 -0.00510 0.00347
Na2 0.00182 0.01314 0.00727
Sb1 0.00851 -0.02536 0.02638
Sb2 -0.02212 0.02097 0.04041

B6 moved by -0.00382 -0.00311 -0.01417
B1 -0.01474 0.00355 0.01205
B2 -0.00262 -0.00215 -0.01192
B3 0.01359 0.00104 -0.01515
B4 -0.00335 -0.00161 -0.02232
B5 0.00715 -0.00347 -0.00689
B6 0.28015 0.05027 0.52801
B7 -0.00043 -0.00951 0.01575
B8 0.00044 -0.00255 0.01875
F1 0.00191 0.00178 0.00379
F2 0.00088 -0.00047 0.00447
F3 0.00050 0.00580 0.00713
F4 -0.00625 -0.00073 0.01190
F5 0.00366 0.00156 -0.00229
F6 -0.00229 -0.00100 0.00041
F7 0.00785 -0.00313 -0.00098
F8 0.00558 -0.00092 -0.00756
F9 -0.00487 -0.00142 0.00364
F10 0.00122 -0.00402 0.00812
F11 -0.15745 0.07732 -0.16428
F12 0.00104 0.00094 0.00789
F13 0.00186 0.00192 0.00755
F14 -0.00169 0.00088 0.00335
F15 0.00055 -0.01108 -0.05032
F16 0.00181 0.00527 -0.00156
F17 -0.12242 -0.13518 -0.17688
F18 -0.00067 0.02401 -0.08588
F19 0.00229 0.00076 -0.00243
F20 0.00219 0.00417 -0.01164
F21 -0.00042 0.00003 0.00171
F22 -0.00108 0.00105 0.00007
F23 -0.00455 0.00244 0.00183
F24 -0.00527 0.00077 0.00875
F25 -0.00045 -0.00202 0.00011
F26 -0.00351 0.00196 -0.00405
F27 0.00754 -0.00472 0.00439
F28 0.00552 -0.00452 -0.00935
F29 -0.00671 0.00529 -0.00911
F30 -0.00126 0.00277 -0.00150
F31 -0.00297 0.00079 0.00483
F32 -0.00700 -0.00213 0.00688
Na1 -0.00937 0.00400 -0.00379
Na2 0.00009 -0.01193 -0.00693
Sb1 -0.00958 0.02692 -0.02443
Sb2 0.02315 -0.02276 -0.04215

F1 moved by 0.01500 -0.00003 0.00000
B1 -0.00077 0.00112 0.00072
B2 0.06914 -0.02377 -0.01172
B3 -0.00150 0.00083 0.00099
B4 -0.00021 0.00579 0.00333
B5 -0.00720 -0.00340 0.00231
B6 -0.00014 0.00107 -0.00333
B7 0.00033 -0.00106 0.00055
B8 0.00336 -0.00121 -0.00007
F1 -0.08047 0.03533 0.01779
F2 -0.01546 -0.00934 0.00161
F3 0.00260 -0.00776 -0.00105
F4 0.00109 0.00046 0.00004
F5 -0.00035 0.00212 -0.00129
F6 -0.00071 -0.00113 -0.00062
F7 0.00155 -0.00220 -0.00075
F8 -0.00012 -0.00054 0.00196
F9 -0.00031 0.00009 0.00053
F10 0.00048 -0.00292 0.00046
F11 0.00344 -0.00307 0.00423
F12 0.00249 -0.00107 -0.00236
F13 -0.00213 0.00055 -0.00126
F14 0.00381 0.00025 -0.00103
F15 -0.00210 0.00236 0.00341
F16 -0.00054 -0.00273 0.00086
F17 -0.00252 -0.00316 -0.00167
F18 0.00234 0.00293 -0.00004
F19 0.00222 0.00314 0.00264
F20 0.00030 0.00054 -0.00206
F21 0.00757 0.00137 0.00150
F22 0.00172 0.00141 0.00052
F23 0.00006 -0.00035 -0.00023
F24 0.00369 0.00057 -0.00262
F25 0.00361 0.00240 -0.00001
F26 -0.00170 -0.00418 0.00289
F27 0.02062 0.03142 0.02970
F28 -0.00036 -0.00050 0.00065
F29 -0.00435 0.00289 -0.00444
F30 -0.00142 0.00275 -0.00029
F31 0.00394 -0.03356 -0.03399
F32 -0.00105 -0.00179 0.00040
Na1 -0.00064 -0.00018 -0.00109
Na2 -0.00049 0.00189 0.00107
Sb1 -0.01271 0.00447 -0.00719
Sb2 0.00292 -0.00188 -0.00112

F1 moved by -0.01500 0.00003 0.00000
B1 -0.00271 0.00133 0.00130
B2 -0.06939 0.02317 0.00969
B3 -0.00024 0.00358 -0.00222
B4 -0.00044 -0.00323 -0.00046
B5 0.00891 -0.00107 -0.00111
B6 -0.00172 -0.00055 0.00003
B7 0.00313 -0.00135 -0.00261
B8 -0.00152 0.00069 0.00334
F1 0.08325 -0.03899 -0.01838
F2 0.01511 0.01274 -0.00190
F3 -0.00407 0.00970 0.00163
F4 0.00005 -0.00211 0.00068
F5 0.00138 0.00262 -0.00179
F6 0.00028 -0.00141 0.00042
F7 0.00184 -0.00269 -0.00112
F8 0.00019 -0.00053 0.00143
F9 -0.00135 -0.00117 0.00012
F10 -0.00032 0.00023 -0.00026
F11 0.00320 -0.00243 0.00345
F12 0.00149 0.00051 -0.00100
F13 0.00049 -0.00072 0.00060
F14 -0.00218 0.00036 0.00134
F15 0.00001 0.00058 0.00025
F16 -0.00049 -0.00203 0.00224
F17 -0.00261 -0.00261 -0.00260
F18 0.00088 0.00484 -0.00400
F19 0.00292 0.00259 0.00161
F20 -0.00038 0.00053 -0.00133
F21 -0.00480 0.00197 -0.00260
F22 -0.00128 0.00114 -0.00031
F23 -0.00165 -0.00021 -0.00012
F24 -0.00490 0.00110 0.00189
F25 -0.00194 -0.00132 -0.00065
F26 -0.00154 -0.00358 0.00116
F27 -0.01890 -0.03192 -0.02949
F28 0.00245 -0.00245 -0.00431
F29 -0.00228 0.00261 -0.00323
F30 -0.00195 0.00211 0.00216
F31 -0.00823 0.03387 0.03696
F32 -0.00158 -0.00160 0.00079
Na1 -0.00119 -0.00097 0.00080
Na2 0.00238 -0.00083 -0.00079
Sb1 0.01174 -0.00257 0.00936
Sb2 -0.00206 0.00001 -0.00103

F1 moved by 0.00550 0.01395 0.00002
B1 -0.00215 -0.00151 0.00187
B2 -0.00443 0.25540 0.07327
B3 -0.00754 -0.00123 0.00334
B4 0.00386 -0.00722 0.00127
B5 -0.00215 0.00134 0.00185
B6 0.00208 -0.00078 -0.00535
B7 0.00212 0.00303 -0.00274
B8 0.00163 0.00219 -0.00445
F1 0.00240 -0.38672 -0.12770
F2 -0.01312 0.07519 -0.01052
F3 -0.00767 0.01071 0.00077
F4 0.00477 0.00304 -0.00198
F5 0.00008 0.00337 -0.00393
F6 0.00039 -0.00079 -0.00059
F7 0.00149 -0.00133 -0.00083
F8 0.00024 -0.00003 0.00149
F9 0.00504 0.00688 -0.00026
F10 -0.00138 0.00199 -0.00168
F11 0.00270 -0.00243 0.00413
F12 -0.00005 0.00177 -0.00109
F13 -0.00354 0.00236 -0.00217
F14 0.00410 -0.00016 -0.00134
F15 -0.00470 0.00523 0.00731
F16 -0.00179 -0.00427 0.00301
F17 -0.00269 -0.00221 -0.00085
F18 0.00165 0.00295 0.00007
F19 0.00283 0.00243 0.00344
F20 -0.00016 -0.00003 -0.00073
F21 0.00212 -0.00026 -0.00036
F22 0.00043 0.00066 0.00011
F23 0.00087 -0.00233 -0.00048
F24 0.00142 -0.00045 -0.00248
F25 0.00142 -0.00084 0.00026
F26 -0.00031 -0.00637 0.00662
F27 0.04579 0.02864 0.04329
F28 0.00040 -0.00178 0.00108
F29 -0.00252 0.00202 -0.00162
F30 -0.00089 0.00111 -0.00023
F31 -0.02193 0.00852 0.02561
F32 0.00052 0.00068 0.00050
Na1 -0.00018 -0.00097 0.00317
Na2 0.00230 -0.00146 -0.00145
Sb1 -0.00884 0.01780 -0.00256
Sb2 -0.00461 -0.01421 -0.00711

F1 moved by -0.00550 -0.01395 -0.00002
B1 -0.00130 0.00398 0.00015
B2 0.01019 -0.28292 -0.08804
B3 0.00572 0.00573 -0.00447
B4 -0.00453 0.00982 0.00164
B5 0.00384 -0.00569 -0.00057
B6 -0.00387 0.00129 0.00198
B7 0.00132 -0.00541 0.00077
B8 0.00025 -0.00265 0.00767
F1 -0.00533 0.41225 0.13994
F2 0.01365 -0.07479 0.01062
F3 0.00609 -0.00887 -0.00022
F4 -0.00352 -0.00458 0.00264
F5 0.00093 0.00134 0.00083
F6 -0.00082 -0.00176 0.00037
F7 0.00189 -0.00356 -0.00104
F8 -0.00017 -0.00104 0.00191
F9 -0.00662 -0.00788 0.00091
F10 0.00154 -0.00467 0.00186
F11 0.00394 -0.00308 0.00356
F12 0.00405 -0.00235 -0.00227
F13 0.00187 -0.00253 0.00148
F14 -0.00245 0.00070 0.00165
F15 0.00253 -0.00221 -0.00352
F16 0.00075 -0.00053 0.00006
F17 -0.00244 -0.00354 -0.00339
F18 0.00158 0.00478 -0.00406
F19 0.00229 0.00329 0.00082
F20 0.00008 0.00109 -0.00268
F21 0.00048 0.00366 -0.00086
F22 0.00000 0.00187 0.00007
F23 -0.00242 0.00170 0.00011
F24 -0.00251 0.00211 0.00174
F25 0.00026 0.00199 -0.00092
F26 -0.00289 -0.00145 -0.00249
F27 -0.04532 -0.02939 -0.04399
F28 0.00165 -0.00114 -0.00470
F29 -0.00409 0.00347 -0.00603
F30 -0.00247 0.00377 0.00207
F31 0.01786 -0.00720 -0.02194
F32 -0.00314 -0.00409 0.00067
Na1 -0.00166 -0.00022 -0.00349
Na2 -0.00042 0.00250 0.00174
Sb1 0.00774 -0.01609 0.00447
Sb2 0.00550 0.01225 0.00488

F1 moved by 0.00382 0.00311 0.01417
B1 -0.00061 0.00381 -0.00184
B2 -0.00355 0.13844 0.11960
B3 -0.00416 0.00306 0.00333
B4 0.00202 -0.00181 0.00513
B5 -0.00417 -0.00177 0.00308
B6 0.00190 0.00000 -0.00738
B7 0.00461 -0.00049 -0.00670
B8 0.00107 0.00061 -0.00687
F1 0.00337 -0.22006 -0.16552
F2 -0.00361 -0.00498 -0.01688
F3 -0.00291 0.00251 -0.00172
F4 0.00299 -0.00014 -0.00319
F5 0.00001 -0.00073 0.00130
F6 -0.00034 -0.00141 -0.00060
F7 0.00164 -0.00251 -0.00058
F8 -0.00027 -0.00105 0.00384
F9 0.00346 0.00465 0.00038
F10 -0.00074 0.00085 -0.00245
F11 0.00314 -0.00288 0.00492
F12 0.00181 0.00018 -0.00238
F13 -0.00415 0.00221 -0.00282
F14 0.00288 -0.00134 -0.00109
F15 -0.00477 0.00505 0.00768
F16 -0.00184 -0.00293 0.00353
F17 -0.00242 -0.00236 -0.00026
F18 0.00179 0.00236 0.00136
F19 0.00346 0.00341 0.00466
F20 -0.00060 0.00039 0.00116
F21 0.00609 0.00066 0.00013
F22 0.00031 0.00118 0.00027
F23 0.00066 -0.00129 -0.00085
F24 0.00169 0.00013 -0.00431
F25 0.00187 0.00078 0.00022
F26 -0.00048 -0.00613 0.00685
F27 0.04339 0.03757 0.03126
F28 -0.00022 -0.00074 0.00212
F29 -0.00217 0.00218 -0.00092
F30 -0.00329 0.00192 0.00333
F31 -0.03310 0.04114 0.03070
F32 -0.00044 -0.00103 -0.00016
Na1 -0.00151 0.00058 -0.00099
Na2 0.00227 -0.00187 -0.00169
Sb1 -0.01314 0.01186 -0.00302
Sb2 -0.00194 -0.01005 -0.00266

F1 moved by -0.00382 -0.00311 -0.01417
B1 -0.00287 -0.00133 0.00380
B2 0.00628 -0.15130 -0.12437
B3 0.00240 0.00142 -0.00455
B4 -0.00263 0.00444 -0.00219
B5 0.00585 -0.00265 -0.00179
B6 -0.00370 0.00051 0.00401
B7 -0.00110 -0.00190 0.00464
B8 0.00079 -0.00111 0.01008
F1 -0.00365 0.22977 0.16774
F2 0.00333 0.00878 0.01658
F3 0.00153 -0.00086 0.00224
F4 -0.00184 -0.00155 0.00385
F5 0.00101 0.00551 -0.00443
F6 -0.00007 -0.00114 0.00042
F7 0.00175 -0.00238 -0.00129
F8 0.00035 -0.00001 -0.00043
F9 -0.00501 -0.00562 0.00026
F10 0.00089 -0.00355 0.00264
F11 0.00349 -0.00262 0.00277
F12 0.00216 -0.00075 -0.00100
F13 0.00244 -0.00234 0.00210
F14 -0.00130 0.00190 0.00143
F15 0.00261 -0.00204 -0.00391
F16 0.00078 -0.00183 -0.00041
F17 -0.00271 -0.00339 -0.00398
F18 0.00144 0.00538 -0.00536
F19 0.00168 0.00232 -0.00038
F20 0.00051 0.00067 -0.00453
F21 -0.00336 0.00270 -0.00132
F22 0.00010 0.00136 -0.00008
F23 -0.00223 0.00069 0.00048
F24 -0.00277 0.00154 0.00355
F25 -0.00019 0.00036 -0.00088
F26 -0.00272 -0.00167 -0.00274
F27 -0.04288 -0.03885 -0.03118
F28 0.00228 -0.00218 -0.00574
F29 -0.00445 0.00332 -0.00672
F30 -0.00011 0.00293 -0.00144
F31 0.02995 -0.04137 -0.02753
F32 -0.00219 -0.00237 0.00136
Na1 -0.00033 -0.00171 0.00071
Na2 -0.00038 0.00295 0.00197
Sb1 0.01206 -0.01015 0.00499
Sb2 0.00282 0.00810 0.00059

F2 moved by 0.01500 -0.00003 0.00000
B1 -0.00172 0.00111 0.00063
B2 0.06171 -0.02126 0.01130
B3 0.00063 0.00206 -0.00123
B4 -0.00472 0.00590 0.00081
B5 -0.00574 -0.00517 0.00171
B6 -0.00143 0.00140 -0.00280
B7 -0.00031 0.00070 -0.00042
B8 0.00268 -0.00160 0.00024
F1 -0.01450 -0.00970 0.00212
F2 -0.08926 0.02935 -0.02280
F3 -0.00028 -0.00090 -0.00032
F4 0.00036 -0.00033 0.00049
F5 0.00017 0.00242 -0.00147
F6 -0.00037 -0.00126 -0.00003
F7 0.00187 -0.00236 -0.00093
F8 -0.00008 -0.00055 0.00192
F9 0.00016 0.00341 -0.00287
F10 0.00494 -0.00470 -0.00060
F11 0.00387 -0.00321 0.00448
F12 0.00555 -0.00439 -0.00040
F13 0.00099 -0.00034 0.00033
F14 0.00191 -0.00006 -0.00010
F15 -0.00091 0.00135 0.00197
F16 -0.00026 -0.00286 0.00157
F17 -0.00243 -0.00322 -0.00187
F18 0.00218 0.00324 -0.00064
F19 0.00233 0.00343 0.00272
F20 0.00043 0.00023 -0.00214
F21 0.01131 0.00837 0.00216
F22 0.00229 0.00144 0.00109
F23 -0.00040 0.00081 -0.00035
F24 0.00181 0.00071 -0.00231
F25 0.00313 0.00138 0.00000
F26 -0.00193 -0.00370 0.00218
F27 0.03477 -0.02604 0.04432
F28 0.00030 -0.00105 0.00043
F29 -0.00411 0.00290 -0.00421
F30 0.00028 0.00000 -0.00264
F31 -0.00470 0.01822 -0.03425
F32 -0.00245 -0.00254 0.00025
Na1 0.00135 -0.00080 0.00285
Na2 0.00007 0.00148 0.00164
Sb1 -0.00937 0.00822 -0.00214
Sb2 -0.00010 -0.00218 -0.00076

F2 moved by -0.01500 0.00003 0.00000
B1 -0.00176 0.00136 0.00137
B2 -0.06043 0.01612 -0.01176
B3 -0.00235 0.00242 0.00001
B4 0.00399 -0.00319 0.00208
B5 0.00742 0.00068 -0.00045
B6 -0.00043 -0.00085 -0.00052
B7 0.00378 -0.00317 -0.00163
B8 -0.00084 0.00108 0.00302
F1 0.01607 0.00735 -0.00256
F2 0.08861 -0.02395 0.02097
F3 -0.00108 0.00257 0.00088
F4 0.00076 -0.00138 0.00022
F5 0.00085 0.00231 -0.00160
F6 -0.00005 -0.00129 -0.00016
F7 0.00152 -0.00254 -0.00094
F8 0.00016 -0.00053 0.00148
F9 -0.00187 -0.00463 0.00358
F10 -0.00457 0.00187 0.00074
F11 0.00278 -0.00231 0.00321
F12 -0.00147 0.00370 -0.00293
F13 -0.00260 0.00015 -0.00098
F14 -0.00033 0.00062 0.00044
F15 -0.00116 0.00157 0.00168
F16 -0.00076 -0.00188 0.00151
F17 -0.00270 -0.00255 -0.00239
F18 0.00106 0.00451 -0.00338
F19 0.00280 0.00231 0.00155
F20 -0.00051 0.00084 -0.00123
F21 -0.00835 -0.00473 -0.00322
F22 -0.00185 0.00111 -0.00088
F23 -0.00119 -0.00137 -0.00001
F24 -0.00291 0.00098 0.00155
F25 -0.00145 -0.00025 -0.00066
F26 -0.00131 -0.00406 0.00186
F27 -0.03357 0.02668 -0.04472
F28 0.00178 -0.00188 -0.00408
F29 -0.00251 0.00260 -0.00346
F30 -0.00368 0.00493 0.00459
F31 0.00036 -0.01765 0.03751
F32 -0.00020 -0.00086 0.00094
Na1 -0.00326 -0.00037 -0.00319
Na2 0.00182 -0.00042 -0.00134
Sb1 0.00837 -0.00645 0.00421
Sb2 0.00110 0.00051 -0.00132

F2 moved by 0.00550 0.01395 0.00002
B1 -0.00323 -0.00144 0.00277
B2 0.01372 0.23509 -0.16166
B3 -0.00407 -0.00512 -0.00315
B4 0.00426 -0.00246 -0.00278
B5 -0.00105 -0.00480 -0.00039
B6 -0.00095 -0.00051 -0.00006
B7 0.00072 0.00028 -0.00040
B8 0.00143 -0.00051 0.00372
F1 -0.01543 0.07640 -0.02128
F2 -0.00679 -0.32077 0.22615
F3 -0.00200 0.00413 0.00176
F4 0.00162 0.00167 0.00101
F5 0.00081 0.00427 -0.00283
F6 0.00097 -0.00065 0.00077
F7 0.00186 -0.00203 -0.00101
F8 0.00038 -0.00015 0.00046
F9 0.00699 0.01149 -0.00711
F10 -0.00124 -0.00151 0.00134
F11 0.00292 -0.00255 0.00320
F12 -0.00316 0.00323 -0.00160
F13 -0.00128 0.00087 -0.00030
F14 0.00100 0.00314 0.00016
F15 -0.00065 0.00180 0.00134
F16 -0.00034 -0.00242 0.00164
F17 -0.00276 -0.00279 -0.00239
F18 0.00160 0.00460 -0.00295
F19 0.00221 0.00252 0.00159
F20 0.00027 0.00029 -0.00236
F21 0.00805 0.00489 0.00206
F22 0.00123 0.00141 0.00080
F23 -0.00091 0.00125 -0.00002
F24 -0.00067 0.00099 0.00009
F25 0.00108 0.00035 -0.00040
F26 -0.00148 -0.00314 0.00124
F27 -0.00617 -0.00911 -0.00146
F28 0.00123 -0.00165 -0.00256
F29 -0.00396 0.00256 -0.00494
F30 -0.00152 0.00072 0.00082
F31 0.00697 0.00486 -0.04042
F32 -0.00075 0.00369 0.00442
Na1 0.00053 0.00078 0.00377
Na2 0.00059 0.00285 0.00012
Sb1 0.00315 -0.00078 0.00339
Sb2 -0.00513 -0.01176 -0.00260

F2 moved by -0.00550 -0.01395 -0.00002
B1 -0.00023 0.00389 -0.00073
B2 -0.01622 -0.22658 0.14403
B3 0.00236 0.00967 0.00199
B4 -0.00497 0.00504 0.00570
B5 0.00281 0.00041 0.00163
B6 -0.00088 0.00104 -0.00325
B7 0.00274 -0.00266 -0.00161
B8 0.00046 0.00000 -0.00045
F1 0.01602 -0.07547 0.01992
F2 0.01014 0.31073 -0.21109
F3 0.00062 -0.00240 -0.00120
F4 -0.00051 -0.00340 -0.00031
F5 0.00021 0.00047 -0.00026
F6 -0.00141 -0.00189 -0.00098
F7 0.00152 -0.00285 -0.00086
F8 -0.00030 -0.00091 0.00292
F9 -0.00888 -0.01294 0.00811
F10 0.00138 -0.00116 -0.00114
F11 0.00372 -0.00295 0.00448
F12 0.00724 -0.00383 -0.00173
F13 -0.00035 -0.00104 -0.00036
F14 0.00062 -0.00262 0.00016
F15 -0.00145 0.00114 0.00233
F16 -0.00068 -0.00236 0.00145
F17 -0.00237 -0.00298 -0.00188
F18 0.00164 0.00315 -0.00106
F19 0.00291 0.00321 0.00266
F20 -0.00034 0.00077 -0.00105
F21 -0.00526 -0.00144 -0.00317
F22 -0.00081 0.00113 -0.00061
F23 -0.00067 -0.00186 -0.00034
F24 -0.00046 0.00068 -0.00082
F25 0.00062 0.00078 -0.00026
F26 -0.00176 -0.00464 0.00282
F27 0.00831 0.00890 0.00266
F28 0.00084 -0.00128 -0.00107
F29 -0.00268 0.00294 -0.00274
F30 -0.00182 0.00412 0.00100
F31 -0.01102 -0.00459 0.04331
F32 -0.00187 -0.00723 -0.00336
Na1 -0.00242 -0.00200 -0.00417
Na2 0.00128 -0.00178 0.00019
Sb1 -0.00419 0.00268 -0.00132
Sb2 0.00613 0.01006 0.00043

F2 moved by 0.00382 0.00311 0.01417
B1 -0.00170 0.00273 -0.00302
B2 0.01434 -0.10861 0.17803
B3 -0.00389 0.00280 0.00102
B4 -0.00403 0.00287 0.00818
B5 -0.00515 -0.00531 0.00392
B6 -0.00095 0.00181 -0.00643
B7 0.00438 -0.00611 -0.00570
B8 0.00017 -0.00170 -0.00559
F1 -0.00380 0.00283 -0.01904
F2 -0.03769 0.16080 -0.26388
F3 -0.00057 -0.00065 -0.00171
F4 0.00196 -0.00091 -0.00211
F5 0.00021 0.00085 -0.00052
F6 0.00054 -0.00142 0.00049
F7 0.00169 -0.00238 -0.00031
F8 -0.00029 -0.00100 0.00442
F9 -0.00571 -0.00746 0.00266
F10 -0.00003 -0.00045 -0.00270
F11 0.00444 -0.00364 0.00557
F12 0.00677 -0.00424 -0.00317
F13 -0.00080 -0.00009 -0.00117
F14 0.00226 -0.00095 -0.00064
F15 -0.00197 0.00178 0.00358
F16 -0.00066 -0.00125 0.00199
F17 -0.00229 -0.00290 -0.00062
F18 0.00202 0.00240 0.00098
F19 0.00379 0.00474 0.00493
F20 -0.00075 0.00122 0.00147
F21 0.01103 0.00781 0.00010
F22 0.00048 0.00194 0.00037
F23 -0.00022 0.00058 -0.00085
F24 0.00232 0.00078 -0.00443
F25 0.00191 0.00068 0.00019
F26 -0.00171 -0.00461 0.00399
F27 0.05141 -0.03265 0.04200
F28 0.00000 -0.00063 0.00195
F29 -0.00226 0.00267 -0.00132
F30 -0.00716 0.00743 0.00683
F31 -0.02485 -0.03138 0.04102
F32 -0.00109 0.00176 0.00192
Na1 0.00270 -0.00092 0.01086
Na2 0.00258 -0.00163 -0.00156
Sb1 -0.01026 0.01128 -0.00203
Sb2 0.00282 0.00112 0.00028

F2 moved by -0.00382 -0.00311 -0.01417
B1 -0.00178 -0.00027 0.00498
B2 -0.01314 0.11507 -0.18537
B3 0.00217 0.00161 -0.00230
B4 0.00329 -0.00022 -0.00519
B5 0.00683 0.00082 -0.00264
B6 -0.00093 -0.00127 0.00312
B7 -0.00089 0.00361 0.00365
B8 0.00166 0.00115 0.00884
F1 0.00524 -0.00547 0.01870
F2 0.03717 -0.16770 0.26779
F3 -0.00079 0.00233 0.00226
F4 -0.00084 -0.00077 0.00283
F5 0.00081 0.00389 -0.00255
F6 -0.00095 -0.00112 -0.00066
F7 0.00170 -0.00251 -0.00154
F8 0.00036 -0.00008 -0.00099
F9 0.00392 0.00622 -0.00200
F10 0.00017 -0.00225 0.00288
F11 0.00223 -0.00188 0.00213
F12 -0.00270 0.00359 -0.00024
F13 -0.00082 -0.00008 0.00050
F14 -0.00068 0.00154 0.00098
F15 -0.00010 0.00114 0.00005
F16 -0.00035 -0.00348 0.00108
F17 -0.00284 -0.00287 -0.00364
F18 0.00122 0.00535 -0.00500
F19 0.00136 0.00103 -0.00066
F20 0.00067 -0.00014 -0.00484
F21 -0.00815 -0.00425 -0.00128
F22 -0.00006 0.00062 -0.00018
F23 -0.00137 -0.00113 0.00049
F24 -0.00342 0.00090 0.00368
F25 -0.00024 0.00045 -0.00085
F26 -0.00153 -0.00314 0.00004
F27 -0.05113 0.03375 -0.04231
F28 0.00207 -0.00229 -0.00559
F29 -0.00436 0.00284 -0.00634
F30 0.00363 -0.00244 -0.00483
F31 0.02149 0.03281 -0.03811
F32 -0.00153 -0.00526 -0.00077
Na1 -0.00412 -0.00046 -0.00979
Na2 -0.00070 0.00271 0.00183
Sb1 0.00928 -0.00955 0.00409
Sb2 -0.00181 -0.00283 -0.00228

F4 moved by 0.01500 -0.00003 0.00000
B1 0.00801 0.00088 0.00071
B2 0.00172 -0.00606 -0.00562
B3 0.15191 -0.02573 -0.09229
B4 -0.01115 0.00265 -0.00381
B5 0.00123 -0.00064 -0.00215
B6 -0.00527 0.00267 0.00624
B7 0.00008 -0.00315 0.00101
B8 0.00041 -0.00351 0.00749
F1 0.00121 0.00336 0.00120
F2 -0.00029 0.00257 0.00117
F3 0.00355 0.00127 0.00141
F4 -0.23893 0.05990 0.16010
F5 -0.00017 0.00219 -0.00057
F6 -0.01425 -0.00229 -0.01484
F7 0.00133 -0.00183 0.00218
F8 -0.00149 -0.00048 -0.00013
F9 -0.00463 -0.00287 0.00135
F10 0.00245 -0.00240 0.00274
F11 0.00396 -0.00310 0.00259
F12 0.00417 -0.00043 -0.00137
F13 0.00996 -0.00275 -0.00664
F14 0.02565 -0.04309 -0.02491
F15 0.00410 -0.00389 -0.00602
F16 0.00175 -0.00051 0.00045
F17 -0.00205 -0.00450 -0.00534
F18 0.00294 0.00439 -0.00461
F19 0.00221 0.00372 0.00046
F20 0.00036 0.00084 -0.00301
F21 0.00079 0.00141 0.00002
F22 0.00108 0.00116 0.00095
F23 -0.00084 -0.00252 0.00344
F24 -0.00065 0.00054 0.00117
F25 0.00159 -0.00062 -0.00063
F26 -0.00401 -0.00104 -0.00373
F27 0.00218 -0.00104 0.00177
F28 0.00255 -0.00258 -0.00466
F29 -0.00433 0.00427 -0.00578
F30 -0.00145 0.00255 0.00063
F31 -0.00311 0.00112 0.00306
F32 0.06454 0.01431 -0.04113
Na1 -0.00047 -0.00047 0.00000
Na2 -0.00162 -0.00129 0.00193
Sb1 -0.01058 0.00733 0.00258
Sb2 0.00561 -0.00038 0.02258

F4 moved by -0.01500 0.00003 0.00000
B1 -0.01165 0.00156 0.00131
B2 -0.00101 0.00345 0.00274
B3 -0.14503 0.02659 0.07930
B4 0.01054 -0.00004 0.00666
B5 0.00050 -0.00385 0.00339
B6 0.00342 -0.00212 -0.00952
B7 0.00340 0.00070 -0.00303
B8 0.00146 0.00299 -0.00420
F1 0.00016 -0.00512 -0.00177
F2 0.00011 0.00014 -0.00137
F3 -0.00503 0.00043 -0.00082
F4 0.23048 -0.05814 -0.14622
F5 0.00120 0.00257 -0.00255
F6 0.01359 -0.00022 0.01529
F7 0.00207 -0.00306 -0.00413
F8 0.00159 -0.00058 0.00353
F9 0.00296 0.00176 -0.00080
F10 -0.00228 -0.00031 -0.00253
F11 0.00268 -0.00241 0.00510
F12 -0.00021 -0.00015 -0.00197
F13 -0.01189 0.00275 0.00633
F14 -0.02414 0.04299 0.02482
F15 -0.00617 0.00681 0.00966
F16 -0.00275 -0.00423 0.00263
F17 -0.00309 -0.00129 0.00105
F18 0.00029 0.00337 0.00058
F19 0.00292 0.00201 0.00379
F20 -0.00044 0.00023 -0.00040
F21 0.00186 0.00202 -0.00121
F22 -0.00066 0.00139 -0.00076
F23 -0.00071 0.00192 -0.00376
F24 -0.00048 0.00115 -0.00189
F25 0.00011 0.00175 -0.00003
F26 0.00079 -0.00673 0.00779
F27 -0.00056 0.00120 -0.00111
F28 -0.00047 -0.00035 0.00102
F29 -0.00232 0.00124 -0.00190
F30 -0.00193 0.00233 0.00124
F31 -0.00089 -0.00053 0.00030
F32 -0.06506 -0.01707 0.04075
Na1 -0.00136 -0.00067 -0.00034
Na2 0.00348 0.00236 -0.00160
Sb1 0.00962 -0.00555 -0.00048
Sb2 -0.00505 -0.00132 -0.02492

F4 moved by 0.00550 0.01395 0.00002
B1 0.00136 0.00466 0.00131
B2 0.00005 -0.00812 -0.00177
B3 0.01908 0.06039 0.00210
B4 -0.00210 0.00299 -0.00003
B5 0.00144 -0.00342 0.00078
B6 -0.00268 0.00281 0.00077
B7 0.00157 -0.00282 -0.00031
B8 0.00128 -0.00237 0.00389
F1 0.00204 0.00396 -0.00011
F2 0.00035 0.00416 -0.00036
F3 0.00061 -0.00018 0.00031
F4 -0.03036 -0.07646 0.01149
F5 0.00013 0.00102 -0.00022
F6 -0.00551 -0.01144 -0.00543
F7 0.00118 -0.00321 -0.00145
F8 -0.00046 -0.00083 0.00110
F9 -0.00253 -0.00233 0.00665
F10 0.00082 -0.00153 0.00099
F11 0.00382 -0.00321 0.00372
F12 0.00231 -0.00054 -0.00131
F13 -0.00152 -0.00132 0.00203
F14 -0.03504 0.02065 0.02133
F15 0.00162 -0.00196 -0.00214
F16 0.00070 -0.00126 0.00099
F17 -0.00249 -0.00417 -0.00378
F18 0.00168 0.00347 -0.00212
F19 0.00243 0.00352 0.00155
F20 0.00004 0.00083 -0.00218
F21 0.00135 0.00214 -0.00061
F22 0.00019 0.00159 -0.00003
F23 -0.00184 0.00036 -0.00105
F24 -0.00087 0.00113 -0.00026
F25 0.00060 0.00147 -0.00027
F26 -0.00296 -0.00267 -0.00059
F27 0.00028 0.00247 -0.00009
F28 0.00097 -0.00102 -0.00196
F29 -0.00390 0.00367 -0.00481
F30 -0.00182 0.00299 0.00101
F31 -0.00185 0.00156 0.00174
F32 0.04321 -0.00530 -0.02593
Na1 -0.00116 -0.00110 -0.00059
Na2 -0.00029 -0.00102 0.00140
Sb1 0.00364 -0.00191 0.00095
Sb2 0.00467 0.01233 -0.00676

F4 moved by -0.00550 -0.01395 -0.00002
B1 -0.00503 -0.00224 0.00066
B2 0.00062 0.00551 -0.00103
B3 -0.02217 -0.05529 -0.00217
B4 0.00148 -0.00035 0.00293
B5 0.00027 -0.00105 0.00048
B6 0.00086 -0.00230 -0.00412
B7 0.00192 0.00038 -0.00175
B8 0.00059 0.00187 -0.00063
F1 -0.00075 -0.00583 -0.00046
F2 -0.00050 -0.00142 0.00015
F3 -0.00202 0.00188 0.00025
F4 0.03194 0.07430 -0.01184
F5 0.00090 0.00375 -0.00290
F6 0.00507 0.00888 0.00582
F7 0.00225 -0.00170 -0.00043
F8 0.00056 -0.00023 0.00233
F9 0.00088 0.00122 -0.00591
F10 -0.00066 -0.00118 -0.00080
F11 0.00282 -0.00229 0.00398
F12 0.00167 -0.00004 -0.00205
F13 -0.00018 0.00116 -0.00267
F14 0.03706 -0.02001 -0.02115
F15 -0.00374 0.00493 0.00586
F16 -0.00173 -0.00350 0.00210
F17 -0.00265 -0.00158 -0.00047
F18 0.00154 0.00429 -0.00190
F19 0.00271 0.00220 0.00271
F20 -0.00012 0.00023 -0.00121
F21 0.00131 0.00129 -0.00059
F22 0.00023 0.00096 0.00022
F23 0.00028 -0.00092 0.00069
F24 -0.00025 0.00055 -0.00048
F25 0.00109 -0.00033 -0.00039
F26 -0.00026 -0.00511 0.00467
F27 0.00132 -0.00226 0.00073
F28 0.00110 -0.00190 -0.00167
F29 -0.00273 0.00182 -0.00286
F30 -0.00157 0.00190 0.00086
F31 -0.00213 -0.00098 0.00159
F32 -0.04523 0.00157 0.02678
Na1 -0.00068 -0.00004 0.00024
Na2 0.00217 0.00212 -0.00110
Sb1 -0.00450 0.00361 0.00116
Sb2 -0.00371 -0.01392 0.00433

F4 moved by 0.00382 0.00311 0.01417
B1 -0.02292 -0.00075 -0.01216
B2 0.00037 -0.00188 0.00457
B3 -0.03371 0.02713 0.11030
B4 0.00608 0.00215 0.01026
B5 -0.00134 0.00273 0.00460
B6 0.00747 -0.00377 -0.01287
B7 0.00303 0.00237 -0.00536
B8 0.00235 0.00468 -0.00773
F1 0.00079 -0.00124 -0.00296
F2 0.00010 0.00282 -0.00260
F3 -0.00178 -0.00062 -0.00262
F4 0.09403 -0.05135 -0.20241
F5 0.00465 0.00548 0.00011
F6 -0.00826 0.00155 0.07878
F7 0.00692 -0.00466 0.00141
F8 0.00267 -0.00048 0.00876
F9 0.00177 0.00359 0.01189
F10 -0.00117 -0.00039 -0.00310
F11 0.00154 -0.00192 0.00587
F12 0.00130 -0.00032 -0.00305
F13 -0.01049 0.00271 0.00047
F14 -0.03164 0.02994 0.00518
F15 -0.00960 0.01018 0.01446
F16 -0.00427 -0.00574 0.00366
F17 -0.00264 -0.00087 0.00155
F18 -0.00051 0.00334 0.00142
F19 0.00292 0.00127 0.00490
F20 -0.00036 -0.00016 0.00103
F21 0.00150 0.00082 -0.00140
F22 0.00022 0.00023 0.00026
F23 0.00276 -0.00633 0.00042
F24 0.00081 0.00040 -0.00371
F25 0.00043 0.00139 -0.00009
F26 0.00149 -0.00807 0.01069
F27 -0.00085 0.00110 -0.00138
F28 -0.00088 -0.00015 0.00202
F29 -0.00237 0.00066 -0.00113
F30 -0.00180 0.00218 0.00157
F31 -0.00110 0.00051 -0.00005
F32 -0.01915 -0.00765 -0.00658
Na1 -0.00200 -0.00126 -0.00190
Na2 0.00129 0.00168 -0.00079
Sb1 0.00617 -0.00513 0.00059
Sb2 0.00623 -0.00621 -0.01290

F4 moved by -0.00382 -0.00311 -0.01417
B1 0.01951 0.00317 0.01401
B2 0.00033 -0.00075 -0.00738
B3 0.03917 -0.02468 -0.11703
B4 -0.00665 0.00054 -0.00717
B5 0.00305 -0.00714 -0.00326
B6 -0.00923 0.00426 0.00939
B7 0.00048 -0.00476 0.00329
B8 -0.00047 -0.00515 0.01086
F1 0.00060 -0.00045 0.00235
F2 -0.00028 -0.00009 0.00235
F3 0.00040 0.00229 0.00313
F4 -0.09984 0.05143 0.20910
F5 -0.00366 -0.00076 -0.00320
F6 0.00861 -0.00403 -0.08175
F7 -0.00359 -0.00019 -0.00329
F8 -0.00261 -0.00059 -0.00532
F9 -0.00335 -0.00453 -0.01067
F10 0.00132 -0.00232 0.00324
F11 0.00510 -0.00359 0.00184
F12 0.00268 -0.00027 -0.00036
F13 0.00857 -0.00278 -0.00111
F14 0.03322 -0.02908 -0.00436
F15 0.00738 -0.00709 -0.01059
F16 0.00318 0.00094 -0.00054
F17 -0.00250 -0.00486 -0.00574
F18 0.00373 0.00439 -0.00537
F19 0.00222 0.00445 -0.00060
F20 0.00027 0.00122 -0.00439
F21 0.00115 0.00259 0.00019
F22 0.00019 0.00230 -0.00008
F23 -0.00425 0.00563 -0.00075
F24 -0.00191 0.00127 0.00293
F25 0.00126 -0.00025 -0.00056
F26 -0.00467 0.00024 -0.00651
F27 0.00247 -0.00093 0.00203
F28 0.00292 -0.00275 -0.00559
F29 -0.00425 0.00482 -0.00650
F30 -0.00159 0.00271 0.00030
F31 -0.00288 0.00007 0.00340
F32 0.01562 0.00410 0.00842
Na1 0.00013 0.00010 0.00158
Na2 0.00061 -0.00056 0.00105
Sb1 -0.00702 0.00680 0.00143
Sb2 -0.00540 0.00422 0.01122

F5 moved by 0.01500 -0.00003 0.00000
B1 0.07365 0.05946 -0.02853
B2 0.00317 -0.00186 -0.00075
B3 -0.01116 0.00789 -0.01989
B4 -0.00064 0.00266 0.00275
B5 -0.00160 -0.00093 0.00284
B6 -0.00496 0.00056 -0.00394
B7 0.00240 -0.00169 -0.00099
B8 0.00391 -0.00318 -0.00091
F1 -0.00017 -0.00096 -0.00054
F2 -0.00043 0.00181 -0.00042
F3 -0.00071 -0.00048 -0.00079
F4 -0.00014 -0.00098 0.00498
F5 -0.10340 -0.09458 0.04380
F6 0.05007 0.03431 0.01142
F7 -0.01427 -0.01707 -0.00068
F8 -0.01084 0.01473 -0.01532
F9 -0.00127 -0.00095 0.00025
F10 0.00034 -0.00128 -0.00015
F11 0.00499 -0.00327 0.00433
F12 0.00243 -0.00055 -0.00226
F13 -0.00140 -0.00011 -0.00056
F14 0.00782 -0.00541 0.00175
F15 -0.00110 0.00169 0.00279
F16 -0.00064 -0.00236 0.00153
F17 0.00066 -0.00392 -0.00043
F18 0.00328 0.00279 -0.00007
F19 0.00255 0.00387 0.00271
F20 -0.00011 0.00064 -0.00147
F21 0.00199 0.00180 -0.00092
F22 0.00009 0.00120 -0.00070
F23 -0.00026 -0.00107 -0.00026
F24 0.00166 0.00126 -0.00493
F25 0.00519 0.00676 0.00159
F26 -0.00219 -0.00391 0.00264
F27 -0.00226 0.00129 -0.00047
F28 0.00139 0.00229 0.00036
F29 -0.00397 0.00363 -0.00405
F30 -0.00212 0.00293 0.00078
F31 -0.00258 -0.00055 0.00254
F32 0.00332 -0.00096 0.00373
Na1 -0.00145 -0.00104 0.00125
Na2 -0.00033 0.00045 0.00009
Sb1 -0.00286 -0.00453 0.00024
Sb2 0.00198 -0.00040 -0.00337

F5 moved by -0.01500 0.00003 0.00000
B1 -0.07847 -0.05657 0.03027
B2 -0.00253 -0.00078 -0.00217
B3 0.00953 -0.00348 0.01864
B4 -0.00007 -0.00005 0.00012
B5 0.00338 -0.00354 -0.00168
B6 0.00312 -0.00006 0.00072
B7 0.00105 -0.00072 -0.00107
B8 -0.00209 0.00270 0.00429
F1 0.00156 -0.00073 -0.00002
F2 0.00026 0.00091 0.00023
F3 -0.00065 0.00222 0.00137
F4 0.00123 -0.00068 -0.00424
F5 0.10512 0.09881 -0.04723
F6 -0.04923 -0.03554 -0.01155
F7 0.01785 0.01137 -0.00119
F8 0.01046 -0.01612 0.01919
F9 -0.00041 -0.00016 0.00042
F10 -0.00016 -0.00144 0.00035
F11 0.00163 -0.00222 0.00334
F12 0.00156 -0.00003 -0.00109
F13 -0.00022 -0.00006 -0.00009
F14 -0.00630 0.00607 -0.00139
F15 -0.00096 0.00124 0.00085
F16 -0.00037 -0.00240 0.00156
F17 -0.00586 -0.00178 -0.00389
F18 -0.00005 0.00500 -0.00401
F19 0.00257 0.00184 0.00153
F20 0.00004 0.00041 -0.00191
F21 0.00064 0.00161 -0.00026
F22 0.00035 0.00135 0.00092
F23 -0.00135 0.00051 -0.00008
F24 -0.00284 0.00040 0.00434
F25 -0.00362 -0.00585 -0.00232
F26 -0.00103 -0.00383 0.00138
F27 0.00395 -0.00116 0.00115
F28 0.00067 -0.00535 -0.00409
F29 -0.00266 0.00187 -0.00364
F30 -0.00125 0.00195 0.00110
F31 -0.00141 0.00113 0.00082
F32 -0.00595 -0.00244 -0.00253
Na1 -0.00037 -0.00009 -0.00164
Na2 0.00215 0.00067 0.00023
Sb1 0.00181 0.00639 0.00199
Sb2 -0.00103 -0.00138 0.00125

F5 moved by 0.00550 0.01395 0.00002
B1 0.08189 0.33726 -0.11173
B2 0.00037 -0.00672 0.00461
B3 -0.01140 0.01492 -0.02323
B4 -0.00035 0.00364 0.00075
B5 -0.00137 -0.00113 0.00406
B6 -0.00283 0.00592 -0.00282
B7 0.00323 -0.00332 0.00121
B8 0.00187 -0.00924 -0.00497
F1 0.00015 0.00024 -0.00362
F2 -0.00016 0.00341 -0.00214
F3 -0.00102 -0.00139 -0.00019
F4 0.00011 -0.00220 0.00547
F5 -0.13360 -0.46458 0.15150
F6 0.05836 0.02419 0.01533
F7 -0.01041 0.07471 0.00011
F8 0.01020 0.02194 -0.04523
F9 -0.00175 -0.00179 -0.00017
F10 -0.00027 -0.00119 0.00121
F11 0.00495 -0.00401 0.00398
F12 0.00224 -0.00069 -0.00203
F13 -0.00081 -0.00073 -0.00016
F14 0.00752 -0.00810 0.00163
F15 -0.00064 0.00045 0.00211
F16 -0.00053 -0.00176 0.00108
F17 -0.00294 -0.00549 -0.00238
F18 0.00282 0.00085 0.00131
F19 0.00375 0.00598 0.00359
F20 -0.00055 0.00165 -0.00289
F21 0.00184 0.00199 -0.00129
F22 -0.00067 0.00137 -0.00146
F23 -0.00020 -0.00118 -0.00044
F24 0.00198 0.00143 -0.00587
F25 0.00610 0.01041 0.00233
F26 -0.00115 -0.00287 0.00506
F27 0.00011 0.00134 -0.00040
F28 0.00444 0.00584 0.00197
F29 -0.00384 0.00516 -0.00350
F30 -0.00233 0.00350 0.00015
F31 -0.00304 0.00399 -0.00105
F32 0.00334 -0.00157 0.00456
Na1 -0.00218 -0.00159 0.00357
Na2 0.00403 -0.00330 -0.00046
Sb1 -0.01825 -0.00985 0.00395
Sb2 0.00102 0.00248 -0.00356

F5 moved by -0.00550 -0.01395 -0.00002
B1 -0.07678 -0.30001 0.09809
B2 0.00027 0.00404 -0.00757
B3 0.00981 -0.01037 0.02186
B4 -0.00036 -0.00094 0.00213
B5 0.00313 -0.00336 -0.00286
B6 0.00092 -0.00544 -0.00048
B7 0.00024 0.00089 -0.00323
B8 -0.00009 0.00874 0.00840
F1 0.00125 -0.00190 0.00308
F2 -0.00002 -0.00069 0.00195
F3 -0.00033 0.00308 0.00074
F4 0.00097 0.00051 -0.00473
F5 0.12484 0.43197 -0.13835
F6 -0.05703 -0.02599 -0.01536
F7 0.01323 -0.07737 -0.00200
F8 -0.01020 -0.02322 0.04810
F9 0.00006 0.00066 0.00083
F10 0.00045 -0.00155 -0.00098
F11 0.00170 -0.00149 0.00371
F12 0.00176 0.00010 -0.00133
F13 -0.00082 0.00055 -0.00050
F14 -0.00605 0.00872 -0.00128
F15 -0.00143 0.00248 0.00154
F16 -0.00048 -0.00298 0.00200
F17 -0.00214 -0.00028 -0.00188
F18 0.00040 0.00693 -0.00539
F19 0.00139 -0.00027 0.00063
F20 0.00048 -0.00058 -0.00052
F21 0.00080 0.00143 0.00011
F22 0.00110 0.00118 0.00166
F23 -0.00141 0.00062 0.00009
F24 -0.00314 0.00024 0.00524
F25 -0.00446 -0.00940 -0.00303
F26 -0.00207 -0.00486 -0.00108
F27 0.00151 -0.00118 0.00110
F28 -0.00255 -0.00904 -0.00579
F29 -0.00278 0.00034 -0.00419
F30 -0.00104 0.00138 0.00172
F31 -0.00090 -0.00346 0.00447
F32 -0.00596 -0.00184 -0.00333
Na1 0.00035 0.00046 -0.00393
Na2 -0.00215 0.00441 0.00077
Sb1 0.01763 0.01170 -0.00192
Sb2 -0.00005 -0.00426 0.00148

F5 moved by 0.00382 0.00311 0.01417
B1 0.00593 -0.00632 0.07747
B2 0.00107 0.00166 -0.00184
B3 -0.00639 0.00157 -0.00468
B4 -0.00011 -0.00042 -0.00139
B5 0.00069 -0.00207 -0.00109
B6 -0.00296 -0.00085 -0.00078
B7 0.00105 -0.00010 -0.00138
B8 0.00117 -0.00277 0.00294
F1 0.00064 -0.00318 0.00232
F2 -0.00010 0.00056 0.00068
F3 -0.00143 0.00189 0.00177
F4 0.00131 -0.00016 0.00349
F5 -0.00312 0.01659 -0.09155
F6 0.02057 0.01282 -0.00626
F7 -0.00418 0.01970 -0.01796
F8 -0.02011 -0.04415 0.03573
F9 -0.00009 0.00030 0.00150
F10 0.00008 -0.00122 0.00073
F11 0.00301 -0.00250 0.00369
F12 0.00143 0.00011 -0.00048
F13 0.00000 -0.00033 0.00064
F14 0.00260 -0.00055 0.00061
F15 -0.00086 0.00214 0.00294
F16 -0.00056 -0.00270 0.00183
F17 -0.00071 -0.00364 -0.00234
F18 0.00167 0.00462 -0.00358
F19 0.00242 0.00254 0.00215
F20 0.00008 0.00037 -0.00195
F21 0.00139 0.00166 -0.00011
F22 0.00059 0.00117 0.00072
F23 -0.00087 -0.00033 0.00040
F24 -0.00063 0.00089 0.00001
F25 0.00082 0.00030 -0.00053
F26 -0.00075 -0.00234 0.00401
F27 0.00009 0.00039 -0.00002
F28 0.00392 0.00080 -0.00312
F29 -0.00387 0.00337 -0.00468
F30 -0.00125 0.00174 0.00133
F31 -0.00185 -0.00109 0.00195
F32 0.00006 -0.00111 0.00110
Na1 0.00009 -0.00004 -0.00299
Na2 0.00138 0.00044 0.00123
Sb1 -0.00139 0.00197 0.00548
Sb2 -0.00083 -0.00177 -0.00801

F5 moved by -0.00382 -0.00311 -0.01417
B1 -0.00980 0.00626 -0.07382
B2 -0.00037 -0.00424 -0.00106
B3 0.00469 0.00279 0.00366
B4 -0.00058 0.00302 0.00427
B5 0.00103 -0.00238 0.00231
B6 0.00112 0.00135 -0.00252
B7 0.00242 -0.00233 -0.00068
B8 0.00068 0.00229 0.00037
F1 0.00073 0.00141 -0.00280
F2 -0.00007 0.00214 -0.00087
F3 0.00003 -0.00015 -0.00117
F4 -0.00013 -0.00149 -0.00276
F5 0.00411 -0.00965 0.08778
F6 -0.02114 -0.01538 0.00570
F7 0.00747 -0.02503 0.01582
F8 0.02067 0.04396 -0.03278
F9 -0.00160 -0.00142 -0.00084
F10 0.00010 -0.00150 -0.00053
F11 0.00363 -0.00301 0.00400
F12 0.00256 -0.00068 -0.00288
F13 -0.00163 0.00016 -0.00129
F14 -0.00100 0.00117 -0.00029
F15 -0.00122 0.00080 0.00071
F16 -0.00046 -0.00206 0.00126
F17 -0.00443 -0.00210 -0.00193
F18 0.00156 0.00315 -0.00046
F19 0.00270 0.00318 0.00210
F20 -0.00016 0.00069 -0.00143
F21 0.00126 0.00176 -0.00107
F22 -0.00016 0.00137 -0.00052
F23 -0.00073 -0.00025 -0.00075
F24 -0.00050 0.00079 -0.00073
F25 0.00086 0.00079 -0.00014
F26 -0.00250 -0.00547 -0.00005
F27 0.00152 -0.00023 0.00069
F28 -0.00189 -0.00383 -0.00056
F29 -0.00276 0.00212 -0.00300
F30 -0.00213 0.00315 0.00055
F31 -0.00213 0.00164 0.00141
F32 -0.00274 -0.00230 0.00005
Na1 -0.00192 -0.00109 0.00263
Na2 0.00045 0.00068 -0.00092
Sb1 0.00070 -0.00011 -0.00343
Sb2 0.00179 -0.00001 0.00590

F6 moved by 0.01500 -0.00003 0.00000
B1 -0.03910 -0.00604 -0.03092
B2 0.00170 -0.00454 -0.00095
B3 0.06381 0.00997 -0.00884
B4 -0.00406 0.00127 0.00057
B5 -0.00048 -0.00023 -0.00243
B6 -0.00563 -0.00099 0.00215
B7 0.00026 0.00073 -0.00356
B8 0.00286 -0.00185 0.00285
F1 0.00020 -0.00001 -0.00048
F2 -0.00025 0.00269 0.00044
F3 0.00082 0.00050 0.00008
F4 -0.01323 -0.00099 -0.00529
F5 0.04949 0.04404 -0.00219
F6 -0.21672 0.00113 -0.08106
F7 0.06932 -0.03257 -0.00311
F8 0.02343 0.00107 0.04437
F9 -0.00026 0.00040 0.00182
F10 0.00216 -0.00108 -0.00021
F11 0.00358 -0.00263 0.00239
F12 0.00259 -0.00013 -0.00106
F13 -0.00029 -0.00014 0.00017
F14 0.01442 -0.03669 0.02920
F15 -0.00012 0.00191 0.00204
F16 -0.00064 -0.00326 0.00217
F17 0.00127 -0.00221 -0.00258
F18 0.00507 0.00219 -0.00450
F19 0.00180 0.00210 0.00206
F20 0.00048 -0.00031 -0.00029
F21 0.00135 0.00133 0.00007
F22 0.00144 0.00096 0.00142
F23 -0.00089 -0.00090 0.00137
F24 0.00030 0.00048 -0.00049
F25 0.00168 -0.00044 -0.00078
F26 -0.00130 -0.00323 0.00277
F27 0.00060 -0.00035 0.00026
F28 0.00220 -0.00181 -0.00328
F29 -0.00424 0.00433 -0.00519
F30 -0.00114 0.00160 0.00171
F31 -0.00257 0.00119 0.00135
F32 0.05813 0.01918 0.05942
Na1 0.00083 -0.00008 -0.00365
Na2 -0.00531 0.00048 0.00258
Sb1 -0.01456 0.00472 0.00660
Sb2 0.00104 -0.00183 -0.00702

F6 moved by -0.01500 0.00003 0.00000
B1 0.03123 0.00808 0.03156
B2 -0.00101 0.00190 -0.00195
B3 -0.06333 -0.00635 0.01159
B4 0.00332 0.00139 0.00227
B5 0.00222 -0.00427 0.00370
B6 0.00380 0.00157 -0.00538
B7 0.00323 -0.00320 0.00158
B8 -0.00101 0.00132 0.00046
F1 0.00119 -0.00169 -0.00008
F2 0.00006 0.00003 -0.00065
F3 -0.00218 0.00121 0.00051
F4 0.01462 -0.00066 0.00496
F5 -0.04983 -0.04070 -0.00087
F6 0.22175 -0.00288 0.07830
F7 -0.06850 0.02898 0.00135
F8 -0.02381 -0.00220 -0.04214
F9 -0.00146 -0.00156 -0.00120
F10 -0.00198 -0.00164 0.00045
F11 0.00306 -0.00288 0.00528
F12 0.00141 -0.00045 -0.00230
F13 -0.00130 -0.00004 -0.00083
F14 -0.01334 0.03723 -0.02872
F15 -0.00192 0.00098 0.00155
F16 -0.00037 -0.00147 0.00090
F17 -0.00641 -0.00359 -0.00172
F18 -0.00179 0.00548 0.00043
F19 0.00334 0.00365 0.00219
F20 -0.00056 0.00139 -0.00314
F21 0.00130 0.00210 -0.00127
F22 -0.00103 0.00160 -0.00125
F23 -0.00071 0.00036 -0.00174
F24 -0.00144 0.00120 -0.00022
F25 0.00001 0.00158 0.00013
F26 -0.00195 -0.00452 0.00123
F27 0.00103 0.00052 0.00041
F28 -0.00014 -0.00113 -0.00036
F29 -0.00240 0.00117 -0.00249
F30 -0.00225 0.00330 0.00014
F31 -0.00143 -0.00061 0.00202
F32 -0.05958 -0.02187 -0.05640
Na1 -0.00268 -0.00106 0.00336
Na2 0.00724 0.00058 -0.00228
Sb1 0.01376 -0.00295 -0.00461
Sb2 -0.00014 0.00008 0.00521

F6 moved by 0.00550 0.01395 0.00002
B1 -0.00900 0.03135 -0.01271
B2 0.00026 -0.00439 -0.00064
B3 0.01971 0.05684 -0.02365
B4 -0.00209 0.00201 0.00022
B5 0.00029 -0.00196 0.00159
B6 -0.00212 0.00291 -0.00135
B7 0.00153 -0.00083 -0.00122
B8 0.00292 -0.00392 0.00266
F1 0.00064 -0.00010 -0.00062
F2 -0.00013 0.00246 -0.00019
F3 -0.00001 0.00007 0.00023
F4 -0.00550 -0.01070 0.00345
F5 0.05037 0.02975 0.00061
F6 -0.07853 -0.10111 0.00510
F7 0.00020 -0.01271 -0.00205
F8 0.00808 -0.00704 0.01659
F9 -0.00069 -0.00033 0.00083
F10 0.00100 -0.00118 0.00058
F11 0.00376 -0.00346 0.00337
F12 0.00223 -0.00034 -0.00129
F13 -0.00044 -0.00029 0.00003
F14 -0.02316 0.01401 -0.02450
F15 -0.00094 0.00146 0.00233
F16 -0.00063 -0.00258 0.00166
F17 -0.00137 -0.00383 -0.00272
F18 0.00039 0.00351 -0.00104
F19 0.00220 0.00311 0.00195
F20 0.00012 0.00046 -0.00159
F21 0.00152 0.00184 -0.00074
F22 0.00037 0.00124 -0.00003
F23 -0.00065 -0.00074 -0.00040
F24 -0.00036 0.00107 -0.00148
F25 0.00124 0.00186 -0.00002
F26 -0.00145 -0.00306 0.00220
F27 0.00007 0.00147 -0.00006
F28 0.00062 -0.00003 -0.00106
F29 -0.00366 0.00520 -0.00530
F30 -0.00159 0.00221 0.00107
F31 -0.00186 0.00143 0.00141
F32 0.03991 -0.00100 0.03848
Na1 -0.00028 -0.00039 -0.00103
Na2 -0.00148 -0.00082 0.00108
Sb1 -0.00190 -0.00281 0.00204
Sb2 0.00043 -0.00071 -0.00381

F6 moved by -0.00550 -0.01395 -0.00002
B1 0.00474 -0.02860 0.01418
B2 0.00042 0.00174 -0.00226
B3 -0.02147 -0.05148 0.02158
B4 0.00138 0.00063 0.00265
B5 0.00145 -0.00252 -0.00033
B6 0.00023 -0.00234 -0.00193
B7 0.00195 -0.00162 -0.00079
B8 -0.00103 0.00335 0.00069
F1 0.00074 -0.00159 0.00006
F2 -0.00005 0.00026 -0.00002
F3 -0.00136 0.00164 0.00034
F4 0.00672 0.00901 -0.00338
F5 -0.05119 -0.02592 -0.00373
F6 0.07918 0.09834 -0.00412
F7 0.00355 0.00770 0.00025
F8 -0.00801 0.00607 -0.01328
F9 -0.00101 -0.00081 -0.00019
F10 -0.00083 -0.00154 -0.00037
F11 0.00290 -0.00206 0.00431
F12 0.00177 -0.00024 -0.00208
F13 -0.00117 0.00011 -0.00068
F14 0.02505 -0.01328 0.02500
F15 -0.00112 0.00144 0.00129
F16 -0.00039 -0.00216 0.00141
F17 -0.00376 -0.00195 -0.00156
F18 0.00285 0.00424 -0.00298
F19 0.00293 0.00263 0.00229
F20 -0.00019 0.00060 -0.00182
F21 0.00113 0.00158 -0.00045
F22 0.00005 0.00130 0.00021
F23 -0.00095 0.00019 0.00003
F24 -0.00078 0.00062 0.00076
F25 0.00044 -0.00074 -0.00064
F26 -0.00180 -0.00468 0.00180
F27 0.00156 -0.00129 0.00073
F28 0.00143 -0.00289 -0.00258
F29 -0.00297 0.00036 -0.00241
F30 -0.00179 0.00268 0.00079
F31 -0.00213 -0.00084 0.00195
F32 -0.04182 -0.00264 -0.03655
Na1 -0.00156 -0.00075 0.00072
Na2 0.00333 0.00191 -0.00079
Sb1 0.00108 0.00456 -0.00001
Sb2 0.00049 -0.00105 0.00186

F6 moved by 0.00382 0.00311 0.01417
B1 -0.07935 -0.00432 0.01251
B2 0.00133 -0.00356 0.00023
B3 0.04693 0.00292 0.10602
B4 -0.00169 0.00085 -0.00067
B5 -0.00096 0.00133 -0.00357
B6 0.00321 -0.00317 -0.00205
B7 0.00020 0.00163 -0.00457
B8 0.00166 0.00185 0.00136
F1 0.00009 -0.00084 -0.00072
F2 -0.00007 0.00271 0.00033
F3 0.00012 0.00047 0.00033
F4 -0.01779 -0.00338 0.08571
F5 0.03142 0.02731 -0.01241
F6 -0.13481 0.01357 -0.29518
F7 0.02445 -0.01652 -0.01390
F8 0.04859 0.00076 0.06002
F9 0.00069 0.00162 0.00403
F10 0.00159 -0.00091 0.00009
F11 0.00009 -0.00150 0.00574
F12 0.00192 0.00011 -0.00006
F13 -0.00142 0.00001 0.00081
F14 0.02522 -0.04145 0.02075
F15 -0.00343 0.00468 0.00620
F16 -0.00133 -0.00386 0.00279
F17 -0.00120 -0.00244 -0.00290
F18 -0.00077 0.00601 -0.00336
F19 0.00200 0.00096 0.00267
F20 0.00036 -0.00032 -0.00012
F21 0.00130 0.00095 0.00042
F22 0.00172 0.00059 0.00212
F23 -0.00030 -0.00210 0.00177
F24 0.00045 0.00038 -0.00060
F25 0.00159 -0.00011 -0.00119
F26 -0.00044 -0.00448 0.00485
F27 0.00019 0.00002 -0.00020
F28 0.00251 -0.00264 -0.00410
F29 -0.00395 0.00230 -0.00431
F30 -0.00097 0.00130 0.00210
F31 -0.00228 0.00093 0.00069
F32 0.06350 0.01517 0.04343
Na1 0.00039 0.00017 -0.00620
Na2 -0.00295 0.00023 0.00358
Sb1 -0.01201 0.00401 0.01054
Sb2 0.00421 -0.00129 -0.02301

F6 moved by -0.00382 -0.00311 -0.01417
B1 0.07393 0.00640 -0.01245
B2 -0.00062 0.00089 -0.00305
B3 -0.03965 -0.00188 -0.09065
B4 0.00098 0.00179 0.00357
B5 0.00266 -0.00576 0.00481
B6 -0.00502 0.00368 -0.00136
B7 0.00329 -0.00407 0.00250
B8 0.00019 -0.00235 0.00185
F1 0.00127 -0.00088 0.00013
F2 -0.00011 0.00003 -0.00055
F3 -0.00149 0.00122 0.00023
F4 0.01823 0.00154 -0.08229
F5 -0.03017 -0.02238 0.00964
F6 0.12669 -0.01213 0.27831
F7 -0.02026 0.01139 0.01222
F8 -0.05052 -0.00181 -0.05872
F9 -0.00238 -0.00275 -0.00335
F10 -0.00140 -0.00179 0.00010
F11 0.00661 -0.00402 0.00192
F12 0.00208 -0.00070 -0.00331
F13 -0.00024 -0.00018 -0.00147
F14 -0.02353 0.04145 -0.02054
F15 0.00132 -0.00172 -0.00249
F16 0.00030 -0.00090 0.00031
F17 -0.00393 -0.00331 -0.00134
F18 0.00400 0.00176 -0.00063
F19 0.00313 0.00478 0.00160
F20 -0.00044 0.00138 -0.00324
F21 0.00135 0.00247 -0.00161
F22 -0.00129 0.00195 -0.00192
F23 -0.00129 0.00150 -0.00213
F24 -0.00156 0.00130 -0.00015
F25 0.00011 0.00123 0.00052
F26 -0.00279 -0.00330 -0.00077
F27 0.00142 0.00014 0.00084
F28 -0.00044 -0.00029 0.00046
F29 -0.00269 0.00318 -0.00334
F30 -0.00242 0.00360 -0.00023
F31 -0.00171 -0.00034 0.00265
F32 -0.06395 -0.01805 -0.04106
Na1 -0.00225 -0.00132 0.00587
Na2 0.00478 0.00087 -0.00325
Sb1 0.01100 -0.00224 -0.00838
Sb2 -0.00318 -0.00043 0.02069

F7 moved by 0.01500 -0.00003 0.00000
B1 0.12491 -0.12759 -0.07793
B2 -0.00003 -0.00115 -0.00129
B3 -0.01070 0.00464 -0.02287
B4 -0.00035 -0.00035 0.00705
B5 0.00010 -0.00129 0.00025
B6 -0.00594 -0.00458 -0.00568
B7 0.00244 -0.00130 -0.00475
B8 0.00089 -0.00092 0.00135
F1 0.00054 -0.00101 -0.00027
F2 0.00009 0.00148 -0.00018
F3 -0.00041 0.00159 -0.00162
F4 0.00018 -0.00128 0.00615
F5 -0.01564 -0.00374 -0.00196
F6 0.06997 -0.03087 0.01142
F7 -0.18463 0.17883 0.09971
F8 -0.00505 -0.01564 -0.02290
F9 -0.00140 -0.00095 0.00007
F10 0.00206 -0.00196 -0.00594
F11 0.00580 -0.00286 0.00496
F12 0.00286 -0.00015 -0.00313
F13 -0.00242 0.00049 -0.00127
F14 0.00385 -0.00409 0.00301
F15 -0.00175 0.00265 0.00323
F16 -0.00094 -0.00290 0.00224
F17 0.00825 0.00428 0.00587
F18 0.00326 0.00487 -0.00227
F19 0.00261 0.00338 0.00205
F20 0.00003 -0.00086 0.00190
F21 0.00155 0.00148 -0.00065
F22 0.00077 0.00116 0.00074
F23 -0.00057 -0.00078 0.00009
F24 -0.00032 0.00061 -0.00049
F25 -0.00050 -0.00289 -0.00106
F26 -0.00176 -0.00407 0.00196
F27 0.00031 0.00049 0.00025
F28 0.00029 -0.00117 -0.00123
F29 -0.00258 0.00286 -0.00375
F30 -0.00231 0.00309 0.00153
F31 -0.00151 -0.00015 0.00145
F32 0.00401 0.00061 0.00339
Na1 -0.00157 -0.00098 0.00150
Na2 0.00213 0.00066 0.00070
Sb1 0.00026 0.00143 0.00104
Sb2 0.00326 -0.00110 -0.00270

F7 moved by -0.01500 0.00003 0.00000
B1 -0.12839 0.12358 0.07608
B2 0.00074 -0.00151 -0.00158
B3 0.00907 -0.00018 0.02141
B4 -0.00037 0.00304 -0.00426
B5 0.00163 -0.00317 0.00098
B6 0.00411 0.00521 0.00249
B7 0.00102 -0.00112 0.00276
B8 0.00099 0.00037 0.00195
F1 0.00083 -0.00069 -0.00031
F2 -0.00027 0.00125 -0.00003
F3 -0.00095 0.00009 0.00222
F4 0.00092 -0.00041 -0.00537
F5 0.01645 0.00935 -0.00106
F6 -0.06787 0.02710 -0.01154
F7 0.18710 -0.17717 -0.09783
F8 0.00462 0.01465 0.02654
F9 -0.00029 -0.00017 0.00061
F10 -0.00191 -0.00074 0.00630
F11 0.00080 -0.00265 0.00269
F12 0.00113 -0.00044 -0.00021
F13 0.00082 -0.00068 0.00063
F14 -0.00224 0.00461 -0.00263
F15 -0.00031 0.00025 0.00039
F16 -0.00007 -0.00185 0.00083
F17 -0.01375 -0.01028 -0.01044
F18 -0.00003 0.00285 -0.00176
F19 0.00252 0.00235 0.00220
F20 -0.00009 0.00195 -0.00535
F21 0.00110 0.00194 -0.00053
F22 -0.00034 0.00138 -0.00055
F23 -0.00103 0.00021 -0.00044
F24 -0.00080 0.00107 -0.00024
F25 0.00224 0.00405 0.00040
F26 -0.00147 -0.00368 0.00208
F27 0.00132 -0.00033 0.00041
F28 0.00180 -0.00176 -0.00242
F29 -0.00408 0.00267 -0.00394
F30 -0.00106 0.00178 0.00034
F31 -0.00250 0.00075 0.00192
F32 -0.00666 -0.00402 -0.00217
Na1 -0.00025 -0.00015 -0.00187
Na2 -0.00080 0.00076 -0.00039
Sb1 -0.00134 0.00034 0.00108
Sb2 -0.00233 -0.00065 0.00058

F7 moved by 0.00550 0.01395 0.00002
B1 -0.05706 0.22028 0.08733
B2 -0.00110 -0.00370 -0.00098
B3 -0.00044 0.00479 0.00211
B4 0.00012 0.00514 -0.00163
B5 0.00117 -0.00278 0.00085
B6 -0.00173 -0.00140 -0.00279
B7 0.00163 -0.00131 0.00312
B8 -0.00122 -0.00390 0.00258
F1 0.00087 0.00011 -0.00062
F2 0.00006 0.00177 -0.00016
F3 -0.00029 -0.00032 -0.00067
F4 0.00100 -0.00198 0.00031
F5 -0.01799 0.07981 0.00585
F6 -0.00389 -0.01070 -0.00223
F7 0.09438 -0.29056 -0.11874
F8 -0.01566 -0.00571 0.02209
F9 -0.00047 -0.00026 0.00089
F10 -0.00149 -0.00241 0.00353
F11 0.00343 -0.00272 0.00439
F12 0.00157 -0.00074 -0.00076
F13 -0.00019 -0.00081 0.00043
F14 0.00080 -0.00018 -0.00007
F15 -0.00111 0.00198 0.00265
F16 -0.00021 -0.00169 0.00079
F17 0.00296 -0.00145 0.00116
F18 0.00163 0.00467 -0.00233
F19 0.00317 0.00335 0.00176
F20 -0.00095 0.00176 -0.00551
F21 0.00119 0.00182 -0.00059
F22 -0.00038 0.00131 -0.00060
F23 -0.00094 0.00000 -0.00019
F24 -0.00037 0.00127 -0.00080
F25 0.00231 0.01108 0.00202
F26 -0.00096 -0.00271 0.00225
F27 0.00160 0.00145 0.00061
F28 0.00218 0.00023 -0.00201
F29 -0.00322 0.00350 -0.00413
F30 -0.00131 0.00181 0.00031
F31 -0.00217 0.00144 0.00120
F32 -0.00202 -0.00248 0.00003
Na1 -0.00056 0.00026 -0.00140
Na2 0.00434 0.00021 0.00031
Sb1 -0.00827 -0.00938 0.00260
Sb2 -0.00040 -0.00090 -0.00298

F7 moved by -0.00550 -0.01395 -0.00002
B1 0.06204 -0.22561 -0.09186
B2 0.00177 0.00106 -0.00194
B3 -0.00122 -0.00038 -0.00316
B4 -0.00081 -0.00246 0.00452
B5 0.00057 -0.00170 0.00038
B6 -0.00014 0.00187 -0.00052
B7 0.00184 -0.00112 -0.00511
B8 0.00304 0.00336 0.00078
F1 0.00051 -0.00181 0.00007
F2 -0.00024 0.00094 -0.00003
F3 -0.00108 0.00203 0.00124
F4 0.00012 0.00030 0.00037
F5 0.01995 -0.07790 -0.00921
F6 0.00285 0.00838 0.00192
F7 -0.09961 0.29527 0.12337
F8 0.01568 0.00519 -0.01833
F9 -0.00122 -0.00086 -0.00022
F10 0.00166 -0.00035 -0.00332
F11 0.00321 -0.00278 0.00330
F12 0.00242 0.00015 -0.00260
F13 -0.00144 0.00063 -0.00108
F14 0.00076 0.00081 0.00038
F15 -0.00096 0.00096 0.00100
F16 -0.00081 -0.00306 0.00229
F17 -0.00818 -0.00430 -0.00549
F18 0.00161 0.00313 -0.00172
F19 0.00196 0.00238 0.00247
F20 0.00085 -0.00069 0.00206
F21 0.00146 0.00160 -0.00059
F22 0.00080 0.00124 0.00079
F23 -0.00066 -0.00056 -0.00017
F24 -0.00076 0.00042 0.00009
F25 -0.00065 -0.00965 -0.00261
F26 -0.00227 -0.00503 0.00176
F27 0.00004 -0.00126 0.00007
F28 -0.00009 -0.00314 -0.00165
F29 -0.00341 0.00200 -0.00356
F30 -0.00207 0.00306 0.00155
F31 -0.00182 -0.00087 0.00217
F32 -0.00065 -0.00094 0.00113
Na1 -0.00127 -0.00138 0.00104
Na2 -0.00242 0.00093 0.00001
Sb1 0.00733 0.01100 -0.00053
Sb2 0.00136 -0.00089 0.00090

F7 moved by 0.00382 0.00311 0.01417
B1 -0.05417 0.14137 0.14486
B2 -0.00058 -0.00199 -0.00193
B3 -0.00433 0.00499 0.00206
B4 0.00114 0.00260 -0.00597
B5 0.00082 -0.00218 -0.00145
B6 -0.00165 -0.00301 -0.00221
B7 0.00082 0.00056 -0.00248
B8 0.00054 -0.00028 0.00400
F1 0.00088 -0.00063 -0.00006
F2 -0.00002 0.00140 0.00049
F3 -0.00173 -0.00001 0.00261
F4 0.00364 -0.00290 0.00330
F5 -0.00626 0.02015 -0.01695
F6 0.00856 -0.00865 -0.01111
F7 0.08129 -0.19296 -0.18272
F8 -0.03533 0.03530 0.05505
F9 0.00031 0.00066 0.00191
F10 -0.00339 -0.00042 0.00636
F11 0.00275 -0.00229 0.00420
F12 0.00078 -0.00024 0.00069
F13 0.00074 -0.00090 0.00142
F14 0.00126 -0.00061 -0.00022
F15 -0.00142 0.00267 0.00333
F16 -0.00067 -0.00306 0.00210
F17 0.00443 0.00044 0.00062
F18 0.00167 0.00531 -0.00336
F19 0.00218 0.00188 0.00171
F20 0.00085 -0.00109 -0.00037
F21 0.00128 0.00179 -0.00003
F22 0.00092 0.00111 0.00106
F23 -0.00081 -0.00038 0.00031
F24 -0.00076 0.00109 0.00018
F25 0.00138 0.00561 -0.00001
F26 -0.00100 -0.00343 0.00241
F27 0.00127 0.00102 0.00048
F28 0.00212 -0.00170 -0.00343
F29 -0.00346 0.00295 -0.00456
F30 -0.00116 0.00157 0.00147
F31 -0.00208 0.00075 0.00141
F32 -0.00135 -0.00201 -0.00008
Na1 0.00052 0.00043 -0.00406
Na2 0.00456 -0.00082 0.00272
Sb1 -0.00315 -0.00302 0.00417
Sb2 -0.00137 -0.00107 -0.00789

F7 moved by -0.00382 -0.00311 -0.01417
B1 0.05595 -0.14530 -0.14347
B2 0.00126 -0.00067 -0.00092
B3 0.00260 -0.00051 -0.00302
B4 -0.00182 0.00008 0.00877
B5 0.00089 -0.00227 0.00268
B6 -0.00023 0.00353 -0.00112
B7 0.00266 -0.00299 0.00041
B8 0.00133 -0.00025 -0.00072
F1 0.00049 -0.00108 -0.00051
F2 -0.00016 0.00133 -0.00071
F3 0.00032 0.00169 -0.00201
F4 -0.00238 0.00114 -0.00252
F5 0.00728 -0.01483 0.01418
F6 -0.00953 0.00627 0.01069
F7 -0.08372 0.19489 0.18270
F8 0.03675 -0.03753 -0.05332
F9 -0.00201 -0.00179 -0.00125
F10 0.00344 -0.00224 -0.00600
F11 0.00391 -0.00322 0.00350
F12 0.00321 -0.00034 -0.00403
F13 -0.00235 0.00071 -0.00206
F14 0.00033 0.00120 0.00052
F15 -0.00066 0.00027 0.00034
F16 -0.00035 -0.00170 0.00100
F17 -0.00975 -0.00626 -0.00494
F18 0.00157 0.00246 -0.00067
F19 0.00295 0.00385 0.00255
F20 -0.00095 0.00218 -0.00302
F21 0.00138 0.00163 -0.00115
F22 -0.00049 0.00144 -0.00085
F23 -0.00078 -0.00020 -0.00066
F24 -0.00036 0.00060 -0.00091
F25 0.00032 -0.00440 -0.00067
F26 -0.00224 -0.00433 0.00165
F27 0.00036 -0.00083 0.00018
F28 -0.00003 -0.00123 -0.00022
F29 -0.00317 0.00255 -0.00311
F30 -0.00223 0.00332 0.00041
F31 -0.00191 -0.00016 0.00193
F32 -0.00132 -0.00142 0.00123
Na1 -0.00237 -0.00158 0.00373
Na2 -0.00263 0.00191 -0.00233
Sb1 0.00214 0.00470 -0.00202
Sb2 0.00232 -0.00065 0.00573

F8 moved by 0.01500 -0.00003 0.00000
B1 0.06559 0.00173 -0.04063
B2 0.00065 -0.00237 -0.00065
B3 -0.00440 0.00559 -0.01255
B4 -0.00152 0.00144 0.00357
B5 -0.00006 -0.00206 0.00074
B6 -0.00967 0.00039 -0.00521
B7 0.00137 0.00023 -0.00264
B8 0.00067 -0.00343 0.00003
F1 0.00053 -0.00057 -0.00064
F2 -0.00021 0.00178 -0.00052
F3 -0.00035 0.00059 -0.00035
F4 -0.00098 -0.00079 0.00356
F5 -0.00994 0.01762 -0.02364
F6 0.02352 -0.00197 0.04655
F7 -0.00292 -0.01730 -0.03458
F8 -0.08140 -0.00469 0.06169
F9 -0.00126 -0.00027 0.00147
F10 0.00056 -0.00121 -0.00082
F11 0.01008 -0.00411 0.00450
F12 0.00266 -0.00050 -0.00266
F13 -0.00092 0.00001 -0.00052
F14 0.00240 -0.00226 0.00147
F15 0.00095 0.00178 0.00259
F16 -0.00058 -0.00290 0.00181
F17 0.00253 -0.00172 -0.00120
F18 0.00309 0.00384 -0.00143
F19 0.00318 0.00581 0.00211
F20 0.00020 -0.00027 -0.00077
F21 0.00169 0.00190 -0.00079
F22 0.00073 0.00123 0.00038
F23 -0.00077 -0.00040 -0.00010
F24 -0.00016 0.00077 -0.00080
F25 0.00095 0.00015 -0.00034
F26 -0.00152 -0.00288 0.00218
F27 0.00060 0.00017 0.00020
F28 0.00066 -0.00072 -0.00108
F29 -0.00309 0.00336 -0.00366
F30 -0.00163 0.00146 0.00209
F31 -0.00205 0.00058 0.00148
F32 0.00174 -0.00081 0.00247
Na1 0.00196 0.00042 -0.00296
Na2 -0.00103 0.00146 0.00053
Sb1 -0.00323 0.00061 0.00165
Sb2 0.00141 -0.00173 -0.00252

F8 moved by -0.01500 0.00003 0.00000
B1 -0.06795 0.00083 0.03958
B2 0.00006 -0.00030 -0.00219
B3 0.00271 -0.00114 0.01142
B4 0.00081 0.00121 -0.00062
B5 0.00177 -0.00240 0.00053
B6 0.00779 0.00021 0.00186
B7 0.00212 -0.00269 0.00060
B8 0.00120 0.00287 0.00321
F1 0.00084 -0.00113 0.00006
F2 0.00003 0.00095 0.00029
F3 -0.00102 0.00111 0.00090
F4 0.00210 -0.00090 -0.00285
F5 0.01137 -0.01266 0.02023
F6 -0.02371 -0.00052 -0.04594
F7 0.00675 0.01246 0.03271
F8 0.07934 0.00316 -0.05560
F9 -0.00045 -0.00089 -0.00083
F10 -0.00038 -0.00150 0.00101
F11 -0.00325 -0.00143 0.00316
F12 0.00135 -0.00009 -0.00073
F13 -0.00072 -0.00018 -0.00015
F14 -0.00080 0.00283 -0.00114
F15 -0.00304 0.00111 0.00103
F16 -0.00044 -0.00185 0.00128
F17 -0.00777 -0.00404 -0.00301
F18 0.00015 0.00389 -0.00257
F19 0.00195 -0.00003 0.00215
F20 -0.00028 0.00135 -0.00261
F21 0.00097 0.00152 -0.00041
F22 -0.00032 0.00131 -0.00020
F23 -0.00083 -0.00018 -0.00026
F24 -0.00095 0.00091 0.00005
F25 0.00076 0.00098 -0.00031
F26 -0.00171 -0.00488 0.00187
F27 0.00102 0.00000 0.00046
F28 0.00140 -0.00219 -0.00254
F29 -0.00355 0.00215 -0.00400
F30 -0.00176 0.00345 -0.00023
F31 -0.00195 0.00001 0.00187
F32 -0.00440 -0.00261 -0.00129
Na1 -0.00384 -0.00154 0.00253
Na2 0.00287 -0.00036 -0.00024
Sb1 0.00221 0.00112 0.00044
Sb2 -0.00043 0.00001 0.00050

F8 moved by 0.00550 0.01395 0.00002
B1 0.02452 0.07003 -0.03133
B2 0.00020 -0.00316 0.00010
B3 -0.00195 0.00438 -0.00546
B4 -0.00070 0.00228 0.00131
B5 0.00051 -0.00284 0.00164
B6 -0.00434 0.00220 -0.00295
B7 0.00349 -0.00352 0.00013
B8 -0.00216 -0.00759 -0.00040
F1 0.00063 -0.00024 -0.00104
F2 -0.00014 0.00190 -0.00079
F3 -0.00056 0.00020 0.00004
F4 0.00005 -0.00114 0.00163
F5 0.01093 0.02473 -0.05993
F6 0.00987 -0.00876 0.01922
F7 -0.01426 -0.00799 0.02636
F8 -0.03337 -0.08374 0.05215
F9 -0.00039 -0.00027 0.00234
F10 -0.00002 -0.00144 0.00054
F11 0.00590 -0.00414 0.00434
F12 0.00217 -0.00056 -0.00190
F13 -0.00057 -0.00033 -0.00016
F14 0.00178 -0.00157 0.00077
F15 0.00045 0.00147 0.00241
F16 -0.00043 -0.00149 0.00121
F17 -0.00099 -0.00360 -0.00204
F18 0.00191 0.00344 -0.00156
F19 0.00564 0.00920 0.00184
F20 -0.00071 0.00125 -0.00203
F21 0.00158 0.00198 -0.00096
F22 -0.00039 0.00150 -0.00048
F23 -0.00088 0.00001 -0.00022
F24 -0.00013 0.00101 -0.00132
F25 0.00166 0.00216 0.00009
F26 -0.00010 -0.00036 0.00236
F27 0.00081 0.00056 0.00019
F28 0.00103 0.00014 -0.00088
F29 -0.00283 0.00388 -0.00355
F30 -0.00298 0.00383 -0.00029
F31 -0.00205 0.00098 0.00122
F32 -0.00053 -0.00164 0.00125
Na1 0.00116 0.00153 -0.00305
Na2 0.00165 -0.00001 -0.00011
Sb1 -0.00509 -0.00252 0.00216
Sb2 -0.00036 -0.00177 -0.00287

F8 moved by -0.00550 -0.01395 -0.00002
B1 -0.02721 -0.06681 0.03021
B2 0.00050 0.00051 -0.00294
B3 0.00030 0.00001 0.00442
B4 0.00000 0.00036 0.00163
B5 0.00120 -0.00162 -0.00037
B6 0.00247 -0.00166 -0.00041
B7 0.00002 0.00105 -0.00217
B8 0.00399 0.00701 0.00360
F1 0.00074 -0.00146 0.00046
F2 -0.00004 0.00083 0.00056
F3 -0.00081 0.00150 0.00051
F4 0.00109 -0.00054 -0.00097
F5 -0.01000 -0.02026 0.05813
F6 -0.01058 0.00608 -0.01972
F7 0.01756 0.00274 -0.02847
F8 0.03309 0.08269 -0.04623
F9 -0.00132 -0.00088 -0.00172
F10 0.00020 -0.00128 -0.00036
F11 0.00078 -0.00139 0.00337
F12 0.00183 -0.00003 -0.00148
F13 -0.00107 0.00016 -0.00051
F14 -0.00021 0.00218 -0.00045
F15 -0.00256 0.00144 0.00123
F16 -0.00059 -0.00325 0.00187
F17 -0.00414 -0.00215 -0.00220
F18 0.00133 0.00431 -0.00245
F19 -0.00042 -0.00327 0.00237
F20 0.00062 -0.00017 -0.00134
F21 0.00107 0.00144 -0.00024
F22 0.00080 0.00105 0.00066
F23 -0.00071 -0.00058 -0.00014
F24 -0.00098 0.00067 0.00058
F25 0.00003 -0.00104 -0.00075
F26 -0.00315 -0.00744 0.00166
F27 0.00081 -0.00039 0.00047
F28 0.00102 -0.00305 -0.00273
F29 -0.00379 0.00162 -0.00411
F30 -0.00043 0.00109 0.00214
F31 -0.00195 -0.00040 0.00213
F32 -0.00216 -0.00179 -0.00010
Na1 -0.00300 -0.00272 0.00264
Na2 0.00019 0.00112 0.00040
Sb1 0.00415 0.00426 -0.00008
Sb2 0.00134 0.00002 0.00085

F8 moved by 0.00382 0.00311 0.01417
B1 -0.04506 -0.00353 0.39594
B2 -0.00003 0.00049 -0.00641
B3 -0.00821 0.00689 -0.02295
B4 0.00037 0.00075 -0.00686
B5 0.00175 -0.00224 -0.00352
B6 -0.00150 -0.00099 0.00662
B7 -0.00209 0.00422 0.00178
B8 0.00089 0.00002 0.01015
F1 0.00089 -0.00098 0.00162
F2 0.00008 0.00022 0.00261
F3 -0.00094 0.00178 0.00281
F4 -0.00156 -0.00086 0.00872
F5 -0.01550 -0.03117 0.02909
F6 0.04790 -0.00412 0.06182
F7 -0.02647 0.02374 0.05397
F8 0.03768 0.01093 -0.54003
F9 0.00442 0.00559 0.00856
F10 -0.00029 -0.00185 0.00343
F11 0.00014 -0.00182 0.00145
F12 0.00029 0.00027 0.00151
F13 0.00112 -0.00058 0.00187
F14 0.00307 -0.00342 0.00277
F15 0.00079 0.00251 0.00149
F16 -0.00030 -0.00356 0.00149
F17 -0.00276 -0.00382 -0.00588
F18 0.00190 0.00525 -0.00533
F19 0.00130 0.00034 -0.00037
F20 0.00073 -0.00014 -0.00421
F21 0.00082 0.00139 0.00050
F22 0.00152 0.00090 0.00131
F23 -0.00120 0.00010 0.00099
F24 -0.00163 0.00085 0.00239
F25 0.00074 0.00081 -0.00064
F26 -0.00061 -0.00176 0.00076
F27 0.00170 0.00004 0.00129
F28 0.00257 -0.00305 -0.00542
F29 -0.00418 0.00347 -0.00617
F30 0.00142 -0.00257 0.00239
F31 -0.00242 -0.00019 0.00298
F32 0.00352 0.00004 0.00433
Na1 -0.00103 -0.00065 0.00071
Na2 0.00310 -0.00112 0.00207
Sb1 0.00141 0.00373 0.00190
Sb2 -0.00431 -0.00597 -0.01154

F8 moved by -0.00382 -0.00311 -0.01417
B1 0.03417 0.00216 -0.35629
B2 0.00073 -0.00315 0.00357
B3 0.00648 -0.00236 0.02153
B4 -0.00107 0.00191 0.00973
B5 -0.00004 -0.00220 0.00474
B6 -0.00030 0.00146 -0.00994
B7 0.00558 -0.00668 -0.00390
B8 0.00101 -0.00048 -0.00685
F1 0.00048 -0.00072 -0.00220
F2 -0.00026 0.00252 -0.00284
F3 -0.00043 -0.00008 -0.00225
F4 0.00266 -0.00084 -0.00796
F5 0.01626 0.03548 -0.03227
F6 -0.04653 0.00150 -0.05998
F7 0.02889 -0.02795 -0.05453
F8 -0.03097 -0.00848 0.50357
F9 -0.00624 -0.00688 -0.00820
F10 0.00046 -0.00086 -0.00322
F11 0.00645 -0.00367 0.00626
F12 0.00371 -0.00086 -0.00487
F13 -0.00275 0.00040 -0.00252
F14 -0.00145 0.00394 -0.00241
F15 -0.00292 0.00043 0.00219
F16 -0.00073 -0.00119 0.00161
F17 -0.00234 -0.00194 0.00160
F18 0.00133 0.00251 0.00129
F19 0.00380 0.00532 0.00465
F20 -0.00080 0.00120 0.00085
F21 0.00183 0.00203 -0.00168
F22 -0.00109 0.00164 -0.00110
F23 -0.00039 -0.00068 -0.00134
F24 0.00051 0.00083 -0.00312
F25 0.00096 0.00033 -0.00003
F26 -0.00263 -0.00604 0.00330
F27 -0.00008 0.00014 -0.00064
F28 -0.00049 0.00011 0.00176
F29 -0.00246 0.00203 -0.00152
F30 -0.00485 0.00754 -0.00055
F31 -0.00157 0.00078 0.00037
F32 -0.00609 -0.00343 -0.00309
Na1 -0.00051 -0.00031 -0.00165
Na2 -0.00123 0.00220 -0.00173
Sb1 -0.00240 -0.00197 0.00026
Sb2 0.00534 0.00430 0.00939

F9 moved by 0.01500 -0.00003 0.00000
B1 -0.00119 0.00158 -0.00457
B2 0.00191 -0.00993 0.00126
B3 0.00224 0.00295 -0.00177
B4 -0.01654 0.00160 0.00217
B5 0.00043 0.00101 0.00003
B6 -0.00780 0.00631 0.00316
B7 0.00066 -0.00720 -0.00050
B8 0.00245 -0.00005 0.00258
F1 0.00121 0.00520 0.00272
F2 0.00092 0.00951 -0.00729
F3 0.00209 0.00037 0.00072
F4 -0.00323 -0.00117 0.00421
F5 0.00008 0.00158 -0.00045
F6 0.00039 -0.00134 0.00139
F7 0.00114 -0.00182 0.00030
F8 -0.00038 0.00012 0.00730
F9 -0.19670 -0.17789 -0.02067
F10 0.00237 -0.00201 0.00075
F11 0.00611 -0.00414 0.00454
F12 0.01465 -0.00112 -0.00765
F13 0.01844 0.00282 0.00714
F14 0.00047 0.00020 0.00026
F15 0.01219 -0.00014 -0.01060
F16 0.00392 0.00157 -0.00054
F17 -0.00248 -0.00413 -0.00324
F18 0.00312 0.00412 -0.00388
F19 0.00190 0.00407 0.00085
F20 0.00006 0.00137 -0.00203
F21 0.00078 0.00161 -0.00050
F22 0.00105 0.00137 0.00064
F23 -0.00221 -0.00804 -0.00121
F24 0.00018 0.00028 -0.00088
F25 0.00090 0.00068 -0.00040
F26 -0.00480 -0.00585 0.00121
F27 0.00030 0.00122 -0.00003
F28 0.00065 -0.00135 -0.00189
F29 -0.00359 0.00280 -0.00401
F30 -0.00305 0.00453 0.00138
F31 -0.00192 0.00144 0.00098
F32 -0.00191 -0.00221 0.00032
Na1 0.00363 0.00217 0.00157
Na2 0.00080 0.00058 0.00029
Sb1 -0.00041 0.00034 0.00179
Sb2 0.16118 0.16695 0.02452

F9 moved by -0.01500 0.00003 0.00000
B1 -0.00229 0.00087 0.00658
B2 -0.00119 0.00725 -0.00412
B3 -0.00389 0.00150 0.00048
B4 0.01583 0.00112 0.00084
B5 0.00126 -0.00549 0.00120
B6 0.00592 -0.00581 -0.00648
B7 0.00280 0.00475 -0.00150
B8 -0.00062 -0.00053 0.00074
F1 0.00016 -0.00687 -0.00328
F2 -0.00113 -0.00670 0.00699
F3 -0.00345 0.00129 -0.00018
F4 0.00435 -0.00049 -0.00339
F5 0.00094 0.00317 -0.00263
F6 -0.00081 -0.00120 -0.00156
F7 0.00225 -0.00306 -0.00217
F8 0.00043 -0.00118 -0.00389
F9 0.20094 0.18670 0.02276
F10 -0.00221 -0.00069 -0.00059
F11 0.00055 -0.00137 0.00316
F12 -0.01031 0.00051 0.00415
F13 -0.02067 -0.00320 -0.00805
F14 0.00111 0.00039 0.00009
F15 -0.01463 0.00296 0.01459
F16 -0.00489 -0.00628 0.00360
F17 -0.00264 -0.00163 -0.00103
F18 0.00011 0.00362 -0.00012
F19 0.00323 0.00169 0.00341
F20 -0.00013 -0.00030 -0.00138
F21 0.00188 0.00182 -0.00069
F22 -0.00061 0.00117 -0.00044
F23 0.00063 0.00744 0.00083
F24 -0.00130 0.00140 0.00016
F25 0.00080 0.00045 -0.00026
F26 0.00158 -0.00182 0.00277
F27 0.00132 -0.00105 0.00068
F28 0.00143 -0.00158 -0.00176
F29 -0.00305 0.00272 -0.00368
F30 -0.00033 0.00033 0.00048
F31 -0.00208 -0.00085 0.00237
F32 -0.00076 -0.00121 0.00087
Na1 -0.00498 -0.00277 -0.00171
Na2 0.00107 0.00051 0.00003
Sb1 -0.00056 0.00142 0.00031
Sb2 -0.16604 -0.17905 -0.02819

F9 moved by 0.00550 0.01395 0.00002
B1 -0.00155 0.00223 -0.00713
B2 0.00223 -0.01526 0.00365
B3 0.00270 0.00345 -0.00371
B4 -0.01131 0.00481 0.00345
B5 0.00276 -0.00717 0.00121
B6 -0.00554 0.00554 0.00090
B7 0.00375 -0.01612 -0.00134
B8 0.00003 -0.00348 0.00565
F1 0.00148 0.00850 0.00413
F2 0.00413 0.01523 -0.01304
F3 0.00205 -0.00140 0.00065
F4 -0.00298 -0.00186 0.00659
F5 -0.00002 0.00100 0.00004
F6 0.00093 -0.00142 0.00240
F7 0.00113 -0.00177 0.00073
F8 0.00018 -0.00012 0.00981
F9 -0.23526 -0.28906 -0.03199
F10 0.00169 -0.00212 0.00038
F11 0.00563 -0.00406 0.00466
F12 0.00971 -0.00202 -0.00590
F13 0.00540 -0.00845 0.00304
F14 0.00038 0.00008 0.00076
F15 0.00522 -0.00542 -0.00666
F16 0.00696 0.00666 -0.00270
F17 -0.00266 -0.00416 -0.00288
F18 0.00239 0.00349 -0.00272
F19 0.00255 0.00565 0.00054
F20 -0.00040 0.00260 -0.00184
F21 0.00131 0.00359 -0.00061
F22 -0.00044 0.00299 -0.00049
F23 -0.00454 0.00682 0.00087
F24 -0.00139 0.00197 0.00025
F25 0.00098 0.00087 -0.00041
F26 -0.00172 0.00137 -0.00380
F27 -0.00008 0.00205 -0.00045
F28 0.00160 -0.00161 -0.00301
F29 -0.00397 0.00389 -0.00503
F30 -0.00545 0.01499 0.00438
F31 -0.00167 0.00218 0.00016
F32 -0.00214 -0.00257 0.00061
Na1 0.00317 0.00232 0.00166
Na2 0.00100 0.00038 0.00033
Sb1 -0.00015 -0.00011 0.00135
Sb2 0.21193 0.26544 0.03550

F9 moved by -0.00550 -0.01395 -0.00002
B1 -0.00194 0.00022 0.00915
B2 -0.00150 0.01261 -0.00644
B3 -0.00438 0.00098 0.00238
B4 0.01058 -0.00221 -0.00062
B5 -0.00101 0.00262 0.00004
B6 0.00363 -0.00496 -0.00414
B7 -0.00018 0.01366 -0.00075
B8 0.00181 0.00288 -0.00234
F1 -0.00011 -0.01022 -0.00474
F2 -0.00414 -0.01221 0.01244
F3 -0.00344 0.00314 -0.00009
F4 0.00412 0.00023 -0.00580
F5 0.00104 0.00375 -0.00313
F6 -0.00134 -0.00113 -0.00257
F7 0.00226 -0.00312 -0.00260
F8 -0.00011 -0.00097 -0.00638
F9 0.25142 0.30615 0.03606
F10 -0.00151 -0.00061 -0.00016
F11 0.00104 -0.00147 0.00303
F12 -0.00570 0.00142 0.00253
F13 -0.00689 0.00842 -0.00365
F14 0.00120 0.00052 -0.00042
F15 -0.00724 0.00841 0.01030
F16 -0.00805 -0.01142 0.00582
F17 -0.00247 -0.00162 -0.00140
F18 0.00086 0.00427 -0.00133
F19 0.00261 0.00011 0.00374
F20 0.00030 -0.00153 -0.00152
F21 0.00136 -0.00015 -0.00059
F22 0.00082 -0.00044 0.00066
F23 0.00300 -0.00749 -0.00126
F24 0.00026 -0.00028 -0.00099
F25 0.00072 0.00027 -0.00025
F26 -0.00151 -0.00921 0.00792
F27 0.00167 -0.00188 0.00109
F28 0.00048 -0.00131 -0.00064
F29 -0.00267 0.00162 -0.00264
F30 0.00197 -0.00982 -0.00243
F31 -0.00231 -0.00160 0.00316
F32 -0.00052 -0.00085 0.00060
Na1 -0.00409 -0.00268 -0.00167
Na2 0.00087 0.00071 -0.00002
Sb1 -0.00079 0.00184 0.00078
Sb2 -0.23009 -0.28670 -0.04115

F9 moved by 0.00382 0.00311 0.01417
B1 -0.00248 0.00137 -0.00862
B2 0.00041 -0.00438 -0.00192
B3 0.00433 0.00104 -0.00818
B4 -0.00830 0.00157 0.00073
B5 0.00184 -0.00437 0.00200
B6 -0.00072 0.00028 -0.00373
B7 0.00239 -0.00861 -0.00010
B8 0.00367 0.00195 0.00093
F1 0.00115 0.00164 0.00140
F2 -0.00204 -0.00068 0.00041
F3 0.00072 0.00074 0.00081
F4 0.00010 0.00470 0.01185
F5 0.00023 0.00144 0.00031
F6 0.00159 -0.00136 0.00402
F7 0.00121 -0.00152 0.00116
F8 0.00112 0.00134 0.01238
F9 -0.10890 -0.12348 -0.05393
F10 0.00115 -0.00184 0.00076
F11 0.00385 -0.00280 0.00419
F12 0.00600 -0.00094 -0.00462
F13 0.01016 0.00096 0.00335
F14 -0.00034 0.00140 0.00113
F15 -0.00844 -0.00371 0.00254
F16 0.00379 0.00233 -0.00091
F17 -0.00266 -0.00309 -0.00176
F18 0.00142 0.00312 -0.00058
F19 0.00166 0.00355 0.00083
F20 -0.00011 0.00157 -0.00220
F21 0.00118 0.00247 -0.00090
F22 -0.00022 0.00216 -0.00079
F23 -0.00253 0.00372 -0.00061
F24 -0.00091 0.00117 -0.00003
F25 0.00082 0.00060 -0.00007
F26 -0.00596 -0.01105 0.00336
F27 0.00119 0.00020 0.00068
F28 0.00020 -0.00124 -0.00075
F29 -0.00331 0.00214 -0.00320
F30 -0.00345 0.00822 0.00170
F31 -0.00215 0.00073 0.00212
F32 -0.00224 -0.00205 0.00156
Na1 0.00227 0.00165 0.00246
Na2 0.00106 0.00042 -0.00063
Sb1 -0.00007 0.00087 -0.00171
Sb2 0.10134 0.11771 0.03450

F9 moved by -0.00382 -0.00311 -0.01417
B1 -0.00097 0.00109 0.01052
B2 0.00029 0.00170 -0.00100
B3 -0.00618 0.00343 0.00695
B4 0.00757 0.00110 0.00214
B5 -0.00010 -0.00012 -0.00075
B6 -0.00118 0.00031 0.00047
B7 0.00109 0.00612 -0.00190
B8 -0.00180 -0.00249 0.00236
F1 0.00023 -0.00329 -0.00192
F2 0.00188 0.00343 -0.00061
F3 -0.00207 0.00095 -0.00023
F4 0.00094 -0.00663 -0.01161
F5 0.00078 0.00329 -0.00337
F6 -0.00198 -0.00118 -0.00421
F7 0.00216 -0.00336 -0.00300
F8 -0.00098 -0.00231 -0.00863
F9 0.10958 0.12508 0.05313
F10 -0.00098 -0.00088 -0.00055
F11 0.00281 -0.00272 0.00350
F12 -0.00202 0.00035 0.00125
F13 -0.01197 -0.00121 -0.00401
F14 0.00195 -0.00085 -0.00079
F15 0.00633 0.00661 0.00106
F16 -0.00479 -0.00705 0.00397
F17 -0.00247 -0.00269 -0.00252
F18 0.00183 0.00463 -0.00345
F19 0.00347 0.00219 0.00342
F20 0.00003 -0.00050 -0.00121
F21 0.00147 0.00096 -0.00030
F22 0.00063 0.00039 0.00097
F23 0.00093 -0.00430 0.00027
F24 -0.00022 0.00052 -0.00069
F25 0.00087 0.00053 -0.00058
F26 0.00274 0.00321 0.00071
F27 0.00046 -0.00004 0.00000
F28 0.00187 -0.00168 -0.00288
F29 -0.00333 0.00337 -0.00448
F30 0.00005 -0.00328 0.00015
F31 -0.00185 -0.00014 0.00126
F32 -0.00038 -0.00135 -0.00037
Na1 -0.00384 -0.00254 -0.00278
Na2 0.00081 0.00066 0.00093
Sb1 -0.00090 0.00090 0.00377
Sb2 -0.10275 -0.12228 -0.03500

F11 moved by 0.01500 -0.00003 0.00000
B1 -0.00877 0.00097 0.00798
B2 -0.00075 -0.00010 -0.00287
B3 0.00119 0.00175 0.00274
B4 0.00639 0.00031 -0.00344
B5 0.00365 -0.00003 -0.00040
B6 0.23019 -0.10698 0.13212
B7 0.00193 -0.00131 0.00081
B8 0.00049 0.00616 0.00392
F1 0.00080 -0.00157 -0.00035
F2 0.00045 0.00072 0.00105
F3 -0.00172 0.00210 0.00149
F4 0.00121 -0.00056 -0.00177
F5 0.00219 0.00345 -0.00255
F6 0.00006 -0.00091 -0.00367
F7 0.00419 -0.00330 -0.00202
F8 0.00661 -0.00040 -0.00341
F9 0.00193 0.00080 -0.00018
F10 -0.00071 -0.00173 0.00151
F11 -0.32121 0.15654 -0.18705
F12 -0.00030 0.00238 0.00649
F13 -0.00323 0.00036 -0.00208
F14 0.00013 0.00088 0.00010
F15 0.05674 -0.04734 -0.01411
F16 -0.00118 -0.00269 0.00120
F17 0.03953 -0.00118 0.05080
F18 -0.00868 -0.00697 0.00742
F19 0.00287 -0.00094 0.00096
F20 0.00019 0.00096 -0.00276
F21 -0.00001 -0.00014 0.00048
F22 -0.00072 0.00125 -0.00031
F23 0.00024 -0.00138 -0.00015
F24 -0.00156 0.00061 0.00095
F25 0.00057 -0.00002 -0.00012
F26 -0.00061 -0.00609 0.00254
F27 0.00201 -0.00090 0.00095
F28 0.00223 -0.00310 -0.00267
F29 -0.00355 0.00145 -0.00440
F30 -0.00096 0.00226 0.00062
F31 -0.00198 0.00018 0.00192
F32 -0.00240 -0.00177 0.00087
Na1 -0.00066 -0.00048 -0.00061
Na2 0.00134 -0.00186 -0.00113
Sb1 -0.00180 0.00443 -0.00341
Sb2 -0.00634 0.00414 0.01248

F11 moved by -0.01500 0.00003 0.00000
B1 0.00530 0.00148 -0.00611
B2 0.00147 -0.00255 0.00002
B3 -0.00295 0.00274 -0.00398
B4 -0.00712 0.00232 0.00630
B5 -0.00197 -0.00439 0.00161
B6 -0.21926 0.09594 -0.12207
B7 0.00160 -0.00113 -0.00285
B8 0.00135 -0.00670 -0.00070
F1 0.00057 -0.00014 -0.00023
F2 -0.00064 0.00202 -0.00128
F3 0.00035 -0.00040 -0.00093
F4 -0.00008 -0.00113 0.00248
F5 -0.00118 0.00128 -0.00051
F6 -0.00046 -0.00164 0.00353
F7 -0.00081 -0.00157 0.00018
F8 -0.00673 -0.00066 0.00694
F9 -0.00364 -0.00194 0.00082
F10 0.00089 -0.00098 -0.00130
F11 0.31383 -0.14976 0.18099
F12 0.00436 -0.00298 -0.00989
F13 0.00159 -0.00051 0.00143
F14 0.00148 -0.00032 0.00023
F15 -0.05725 0.04868 0.01746
F16 0.00015 -0.00206 0.00188
F17 -0.04393 -0.00455 -0.05356
F18 0.01143 0.01532 -0.01207
F19 0.00226 0.00673 0.00332
F20 -0.00028 0.00011 -0.00063
F21 0.00269 0.00356 -0.00167
F22 0.00113 0.00128 0.00052
F23 -0.00182 0.00078 -0.00020
F24 0.00045 0.00107 -0.00169
F25 0.00112 0.00117 -0.00055
F26 -0.00262 -0.00169 0.00151
F27 -0.00041 0.00110 -0.00030
F28 -0.00018 0.00019 -0.00095
F29 -0.00306 0.00404 -0.00326
F30 -0.00245 0.00264 0.00125
F31 -0.00201 0.00040 0.00143
F32 -0.00024 -0.00165 0.00032
Na1 -0.00170 -0.00044 -0.00010
Na2 0.00053 0.00294 0.00145
Sb1 0.00093 -0.00271 0.00561
Sb2 0.00735 -0.00590 -0.01447

F11 moved by 0.00550 0.01395 0.00002
B1 -0.00335 0.00285 0.00131
B2 0.00139 -0.00167 -0.00079
B3 -0.00058 0.00407 -0.00077
B4 0.00119 0.00234 0.00043
B5 0.00009 -0.00481 0.00413
B6 -0.01497 0.09051 -0.03214
B7 -0.00116 -0.00526 -0.00074
B8 0.00356 -0.00548 0.00090
F1 0.00044 -0.00067 -0.00045
F2 -0.00031 0.00149 -0.00052
F3 -0.00093 0.00054 0.00030
F4 0.00047 -0.00107 0.00057
F5 0.00064 0.00171 -0.00130
F6 0.00000 -0.00188 -0.00004
F7 0.00251 -0.00269 -0.00087
F8 0.00122 -0.00137 0.00125
F9 -0.00112 -0.00085 0.00063
F10 -0.00007 -0.00174 0.00055
F11 0.02889 -0.11181 0.04078
F12 0.00233 -0.00019 0.00316
F13 -0.00093 -0.00066 -0.00033
F14 0.00111 -0.00048 -0.00037
F15 -0.02166 0.00187 0.00477
F16 0.00008 -0.00039 0.00135
F17 0.02335 -0.01776 0.02718
F18 -0.02259 0.03648 -0.04702
F19 0.00182 0.00485 0.00251
F20 0.00061 0.00160 -0.00173
F21 0.00160 0.00280 -0.00169
F22 0.00136 0.00313 -0.00131
F23 -0.00115 0.00085 -0.00054
F24 0.00048 0.00113 -0.00240
F25 0.00078 0.00146 -0.00111
F26 -0.00178 -0.00245 0.00155
F27 -0.00048 0.00140 -0.00017
F28 -0.00086 0.00017 -0.00064
F29 -0.00462 0.00535 -0.00355
F30 -0.00132 0.00309 0.00083
F31 -0.00214 0.00048 0.00179
F32 -0.00185 -0.00224 0.00101
Na1 0.00105 0.00051 0.00085
Na2 0.00014 -0.00106 -0.00135
Sb1 0.00470 -0.00188 0.00787
Sb2 0.00210 -0.00230 -0.00397

F11 moved by -0.00550 -0.01395 -0.00002
B1 -0.00010 -0.00041 0.00069
B2 -0.00069 -0.00098 -0.00207
B3 -0.00114 0.00038 -0.00046
B4 -0.00191 0.00032 0.00247
B5 0.00162 0.00030 -0.00284
B6 0.01254 -0.08822 0.02787
B7 0.00459 0.00280 -0.00132
B8 -0.00167 0.00487 0.00239
F1 0.00094 -0.00103 -0.00012
F2 0.00012 0.00124 0.00030
F3 -0.00043 0.00116 0.00026
F4 0.00065 -0.00062 0.00016
F5 0.00038 0.00305 -0.00179
F6 -0.00041 -0.00066 -0.00016
F7 0.00087 -0.00220 -0.00100
F8 -0.00117 0.00031 0.00216
F9 -0.00059 -0.00029 0.00003
F10 0.00025 -0.00098 -0.00035
F11 -0.02184 0.10477 -0.03320
F12 0.00167 -0.00040 -0.00660
F13 -0.00068 0.00048 -0.00031
F14 0.00048 0.00106 0.00070
F15 0.01927 0.00153 -0.00097
F16 -0.00108 -0.00435 0.00174
F17 -0.02862 0.01168 -0.03139
F18 0.02635 -0.02917 0.04395
F19 0.00330 0.00093 0.00175
F20 -0.00069 -0.00053 -0.00165
F21 0.00105 0.00065 0.00048
F22 -0.00091 -0.00054 0.00147
F23 -0.00046 -0.00140 0.00018
F24 -0.00160 0.00055 0.00165
F25 0.00091 -0.00034 0.00045
F26 -0.00147 -0.00527 0.00248
F27 0.00211 -0.00124 0.00083
F28 0.00292 -0.00308 -0.00300
F29 -0.00203 0.00021 -0.00411
F30 -0.00205 0.00180 0.00104
F31 -0.00185 0.00010 0.00157
F32 -0.00079 -0.00117 0.00017
Na1 -0.00277 -0.00164 -0.00112
Na2 0.00172 0.00217 0.00166
Sb1 -0.00567 0.00361 -0.00575
Sb2 -0.00108 0.00049 0.00174

F11 moved by 0.00382 0.00311 0.01417
B1 -0.00434 0.00160 0.00526
B2 -0.00108 -0.00050 -0.00505
B3 0.00085 0.00169 -0.00458
B4 0.00533 -0.00056 -0.00927
B5 0.00418 -0.00032 -0.00177
B6 0.15406 -0.07401 0.16684
B7 0.00227 -0.00192 0.00360
B8 0.00110 0.00141 0.00687
F1 0.00102 -0.00079 0.00061
F2 0.00055 0.00040 0.00175
F3 -0.00148 0.00344 0.00299
F4 -0.00054 -0.00052 0.00231
F5 0.00130 0.00237 -0.00194
F6 -0.00150 -0.00129 0.00157
F7 0.00339 -0.00252 -0.00108
F8 0.00211 -0.00045 -0.00193
F9 0.00021 0.00017 0.00036
F10 -0.00043 -0.00248 0.00325
F11 -0.22491 0.10999 -0.22793
F12 0.00256 0.00460 0.01377
F13 -0.00323 0.00180 0.00073
F14 0.00031 0.00053 0.00123
F15 -0.00507 -0.00107 -0.01322
F16 -0.00068 -0.00156 0.00056
F17 0.06180 -0.00411 0.04439
F18 0.01203 -0.03573 0.01997
F19 0.00242 0.00087 0.00023
F20 0.00031 0.00107 -0.00431
F21 0.00014 -0.00033 0.00074
F22 -0.00097 0.00071 -0.00020
F23 -0.00085 -0.00059 0.00026
F24 -0.00233 0.00059 0.00264
F25 0.00063 -0.00049 0.00047
F26 -0.00154 -0.00357 0.00059
F27 0.00298 -0.00155 0.00168
F28 0.00255 -0.00275 -0.00345
F29 -0.00418 0.00360 -0.00508
F30 -0.00140 0.00224 0.00018
F31 -0.00218 0.00024 0.00272
F32 -0.00198 -0.00156 0.00209
Na1 -0.00110 -0.00009 0.00142
Na2 0.00081 -0.00231 -0.00184
Sb1 -0.00455 0.00646 -0.00824
Sb2 0.00146 -0.00276 0.00078

F11 moved by -0.00382 -0.00311 -0.01417
B1 0.00080 0.00086 -0.00322
B2 0.00179 -0.00216 0.00221
B3 -0.00255 0.00278 0.00338
B4 -0.00617 0.00322 0.01226
B5 -0.00251 -0.00417 0.00300
B6 -0.14576 0.06635 -0.16549
B7 0.00121 -0.00052 -0.00565
B8 0.00074 -0.00194 -0.00359
F1 0.00036 -0.00091 -0.00118
F2 -0.00074 0.00234 -0.00198
F3 0.00013 -0.00177 -0.00245
F4 0.00166 -0.00117 -0.00157
F5 -0.00027 0.00238 -0.00115
F6 0.00105 -0.00125 -0.00174
F7 0.00002 -0.00238 -0.00079
F8 -0.00200 -0.00062 0.00532
F9 -0.00193 -0.00132 0.00031
F10 0.00063 -0.00022 -0.00308
F11 0.22031 -0.10708 0.23048
F12 0.00131 -0.00542 -0.01775
F13 0.00168 -0.00202 -0.00140
F14 0.00129 0.00004 -0.00090
F15 0.00225 0.00453 0.01701
F16 -0.00033 -0.00319 0.00253
F17 -0.06463 -0.00171 -0.04733
F18 -0.00879 0.04294 -0.02416
F19 0.00273 0.00487 0.00405
F20 -0.00039 0.00000 0.00092
F21 0.00253 0.00379 -0.00195
F22 0.00140 0.00182 0.00041
F23 -0.00076 0.00003 -0.00061
F24 0.00122 0.00109 -0.00338
F25 0.00107 0.00162 -0.00113
F26 -0.00170 -0.00418 0.00345
F27 -0.00137 0.00173 -0.00103
F28 -0.00047 -0.00018 -0.00021
F29 -0.00245 0.00190 -0.00260
F30 -0.00199 0.00266 0.00169
F31 -0.00182 0.00034 0.00064
F32 -0.00069 -0.00186 -0.00091
Na1 -0.00104 -0.00091 -0.00192
Na2 0.00107 0.00339 0.00217
Sb1 0.00361 -0.00471 0.01040
Sb2 -0.00046 0.00098 -0.00307

F12 moved by 0.01500 -0.00003 0.00000
B1 -0.00336 0.00194 0.00437
B2 -0.00036 0.00389 -0.00627
B3 -0.00399 0.00131 -0.00061
B4 0.20070 -0.01437 -0.17777
B5 0.00348 -0.00602 -0.00061
B6 0.00226 -0.00114 -0.00116
B7 0.00226 -0.00096 -0.00049
B8 0.00065 0.00072 0.00252
F1 0.00118 -0.00325 -0.00008
F2 0.00338 -0.00554 0.00545
F3 0.00520 -0.02294 -0.02969
F4 0.00276 -0.00137 -0.00087
F5 0.00094 0.00247 -0.00228
F6 0.00037 -0.00125 -0.00035
F7 0.00255 -0.00323 -0.00227
F8 0.00069 -0.00060 -0.00026
F9 0.01148 0.00277 0.00051
F10 -0.00272 0.00927 -0.02587
F11 0.00097 -0.00148 0.00481
F12 -0.29675 0.02550 0.24115
F13 0.08833 -0.00418 -0.00496
F14 0.00093 0.00051 0.00025
F15 -0.00148 0.00186 0.00327
F16 -0.00110 -0.00329 0.00205
F17 -0.00324 -0.00286 -0.00261
F18 0.00099 0.00432 -0.00273
F19 0.00249 0.00197 0.00173
F20 -0.00009 0.00050 -0.00212
F21 0.00063 0.00232 -0.00016
F22 -0.00036 0.00164 -0.00013
F23 0.00252 0.00398 -0.00023
F24 -0.00167 0.00142 0.00074
F25 0.00092 0.00087 -0.00057
F26 -0.00044 -0.00416 0.00324
F27 0.00238 -0.00056 0.00144
F28 0.00165 -0.00205 -0.00268
F29 -0.00330 0.00259 -0.00399
F30 -0.00120 0.00207 0.00080
F31 -0.00271 -0.00004 0.00273
F32 -0.00064 -0.00113 0.00200
Na1 0.00127 -0.00288 -0.00194
Na2 0.00198 0.00024 0.00156
Sb1 0.00001 0.00225 0.00234
Sb2 -0.01955 0.00883 -0.01029

F12 moved by -0.01500 0.00003 0.00000
B1 -0.00010 0.00049 -0.00239
B2 0.00104 -0.00656 0.00345
B3 0.00225 0.00316 -0.00057
B4 -0.19196 0.01569 0.16440
B5 -0.00177 0.00166 0.00186
B6 -0.00403 0.00163 -0.00211
B7 0.00122 -0.00153 -0.00154
B8 0.00122 -0.00123 0.00073
F1 0.00019 0.00156 -0.00050
F2 -0.00362 0.00843 -0.00577
F3 -0.00701 0.02459 0.03009
F4 -0.00162 -0.00033 0.00155
F5 0.00007 0.00228 -0.00080
F6 -0.00080 -0.00129 0.00015
F7 0.00082 -0.00164 0.00042
F8 -0.00062 -0.00046 0.00368
F9 -0.01350 -0.00395 0.00024
F10 0.00236 -0.01213 0.02637
F11 0.00563 -0.00403 0.00281
F12 0.28943 -0.02521 -0.22801
F13 -0.08652 0.00420 0.00385
F14 0.00067 0.00005 0.00008
F15 -0.00065 0.00109 0.00042
F16 0.00007 -0.00144 0.00103
F17 -0.00191 -0.00291 -0.00166
F18 0.00224 0.00344 -0.00130
F19 0.00265 0.00376 0.00253
F20 0.00001 0.00057 -0.00127
F21 0.00201 0.00104 -0.00103
F22 0.00078 0.00090 0.00032
F23 -0.00414 -0.00470 -0.00013
F24 0.00055 0.00025 -0.00148
F25 0.00076 0.00025 -0.00008
F26 -0.00279 -0.00362 0.00083
F27 -0.00078 0.00074 -0.00080
F28 0.00041 -0.00087 -0.00095
F29 -0.00333 0.00291 -0.00368
F30 -0.00219 0.00284 0.00108
F31 -0.00127 0.00062 0.00061
F32 -0.00199 -0.00229 -0.00085
Na1 -0.00326 0.00202 0.00183
Na2 -0.00013 0.00085 -0.00129
Sb1 -0.00096 -0.00051 -0.00025
Sb2 0.02058 -0.01036 0.00808

F12 moved by 0.00550 0.01395 0.00002
B1 -0.00204 0.00231 0.00092
B2 0.00169 -0.00403 -0.00084
B3 -0.00240 0.00219 -0.00166
B4 0.06129 0.06399 -0.05224
B5 -0.00185 -0.00993 0.00032
B6 -0.00193 0.00221 -0.00267
B7 0.00087 -0.00514 0.00026
B8 0.00091 -0.00102 0.00169
F1 0.00013 0.00062 -0.00007
F2 -0.00258 0.00383 -0.00202
F3 -0.02974 0.01247 0.03399
F4 0.00123 -0.00123 -0.00003
F5 0.00042 0.00211 -0.00128
F6 0.00015 -0.00137 0.00020
F7 0.00214 -0.00323 -0.00130
F8 0.00008 -0.00075 0.00164
F9 0.00293 -0.00076 0.00026
F10 0.01582 0.00059 -0.04549
F11 0.00499 -0.00318 0.00873
F12 -0.08112 -0.08511 0.06121
F13 0.03696 -0.01269 -0.00220
F14 0.00098 0.00038 0.00042
F15 -0.00073 0.00091 0.00189
F16 -0.00147 0.00128 -0.00027
F17 -0.00224 -0.00302 -0.00180
F18 0.00166 0.00327 -0.00154
F19 0.00253 0.00325 0.00239
F20 0.00021 0.00111 -0.00253
F21 0.00355 0.00623 -0.00068
F22 0.00085 0.00221 0.00023
F23 0.00357 0.00637 -0.00028
F24 -0.00019 0.00202 -0.00017
F25 0.00194 0.00214 -0.00060
F26 -0.00111 -0.00369 0.00223
F27 0.00013 0.00072 -0.00013
F28 0.00086 -0.00110 -0.00157
F29 -0.00341 0.00293 -0.00396
F30 -0.00193 0.00362 0.00115
F31 -0.00256 0.00089 0.00163
F32 -0.00091 -0.00204 0.00165
Na1 -0.00470 0.00767 0.00420
Na2 0.00155 0.00059 0.00182
Sb1 -0.00154 -0.00266 -0.00038
Sb2 -0.00495 0.00499 -0.00316

F12 moved by -0.00550 -0.01395 -0.00002
B1 -0.00142 0.00012 0.00106
B2 -0.00099 0.00138 -0.00202
B3 0.00068 0.00226 0.00042
B4 -0.06322 -0.06247 0.05607
B5 0.00350 0.00555 0.00095
B6 0.00004 -0.00166 -0.00064
B7 0.00260 0.00273 -0.00231
B8 0.00097 0.00048 0.00158
F1 0.00123 -0.00232 -0.00050
F2 0.00236 -0.00109 0.00178
F3 0.02858 -0.01053 -0.03355
F4 -0.00012 -0.00045 0.00075
F5 0.00060 0.00265 -0.00179
F6 -0.00058 -0.00117 -0.00038
F7 0.00124 -0.00165 -0.00056
F8 -0.00001 -0.00031 0.00177
F9 -0.00469 -0.00038 0.00040
F10 -0.01560 -0.00358 0.04500
F11 0.00169 -0.00234 -0.00096
F12 0.08638 0.08614 -0.06492
F13 -0.03850 0.01224 0.00146
F14 0.00062 0.00020 -0.00008
F15 -0.00134 0.00202 0.00175
F16 0.00050 -0.00610 0.00340
F17 -0.00289 -0.00275 -0.00246
F18 0.00159 0.00447 -0.00247
F19 0.00261 0.00250 0.00187
F20 -0.00029 -0.00004 -0.00086
F21 -0.00089 -0.00275 -0.00052
F22 -0.00041 0.00032 -0.00004
F23 -0.00536 -0.00718 -0.00009
F24 -0.00091 -0.00034 -0.00058
F25 -0.00025 -0.00102 -0.00006
F26 -0.00214 -0.00407 0.00180
F27 0.00149 -0.00056 0.00079
F28 0.00121 -0.00182 -0.00206
F29 -0.00322 0.00258 -0.00371
F30 -0.00145 0.00126 0.00071
F31 -0.00143 -0.00031 0.00173
F32 -0.00173 -0.00137 -0.00047
Na1 0.00263 -0.00873 -0.00434
Na2 0.00031 0.00050 -0.00154
Sb1 0.00056 0.00439 0.00245
Sb2 0.00607 -0.00683 0.00113

F12 moved by 0.00382 0.00311 0.01417
B1 -0.00018 0.00024 -0.00459
B2 -0.00025 -0.00214 0.00007
B3 -0.00461 0.00055 -0.00201
B4 -0.09039 0.02466 0.19406
B5 -0.00116 -0.00299 0.00444
B6 -0.00862 0.00450 -0.01009
B7 0.00230 0.00036 -0.00225
B8 0.00145 -0.00094 -0.00134
F1 0.00001 -0.00010 -0.00090
F2 0.00116 0.00029 -0.00124
F3 -0.03905 0.03620 0.03240
F4 0.00137 -0.00075 -0.00140
F5 0.00001 0.00219 -0.00023
F6 0.00056 -0.00112 0.00137
F7 0.00057 -0.00128 0.00116
F8 -0.00076 -0.00045 0.00475
F9 -0.00342 -0.00211 -0.00066
F10 -0.03038 -0.02787 0.04035
F11 0.01116 -0.00065 0.01866
F12 0.14859 -0.03798 -0.26694
F13 0.01015 -0.00171 -0.01456
F14 0.00120 0.00067 0.00032
F15 0.00068 0.00021 0.00123
F16 -0.00002 -0.00484 0.00195
F17 -0.00018 -0.00216 0.00086
F18 0.00257 0.00169 0.00139
F19 0.00275 0.00379 0.00313
F20 -0.00017 0.00026 -0.00052
F21 0.00239 0.00326 -0.00200
F22 -0.00007 0.00140 -0.00078
F23 0.00047 0.00097 -0.00139
F24 0.00063 0.00077 -0.00210
F25 0.00045 -0.00029 0.00045
F26 -0.00204 -0.00425 0.00244
F27 0.00069 0.00011 0.00015
F28 -0.00020 -0.00042 0.00046
F29 -0.00310 0.00278 -0.00292
F30 -0.00188 0.00223 0.00085
F31 -0.00125 -0.00008 0.00150
F32 0.00131 -0.00057 0.00223
Na1 -0.00269 0.00315 0.00404
Na2 -0.00007 0.00103 -0.00377
Sb1 -0.00130 -0.00095 -0.00361
Sb2 0.00136 0.00227 0.00504

F12 moved by -0.00382 -0.00311 -0.01417
B1 -0.00329 0.00220 0.00657
B2 0.00094 -0.00047 -0.00298
B3 0.00289 0.00390 0.00072
B4 0.09944 -0.02200 -0.19755
B5 0.00290 -0.00150 -0.00318
B6 0.00660 -0.00386 0.00672
B7 0.00118 -0.00280 0.00023
B8 0.00041 0.00039 0.00464
F1 0.00137 -0.00163 0.00034
F2 -0.00134 0.00242 0.00106
F3 0.03873 -0.03527 -0.03223
F4 -0.00025 -0.00093 0.00215
F5 0.00101 0.00256 -0.00285
F6 -0.00098 -0.00142 -0.00154
F7 0.00282 -0.00360 -0.00302
F8 0.00083 -0.00062 -0.00134
F9 0.00171 0.00097 0.00128
F10 0.03137 0.02588 -0.04065
F11 -0.00425 -0.00467 -0.01037
F12 -0.15541 0.03700 0.27022
F13 -0.01256 0.00157 0.01381
F14 0.00039 -0.00010 0.00002
F15 -0.00271 0.00269 0.00237
F16 -0.00098 0.00007 0.00112
F17 -0.00491 -0.00360 -0.00509
F18 0.00069 0.00604 -0.00539
F19 0.00238 0.00197 0.00113
F20 0.00010 0.00080 -0.00288
F21 0.00026 0.00017 0.00080
F22 0.00048 0.00115 0.00096
F23 -0.00207 -0.00153 0.00104
F24 -0.00176 0.00091 0.00138
F25 0.00125 0.00143 -0.00111
F26 -0.00120 -0.00350 0.00157
F27 0.00095 0.00005 0.00052
F28 0.00227 -0.00251 -0.00409
F29 -0.00353 0.00273 -0.00476
F30 -0.00150 0.00265 0.00102
F31 -0.00275 0.00065 0.00187
F32 -0.00398 -0.00285 -0.00107
Na1 0.00060 -0.00401 -0.00422
Na2 0.00193 0.00005 0.00406
Sb1 0.00033 0.00272 0.00566
Sb2 -0.00032 -0.00414 -0.00700

F13 moved by 0.01500 -0.00003 0.00000
B1 0.00037 -0.00041 -0.00259
B2 -0.00215 0.00213 0.00006
B3 -0.01073 0.00161 0.00489
B4 -0.01725 -0.00873 -0.02859
B5 -0.00139 0.00540 0.00392
B6 0.00759 -0.00459 -0.00573
B7 0.00324 -0.00239 -0.00217
B8 0.00351 0.00533 -0.00742
F1 -0.00063 -0.00323 -0.00290
F2 0.00170 0.00017 -0.00033
F3 0.01920 0.04170 0.03135
F4 0.01161 -0.00595 -0.01173
F5 -0.00009 0.00261 -0.00057
F6 0.00030 -0.00108 -0.00091
F7 0.00007 -0.00113 0.00085
F8 -0.00006 -0.00023 0.00372
F9 0.01909 -0.00177 0.00720
F10 0.03409 -0.02248 0.04940
F11 0.00093 -0.00193 0.00171
F12 0.08778 0.00567 -0.01436
F13 -0.17714 0.02046 -0.05594
F14 0.00272 -0.00082 -0.00071
F15 -0.00790 0.00447 0.01194
F16 -0.00362 -0.00191 0.00152
F17 -0.00303 -0.00145 -0.00024
F18 0.00072 0.00343 0.00018
F19 0.00258 0.00070 0.00450
F20 -0.00025 0.00062 -0.00072
F21 0.00150 -0.00169 -0.00167
F22 -0.00001 0.00055 -0.00034
F23 0.00888 -0.00559 -0.00279
F24 0.00081 -0.00026 -0.00224
F25 0.00033 -0.00017 0.00036
F26 0.00227 -0.00858 0.01350
F27 0.00049 0.00013 0.00002
F28 -0.00180 0.00014 0.00256
F29 -0.00211 0.00088 -0.00145
F30 -0.00220 0.00348 0.00133
F31 -0.00042 -0.00106 0.00141
F32 0.00346 0.00020 0.00084
Na1 -0.00553 0.00218 0.00268
Na2 -0.00031 0.00135 -0.00471
Sb1 -0.00006 -0.00266 -0.00419
Sb2 0.02348 -0.02514 0.00833

F13 moved by -0.01500 0.00003 0.00000
B1 -0.00383 0.00285 0.00460
B2 0.00286 -0.00482 -0.00291
B3 0.00897 0.00288 -0.00609
B4 0.00876 0.01020 0.02787
B5 0.00310 -0.00989 -0.00268
B6 -0.00949 0.00514 0.00250
B7 0.00026 -0.00004 0.00014
B8 -0.00166 -0.00589 0.01073
F1 0.00200 0.00154 0.00234
F2 -0.00189 0.00258 0.00009
F3 -0.02035 -0.04040 -0.03109
F4 -0.01023 0.00406 0.01216
F5 0.00110 0.00213 -0.00251
F6 -0.00072 -0.00146 0.00070
F7 0.00331 -0.00375 -0.00272
F8 0.00014 -0.00083 -0.00031
F9 -0.02000 0.00041 -0.00616
F10 -0.03426 0.02017 -0.05025
F11 0.00574 -0.00358 0.00598
F12 -0.08710 -0.00661 0.01146
F13 0.18387 -0.01647 0.05861
F14 -0.00111 0.00137 0.00104
F15 0.00573 -0.00149 -0.00840
F16 0.00258 -0.00285 0.00157
F17 -0.00210 -0.00433 -0.00404
F18 0.00253 0.00432 -0.00421
F19 0.00255 0.00504 -0.00025
F20 0.00017 0.00045 -0.00268
F21 0.00116 0.00512 0.00048
F22 0.00042 0.00199 0.00053
F23 -0.01057 0.00507 0.00245
F24 -0.00194 0.00194 0.00153
F25 0.00137 0.00131 -0.00102
F26 -0.00552 0.00084 -0.00952
F27 0.00112 0.00004 0.00064
F28 0.00388 -0.00307 -0.00621
F29 -0.00453 0.00463 -0.00624
F30 -0.00120 0.00142 0.00054
F31 -0.00358 0.00165 0.00195
F32 -0.00609 -0.00362 0.00034
Na1 0.00367 -0.00338 -0.00305
Na2 0.00218 -0.00026 0.00503
Sb1 -0.00090 0.00442 0.00628
Sb2 -0.02039 0.02112 -0.00925

F13 moved by 0.00550 0.01395 0.00002
B1 -0.00147 0.00240 0.00061
B2 -0.00031 -0.00394 -0.00135
B3 -0.00351 0.00306 0.00015
B4 0.02673 0.05593 0.00662
B5 0.00305 -0.01083 0.00077
B6 -0.00036 0.00120 -0.00501
B7 0.00139 -0.00501 -0.00164
B8 -0.00030 -0.00346 0.00480
F1 0.00080 0.00050 0.00036
F2 0.00035 0.00197 -0.00036
F3 0.03552 0.03285 0.03695
F4 0.00197 -0.00290 -0.00055
F5 0.00027 0.00183 -0.00128
F6 -0.00007 -0.00139 -0.00024
F7 0.00164 -0.00290 -0.00101
F8 0.00009 -0.00070 0.00199
F9 0.00922 -0.01051 0.00523
F10 -0.01166 -0.00864 -0.00763
F11 0.00284 -0.00319 0.00500
F12 0.03011 -0.00883 -0.00459
F13 -0.04918 -0.13334 -0.01177
F14 0.00143 -0.00034 0.00020
F15 -0.00140 -0.00139 0.00387
F16 -0.00049 -0.00138 0.00135
F17 -0.00239 -0.00283 -0.00147
F18 0.00152 0.00310 -0.00088
F19 0.00278 0.00414 0.00148
F20 -0.00004 0.00102 -0.00150
F21 0.00079 0.00392 -0.00052
F22 -0.00027 0.00256 -0.00035
F23 -0.00621 0.00427 0.00098
F24 -0.00110 0.00322 -0.00039
F25 0.00171 0.00184 -0.00059
F26 -0.00388 -0.00162 -0.00441
F27 0.00075 0.00126 -0.00018
F28 0.00154 -0.00137 -0.00238
F29 -0.00380 0.00376 -0.00470
F30 -0.00149 0.00404 0.00163
F31 -0.00202 0.00067 0.00158
F32 -0.00041 -0.00192 0.00078
Na1 -0.00130 -0.00049 -0.00007
Na2 0.00121 0.00056 0.00041
Sb1 -0.00206 -0.00357 0.00058
Sb2 -0.03198 0.07639 -0.02252

F13 moved by -0.00550 -0.01395 -0.00002
B1 -0.00201 0.00004 0.00140
B2 0.00097 0.00126 -0.00152
B3 0.00180 0.00139 -0.00141
B4 -0.03028 -0.05332 -0.00526
B5 -0.00128 0.00627 0.00045
B6 -0.00152 -0.00063 0.00173
B7 0.00207 0.00250 -0.00041
B8 0.00216 0.00292 -0.00148
F1 0.00058 -0.00216 -0.00091
F2 -0.00051 0.00076 0.00014
F3 -0.03812 -0.03209 -0.03779
F4 -0.00091 0.00123 0.00132
F5 0.00075 0.00292 -0.00181
F6 -0.00035 -0.00115 0.00005
F7 0.00175 -0.00199 -0.00086
F8 -0.00001 -0.00036 0.00140
F9 -0.01070 0.00938 -0.00451
F10 0.01220 0.00566 0.00822
F11 0.00381 -0.00233 0.00269
F12 -0.02616 0.00853 0.00123
F13 0.04954 0.13435 0.01296
F14 0.00015 0.00093 0.00014
F15 -0.00070 0.00431 -0.00032
F16 -0.00050 -0.00335 0.00173
F17 -0.00274 -0.00294 -0.00281
F18 0.00172 0.00465 -0.00316
F19 0.00235 0.00160 0.00276
F20 -0.00004 0.00006 -0.00189
F21 0.00184 -0.00048 -0.00067
F22 0.00069 0.00001 0.00055
F23 0.00459 -0.00481 -0.00133
F24 -0.00003 -0.00151 -0.00035
F25 -0.00003 -0.00072 -0.00007
F26 0.00064 -0.00614 0.00843
F27 0.00090 -0.00107 0.00083
F28 0.00054 -0.00157 -0.00128
F29 -0.00283 0.00175 -0.00298
F30 -0.00188 0.00088 0.00026
F31 -0.00197 -0.00009 0.00178
F32 -0.00223 -0.00149 0.00041
Na1 -0.00055 -0.00064 -0.00026
Na2 0.00066 0.00054 -0.00012
Sb1 0.00110 0.00533 0.00157
Sb2 0.03461 -0.07844 0.02111

F13 moved by 0.00382 0.00311 0.01417
B1 -0.00044 -0.00044 -0.00419
B2 -0.00128 0.00050 0.00067
B3 -0.00447 0.00087 -0.00115
B4 -0.02781 0.00710 0.02651
B5 -0.00105 0.00203 0.00450
B6 0.00684 -0.00419 -0.01183
B7 0.00254 -0.00201 -0.00251
B8 0.00208 0.00216 -0.00398
F1 -0.00039 -0.00247 -0.00248
F2 0.00094 0.00107 -0.00115
F3 0.03838 0.04771 0.03009
F4 -0.00331 0.00262 -0.00052
F5 0.00014 0.00255 -0.00035
F6 0.00038 -0.00109 0.00071
F7 0.00051 -0.00121 0.00109
F8 -0.00014 -0.00028 0.00430
F9 0.01212 -0.00248 0.00422
F10 0.04462 -0.02493 0.04137
F11 0.00112 -0.00206 0.00512
F12 0.01957 -0.00134 -0.01752
F13 -0.09434 -0.01710 -0.11553
F14 0.00114 0.00083 0.00018
F15 -0.00021 -0.00232 0.02442
F16 -0.00181 -0.00253 0.00145
F17 -0.00238 -0.00087 0.00100
F18 0.00056 0.00234 0.00192
F19 0.00269 0.00216 0.00373
F20 -0.00020 0.00056 -0.00047
F21 0.00137 0.00005 -0.00175
F22 -0.00001 0.00107 -0.00050
F23 0.00587 -0.00412 -0.00214
F24 0.00090 0.00023 -0.00254
F25 0.00062 0.00007 0.00031
F26 -0.00045 -0.00611 0.00683
F27 0.00045 -0.00005 -0.00008
F28 -0.00089 -0.00026 0.00169
F29 -0.00263 0.00192 -0.00227
F30 -0.00181 0.00329 0.00126
F31 -0.00068 -0.00074 0.00134
F32 0.00115 -0.00068 0.00135
Na1 -0.00270 -0.00008 0.00129
Na2 -0.00010 0.00110 -0.00438
Sb1 -0.00089 -0.00219 -0.00473
Sb2 0.00402 -0.00072 0.01468

F13 moved by -0.00382 -0.00311 -0.01417
B1 -0.00305 0.00289 0.00621
B2 0.00198 -0.00314 -0.00356
B3 0.00280 0.00358 -0.00013
B4 0.02279 -0.00519 -0.02603
B5 0.00281 -0.00655 -0.00327
B6 -0.00856 0.00464 0.00847
B7 0.00094 -0.00046 0.00049
B8 -0.00025 -0.00274 0.00737
F1 0.00178 0.00076 0.00192
F2 -0.00111 0.00164 0.00095
F3 -0.04094 -0.04742 -0.03011
F4 0.00450 -0.00431 0.00126
F5 0.00089 0.00220 -0.00274
F6 -0.00080 -0.00145 -0.00089
F7 0.00288 -0.00368 -0.00296
F8 0.00022 -0.00079 -0.00091
F9 -0.01343 0.00122 -0.00351
F10 -0.04584 0.02306 -0.04215
F11 0.00548 -0.00343 0.00259
F12 -0.01491 0.00081 0.01428
F13 0.09813 0.01854 0.11757
F14 0.00044 -0.00025 0.00016
F15 -0.00175 0.00501 -0.01980
F16 0.00080 -0.00222 0.00163
F17 -0.00276 -0.00487 -0.00525
F18 0.00265 0.00541 -0.00592
F19 0.00244 0.00360 0.00050
F20 0.00012 0.00051 -0.00294
F21 0.00128 0.00338 0.00057
F22 0.00042 0.00149 0.00068
F23 -0.00753 0.00360 0.00180
F24 -0.00205 0.00145 0.00184
F25 0.00108 0.00106 -0.00097
F26 -0.00284 -0.00159 -0.00295
F27 0.00118 0.00021 0.00075
F28 0.00299 -0.00269 -0.00537
F29 -0.00401 0.00361 -0.00543
F30 -0.00157 0.00161 0.00061
F31 -0.00333 0.00133 0.00203
F32 -0.00381 -0.00273 -0.00016
Na1 0.00085 -0.00105 -0.00161
Na2 0.00198 -0.00002 0.00470
Sb1 -0.00008 0.00400 0.00684
Sb2 -0.00277 -0.00105 -0.01659

F14 moved by 0.01500 -0.00003 0.00000
B1 -0.01571 -0.00201 -0.00331
B2 -0.00840 -0.00474 -0.00462
B3 0.07522 -0.02214 -0.00345
B4 -0.00265 0.00038 -0.00026
B5 0.00482 -0.00391 -0.00213
B6 -0.00107 -0.00227 0.00159
B7 0.00127 -0.00134 -0.00051
B8 -0.00459 0.00220 0.00664
F1 0.00369 0.00148 0.00064
F2 0.00105 0.00110 0.00122
F3 0.00016 0.00230 0.00127
F4 0.02549 -0.04898 -0.02986
F5 0.00763 0.00696 -0.00258
F6 0.01394 -0.03262 0.02894
F7 0.00477 -0.00363 -0.00101
F8 0.00166 -0.00009 0.00358
F9 -0.00117 -0.00087 -0.00073
F10 0.00047 -0.00165 0.00066
F11 0.00264 -0.00214 0.00337
F12 0.00212 -0.00015 -0.00132
F13 0.00111 -0.00015 -0.00047
F14 -0.11853 0.07442 0.00367
F15 0.00040 0.00053 -0.00056
F16 0.00004 -0.00194 0.00122
F17 -0.00270 -0.00232 -0.00295
F18 0.00146 0.00558 -0.00683
F19 0.00270 0.00158 0.00043
F20 -0.00001 0.00043 -0.00212
F21 0.00040 0.00178 -0.00050
F22 0.00012 0.00148 0.00060
F23 -0.00292 0.00109 0.00155
F24 -0.00062 -0.00030 0.00369
F25 -0.00058 -0.00299 -0.00103
F26 -0.00124 -0.00280 -0.00025
F27 0.01065 -0.00971 0.00702
F28 0.00695 -0.00820 -0.01189
F29 -0.00227 0.00195 -0.00399
F30 -0.00146 0.00220 0.00091
F31 0.00134 0.00373 0.00135
F32 -0.00937 0.03287 0.00001
Na1 -0.00064 -0.00012 -0.00057
Na2 0.00101 0.00084 0.00043
Sb1 0.00506 0.01445 0.00087
Sb2 -0.00224 -0.00230 0.01120

F14 moved by -0.01500 0.00003 0.00000
B1 0.01196 0.00430 0.00529
B2 0.00891 0.00214 0.00166
B3 -0.07670 0.02742 0.00202
B4 0.00199 0.00225 0.00315
B5 -0.00302 -0.00065 0.00333
B6 -0.00078 0.00275 -0.00488
B7 0.00221 -0.00110 -0.00151
B8 0.00631 -0.00266 -0.00324
F1 -0.00231 -0.00320 -0.00116
F2 -0.00119 0.00159 -0.00140
F3 -0.00155 -0.00056 -0.00070
F4 -0.02428 0.04816 0.03102
F5 -0.00652 -0.00208 -0.00058
F6 -0.01384 0.03032 -0.02922
F7 -0.00133 -0.00126 -0.00087
F8 -0.00155 -0.00096 -0.00016
F9 -0.00052 -0.00026 0.00139
F10 -0.00031 -0.00108 -0.00046
F11 0.00400 -0.00336 0.00431
F12 0.00186 -0.00043 -0.00205
F13 -0.00273 -0.00002 -0.00019
F14 0.11891 -0.07485 -0.00322
F15 -0.00247 0.00239 0.00418
F16 -0.00106 -0.00281 0.00186
F17 -0.00245 -0.00342 -0.00131
F18 0.00174 0.00221 0.00275
F19 0.00244 0.00413 0.00378
F20 -0.00007 0.00064 -0.00128
F21 0.00224 0.00165 -0.00068
F22 0.00029 0.00108 -0.00041
F23 0.00129 -0.00161 -0.00198
F24 -0.00049 0.00194 -0.00429
F25 0.00224 0.00404 0.00035
F26 -0.00198 -0.00494 0.00423
F27 -0.00879 0.00961 -0.00619
F28 -0.00474 0.00509 0.00797
F29 -0.00433 0.00352 -0.00368
F30 -0.00192 0.00268 0.00096
F31 -0.00532 -0.00321 0.00200
F32 0.00632 -0.03656 0.00124
Na1 -0.00120 -0.00101 0.00023
Na2 0.00090 0.00030 -0.00015
Sb1 -0.00529 -0.01273 0.00102
Sb2 0.00315 0.00053 -0.01317

F14 moved by 0.00550 0.01395 0.00002
B1 0.01158 0.00846 0.00385
B2 -0.00229 -0.00685 0.00308
B3 -0.01893 0.26183 -0.00872
B4 -0.00183 0.00145 -0.00005
B5 0.00062 -0.00063 0.00820
B6 0.00042 0.00491 -0.00264
B7 0.00286 -0.00124 -0.00091
B8 0.00344 -0.00217 0.00016
F1 0.00171 -0.00040 -0.00144
F2 0.00000 0.00429 -0.00142
F3 -0.00044 -0.00063 0.00012
F4 -0.03052 0.01734 0.02121
F5 -0.00227 -0.00229 0.00008
F6 -0.02959 0.01430 -0.02709
F7 -0.00123 -0.00179 -0.00100
F8 -0.00174 -0.00131 -0.00040
F9 -0.00106 -0.00087 0.00112
F10 0.00126 -0.00032 0.00064
F11 0.00363 -0.00353 0.00399
F12 0.00226 -0.00024 -0.00122
F13 -0.00112 -0.00035 0.00048
F14 0.03004 -0.39372 0.02088
F15 -0.00192 0.00150 0.00299
F16 -0.00104 -0.00282 0.00172
F17 -0.00270 -0.00468 -0.00306
F18 0.00048 0.00040 0.00088
F19 0.00246 0.00340 0.00246
F20 -0.00013 0.00083 -0.00152
F21 0.00164 0.00222 -0.00227
F22 -0.00041 0.00112 -0.00128
F23 -0.00032 -0.00354 -0.00093
F24 -0.00262 0.00190 -0.00454
F25 -0.00673 0.00911 0.00304
F26 -0.00154 -0.00420 0.00296
F27 -0.00064 0.00311 -0.00119
F28 -0.00130 0.00073 0.00158
F29 -0.00395 0.00399 -0.00428
F30 -0.00207 0.00282 0.00086
F31 0.00316 0.00665 0.00057
F32 0.02304 0.08829 -0.00342
Na1 -0.00123 -0.00136 0.00021
Na2 -0.00212 -0.00386 0.00162
Sb1 0.02981 -0.00525 -0.00698
Sb2 0.00134 0.00334 -0.00834

F14 moved by -0.00550 -0.01395 -0.00002
B1 -0.01506 -0.00598 -0.00184
B2 0.00315 0.00418 -0.00599
B3 0.00920 -0.23440 0.00613
B4 0.00110 0.00125 0.00288
B5 0.00107 -0.00392 -0.00700
B6 -0.00226 -0.00432 -0.00068
B7 0.00062 -0.00121 -0.00111
B8 -0.00151 0.00160 0.00312
F1 -0.00038 -0.00129 0.00088
F2 -0.00020 -0.00155 0.00123
F3 -0.00093 0.00230 0.00044
F4 0.03128 -0.01925 -0.02038
F5 0.00325 0.00701 -0.00315
F6 0.02884 -0.01702 0.02669
F7 0.00463 -0.00312 -0.00087
F8 0.00182 0.00024 0.00379
F9 -0.00064 -0.00027 -0.00046
F10 -0.00106 -0.00242 -0.00040
F11 0.00302 -0.00199 0.00371
F12 0.00174 -0.00035 -0.00213
F13 -0.00049 0.00016 -0.00113
F14 -0.02043 0.36888 -0.01887
F15 -0.00016 0.00143 0.00067
F16 0.00002 -0.00192 0.00136
F17 -0.00244 -0.00111 -0.00122
F18 0.00271 0.00735 -0.00482
F19 0.00267 0.00235 0.00181
F20 0.00005 0.00024 -0.00189
F21 0.00103 0.00120 0.00112
F22 0.00083 0.00144 0.00147
F23 -0.00128 0.00299 0.00048
F24 0.00154 -0.00020 0.00385
F25 0.00868 -0.00830 -0.00385
F26 -0.00170 -0.00356 0.00108
F27 0.00214 -0.00282 0.00177
F28 0.00333 -0.00359 -0.00514
F29 -0.00271 0.00153 -0.00342
F30 -0.00132 0.00207 0.00101
F31 -0.00739 -0.00627 0.00281
F32 -0.02470 -0.08796 0.00449
Na1 -0.00061 0.00022 -0.00056
Na2 0.00395 0.00495 -0.00127
Sb1 -0.03095 0.00648 0.00911
Sb2 -0.00040 -0.00509 0.00624

F14 moved by 0.00382 0.00311 0.01417
B1 -0.01154 0.00085 -0.00155
B2 0.00023 -0.00161 0.00178
B3 0.01062 0.03630 0.05720
B4 -0.00057 0.00068 0.00165
B5 -0.00103 0.00401 -0.00165
B6 0.00252 0.00345 -0.00591
B7 0.00073 -0.00095 -0.00322
B8 0.00116 0.00037 -0.00015
F1 0.00032 -0.00143 -0.00111
F2 -0.00013 0.00206 -0.00094
F3 -0.00054 0.00050 -0.00017
F4 -0.02557 0.02567 0.00389
F5 0.00260 0.00302 -0.00150
F6 0.02281 -0.03877 0.02006
F7 0.00423 -0.00378 -0.00177
F8 0.00116 -0.00050 0.00379
F9 -0.00087 -0.00012 0.00113
F10 0.00025 -0.00095 -0.00036
F11 0.00321 -0.00333 0.00498
F12 0.00216 -0.00003 -0.00144
F13 -0.00137 0.00020 -0.00002
F14 -0.01061 -0.05206 -0.08392
F15 -0.00320 0.00260 0.00485
F16 -0.00062 -0.00263 0.00217
F17 -0.00307 -0.00356 -0.00209
F18 -0.00423 0.00297 0.00630
F19 0.00257 0.00261 0.00270
F20 0.00002 0.00051 -0.00057
F21 0.00096 0.00050 -0.00024
F22 0.00153 0.00046 0.00162
F23 0.00065 -0.00218 0.01285
F24 0.00238 -0.00138 -0.00042
F25 -0.00204 0.00332 -0.00019
F26 -0.00155 -0.00434 0.00344
F27 -0.00029 0.00123 -0.00064
F28 0.00099 -0.00163 -0.00189
F29 -0.00326 0.00251 -0.00345
F30 -0.00148 0.00237 0.00135
F31 -0.00031 0.00224 0.00020
F32 0.00312 0.02394 -0.01619
Na1 -0.00093 -0.00054 -0.00132
Na2 0.00005 -0.00023 0.00101
Sb1 0.00483 -0.00038 0.00791
Sb2 0.00413 -0.00202 -0.00820

F14 moved by -0.00382 -0.00311 -0.01417
B1 0.00796 0.00156 0.00354
B2 0.00050 -0.00100 -0.00467
B3 -0.01206 -0.03402 -0.05873
B4 -0.00012 0.00195 0.00124
B5 0.00275 -0.00840 0.00290
B6 -0.00441 -0.00300 0.00265
B7 0.00272 -0.00149 0.00119
B8 0.00070 -0.00089 0.00344
F1 0.00105 -0.00028 0.00054
F2 -0.00005 0.00064 0.00073
F3 -0.00083 0.00121 0.00073
F4 0.02647 -0.02729 -0.00353
F5 -0.00158 0.00176 -0.00159
F6 -0.02345 0.03692 -0.02033
F7 -0.00083 -0.00111 -0.00010
F8 -0.00107 -0.00057 -0.00038
F9 -0.00083 -0.00101 -0.00048
F10 -0.00009 -0.00177 0.00056
F11 0.00343 -0.00216 0.00270
F12 0.00184 -0.00055 -0.00193
F13 -0.00025 -0.00037 -0.00064
F14 0.01263 0.05448 0.08482
F15 0.00116 0.00033 -0.00124
F16 -0.00039 -0.00212 0.00091
F17 -0.00205 -0.00219 -0.00217
F18 0.00766 0.00481 -0.01069
F19 0.00256 0.00313 0.00155
F20 -0.00010 0.00056 -0.00282
F21 0.00168 0.00291 -0.00094
F22 -0.00109 0.00207 -0.00141
F23 -0.00217 0.00160 -0.01257
F24 -0.00345 0.00299 -0.00024
F25 0.00380 -0.00228 -0.00049
F26 -0.00170 -0.00342 0.00059
F27 0.00191 -0.00106 0.00129
F28 0.00109 -0.00130 -0.00175
F29 -0.00338 0.00299 -0.00423
F30 -0.00189 0.00251 0.00051
F31 -0.00372 -0.00169 0.00318
F32 -0.00591 -0.02769 0.01706
Na1 -0.00091 -0.00060 0.00099
Na2 0.00184 0.00135 -0.00072
Sb1 -0.00624 0.00222 -0.00571
Sb2 -0.00316 0.00023 0.00621

F15 moved by 0.01500 -0.00003 0.00000
B1 -0.00256 0.00006 -0.00002
B2 0.00104 0.00113 0.00251
B3 -0.00681 0.00529 0.00857
B4 0.00447 0.00076 0.00161
B5 -0.00237 0.00405 -0.00018
B6 0.06422 -0.01322 -0.01349
B7 0.00252 -0.00340 -0.00416
B8 0.00331 0.00773 -0.00552
F1 -0.00038 -0.00432 -0.00314
F2 0.00004 0.00174 -0.00122
F3 -0.00209 0.00075 -0.00063
F4 0.00571 0.00003 -0.01022
F5 0.00044 0.00283 -0.00143
F6 0.00069 -0.00153 -0.00280
F7 0.00097 -0.00224 -0.00119
F8 0.00205 0.00031 0.00296
F9 0.01281 0.00090 -0.01169
F10 -0.00065 -0.00086 -0.00090
F11 0.05953 -0.04643 -0.00545
F12 0.00160 0.00019 0.00012
F13 -0.00760 0.00224 0.00190
F14 0.00223 -0.00122 -0.00220
F15 -0.16783 0.06029 0.09219
F16 -0.00016 0.00120 0.00372
F17 -0.01363 -0.01477 -0.01704
F18 0.03004 0.01755 -0.05795
F19 0.00220 0.00062 0.00313
F20 -0.00041 0.00068 0.00000
F21 0.00183 0.00005 -0.00018
F22 0.00138 0.00037 0.00154
F23 0.00502 -0.00507 -0.00075
F24 0.00095 0.00018 -0.00264
F25 0.00046 0.00133 -0.00127
F26 0.00449 -0.01506 0.00546
F27 -0.00203 0.00174 -0.00133
F28 -0.00101 -0.00182 0.00118
F29 -0.00211 0.00023 -0.00200
F30 -0.00245 0.00396 0.00195
F31 -0.00138 -0.00014 0.00030
F32 0.00039 -0.00167 -0.00121
Na1 -0.00576 -0.00046 -0.00335
Na2 0.00095 0.00196 0.00175
Sb1 0.00749 -0.00510 0.01083
Sb2 0.00242 -0.00092 0.01222

F15 moved by -0.01500 0.00003 0.00000
B1 -0.00089 0.00237 0.00199
B2 -0.00035 -0.00378 -0.00538
B3 0.00507 -0.00084 -0.00982
B4 -0.00524 0.00187 0.00126
B5 0.00408 -0.00854 0.00143
B6 -0.07155 0.01798 0.01630
B7 0.00095 0.00094 0.00212
B8 -0.00137 -0.00821 0.00874
F1 0.00175 0.00262 0.00258
F2 -0.00021 0.00099 0.00100
F3 0.00072 0.00097 0.00121
F4 -0.00459 -0.00172 0.01095
F5 0.00058 0.00193 -0.00165
F6 -0.00111 -0.00102 0.00262
F7 0.00241 -0.00264 -0.00068
F8 -0.00194 -0.00135 0.00048
F9 -0.01402 -0.00197 0.01180
F10 0.00083 -0.00186 0.00111
F11 -0.05447 0.04252 0.01349
F12 0.00242 -0.00078 -0.00349
F13 0.00603 -0.00239 -0.00241
F14 -0.00064 0.00180 0.00254
F15 0.17164 -0.06211 -0.09527
F16 -0.00088 -0.00599 -0.00065
F17 0.00883 0.00854 0.01219
F18 -0.02719 -0.01009 0.05520
F19 0.00291 0.00511 0.00112
F20 0.00033 0.00039 -0.00339
F21 0.00083 0.00338 -0.00101
F22 -0.00096 0.00218 -0.00135
F23 -0.00667 0.00453 0.00040
F24 -0.00207 0.00150 0.00192
F25 0.00124 -0.00020 0.00062
F26 -0.00745 0.00694 -0.00137
F27 0.00365 -0.00158 0.00198
F28 0.00306 -0.00109 -0.00482
F29 -0.00452 0.00526 -0.00566
F30 -0.00094 0.00093 -0.00007
F31 -0.00262 0.00072 0.00306
F32 -0.00302 -0.00175 0.00239
Na1 0.00392 -0.00070 0.00303
Na2 0.00092 -0.00084 -0.00143
Sb1 -0.00848 0.00686 -0.00875
Sb2 -0.00100 -0.00090 -0.01438

F15 moved by 0.00550 0.01395 0.00002
B1 -0.00419 0.00208 -0.00252
B2 0.00066 -0.00346 -0.00249
B3 0.00239 0.00278 -0.00520
B4 -0.00097 0.00256 0.00109
B5 0.00213 -0.00625 0.00150
B6 0.02198 0.04244 -0.00568
B7 0.00037 -0.00817 0.00211
B8 0.00268 -0.00367 0.00318
F1 0.00113 0.00126 0.00118
F2 -0.00015 0.00187 -0.00025
F3 -0.00030 0.00014 0.00056
F4 -0.00252 -0.00202 0.00663
F5 0.00070 0.00144 -0.00066
F6 0.00056 -0.00153 0.00198
F7 0.00254 -0.00230 -0.00017
F8 0.00110 -0.00033 0.00313
F9 0.00266 -0.00635 -0.00729
F10 0.00020 -0.00151 0.00052
F11 -0.02031 -0.00150 0.00571
F12 0.00221 -0.00081 -0.00218
F13 -0.00055 -0.00317 -0.00297
F14 0.00046 0.00011 0.00056
F15 -0.00658 -0.07770 -0.02171
F16 0.00310 0.00486 0.00229
F17 -0.01578 0.02332 0.04399
F18 0.01908 -0.00340 -0.02843
F19 0.00242 0.00386 0.00185
F20 0.00051 0.00192 -0.00310
F21 0.00122 0.00279 -0.00083
F22 0.00031 0.00249 -0.00079
F23 -0.00481 0.00254 0.00010
F24 -0.00104 0.00144 0.00017
F25 0.00081 0.00066 -0.00045
F26 -0.00422 -0.00170 0.00105
F27 0.00125 0.00021 0.00062
F28 -0.00004 0.00057 -0.00450
F29 -0.00440 0.00405 -0.00451
F30 -0.00168 0.00457 0.00065
F31 -0.00232 0.00071 0.00222
F32 -0.00284 -0.00226 0.00191
Na1 -0.00029 -0.00130 0.00128
Na2 0.00076 -0.00189 -0.00125
Sb1 0.00028 0.00272 0.00113
Sb2 0.00151 0.01791 0.00953

F15 moved by -0.00550 -0.01395 -0.00002
B1 0.00071 0.00037 0.00454
B2 0.00005 0.00084 -0.00034
B3 -0.00416 0.00170 0.00405
B4 0.00031 0.00007 0.00180
B5 -0.00042 0.00184 -0.00024
B6 -0.02364 -0.04180 0.00237
B7 0.00314 0.00579 -0.00422
B8 -0.00081 0.00318 0.00006
F1 0.00023 -0.00300 -0.00178
F2 -0.00003 0.00085 0.00003
F3 -0.00108 0.00157 0.00000
F4 0.00369 0.00035 -0.00601
F5 0.00032 0.00331 -0.00243
F6 -0.00097 -0.00101 -0.00220
F7 0.00084 -0.00260 -0.00171
F8 -0.00099 -0.00072 0.00028
F9 -0.00423 0.00528 0.00792
F10 -0.00003 -0.00120 -0.00032
F11 0.02721 -0.00445 0.00194
F12 0.00178 0.00023 -0.00117
F13 -0.00112 0.00302 0.00236
F14 0.00115 0.00045 -0.00025
F15 0.00424 0.08045 0.02430
F16 -0.00431 -0.00987 0.00071
F17 0.01030 -0.02889 -0.04739
F18 -0.01575 0.01146 0.02435
F19 0.00271 0.00186 0.00241
F20 -0.00059 -0.00086 -0.00026
F21 0.00143 0.00062 -0.00036
F22 0.00009 0.00004 0.00098
F23 0.00327 -0.00316 -0.00047
F24 -0.00007 0.00023 -0.00093
F25 0.00088 0.00049 -0.00022
F26 0.00103 -0.00609 0.00303
F27 0.00034 -0.00002 0.00003
F28 0.00213 -0.00353 0.00095
F29 -0.00223 0.00144 -0.00315
F30 -0.00169 0.00031 0.00122
F31 -0.00168 -0.00013 0.00112
F32 0.00020 -0.00116 -0.00074
Na1 -0.00160 0.00017 -0.00164
Na2 0.00111 0.00300 0.00157
Sb1 -0.00117 -0.00103 0.00110
Sb2 -0.00058 -0.01945 -0.01131

F15 moved by 0.00382 0.00311 0.01417
B1 -0.00564 0.00052 -0.00183
B2 -0.00078 -0.00472 -0.00765
B3 0.00730 -0.00081 -0.01323
B4 -0.01083 0.00072 -0.00465
B5 0.00555 -0.01041 0.00125
B6 0.01488 0.01232 0.04613
B7 0.00052 -0.00503 0.00715
B8 -0.00115 -0.00132 0.00944
F1 0.00209 0.00388 0.00384
F2 0.00006 0.00098 0.00152
F3 0.00149 0.00267 0.00303
F4 -0.00660 -0.00210 0.01460
F5 0.00146 0.00217 -0.00046
F6 0.00034 -0.00095 0.00405
F7 0.00310 -0.00207 0.00024
F8 0.00137 -0.00003 0.00160
F9 -0.00957 -0.00546 0.00145
F10 0.00209 -0.00290 0.00355
F11 -0.00653 -0.00163 -0.01052
F12 0.00330 -0.00077 -0.00229
F13 0.00755 -0.00198 0.01888
F14 -0.00125 0.00203 0.00302
F15 0.05828 -0.06479 -0.16938
F16 0.00245 0.00295 -0.00042
F17 -0.01870 0.05314 0.05757
F18 -0.03606 -0.01087 0.03487
F19 0.00217 0.00338 -0.00046
F20 0.00071 0.00154 -0.00563
F21 0.00055 0.00335 -0.00083
F22 -0.00093 0.00270 -0.00203
F23 -0.00996 0.00656 0.00068
F24 -0.00307 0.00176 0.00368
F25 0.00071 -0.00045 0.00081
F26 -0.00129 -0.00230 -0.00399
F27 0.00454 -0.00179 0.00299
F28 0.00327 -0.00498 -0.00134
F29 -0.00416 0.00413 -0.00541
F30 -0.00126 0.00278 -0.00062
F31 -0.00277 0.00087 0.00392
F32 -0.00400 -0.00201 0.00367
Na1 0.00090 -0.00026 0.00297
Na2 0.00074 -0.00285 -0.00307
Sb1 -0.00517 0.00793 -0.01526
Sb2 0.00433 0.01407 0.01815

F15 moved by -0.00382 -0.00311 -0.01417
B1 0.00216 0.00193 0.00395
B2 0.00149 0.00213 0.00483
B3 -0.00911 0.00531 0.01218
B4 0.01035 0.00195 0.00754
B5 -0.00390 0.00610 -0.00006
B6 -0.02057 -0.00927 -0.04547
B7 0.00295 0.00262 -0.00924
B8 0.00303 0.00078 -0.00616
F1 -0.00075 -0.00566 -0.00446
F2 -0.00024 0.00174 -0.00174
F3 -0.00290 -0.00098 -0.00249
F4 0.00782 0.00045 -0.01411
F5 -0.00043 0.00259 -0.00265
F6 -0.00077 -0.00160 -0.00432
F7 0.00029 -0.00283 -0.00214
F8 -0.00126 -0.00103 0.00176
F9 0.00805 0.00449 -0.00072
F10 -0.00196 0.00020 -0.00339
F11 0.01415 -0.00453 0.01798
F12 0.00066 0.00021 -0.00102
F13 -0.00942 0.00199 -0.02043
F14 0.00287 -0.00148 -0.00273
F15 -0.05738 0.06529 0.17090
F16 -0.00354 -0.00781 0.00353
F17 0.01287 -0.05708 -0.06034
F18 0.03871 0.01849 -0.03915
F19 0.00296 0.00234 0.00474
F20 -0.00079 -0.00048 0.00226
F21 0.00211 0.00003 -0.00035
F22 0.00137 -0.00018 0.00227
F23 0.00854 -0.00725 -0.00104
F24 0.00198 -0.00010 -0.00444
F25 0.00099 0.00159 -0.00149
F26 -0.00200 -0.00541 0.00810
F27 -0.00295 0.00197 -0.00236
F28 -0.00119 0.00200 -0.00232
F29 -0.00248 0.00137 -0.00227
F30 -0.00213 0.00210 0.00251
F31 -0.00122 -0.00030 -0.00058
F32 0.00137 -0.00140 -0.00251
Na1 -0.00280 -0.00087 -0.00338
Na2 0.00113 0.00394 0.00341
Sb1 0.00427 -0.00621 0.01754
Sb2 -0.00233 -0.01719 -0.02217

F17 moved by 0.01500 -0.00003 0.00000
B1 -0.01526 0.00389 0.00028
B2 0.00025 -0.00080 -0.00205
B3 -0.00276 0.00282 0.00081
B4 0.00134 0.00092 -0.00254
B5 0.00182 -0.00172 0.00023
B6 0.13673 0.07511 0.07467
B7 0.00223 -0.00421 0.00214
B8 0.00029 0.00120 0.00179
F1 0.00073 -0.00101 -0.00010
F2 0.00004 0.00110 0.00021
F3 -0.00104 0.00128 0.00123
F4 0.00109 -0.00097 0.00019
F5 0.00382 0.00063 -0.00005
F6 0.00365 -0.00150 0.00038
F7 0.01288 -0.00073 0.00335
F8 0.00527 -0.00087 0.00014
F9 -0.00077 -0.00070 0.00023
F10 -0.00015 -0.00164 0.00152
F11 0.04465 0.00851 0.05617
F12 0.00133 0.00031 0.00086
F13 -0.00127 0.00028 -0.00007
F14 0.00067 0.00020 -0.00032
F15 -0.01238 -0.00789 -0.00953
F16 -0.00051 -0.00110 0.00111
F17 -0.19845 -0.13512 -0.12385
F18 0.01570 0.05533 -0.00240
F19 0.00294 0.00237 0.00191
F20 0.00057 0.00355 -0.00386
F21 0.00097 0.00117 -0.00025
F22 -0.00056 0.00118 -0.00027
F23 -0.00068 -0.00045 -0.00017
F24 -0.00092 0.00083 0.00011
F25 0.00018 0.00079 -0.00116
F26 -0.00159 -0.00428 0.00205
F27 0.00083 0.00031 0.00041
F28 0.00069 -0.00148 -0.00215
F29 -0.00301 0.00183 -0.00388
F30 -0.00165 0.00308 0.00038
F31 -0.00208 0.00028 0.00190
F32 -0.00071 -0.00225 -0.00155
Na1 -0.00431 0.00050 -0.00111
Na2 0.00268 -0.00199 -0.00080
Sb1 0.00625 0.00201 0.00480
Sb2 0.00050 -0.00083 -0.00082

F17 moved by -0.01500 0.00003 0.00000
B1 0.01161 -0.00141 0.00169
B2 0.00045 -0.00184 -0.00084
B3 0.00098 0.00162 -0.00208
B4 -0.00206 0.00172 0.00539
B5 -0.00010 -0.00275 0.00100
B6 -0.14126 -0.08107 -0.08428
B7 0.00126 0.00175 -0.00415
B8 0.00155 -0.00173 0.00151
F1 0.00064 -0.00070 -0.00046
F2 -0.00022 0.00163 -0.00042
F3 -0.00034 0.00043 -0.00065
F4 0.00003 -0.00073 0.00057
F5 -0.00270 0.00406 -0.00298
F6 -0.00403 -0.00105 -0.00053
F7 -0.00911 -0.00403 -0.00500
F8 -0.00502 -0.00020 0.00321
F9 -0.00094 -0.00045 0.00043
F10 0.00032 -0.00108 -0.00129
F11 -0.03886 -0.01434 -0.05014
F12 0.00266 -0.00090 -0.00423
F13 -0.00033 -0.00047 -0.00056
F14 0.00093 0.00037 0.00065
F15 0.01007 0.01136 0.01383
F16 -0.00050 -0.00363 0.00196
F17 0.19629 0.13647 0.12687
F18 -0.01233 -0.04843 -0.00171
F19 0.00220 0.00338 0.00234
F20 -0.00066 -0.00245 0.00044
F21 0.00168 0.00225 -0.00093
F22 0.00098 0.00136 0.00046
F23 -0.00093 -0.00011 -0.00019
F24 -0.00021 0.00086 -0.00083
F25 0.00152 0.00035 0.00050
F26 -0.00166 -0.00347 0.00197
F27 0.00079 -0.00013 0.00025
F28 0.00139 -0.00145 -0.00150
F29 -0.00362 0.00367 -0.00380
F30 -0.00174 0.00182 0.00148
F31 -0.00192 0.00030 0.00147
F32 -0.00191 -0.00115 0.00275
Na1 0.00247 -0.00165 0.00079
Na2 -0.00076 0.00300 0.00108
Sb1 -0.00715 -0.00026 -0.00270
Sb2 0.00055 -0.00096 -0.00141

F17 moved by 0.00550 0.01395 0.00002
B1 -0.01161 0.00935 0.00176
B2 0.00241 -0.00211 -0.00234
B3 0.00176 0.00719 -0.00207
B4 -0.00131 0.00213 -0.00335
B5 0.00159 -0.00318 0.00306
B6 0.12633 0.17833 0.10271
B7 0.00017 -0.00694 0.00690
B8 0.00524 -0.00505 0.00375
F1 0.00045 -0.00014 0.00019
F2 -0.00035 0.00148 0.00004
F3 -0.00056 0.00048 0.00122
F4 -0.00074 -0.00160 0.00282
F5 0.00069 -0.00048 -0.00102
F6 0.00186 -0.00256 0.00059
F7 0.01265 -0.00311 0.00240
F8 0.00301 -0.00182 0.00015
F9 -0.00198 -0.00142 0.00059
F10 0.00052 -0.00202 0.00245
F11 0.02050 -0.01367 0.02531
F12 0.00178 -0.00021 0.00001
F13 0.00035 -0.00043 0.00148
F14 0.00126 -0.00172 -0.00038
F15 -0.01586 0.02832 0.04789
F16 0.00045 0.00086 0.00018
F17 -0.19555 -0.28385 -0.18257
F18 0.05004 0.08025 0.00001
F19 0.00223 0.00351 0.00153
F20 0.00297 0.00690 -0.00689
F21 0.00112 0.00174 -0.00079
F22 -0.00080 0.00177 -0.00186
F23 -0.00194 0.00066 -0.00033
F24 0.00011 0.00118 -0.00206
F25 0.00174 0.00300 -0.00076
F26 -0.00227 -0.00222 0.00090
F27 -0.00120 0.00224 -0.00026
F28 -0.00118 0.00036 -0.00126
F29 -0.00679 0.00580 -0.00562
F30 -0.00119 0.00296 -0.00045
F31 -0.00287 0.00099 0.00274
F32 -0.00429 -0.00396 0.00250
Na1 -0.00258 0.00043 -0.00015
Na2 0.00116 0.00337 0.00135
Sb1 0.00631 -0.00263 0.01027
Sb2 0.00641 -0.00420 -0.01064

F17 moved by -0.00550 -0.01395 -0.00002
B1 0.00810 -0.00676 0.00030
B2 -0.00170 -0.00053 -0.00055
B3 -0.00353 -0.00276 0.00087
B4 0.00063 0.00053 0.00619
B5 0.00016 -0.00128 -0.00179
B6 -0.14014 -0.18981 -0.12110
B7 0.00329 0.00449 -0.00875
B8 -0.00335 0.00448 -0.00042
F1 0.00092 -0.00156 -0.00076
F2 0.00017 0.00124 -0.00024
F3 -0.00082 0.00123 -0.00065
F4 0.00187 -0.00009 -0.00210
F5 0.00029 0.00521 -0.00209
F6 -0.00224 0.00001 -0.00078
F7 -0.00899 -0.00181 -0.00416
F8 -0.00292 0.00072 0.00322
F9 0.00029 0.00029 0.00007
F10 -0.00035 -0.00071 -0.00221
F11 -0.01335 0.00860 -0.01732
F12 0.00221 -0.00037 -0.00334
F13 -0.00198 0.00025 -0.00213
F14 0.00034 0.00231 0.00072
F15 0.01401 -0.02538 -0.04482
F16 -0.00145 -0.00558 0.00286
F17 0.20369 0.29193 0.19339
F18 -0.04913 -0.07562 -0.00430
F19 0.00290 0.00222 0.00271
F20 -0.00295 -0.00565 0.00335
F21 0.00152 0.00167 -0.00040
F22 0.00120 0.00078 0.00202
F23 0.00034 -0.00122 -0.00003
F24 -0.00123 0.00050 0.00131
F25 0.00000 -0.00183 0.00014
F26 -0.00098 -0.00551 0.00312
F27 0.00281 -0.00206 0.00092
F28 0.00325 -0.00327 -0.00238
F29 0.00011 -0.00026 -0.00208
F30 -0.00218 0.00191 0.00229
F31 -0.00115 -0.00040 0.00064
F32 0.00168 0.00053 -0.00136
Na1 0.00071 -0.00155 -0.00020
Na2 0.00076 -0.00150 -0.00055
Sb1 -0.00737 0.00416 -0.00814
Sb2 -0.00543 0.00242 0.00851

F17 moved by 0.00382 0.00311 0.01417
B1 -0.01211 0.00631 0.00791
B2 -0.00004 -0.00222 -0.00519
B3 0.00710 0.00625 -0.00402
B4 -0.00177 0.00073 -0.00790
B5 0.00281 -0.00299 -0.00215
B6 0.12485 0.12440 0.17347
B7 0.00141 -0.00331 0.00413
B8 0.00202 -0.00204 0.00683
F1 0.00108 0.00039 0.00135
F2 0.00012 0.00099 0.00151
F3 -0.00023 0.00197 0.00280
F4 -0.00266 -0.00153 0.00544
F5 0.00276 0.00054 -0.00163
F6 0.00051 -0.00203 -0.00046
F7 0.01389 -0.00194 0.00118
F8 0.00243 -0.00113 -0.00285
F9 -0.00213 -0.00111 0.00111
F10 0.00070 -0.00232 0.00369
F11 0.06261 0.00683 0.04752
F12 0.00138 0.00034 0.00212
F13 0.00116 -0.00013 0.00277
F14 0.00011 -0.00082 0.00034
F15 -0.01974 0.05664 0.06070
F16 0.00026 -0.00016 0.00077
F17 -0.19229 -0.22540 -0.26685
F18 0.01270 0.02932 -0.01879
F19 0.00235 0.00241 0.00066
F20 0.00070 0.00217 -0.00565
F21 0.00081 0.00136 0.00025
F22 -0.00020 0.00121 0.00020
F23 -0.00260 0.00084 0.00059
F24 -0.00205 0.00094 0.00252
F25 -0.00029 -0.00001 -0.00130
F26 -0.00206 -0.00213 0.00026
F27 0.00261 -0.00094 0.00156
F28 0.00143 -0.00172 -0.00448
F29 -0.00514 0.00409 -0.00603
F30 -0.00165 0.00233 0.00021
F31 -0.00258 0.00086 0.00296
F32 -0.00818 -0.00285 0.00654
Na1 -0.00396 0.00104 -0.00167
Na2 0.00150 0.00198 0.00289
Sb1 0.00323 0.00736 0.00402
Sb2 0.00914 -0.00654 -0.01737

F17 moved by -0.00382 -0.00311 -0.01417
B1 0.00858 -0.00378 -0.00575
B2 0.00074 -0.00042 0.00231
B3 -0.00877 -0.00173 0.00284
B4 0.00106 0.00191 0.01073
B5 -0.00111 -0.00145 0.00333
B6 -0.14146 -0.14107 -0.19026
B7 0.00208 0.00093 -0.00625
B8 -0.00018 0.00154 -0.00356
F1 0.00029 -0.00210 -0.00192
F2 -0.00030 0.00174 -0.00171
F3 -0.00114 -0.00027 -0.00222
F4 0.00377 -0.00016 -0.00472
F5 -0.00172 0.00419 -0.00147
F6 -0.00092 -0.00052 0.00023
F7 -0.01015 -0.00289 -0.00298
F8 -0.00238 0.00006 0.00619
F9 0.00044 0.00000 -0.00044
F10 -0.00052 -0.00040 -0.00347
F11 -0.05796 -0.01262 -0.04096
F12 0.00261 -0.00092 -0.00548
F13 -0.00278 -0.00004 -0.00342
F14 0.00149 0.00137 -0.00001
F15 0.01822 -0.05545 -0.05853
F16 -0.00129 -0.00461 0.00234
F17 0.20270 0.23763 0.27760
F18 -0.00907 -0.02101 0.01510
F19 0.00278 0.00333 0.00360
F20 -0.00080 -0.00115 0.00228
F21 0.00184 0.00206 -0.00143
F22 0.00064 0.00132 0.00003
F23 0.00103 -0.00143 -0.00093
F24 0.00092 0.00074 -0.00323
F25 0.00197 0.00113 0.00062
F26 -0.00117 -0.00564 0.00379
F27 -0.00098 0.00109 -0.00090
F28 0.00065 -0.00122 0.00081
F29 -0.00148 0.00139 -0.00164
F30 -0.00174 0.00255 0.00167
F31 -0.00142 -0.00027 0.00040
F32 0.00539 -0.00056 -0.00524
Na1 0.00213 -0.00219 0.00133
Na2 0.00041 -0.00031 -0.00225
Sb1 -0.00413 -0.00556 -0.00178
Sb2 -0.00825 0.00478 0.01532

F18 moved by 0.01500 -0.00003 0.00000
B1 -0.00823 0.00212 0.00130
B2 -0.00315 -0.00116 -0.00164
B3 -0.00103 0.00630 0.00533
B4 0.00168 0.00022 0.00042
B5 0.00267 -0.00270 -0.00168
B6 0.09953 0.07242 -0.04280
B7 0.00179 -0.00372 -0.00304
B8 -0.00146 0.00164 0.00393
F1 0.00142 -0.00110 -0.00024
F2 0.00047 0.00112 0.00023
F3 -0.00076 0.00228 0.00119
F4 0.00187 -0.00128 -0.00213
F5 0.00216 0.00302 -0.00208
F6 0.00318 -0.00389 -0.00293
F7 0.00333 -0.00308 -0.00119
F8 0.00150 -0.00079 0.00165
F9 0.00065 -0.00033 -0.00034
F10 -0.00023 -0.00109 0.00004
F11 -0.00664 -0.02536 0.02274
F12 0.00137 0.00000 -0.00057
F13 -0.00172 0.00017 -0.00124
F14 0.00065 -0.00082 -0.00580
F15 0.02773 0.00915 -0.04767
F16 -0.00108 -0.00165 0.00246
F17 0.01136 0.04514 -0.00493
F18 -0.15324 -0.09985 0.05995
F19 0.00260 0.00215 0.00179
F20 0.00006 0.00212 -0.00102
F21 0.00085 0.00139 -0.00018
F22 0.00053 0.00133 0.00125
F23 -0.00044 -0.00035 -0.00018
F24 -0.00298 0.00033 0.00369
F25 -0.00232 0.00170 -0.00432
F26 -0.00075 -0.00424 0.00219
F27 0.00472 -0.00390 0.00142
F28 0.00713 -0.00677 -0.00192
F29 -0.00231 0.00218 -0.00391
F30 -0.00183 0.00320 0.00146
F31 -0.00082 0.00038 0.00090
F32 -0.00239 -0.00273 0.00015
Na1 -0.00220 0.00005 -0.00139
Na2 0.00084 -0.00141 -0.00028
Sb1 0.01856 0.00418 0.01334
Sb2 -0.00306 0.00358 0.00602

F18 moved by -0.01500 0.00003 0.00000
B1 0.00484 0.00029 0.00074
B2 0.00385 -0.00148 -0.00125
B3 -0.00071 -0.00190 -0.00661
B4 -0.00238 0.00242 0.00243
B5 -0.00093 -0.00174 0.00289
B6 -0.10178 -0.06903 0.03756
B7 0.00168 0.00130 0.00105
B8 0.00333 -0.00217 -0.00059
F1 -0.00005 -0.00061 -0.00033
F2 -0.00065 0.00160 -0.00043
F3 -0.00061 -0.00056 -0.00061
F4 -0.00077 -0.00040 0.00288
F5 -0.00117 0.00173 -0.00101
F6 -0.00367 0.00144 0.00281
F7 0.00004 -0.00180 -0.00068
F8 -0.00144 -0.00026 0.00173
F9 -0.00235 -0.00080 0.00100
F10 0.00040 -0.00163 0.00017
F11 0.01353 0.01951 -0.01477
F12 0.00263 -0.00057 -0.00278
F13 0.00009 -0.00034 0.00059
F14 0.00094 0.00143 0.00621
F15 -0.02947 -0.00593 0.05019
F16 0.00007 -0.00309 0.00062
F17 -0.01666 -0.05003 0.00060
F18 0.15617 0.10423 -0.06180
F19 0.00253 0.00357 0.00245
F20 -0.00013 -0.00107 -0.00239
F21 0.00179 0.00202 -0.00101
F22 -0.00011 0.00121 -0.00105
F23 -0.00116 -0.00023 -0.00017
F24 0.00184 0.00135 -0.00438
F25 0.00405 -0.00058 0.00364
F26 -0.00250 -0.00351 0.00183
F27 -0.00308 0.00405 -0.00076
F28 -0.00484 0.00362 -0.00171
F29 -0.00433 0.00332 -0.00378
F30 -0.00155 0.00168 0.00040
F31 -0.00318 0.00020 0.00247
F32 -0.00023 -0.00067 0.00104
Na1 0.00032 -0.00119 0.00105
Na2 0.00103 0.00254 0.00060
Sb1 -0.01943 -0.00261 -0.01069
Sb2 0.00405 -0.00535 -0.00817

F18 moved by 0.00550 0.01395 0.00002
B1 -0.00494 0.00466 -0.00225
B2 0.00223 -0.00178 0.00171
B3 -0.00154 0.00907 -0.00128
B4 0.00010 0.00251 0.00464
B5 -0.00144 -0.00212 0.00370
B6 0.08290 0.19229 -0.08965
B7 0.00066 -0.00611 -0.00383
B8 0.00549 -0.00383 -0.00381
F1 0.00006 -0.00150 -0.00139
F2 -0.00048 0.00224 -0.00149
F3 -0.00100 -0.00099 -0.00100
F4 0.00152 -0.00160 -0.00107
F5 0.00009 -0.00003 -0.00015
F6 -0.00047 -0.00202 0.00131
F7 0.00325 -0.00229 0.00004
F8 0.00056 -0.00106 0.00313
F9 -0.00007 -0.00096 -0.00061
F10 0.00014 -0.00059 -0.00083
F11 -0.01084 0.02602 -0.03371
F12 0.00218 -0.00095 -0.00336
F13 -0.00155 -0.00061 -0.00192
F14 0.00232 -0.00420 -0.00249
F15 0.02213 -0.00843 -0.03121
F16 -0.00075 -0.00110 0.00319
F17 0.05218 0.07504 -0.00444
F18 -0.15558 -0.29729 0.14388
F19 0.00220 0.00440 0.00344
F20 0.00093 0.00425 -0.00033
F21 0.00203 0.00236 -0.00142
F22 0.00092 0.00187 -0.00037
F23 0.00033 -0.00102 -0.00075
F24 0.00122 0.00084 -0.00377
F25 -0.00214 0.00690 -0.00947
F26 -0.00164 -0.00472 0.00359
F27 -0.00217 0.00266 -0.00121
F28 -0.00697 0.00287 0.00107
F29 -0.00500 0.00476 -0.00350
F30 -0.00192 0.00394 0.00134
F31 -0.00183 0.00062 0.00103
F32 -0.00242 -0.00307 0.00150
Na1 0.00112 -0.00152 0.00140
Na2 -0.00033 -0.00525 -0.00227
Sb1 0.02174 0.00000 0.02582
Sb2 -0.00319 0.00567 0.00677

F18 moved by -0.00550 -0.01395 -0.00002
B1 0.00137 -0.00217 0.00423
B2 -0.00144 -0.00087 -0.00457
B3 -0.00022 -0.00455 0.00008
B4 -0.00081 0.00017 -0.00176
B5 0.00314 -0.00233 -0.00239
B6 -0.07672 -0.17559 0.07227
B7 0.00282 0.00369 0.00193
B8 -0.00359 0.00328 0.00710
F1 0.00130 -0.00020 0.00081
F2 0.00029 0.00049 0.00127
F3 -0.00038 0.00266 0.00154
F4 -0.00039 -0.00009 0.00179
F5 0.00093 0.00476 -0.00292
F6 0.00008 -0.00054 -0.00149
F7 0.00018 -0.00262 -0.00190
F8 -0.00047 -0.00001 0.00027
F9 -0.00163 -0.00017 0.00127
F10 0.00003 -0.00215 0.00106
F11 0.01713 -0.03133 0.04069
F12 0.00182 0.00036 -0.00001
F13 -0.00007 0.00043 0.00127
F14 -0.00068 0.00479 0.00275
F15 -0.02437 0.01102 0.03491
F16 -0.00026 -0.00365 -0.00016
F17 -0.05500 -0.07769 0.00003
F18 0.14909 0.28660 -0.13310
F19 0.00293 0.00134 0.00081
F20 -0.00101 -0.00326 -0.00315
F21 0.00063 0.00106 0.00022
F22 -0.00052 0.00067 0.00052
F23 -0.00192 0.00044 0.00038
F24 -0.00229 0.00085 0.00294
F25 0.00393 -0.00602 0.00916
F26 -0.00160 -0.00303 0.00043
F27 0.00368 -0.00237 0.00183
F28 0.00908 -0.00576 -0.00469
F29 -0.00166 0.00075 -0.00418
F30 -0.00145 0.00093 0.00050
F31 -0.00220 -0.00003 0.00235
F32 -0.00023 -0.00037 -0.00031
Na1 -0.00296 0.00039 -0.00172
Na2 0.00222 0.00633 0.00253
Sb1 -0.02291 0.00122 -0.02377
Sb2 0.00416 -0.00746 -0.00887

F18 moved by 0.00382 0.00311 0.01417
B1 -0.00311 -0.00005 0.00711
B2 -0.00716 -0.00145 -0.00683
B3 0.00353 -0.00353 -0.00088
B4 -0.00071 -0.00134 -0.00581
B5 0.00532 -0.00422 -0.00746
B6 0.02079 -0.00465 0.07340
B7 0.00028 -0.00556 -0.00121
B8 -0.00123 0.00043 0.00739
F1 0.00257 0.00032 0.00205
F2 0.00123 0.00003 0.00263
F3 0.00006 0.00502 0.00380
F4 -0.00145 -0.00024 0.00349
F5 0.00259 0.00465 -0.00400
F6 -0.00201 0.00001 -0.00146
F7 0.00207 -0.00273 -0.00201
F8 0.00095 -0.00045 -0.00151
F9 -0.00219 -0.00062 0.00193
F10 0.00020 -0.00201 0.00201
F11 0.00757 -0.04966 0.02938
F12 0.00125 0.00035 0.00156
F13 0.00095 0.00017 0.00246
F14 -0.00349 0.00379 0.00738
F15 -0.04407 -0.00505 0.03873
F16 -0.00006 0.00089 0.00329
F17 0.01137 0.02458 -0.02064
F18 -0.00216 0.03811 -0.13535
F19 0.00253 0.00194 0.00084
F20 0.00034 0.00194 -0.00262
F21 0.00014 0.00113 0.00107
F22 0.00116 0.00133 0.00285
F23 -0.00261 0.00134 0.00131
F24 -0.00608 0.00020 0.00986
F25 -0.00115 -0.00350 -0.00032
F26 -0.00130 -0.00259 0.00088
F27 0.01181 -0.01098 0.00456
F28 0.00349 -0.00365 -0.00766
F29 -0.00303 0.00244 -0.00519
F30 -0.00183 0.00318 0.00146
F31 -0.00059 0.00015 0.00157
F32 -0.00182 -0.00095 0.00060
Na1 -0.00316 0.00086 -0.00246
Na2 0.00139 0.00076 0.00149
Sb1 0.00127 0.01710 0.00802
Sb2 0.00639 -0.00752 -0.01576

F18 moved by -0.00382 -0.00311 -0.01417
B1 -0.00037 0.00245 -0.00502
B2 0.00770 -0.00119 0.00388
B3 -0.00522 0.00789 -0.00026
B4 0.00001 0.00393 0.00862
B5 -0.00352 -0.00026 0.00857
B6 -0.02193 0.00633 -0.07723
B7 0.00320 0.00315 -0.00089
B8 0.00308 -0.00095 -0.00407
F1 -0.00115 -0.00201 -0.00258
F2 -0.00138 0.00267 -0.00279
F3 -0.00143 -0.00324 -0.00319
F4 0.00256 -0.00144 -0.00274
F5 -0.00154 0.00016 0.00087
F6 0.00158 -0.00254 0.00122
F7 0.00130 -0.00216 0.00011
F8 -0.00087 -0.00061 0.00488
F9 0.00049 -0.00051 -0.00126
F10 -0.00002 -0.00072 -0.00179
F11 -0.00088 0.04487 -0.02156
F12 0.00274 -0.00092 -0.00489
F13 -0.00255 -0.00035 -0.00308
F14 0.00492 -0.00313 -0.00675
F15 0.04250 0.00829 -0.03496
F16 -0.00095 -0.00569 -0.00025
F17 -0.01677 -0.03066 0.01605
F18 0.00394 -0.03185 0.13079
F19 0.00261 0.00379 0.00341
F20 -0.00042 -0.00089 -0.00075
F21 0.00249 0.00228 -0.00224
F22 -0.00073 0.00121 -0.00261
F23 0.00098 -0.00188 -0.00164
F24 0.00485 0.00146 -0.01040
F25 0.00281 0.00454 -0.00033
F26 -0.00194 -0.00516 0.00315
F27 -0.00992 0.01087 -0.00381
F28 -0.00144 0.00074 0.00393
F29 -0.00360 0.00306 -0.00249
F30 -0.00155 0.00170 0.00042
F31 -0.00336 0.00043 0.00178
F32 -0.00082 -0.00245 0.00056
Na1 0.00129 -0.00199 0.00209
Na2 0.00049 0.00039 -0.00113
Sb1 -0.00178 -0.01535 -0.00514
Sb2 -0.00536 0.00568 0.01349

F21 moved by 0.01500 -0.00003 0.00000
B1 -0.00228 0.00114 0.00177
B2 -0.00903 -0.00041 -0.01135
B3 -0.00017 0.00095 -0.00052
B4 0.00199 -0.00313 0.00018
B5 0.27887 0.15984 0.00546
B6 -0.00004 -0.00081 0.00022
B7 -0.02106 -0.00087 -0.00615
B8 0.00345 0.00416 0.00605
F1 0.00679 -0.00238 0.00334
F2 0.00957 0.00452 0.00657
F3 -0.00042 0.00273 0.00073
F4 0.00003 -0.00062 0.00064
F5 0.00119 0.00268 -0.00172
F6 -0.00018 -0.00108 -0.00017
F7 0.00192 -0.00267 -0.00100
F8 0.00040 -0.00040 0.00104
F9 -0.00139 -0.00038 0.00028
F10 -0.00103 -0.00029 0.00042
F11 0.00197 -0.00192 0.00275
F12 0.00132 0.00236 -0.00096
F13 -0.00066 -0.00071 -0.00019
F14 -0.00013 0.00097 -0.00011
F15 -0.00054 0.00115 0.00093
F16 0.00414 0.00080 0.00107
F17 -0.00292 -0.00296 -0.00257
F18 0.00115 0.00483 -0.00335
F19 0.00317 -0.00055 -0.00443
F20 0.00304 0.00019 0.00266
F21 -0.39419 -0.23404 -0.02201
F22 0.05968 0.02229 0.04784
F23 -0.00894 0.02801 0.00040
F24 0.06527 0.02332 -0.04179
F25 0.00026 -0.00008 -0.00102
F26 -0.00269 -0.00462 0.00193
F27 0.00557 -0.00082 0.00185
F28 0.00274 -0.00377 -0.00463
F29 -0.00439 0.00261 -0.00420
F30 0.00363 -0.00039 0.00010
F31 -0.00131 0.00046 0.00424
F32 -0.00132 -0.00110 0.00068
Na1 -0.00327 -0.00371 0.00260
Na2 0.00167 0.00042 -0.00124
Sb1 -0.00439 0.00131 0.01387
Sb2 0.00257 0.00291 -0.00024

F21 moved by -0.01500 0.00003 0.00000
B1 -0.00120 0.00129 0.00025
B2 0.00972 -0.00223 0.00861
B3 -0.00156 0.00353 -0.00074
B4 -0.00267 0.00566 0.00269
B5 -0.25623 -0.14489 -0.00322
B6 -0.00179 0.00131 -0.00347
B7 0.02446 -0.00158 0.00414
B8 -0.00163 -0.00471 -0.00273
F1 -0.00557 0.00073 -0.00403
F2 -0.01008 -0.00200 -0.00699
F3 -0.00096 -0.00098 -0.00016
F4 0.00110 -0.00107 0.00009
F5 -0.00016 0.00209 -0.00137
F6 -0.00023 -0.00147 -0.00002
F7 0.00147 -0.00221 -0.00087
F8 -0.00032 -0.00067 0.00236
F9 -0.00029 -0.00075 0.00038
F10 0.00121 -0.00236 -0.00018
F11 0.00466 -0.00357 0.00491
F12 0.00269 -0.00293 -0.00240
F13 -0.00100 0.00057 -0.00048
F14 0.00171 -0.00040 0.00046
F15 -0.00154 0.00178 0.00271
F16 -0.00515 -0.00553 0.00200
F17 -0.00222 -0.00280 -0.00171
F18 0.00208 0.00295 -0.00071
F19 0.00198 0.00631 0.00875
F20 -0.00309 0.00087 -0.00601
F21 0.37397 0.21722 0.01966
F22 -0.05803 -0.01902 -0.04621
F23 0.00677 -0.02908 -0.00074
F24 -0.06436 -0.02079 0.03970
F25 0.00141 0.00119 0.00036
F26 -0.00053 -0.00313 0.00208
F27 -0.00397 0.00099 -0.00122
F28 -0.00066 0.00083 0.00096
F29 -0.00224 0.00289 -0.00348
F30 -0.00702 0.00528 0.00177
F31 -0.00266 0.00012 -0.00092
F32 -0.00132 -0.00232 0.00051
Na1 0.00125 0.00245 -0.00283
Na2 0.00019 0.00067 0.00154
Sb1 0.00350 0.00045 -0.01165
Sb2 -0.00168 -0.00471 -0.00183

F21 moved by 0.00550 0.01395 0.00002
B1 -0.00159 0.00068 0.00183
B2 -0.00764 0.00349 -0.00953
B3 -0.00052 -0.00027 0.00209
B4 0.00254 -0.00865 0.00147
B5 0.25317 0.23547 0.00642
B6 0.00243 -0.00266 0.00040
B7 -0.01365 0.00030 -0.00511
B8 0.00321 0.00440 0.00268
F1 0.00270 -0.00325 0.00056
F2 0.00946 0.00328 0.00642
F3 -0.00066 0.00394 0.00058
F4 0.00008 -0.00023 -0.00045
F5 0.00085 0.00273 -0.00173
F6 -0.00056 -0.00093 -0.00083
F7 0.00156 -0.00233 -0.00087
F8 0.00035 -0.00029 0.00106
F9 -0.00117 0.00140 0.00067
F10 -0.00107 0.00474 0.00255
F11 0.00113 -0.00071 0.00151
F12 0.00236 0.00488 -0.00101
F13 -0.00389 0.00312 -0.00182
F14 0.00052 0.00100 -0.00124
F15 -0.00240 0.00304 0.00318
F16 0.00188 -0.00136 0.00180
F17 -0.00320 -0.00268 -0.00255
F18 0.00116 0.00498 -0.00315
F19 0.00228 -0.00043 -0.00086
F20 0.00192 0.00015 0.00143
F21 -0.36467 -0.32670 -0.02204
F22 0.04106 0.00198 0.03020
F23 0.02952 0.08733 0.00011
F24 0.03782 -0.00047 -0.02306
F25 0.00017 -0.00034 -0.00065
F26 -0.00298 -0.00514 0.00321
F27 0.00434 -0.00116 0.00162
F28 0.00169 -0.00287 -0.00303
F29 -0.00377 0.00219 -0.00370
F30 0.00241 -0.00021 0.00011
F31 -0.00120 -0.00018 0.00372
F32 -0.00076 -0.00059 0.00024
Na1 -0.00489 -0.00319 0.00261
Na2 0.00121 0.00043 -0.00141
Sb1 -0.00335 0.00239 0.00900
Sb2 0.01217 -0.00731 -0.00248

F21 moved by -0.00550 -0.01395 -0.00002
B1 -0.00189 0.00177 0.00018
B2 0.00832 -0.00631 0.00673
B3 -0.00118 0.00478 -0.00331
B4 -0.00334 0.01136 0.00148
B5 -0.22398 -0.22330 -0.00397
B6 -0.00431 0.00322 -0.00372
B7 0.01721 -0.00275 0.00310
B8 -0.00133 -0.00488 0.00067
F1 -0.00127 0.00158 -0.00109
F2 -0.00995 -0.00062 -0.00682
F3 -0.00069 -0.00227 -0.00004
F4 0.00104 -0.00147 0.00117
F5 0.00017 0.00202 -0.00135
F6 0.00014 -0.00162 0.00065
F7 0.00183 -0.00256 -0.00100
F8 -0.00027 -0.00078 0.00235
F9 -0.00058 -0.00255 0.00000
F10 0.00129 -0.00756 -0.00247
F11 0.00555 -0.00482 0.00621
F12 0.00166 -0.00557 -0.00239
F13 0.00231 -0.00332 0.00118
F14 0.00107 -0.00047 0.00158
F15 0.00033 -0.00012 0.00046
F16 -0.00292 -0.00342 0.00129
F17 -0.00193 -0.00309 -0.00172
F18 0.00209 0.00276 -0.00087
F19 0.00288 0.00616 0.00504
F20 -0.00201 0.00092 -0.00483
F21 0.33843 0.31119 0.01957
F22 -0.04046 0.00023 -0.02976
F23 -0.02971 -0.08438 -0.00050
F24 -0.03878 0.00175 0.02222
F25 0.00152 0.00147 -0.00001
F26 -0.00026 -0.00264 0.00083
F27 -0.00272 0.00134 -0.00098
F28 0.00038 -0.00006 -0.00062
F29 -0.00287 0.00332 -0.00399
F30 -0.00581 0.00511 0.00176
F31 -0.00278 0.00079 -0.00037
F32 -0.00190 -0.00284 0.00094
Na1 0.00284 0.00182 -0.00279
Na2 0.00065 0.00065 0.00173
Sb1 0.00241 -0.00061 -0.00695
Sb2 -0.01115 0.00573 0.00037

F21 moved by 0.00382 0.00311 0.01417
B1 -0.00185 0.00179 -0.00093
B2 -0.00548 -0.00145 -0.00470
B3 -0.00190 0.00401 -0.00091
B4 0.00097 -0.00333 0.00532
B5 0.11154 0.08486 0.06524
B6 -0.00129 0.00142 -0.00326
B7 -0.01989 -0.00196 -0.00570
B8 0.00194 -0.00254 -0.00279
F1 0.00408 -0.00215 0.00084
F2 0.00622 0.00397 0.00215
F3 -0.00082 0.00184 -0.00027
F4 0.00094 -0.00090 -0.00066
F5 0.00038 0.00192 -0.00092
F6 0.00035 -0.00156 0.00065
F7 0.00165 -0.00244 -0.00036
F8 -0.00001 -0.00075 0.00264
F9 -0.00091 -0.00014 0.00008
F10 -0.00067 0.00418 0.00123
F11 0.00361 -0.00365 0.00453
F12 0.00236 0.00109 -0.00285
F13 -0.00248 0.00099 -0.00162
F14 0.00067 -0.00118 0.00051
F15 -0.00087 0.00137 0.00171
F16 0.00381 0.00127 0.00061
F17 -0.00245 -0.00319 -0.00148
F18 0.00183 0.00330 -0.00073
F19 0.00054 0.00429 0.00620
F20 0.00271 0.00037 0.00301
F21 -0.16502 -0.12255 -0.09113
F22 0.07539 0.02182 0.03932
F23 0.00381 0.01986 -0.01580
F24 -0.01972 -0.00719 -0.00679
F25 0.00035 0.00037 0.00049
F26 -0.00252 -0.00320 0.00215
F27 0.00264 -0.00026 0.00155
F28 -0.00022 -0.00016 0.00053
F29 -0.00335 0.00293 -0.00252
F30 0.00279 -0.00024 -0.00041
F31 -0.00039 0.00075 0.00372
F32 -0.00112 -0.00174 0.00074
Na1 -0.00220 -0.00140 0.00340
Na2 0.00101 0.00015 -0.00227
Sb1 0.00045 0.00205 -0.00349
Sb2 0.00315 -0.00265 0.00292

F21 moved by -0.00382 -0.00311 -0.01417
B1 -0.00163 0.00066 0.00296
B2 0.00630 -0.00120 0.00187
B3 0.00019 0.00044 -0.00034
B4 -0.00169 0.00604 -0.00251
B5 -0.10740 -0.08745 -0.06644
B6 -0.00056 -0.00089 -0.00002
B7 0.02321 -0.00050 0.00365
B8 -0.00008 0.00199 0.00610
F1 -0.00281 0.00049 -0.00143
F2 -0.00661 -0.00134 -0.00243
F3 -0.00056 -0.00016 0.00085
F4 0.00018 -0.00079 0.00140
F5 0.00063 0.00283 -0.00217
F6 -0.00077 -0.00098 -0.00085
F7 0.00175 -0.00246 -0.00151
F8 0.00009 -0.00032 0.00075
F9 -0.00078 -0.00100 0.00058
F10 0.00088 -0.00707 -0.00107
F11 0.00304 -0.00186 0.00315
F12 0.00163 -0.00169 -0.00049
F13 0.00087 -0.00118 0.00099
F14 0.00094 0.00177 -0.00018
F15 -0.00120 0.00155 0.00193
F16 -0.00479 -0.00597 0.00245
F17 -0.00269 -0.00259 -0.00280
F18 0.00142 0.00446 -0.00330
F19 0.00452 0.00146 -0.00187
F20 -0.00277 0.00069 -0.00636
F21 0.16401 0.12424 0.09147
F22 -0.07260 -0.01864 -0.03805
F23 -0.00554 -0.02086 0.01514
F24 0.01808 0.00869 0.00650
F25 0.00137 0.00078 -0.00115
F26 -0.00071 -0.00455 0.00187
F27 -0.00106 0.00043 -0.00090
F28 0.00229 -0.00276 -0.00417
F29 -0.00330 0.00258 -0.00517
F30 -0.00613 0.00511 0.00227
F31 -0.00367 -0.00018 -0.00043
F32 -0.00153 -0.00168 0.00045
Na1 0.00034 0.00027 -0.00380
Na2 0.00086 0.00095 0.00260
Sb1 -0.00140 -0.00031 0.00546
Sb2 -0.00228 0.00094 -0.00502

Na1 moved by 0.01500 -0.00003 0.00000
B1 -0.00231 0.00180 -0.00655
B2 -0.00083 -0.00394 0.00330
B3 -0.00260 0.00303 0.00016
B4 0.00804 -0.00291 -0.00599
B5 0.01107 0.00515 0.00082
B6 0.01277 -0.00775 0.00540
B7 0.01376 -0.01355 -0.00551
B8 0.00030 0.00300 0.00194
F1 0.00096 -0.00016 -0.00114
F2 0.00224 0.00204 0.00269
F3 -0.00212 0.00288 0.00163
F4 0.00100 -0.00127 -0.00078
F5 -0.00004 0.00123 -0.00007
F6 0.00155 -0.00128 0.00083
F7 0.00103 -0.00180 0.00064
F8 0.00293 0.00053 0.00050
F9 0.00320 0.00134 0.00181
F10 -0.00079 -0.00139 0.00209
F11 0.00412 -0.00102 0.00346
F12 0.00432 -0.00528 -0.00309
F13 -0.00541 0.00134 -0.00127
F14 0.00108 -0.00016 0.00018
F15 -0.00588 0.00408 0.00451
F16 -0.00175 0.00143 0.00153
F17 -0.00596 -0.00331 -0.00436
F18 0.00036 0.00658 -0.00464
F19 0.00430 0.00238 0.00233
F20 -0.00199 0.00208 0.00077
F21 -0.00085 -0.00149 -0.00066
F22 -0.00606 0.00116 -0.00227
F23 -0.00075 -0.00356 -0.00041
F24 -0.00311 0.00052 0.00076
F25 0.00071 0.00069 -0.00019
F26 -0.00171 -0.00519 0.00280
F27 -0.00045 0.00088 -0.00062
F28 0.00104 -0.00164 -0.00197
F29 -0.00290 0.00174 -0.00385
F30 -0.00052 0.00567 0.00367
F31 -0.00094 0.00055 0.00027
F32 -0.00059 -0.00170 0.00047
Na1 -0.03891 0.00180 -0.00050
Na2 0.00140 0.00087 -0.00026
Sb1 0.00165 -0.00050 0.00159
Sb2 0.00864 0.00508 -0.00008

Na1 moved by -0.01500 0.00003 0.00000
B1 -0.00116 0.00063 0.00850
B2 0.00156 0.00124 -0.00611
B3 0.00088 0.00143 -0.00141
B4 -0.00882 0.00550 0.00886
B5 -0.00937 -0.00954 0.00035
B6 -0.01457 0.00823 -0.00861
B7 -0.01033 0.01122 0.00352
B8 0.00149 -0.00359 0.00130
F1 0.00041 -0.00153 0.00057
F2 -0.00238 0.00071 -0.00298
F3 0.00076 -0.00118 -0.00107
F4 0.00012 -0.00041 0.00152
F5 0.00105 0.00352 -0.00300
F6 -0.00196 -0.00127 -0.00101
F7 0.00235 -0.00308 -0.00249
F8 -0.00287 -0.00164 0.00308
F9 -0.00541 -0.00305 -0.00137
F10 0.00097 -0.00132 -0.00188
F11 0.00307 -0.00471 0.00461
F12 -0.00019 0.00442 -0.00050
F13 0.00380 -0.00149 0.00063
F14 0.00052 0.00073 0.00016
F15 0.00380 -0.00114 -0.00086
F16 0.00072 -0.00622 0.00156
F17 0.00082 -0.00246 0.00007
F18 0.00287 0.00120 0.00059
F19 0.00085 0.00333 0.00191
F20 0.00192 -0.00103 -0.00420
F21 0.00366 0.00504 -0.00063
F22 0.00649 0.00137 0.00248
F23 -0.00085 0.00298 0.00006
F24 0.00199 0.00115 -0.00147
F25 0.00098 0.00044 -0.00047
F26 -0.00152 -0.00254 0.00122
F27 0.00205 -0.00070 0.00126
F28 0.00102 -0.00126 -0.00165
F29 -0.00371 0.00376 -0.00382
F30 -0.00346 -0.00043 -0.00181
F31 -0.00305 0.00004 0.00307
F32 -0.00206 -0.00172 0.00071
Na1 0.03737 -0.00221 0.00023
Na2 0.00046 0.00022 0.00058
Sb1 -0.00258 0.00224 0.00050
Sb2 -0.00767 -0.00693 -0.00204

Na1 moved by 0.00550 0.01395 0.00002
B1 -0.00137 0.00097 -0.00616
B2 -0.00114 -0.00306 -0.00385
B3 -0.00184 0.00389 0.00000
B4 -0.00616 0.00055 0.00873
B5 0.01106 0.00906 -0.00150
B6 0.00045 -0.00094 -0.00298
B7 0.00114 0.00253 -0.00005
B8 0.00755 0.01357 0.00956
F1 0.00116 -0.00110 0.00055
F2 0.00058 0.00309 0.00049
F3 0.00005 -0.00089 -0.00140
F4 0.00081 -0.00157 -0.00062
F5 -0.00013 0.00110 -0.00018
F6 0.00089 -0.00127 0.00085
F7 0.00107 -0.00124 0.00052
F8 0.00199 0.00164 0.00052
F9 0.00259 0.00146 0.00185
F10 0.00066 0.00059 -0.00199
F11 0.00350 -0.00100 0.00380
F12 0.00069 0.00694 -0.00013
F13 0.00011 -0.00053 -0.00068
F14 0.00131 -0.00083 0.00030
F15 -0.00269 0.00163 0.00324
F16 -0.00108 -0.00477 0.00229
F17 -0.00280 -0.00245 -0.00176
F18 0.00174 0.00367 -0.00146
F19 0.00092 0.00645 0.00350
F20 0.00008 0.00022 -0.00245
F21 -0.00227 -0.00076 -0.00042
F22 -0.00217 -0.00011 -0.00079
F23 -0.00054 -0.00598 -0.00011
F24 -0.00321 -0.00017 0.00181
F25 0.00083 0.00044 -0.00037
F26 -0.00349 -0.00942 0.00410
F27 0.00109 0.00010 0.00038
F28 0.00235 -0.00450 -0.00495
F29 -0.00542 0.00165 -0.00591
F30 -0.00120 0.00324 0.00070
F31 -0.00189 0.00055 0.00167
F32 -0.00117 -0.00177 0.00020
Na1 -0.01289 -0.03866 -0.00797
Na2 0.00141 -0.00016 0.00087
Sb1 -0.00099 0.00319 0.00077
Sb2 0.00842 0.01467 -0.00099

Na1 moved by -0.00550 -0.01395 -0.00002
B1 -0.00211 0.00149 0.00812
B2 0.00184 0.00030 0.00105
B3 0.00012 0.00057 -0.00127
B4 0.00540 0.00211 -0.00583
B5 -0.00923 -0.01350 0.00269
B6 -0.00240 0.00155 -0.00035
B7 0.00240 -0.00508 -0.00200
B8 -0.00571 -0.01405 -0.00616
F1 0.00022 -0.00057 -0.00110
F2 -0.00073 -0.00034 -0.00063
F3 -0.00141 0.00258 0.00196
F4 0.00030 -0.00012 0.00138
F5 0.00115 0.00363 -0.00289
F6 -0.00130 -0.00127 -0.00103
F7 0.00232 -0.00364 -0.00238
F8 -0.00196 -0.00269 0.00306
F9 -0.00519 -0.00334 -0.00152
F10 -0.00048 -0.00331 0.00220
F11 0.00314 -0.00452 0.00388
F12 0.00357 -0.00771 -0.00347
F13 -0.00169 0.00033 0.00004
F14 0.00028 0.00140 0.00004
F15 0.00066 0.00126 0.00037
F16 0.00006 0.00005 0.00079
F17 -0.00231 -0.00332 -0.00250
F18 0.00151 0.00406 -0.00255
F19 0.00428 0.00008 0.00128
F20 -0.00017 0.00087 -0.00094
F21 0.00512 0.00438 -0.00092
F22 0.00253 0.00266 0.00096
F23 -0.00106 0.00542 -0.00024
F24 0.00206 0.00186 -0.00252
F25 0.00086 0.00070 -0.00029
F26 0.00028 0.00168 -0.00008
F27 0.00052 0.00009 0.00026
F28 -0.00026 0.00156 0.00128
F29 -0.00124 0.00386 -0.00180
F30 -0.00219 0.00168 0.00119
F31 -0.00210 0.00005 0.00166
F32 -0.00148 -0.00165 0.00100
Na1 0.01154 0.03750 0.00764
Na2 0.00046 0.00124 -0.00056
Sb1 0.00003 -0.00143 0.00133
Sb2 -0.00761 -0.01643 -0.00116

Na1 moved by 0.00382 0.00311 0.01417
B1 -0.00395 -0.00093 0.01657
B2 0.00400 -0.01283 0.01476
B3 0.00171 0.00297 0.00704
B4 -0.00829 0.00503 0.00721
B5 -0.00214 -0.00226 -0.00310
B6 0.00881 -0.00734 0.00229
B7 0.00161 -0.00147 -0.00624
B8 0.00533 0.01095 0.00807
F1 -0.00004 0.00291 -0.00168
F2 0.00310 0.00487 0.00869
F3 0.00010 -0.00115 -0.00150
F4 0.00086 -0.00156 -0.00175
F5 0.00165 0.00517 -0.00488
F6 -0.00297 -0.00084 -0.00497
F7 0.00303 -0.00392 -0.00425
F8 -0.00176 -0.00182 0.00375
F9 0.00216 0.00127 0.00293
F10 0.00147 -0.00151 -0.00197
F11 0.00338 -0.00103 0.00532
F12 0.00043 0.00539 0.00188
F13 0.00130 -0.00091 0.00036
F14 0.00058 0.00051 -0.00098
F15 -0.00526 0.00462 0.00601
F16 -0.00091 -0.00285 0.00293
F17 -0.00410 -0.00248 -0.00377
F18 0.00028 0.00634 -0.00475
F19 0.00164 0.00509 0.00508
F20 0.00001 0.00033 0.00047
F21 0.00269 0.00231 0.00198
F22 0.00089 0.00099 0.00228
F23 -0.00046 -0.00075 0.00029
F24 0.00009 0.00117 -0.00120
F25 0.00094 0.00069 -0.00115
F26 -0.00248 -0.00763 0.00455
F27 -0.00392 0.00230 -0.00357
F28 0.00283 -0.00419 -0.00574
F29 -0.00493 0.00128 -0.00574
F30 -0.00081 0.00310 0.00376
F31 -0.00045 0.00156 -0.00309
F32 -0.00248 -0.00278 -0.00136
Na1 -0.01040 -0.01635 -0.04836
Na2 0.00073 0.00132 0.00278
Sb1 0.00070 -0.00103 0.00867
Sb2 0.00500 0.00543 -0.00764

Na1 moved by -0.00382 -0.00311 -0.01417
B1 0.00040 0.00333 -0.01453
B2 -0.00334 0.01027 -0.01776
B3 -0.00344 0.00146 -0.00825
B4 0.00760 -0.00243 -0.00425
B5 0.00379 -0.00225 0.00435
B6 -0.01064 0.00786 -0.00561
B7 0.00192 -0.00103 0.00414
B8 -0.00350 -0.01139 -0.00481
F1 0.00142 -0.00467 0.00111
F2 -0.00371 -0.00190 -0.01037
F3 -0.00147 0.00284 0.00205
F4 0.00028 -0.00012 0.00245
F5 -0.00062 -0.00041 0.00180
F6 0.00255 -0.00170 0.00476
F7 0.00036 -0.00096 0.00238
F8 0.00156 0.00058 0.00018
F9 -0.00417 -0.00269 -0.00230
F10 -0.00130 -0.00119 0.00216
F11 0.00360 -0.00464 0.00256
F12 0.00383 -0.00626 -0.00542
F13 -0.00292 0.00073 -0.00103
F14 0.00101 0.00008 0.00131
F15 0.00318 -0.00169 -0.00235
F16 -0.00011 -0.00189 0.00016
F17 -0.00103 -0.00328 -0.00049
F18 0.00295 0.00142 0.00073
F19 0.00355 0.00121 -0.00053
F20 -0.00009 0.00074 -0.00383
F21 -0.00001 0.00114 -0.00318
F22 -0.00048 0.00156 -0.00208
F23 -0.00114 0.00020 -0.00065
F24 -0.00119 0.00051 0.00045
F25 0.00075 0.00044 0.00049
F26 -0.00076 -0.00014 -0.00050
F27 0.00556 -0.00215 0.00424
F28 -0.00075 0.00126 0.00211
F29 -0.00170 0.00420 -0.00193
F30 -0.00256 0.00181 -0.00186
F31 -0.00355 -0.00099 0.00647
F32 -0.00017 -0.00062 0.00255
Na1 0.00894 0.01538 0.04874
Na2 0.00115 -0.00023 -0.00248
Sb1 -0.00168 0.00280 -0.00656
Sb2 -0.00405 -0.00719 0.00557

Sb1 moved by 0.01500 -0.00003 0.00000
B1 0.01599 0.03163 -0.00517
B2 0.06652 -0.01159 0.02400
B3 0.02136 -0.05310 0.00230
B4 -0.00304 0.01413 0.00096
B5 0.00968 -0.00202 -0.01718
B6 -0.02215 -0.02352 0.01900
B7 -0.00409 0.00103 0.00539
B8 0.02417 -0.01552 -0.02525
F1 -0.01155 -0.00490 -0.00949
F2 -0.00891 0.00885 -0.00970
F3 0.00181 -0.00549 -0.00146
F4 -0.00949 0.00746 0.00818
F5 -0.00167 -0.01606 0.00199
F6 -0.01435 0.00267 -0.00931
F7 0.00250 -0.01119 -0.00205
F8 -0.00270 -0.00446 0.00536
F9 -0.00076 -0.00025 0.00067
F10 -0.00053 -0.00714 0.00398
F11 0.00195 0.00338 -0.00147
F12 0.00247 -0.00159 -0.00238
F13 -0.00037 -0.00194 -0.00045
F14 0.00542 0.03083 -0.00198
F15 0.00696 -0.00091 -0.00484
F16 0.00100 -0.00239 -0.00025
F17 0.00413 0.00184 -0.00111
F18 0.02043 0.02042 -0.00941
F19 0.00256 0.00919 0.00991
F20 0.00088 -0.00073 -0.00676
F21 -0.00268 0.00016 0.00179
F22 0.00080 0.00100 0.00395
F23 -0.00353 0.00174 0.00396
F24 0.00461 0.00322 0.00402
F25 0.16142 0.16747 0.02467
F26 -0.00515 -0.00642 0.00974
F27 0.02389 -0.04605 0.00861
F28 0.00297 -0.00128 0.00079
F29 -0.01011 0.00714 -0.00192
F30 0.00111 0.00040 -0.00132
F31 -0.02201 0.00233 0.00749
F32 0.00075 0.00992 0.00032
Na1 0.00120 -0.00195 0.00082
Na2 0.00910 0.00588 0.00154
Sb1 -0.27296 -0.11555 -0.03333
Sb2 0.00238 0.00334 -0.00465

Sb1 moved by -0.01500 0.00003 0.00000
B1 -0.01949 -0.02863 0.00696
B2 -0.06604 0.00831 -0.02663
B3 -0.02322 0.05843 -0.00350
B4 0.00236 -0.01157 0.00190
B5 -0.00752 -0.00261 0.01825
B6 0.02041 0.02406 -0.02222
B7 0.00753 -0.00347 -0.00746
B8 -0.02274 0.01512 0.02870
F1 0.01293 0.00331 0.00884
F2 0.00883 -0.00608 0.00953
F3 -0.00315 0.00727 0.00207
F4 0.01071 -0.00925 -0.00759
F5 0.00305 0.02060 -0.00512
F6 0.01397 -0.00533 0.00918
F7 0.00094 0.00614 0.00016
F8 0.00276 0.00332 -0.00185
F9 -0.00093 -0.00088 -0.00002
F10 0.00069 0.00444 -0.00378
F11 0.00467 -0.00887 0.00915
F12 0.00151 0.00102 -0.00097
F13 -0.00122 0.00176 -0.00019
F14 -0.00500 -0.03042 0.00256
F15 -0.00903 0.00382 0.00846
F16 -0.00201 -0.00235 0.00333
F17 -0.00928 -0.00759 -0.00319
F18 -0.01763 -0.01261 0.00496
F19 0.00259 -0.00353 -0.00573
F20 -0.00096 0.00180 0.00338
F21 0.00521 0.00325 -0.00298
F22 -0.00039 0.00155 -0.00367
F23 0.00185 -0.00222 -0.00434
F24 -0.00606 -0.00150 -0.00441
F25 -0.16581 -0.17697 -0.02698
F26 0.00199 -0.00128 -0.00579
F27 -0.01988 0.04321 -0.00640
F28 -0.00045 -0.00208 -0.00512
F29 0.00358 -0.00168 -0.00571
F30 -0.00447 0.00448 0.00319
F31 0.01815 -0.00161 -0.00425
F32 -0.00353 -0.01349 0.00086
Na1 -0.00303 0.00082 -0.00117
Na2 -0.00720 -0.00485 -0.00126
Sb1 0.27677 0.13115 0.03610
Sb2 -0.00146 -0.00506 0.00271

Sb1 moved by 0.00550 0.01395 0.00002
B1 0.00622 0.03467 -0.00739
B2 -0.02219 -0.02234 -0.02238
B3 -0.01239 0.00996 0.00391
B4 -0.00043 0.03411 0.00527
B5 0.00823 -0.01063 -0.00800
B6 -0.00759 0.00036 -0.02218
B7 0.00023 -0.00379 0.00717
B8 -0.00967 0.00448 0.01639
F1 -0.00049 0.01334 0.00287
F2 0.00352 -0.00036 0.00581
F3 -0.00067 -0.01447 -0.00630
F4 0.00281 -0.00284 -0.00311
F5 -0.00550 -0.01320 0.00414
F6 -0.00191 -0.00488 -0.00028
F7 0.00242 -0.01598 -0.00295
F8 -0.00123 -0.00528 0.00669
F9 -0.00132 -0.00122 0.00074
F10 -0.00139 -0.01392 0.00607
F11 0.00614 -0.00451 0.00737
F12 0.00349 -0.00483 -0.00327
F13 -0.00403 -0.00391 -0.00190
F14 0.01531 0.00089 -0.00296
F15 -0.00363 0.00467 0.00691
F16 0.00051 0.00081 -0.00082
F17 0.00103 -0.00490 0.00526
F18 0.01184 0.00829 0.01082
F19 0.00261 0.00181 0.00006
F20 -0.00051 -0.00051 -0.00825
F21 0.00025 0.00247 0.00104
F22 -0.00045 0.00169 0.00123
F23 -0.00311 0.00520 -0.00045
F24 0.00178 0.01467 -0.00669
F25 0.21291 0.26628 0.03545
F26 0.00128 0.00016 -0.00393
F27 -0.01167 0.06912 -0.00950
F28 0.00195 0.01724 0.01028
F29 -0.00109 0.00109 -0.00553
F30 -0.00088 0.00177 -0.00006
F31 -0.00038 0.00340 0.00405
F32 0.00306 -0.00529 -0.00049
Na1 -0.00141 0.00175 -0.00196
Na2 0.00947 0.01588 0.00240
Sb1 -0.20825 -0.37759 -0.02742
Sb2 0.00515 -0.00368 0.00181

Sb1 moved by -0.00550 -0.01395 -0.00002
B1 -0.00933 -0.03203 0.00915
B2 0.02250 0.01962 0.01933
B3 0.01065 -0.00604 -0.00505
B4 -0.00029 -0.03113 -0.00205
B5 -0.00622 0.00608 0.00896
B6 0.00538 -0.00038 0.01887
B7 0.00320 0.00136 -0.00933
B8 0.01118 -0.00478 -0.01281
F1 0.00188 -0.01494 -0.00343
F2 -0.00361 0.00303 -0.00593
F3 -0.00067 0.01598 0.00674
F4 -0.00175 0.00125 0.00385
F5 0.00643 0.01781 -0.00714
F6 0.00134 0.00239 0.00000
F7 0.00088 0.01114 0.00116
F8 0.00126 0.00419 -0.00317
F9 -0.00037 0.00010 -0.00008
F10 0.00160 0.01119 -0.00594
F11 0.00052 -0.00090 0.00028
F12 0.00058 0.00420 -0.00020
F13 0.00228 0.00375 0.00114
F14 -0.01376 0.00013 0.00329
F15 0.00160 -0.00169 -0.00331
F16 -0.00152 -0.00555 0.00390
F17 -0.00600 -0.00073 -0.00936
F18 -0.00847 -0.00013 -0.01502
F19 0.00251 0.00382 0.00409
F20 0.00044 0.00156 0.00494
F21 0.00231 0.00091 -0.00220
F22 0.00090 0.00086 -0.00090
F23 0.00145 -0.00569 0.00013
F24 -0.00313 -0.01294 0.00648
F25 -0.23056 -0.28530 -0.03977
F26 -0.00446 -0.00786 0.00785
F27 0.01493 -0.06990 0.01089
F28 0.00059 -0.02039 -0.01450
F29 -0.00544 0.00434 -0.00214
F30 -0.00250 0.00311 0.00195
F31 -0.00350 -0.00282 -0.00072
F32 -0.00558 0.00196 0.00166
Na1 -0.00043 -0.00286 0.00162
Na2 -0.00774 -0.01475 -0.00215
Sb1 0.22500 0.40021 0.03266
Sb2 -0.00405 0.00181 -0.00377

Sb1 moved by 0.00382 0.00311 0.01417
B1 -0.00254 0.00656 -0.00627
B2 0.03753 -0.01589 -0.00113
B3 -0.00623 0.00608 -0.01520
B4 -0.00019 0.02266 0.01140
B5 -0.03944 0.01118 0.05302
B6 -0.01658 -0.03985 0.03350
B7 0.01057 0.00337 0.02629
B8 -0.04328 0.02706 0.04749
F1 -0.00955 0.00124 -0.00287
F2 -0.00376 0.00584 -0.00340
F3 -0.00027 -0.00972 -0.00167
F4 0.00072 -0.00050 0.00036
F5 -0.00201 -0.00090 0.00426
F6 0.00227 -0.00243 0.00651
F7 0.00198 -0.00537 0.00115
F8 -0.00013 -0.00134 0.00383
F9 -0.00025 -0.00065 -0.00244
F10 -0.00009 -0.00687 0.00374
F11 -0.00052 0.00647 -0.00633
F12 0.00363 -0.00346 -0.00668
F13 -0.00639 0.00017 -0.00545
F14 0.00483 -0.00236 0.00770
F15 0.00898 -0.00185 -0.01624
F16 -0.00221 -0.00334 -0.00529
F17 0.00287 0.00537 -0.00021
F18 0.01808 0.02834 -0.00199
F19 0.00282 -0.00607 -0.01126
F20 -0.00140 -0.00120 -0.01384
F21 0.01253 0.00499 -0.00829
F22 -0.00561 0.00075 -0.01918
F23 0.00976 -0.01068 -0.00722
F24 0.02324 -0.01030 -0.01548
F25 0.10232 0.11938 0.03491
F26 0.00512 0.00190 -0.01556
F27 0.01024 -0.01777 0.01841
F28 0.01479 0.00749 0.01555
F29 0.00866 -0.00473 -0.00368
F30 -0.00259 0.00061 -0.00578
F31 -0.01375 0.00258 0.01134
F32 0.00077 -0.00221 0.00447
Na1 -0.00016 -0.00079 0.00719
Na2 0.00520 0.00464 -0.00585
Sb1 -0.12833 -0.12186 -0.13950
Sb2 -0.00158 0.00340 0.02968

Sb1 moved by -0.00382 -0.00311 -0.01417
B1 -0.00100 -0.00432 0.00849
B2 -0.03718 0.01275 -0.00234
B3 0.00465 -0.00198 0.01392
B4 -0.00054 -0.01967 -0.00856
B5 0.04072 -0.01557 -0.05138
B6 0.01489 0.04093 -0.03695
B7 -0.00707 -0.00589 -0.02828
B8 0.04529 -0.02777 -0.04431
F1 0.01084 -0.00270 0.00246
F2 0.00368 -0.00313 0.00337
F3 -0.00102 0.01142 0.00239
F4 0.00030 -0.00113 0.00051
F5 0.00311 0.00578 -0.00739
F6 -0.00269 -0.00007 -0.00676
F7 0.00140 0.00051 -0.00304
F8 0.00022 0.00030 -0.00055
F9 -0.00146 -0.00050 0.00311
F10 0.00027 0.00403 -0.00343
F11 0.00718 -0.01204 0.01404
F12 0.00038 0.00283 0.00333
F13 0.00475 -0.00038 0.00481
F14 -0.00331 0.00318 -0.00735
F15 -0.01110 0.00474 0.01997
F16 0.00118 -0.00139 0.00837
F17 -0.00812 -0.01121 -0.00422
F18 -0.01582 -0.02060 -0.00321
F19 0.00229 0.01178 0.01545
F20 0.00135 0.00231 0.01043
F21 -0.00975 -0.00153 0.00708
F22 0.00604 0.00180 0.01934
F23 -0.01126 0.01003 0.00684
F24 -0.02448 0.01159 0.01585
F25 -0.10312 -0.12128 -0.03409
F26 -0.00836 -0.00964 0.01958
F27 -0.00784 0.01739 -0.01761
F28 -0.01120 -0.01229 -0.02207
F29 -0.01536 0.01029 -0.00404
F30 -0.00082 0.00431 0.00764
F31 0.00983 -0.00196 -0.00793
F32 -0.00339 -0.00114 -0.00326
Na1 -0.00169 -0.00036 -0.00752
Na2 -0.00331 -0.00353 0.00624
Sb1 0.12892 0.12918 0.14294
Sb2 0.00263 -0.00512 -0.03193
```

### The stretched cell

Its vectors, as rows in Å, are:

```
 7.6227   0.0024  -0.0021
 3.0105   7.6329  -0.0056
 2.5128   2.0422   9.2814
```

It returned this stress in GPa, positive in tension:

```
 0.2865  -0.0016   0.0014
-0.0016   0.2774  -0.0014
 0.0014  -0.0014   0.2815
```

So its pressure is -0.2827 GPa from the relaxed cell's 0.0009, at a volume +1.20% from it. The largest force left on an atom is 5.8 meV/Å. Its displaced cells returned these forces in eV/Å, with the shifts in Å:

```
at rest
B1 -0.00172 0.00071 0.00103
B2 0.00039 -0.00123 -0.00159
B3 -0.00092 0.00269 -0.00082
B4 -0.00039 0.00123 0.00159
B5 0.00092 -0.00269 0.00082
B6 -0.00088 0.00059 -0.00163
B7 0.00172 -0.00071 -0.00103
B8 0.00088 -0.00059 0.00163
F1 0.00064 -0.00078 -0.00010
F2 -0.00011 0.00114 -0.00010
F3 -0.00064 0.00078 0.00010
F4 0.00054 -0.00083 0.00034
F5 0.00058 0.00277 -0.00173
F6 -0.00004 -0.00123 -0.00003
F7 0.00157 -0.00238 -0.00079
F8 0.00002 -0.00055 0.00173
F9 -0.00081 -0.00065 0.00040
F10 0.00011 -0.00114 0.00010
F11 0.00357 -0.00261 0.00372
F12 0.00191 -0.00043 -0.00163
F13 -0.00071 -0.00010 -0.00034
F14 0.00074 0.00003 0.00018
F15 -0.00101 0.00146 0.00191
F16 -0.00058 -0.00277 0.00173
F17 -0.00262 -0.00328 -0.00200
F18 0.00135 0.00386 -0.00210
F19 0.00262 0.00328 0.00200
F20 -0.00002 0.00055 -0.00173
F21 0.00123 0.00182 -0.00065
F22 0.00004 0.00123 0.00003
F23 -0.00074 -0.00003 -0.00018
F24 -0.00054 0.00083 -0.00034
F25 0.00081 0.00065 -0.00040
F26 -0.00135 -0.00386 0.00210
F27 0.00071 0.00010 0.00034
F28 0.00101 -0.00146 -0.00191
F29 -0.00357 0.00261 -0.00372
F30 -0.00157 0.00238 0.00079
F31 -0.00191 0.00043 0.00163
F32 -0.00123 -0.00182 0.00065
Na1 -0.00086 -0.00050 -0.00021
Na2 0.00086 0.00050 0.00021
Sb1 -0.00043 0.00076 0.00105
Sb2 0.00043 -0.00076 -0.00105

B1 moved by 0.01500 0.00000 0.00000
B1 -0.26605 0.05149 0.17698
B2 -0.00101 0.00273 -0.00376
B3 0.03811 -0.01698 0.10144
B4 0.00232 0.00031 -0.00589
B5 0.00370 -0.00551 0.00202
B6 0.02072 0.00837 0.00448
B7 0.00177 -0.00245 0.00533
B8 -0.00204 0.00675 0.00344
F1 0.00159 -0.00162 0.00104
F2 -0.00009 -0.00045 0.00035
F3 -0.00201 0.00176 0.00322
F4 0.01034 -0.00120 -0.02486
F5 0.07989 0.06213 -0.02808
F6 -0.03508 0.00567 -0.07388
F7 0.12625 -0.11243 -0.06395
F8 0.06746 0.00095 -0.06127
F9 -0.00021 -0.00062 -0.00055
F10 -0.00191 -0.00147 0.00361
F11 -0.00357 -0.00166 0.00269
F12 0.00026 -0.00012 0.00042
F13 0.00140 -0.00064 0.00063
F14 -0.01330 0.01986 -0.01083
F15 -0.00184 -0.00084 -0.00149
F16 0.00010 -0.00145 0.00055
F17 -0.01582 -0.00855 -0.00808
F18 -0.00499 0.00305 -0.00161
F19 0.00302 0.00132 0.00185
F20 -0.00034 0.00251 -0.00600
F21 0.00070 0.00220 -0.00070
F22 -0.00142 0.00161 -0.00128
F23 -0.00123 0.00138 -0.00141
F24 -0.00220 0.00131 0.00134
F25 -0.00025 0.00299 0.00000
F26 -0.00135 -0.00494 0.00067
F27 0.00208 -0.00076 0.00098
F28 0.00165 -0.00321 -0.00297
F29 -0.00342 -0.00024 -0.00273
F30 -0.00087 0.00201 -0.00028
F31 -0.00146 -0.00062 0.00231
F32 -0.02381 -0.00969 -0.01423
Na1 -0.00139 0.00020 -0.00256
Na2 0.01254 -0.00488 -0.00196
Sb1 0.01717 0.00185 -0.00478
Sb2 -0.00540 -0.00012 0.00980

B1 moved by -0.01500 0.00000 0.00000
B1 0.25648 -0.05607 -0.18370
B2 0.00179 -0.00512 0.00056
B3 -0.03932 0.02222 -0.10208
B4 -0.00307 0.00216 0.00905
B5 -0.00186 0.00011 -0.00036
B6 -0.02255 -0.00747 -0.00805
B7 0.00174 0.00099 -0.00738
B8 0.00376 -0.00786 -0.00023
F1 -0.00031 0.00004 -0.00122
F2 -0.00012 0.00271 -0.00055
F3 0.00072 -0.00020 -0.00303
F4 -0.00916 -0.00046 0.02526
F5 -0.07711 -0.05630 0.02484
F6 0.04001 -0.00778 0.07463
F7 -0.12290 0.11316 0.06573
F8 -0.06888 -0.00219 0.06837
F9 -0.00145 -0.00072 0.00130
F10 0.00210 -0.00082 -0.00340
F11 0.01074 -0.00354 0.00485
F12 0.00356 -0.00074 -0.00368
F13 -0.00283 0.00044 -0.00130
F14 0.01465 -0.01965 0.01107
F15 -0.00026 0.00383 0.00543
F16 -0.00125 -0.00408 0.00291
F17 0.01079 0.00211 0.00424
F18 0.00765 0.00477 -0.00261
F19 0.00225 0.00526 0.00217
F20 0.00027 -0.00141 0.00255
F21 0.00176 0.00145 -0.00060
F22 0.00148 0.00085 0.00134
F23 -0.00025 -0.00145 0.00102
F24 0.00113 0.00035 -0.00202
F25 0.00187 -0.00164 -0.00078
F26 -0.00136 -0.00280 0.00352
F27 -0.00070 0.00098 -0.00031
F28 0.00035 0.00030 -0.00084
F29 -0.00369 0.00540 -0.00468
F30 -0.00231 0.00278 0.00186
F31 -0.00235 0.00145 0.00096
F32 0.02131 0.00605 0.01550
Na1 -0.00041 -0.00120 0.00222
Na2 -0.01078 0.00600 0.00243
Sb1 -0.01781 -0.00049 0.00692
Sb2 0.00631 -0.00140 -0.01186

B1 moved by 0.00550 0.01395 -0.00001
B1 -0.03834 -0.64710 0.05413
B2 0.00208 0.00917 -0.00805
B3 0.01419 -0.01826 0.04589
B4 -0.00044 -0.00565 0.00615
B5 0.00256 -0.00312 -0.00195
B6 0.00713 -0.00536 0.00038
B7 0.00013 0.00203 -0.00752
B8 0.00434 0.01811 0.00556
F1 0.00092 -0.00383 0.00329
F2 -0.00021 -0.00198 0.00209
F3 -0.00109 0.00530 0.00113
F4 0.00383 0.00251 -0.01119
F5 0.08387 0.30371 -0.09146
F6 -0.01948 0.03338 -0.03704
F7 -0.07259 0.23331 0.09041
F8 0.02530 0.06787 -0.03564
F9 -0.00029 0.00019 -0.00014
F10 0.00121 -0.00030 -0.00424
F11 0.00077 -0.00053 0.00337
F12 0.00199 0.00055 -0.00225
F13 -0.00149 0.00151 -0.00164
F14 -0.00725 0.01536 -0.00526
F15 -0.00239 0.00186 -0.00003
F16 -0.00081 -0.00422 0.00294
F17 -0.00503 0.00186 -0.00157
F18 -0.00020 0.00659 -0.00404
F19 -0.00007 -0.00213 0.00167
F20 0.00116 -0.00154 0.00221
F21 0.00095 0.00144 0.00001
F22 0.00133 0.00102 0.00193
F23 -0.00101 0.00048 -0.00035
F24 -0.00294 0.00015 0.00440
F25 -0.00518 -0.01101 -0.00312
F26 -0.00359 -0.00814 -0.00100
F27 0.00032 -0.00349 0.00086
F28 -0.00064 -0.00813 -0.00413
F29 -0.00361 -0.00231 -0.00322
F30 -0.00135 0.00212 0.00217
F31 -0.00144 -0.00376 0.00400
F32 -0.00885 -0.00319 -0.00564
Na1 -0.00053 -0.00078 -0.00314
Na2 -0.00641 0.00684 0.00048
Sb1 0.03277 0.02331 -0.00798
Sb2 0.00037 -0.00384 0.00756

B1 moved by -0.00550 -0.01395 0.00001
B1 0.05319 0.67606 -0.07888
B2 -0.00131 -0.01166 0.00493
B3 -0.01608 0.02384 -0.04777
B4 -0.00035 0.00812 -0.00299
B5 -0.00072 -0.00226 0.00359
B6 -0.00895 0.00662 -0.00365
B7 0.00333 -0.00348 0.00544
B8 -0.00256 -0.01931 -0.00238
F1 0.00036 0.00228 -0.00350
F2 -0.00001 0.00428 -0.00231
F3 -0.00019 -0.00377 -0.00093
F4 -0.00279 -0.00417 0.01194
F5 -0.09255 -0.33334 0.10382
F6 0.02026 -0.03535 0.03734
F7 0.06726 -0.22995 -0.08535
F8 -0.02614 -0.07008 0.04310
F9 -0.00136 -0.00153 0.00091
F10 -0.00100 -0.00197 0.00446
F11 0.00640 -0.00469 0.00407
F12 0.00184 -0.00142 -0.00102
F13 0.00008 -0.00173 0.00097
F14 0.00873 -0.01534 0.00560
F15 0.00037 0.00103 0.00387
F16 -0.00035 -0.00133 0.00053
F17 -0.00021 -0.00845 -0.00242
F18 0.00292 0.00109 -0.00014
F19 0.00531 0.00870 0.00239
F20 -0.00119 0.00265 -0.00565
F21 0.00151 0.00221 -0.00131
F22 -0.00125 0.00144 -0.00186
F23 -0.00046 -0.00055 -0.00003
F24 0.00188 0.00151 -0.00508
F25 0.00681 0.01226 0.00230
F26 0.00090 0.00043 0.00528
F27 0.00109 0.00366 -0.00020
F28 0.00269 0.00518 0.00027
F29 -0.00356 0.00753 -0.00420
F30 -0.00180 0.00266 -0.00058
F31 -0.00238 0.00464 -0.00076
F32 0.00652 -0.00041 0.00705
Na1 -0.00122 -0.00026 0.00278
Na2 0.00814 -0.00588 -0.00004
Sb1 -0.03366 -0.02165 0.01018
Sb2 0.00051 0.00242 -0.00975

B1 moved by 0.00383 0.00312 0.01416
B1 0.11017 -0.14416 -0.60481
B2 0.00119 -0.00223 0.00368
B3 0.03411 -0.00810 0.05255
B4 -0.00246 0.00311 0.01677
B5 0.00061 -0.00387 0.00873
B6 0.00394 0.00626 -0.01202
B7 0.00736 -0.00931 -0.00189
B8 0.00032 0.00023 -0.01219
F1 0.00062 -0.00053 -0.00197
F2 -0.00046 0.00210 -0.00382
F3 0.00049 -0.00038 -0.00452
F4 0.00272 0.00027 -0.01973
F5 0.00398 -0.01104 0.07636
F6 -0.04105 0.00604 -0.00132
F7 -0.06469 0.15039 0.14189
F8 -0.02100 0.00235 0.34991
F9 -0.00585 -0.00656 -0.00653
F10 0.00061 -0.00062 -0.00513
F11 0.00842 -0.00429 0.00640
F12 0.00482 -0.00152 -0.00751
F13 -0.00385 0.00109 -0.00490
F14 -0.00765 0.01156 -0.00543
F15 -0.00224 -0.00204 -0.00111
F16 -0.00047 -0.00068 0.00099
F17 -0.00616 -0.00214 0.00351
F18 0.00012 0.00085 0.00422
F19 0.00502 0.00834 0.00488
F20 -0.00123 0.00205 0.00125
F21 0.00176 0.00235 -0.00270
F22 -0.00234 0.00199 -0.00277
F23 -0.00047 0.00025 -0.00271
F24 0.00051 0.00075 -0.00371
F25 -0.00024 -0.00188 -0.00007
F26 -0.00369 -0.00693 0.00189
F27 -0.00023 -0.00096 -0.00058
F28 -0.00215 0.00103 0.00522
F29 -0.00187 0.00076 0.00061
F30 -0.00491 0.00784 -0.00068
F31 -0.00124 0.00036 0.00073
F32 -0.01191 -0.00586 -0.00636
Na1 -0.00787 -0.00503 0.01700
Na2 -0.00287 0.00360 -0.00462
Sb1 0.00473 -0.00009 -0.00627
Sb2 0.00540 0.00465 0.02676

B1 moved by -0.00383 -0.00312 -0.01416
B1 -0.11937 0.13287 0.64471
B2 -0.00042 -0.00021 -0.00698
B3 -0.03529 0.01348 -0.05453
B4 0.00163 -0.00064 -0.01365
B5 0.00126 -0.00155 -0.00713
B6 -0.00579 -0.00510 0.00888
B7 -0.00395 0.00796 -0.00009
B8 0.00140 -0.00145 0.01562
F1 0.00066 -0.00101 0.00181
F2 0.00025 0.00015 0.00366
F3 -0.00173 0.00196 0.00474
F4 -0.00180 -0.00189 0.02039
F5 -0.00200 0.01971 -0.08196
F6 0.04220 -0.00829 0.00312
F7 0.06320 -0.14924 -0.14326
F8 0.02858 -0.00016 -0.38400
F9 0.00425 0.00530 0.00737
F10 -0.00038 -0.00169 0.00536
F11 -0.00130 -0.00093 0.00100
F12 -0.00100 0.00066 0.00427
F13 0.00246 -0.00129 0.00423
F14 0.00908 -0.01148 0.00585
F15 0.00028 0.00497 0.00492
F16 -0.00068 -0.00486 0.00247
F17 0.00096 -0.00443 -0.00758
F18 0.00259 0.00691 -0.00848
F19 0.00021 -0.00178 -0.00091
F20 0.00120 -0.00095 -0.00476
F21 0.00069 0.00129 0.00141
F22 0.00243 0.00047 0.00284
F23 -0.00102 -0.00029 0.00233
F24 -0.00161 0.00090 0.00310
F25 0.00185 0.00316 -0.00073
F26 0.00101 -0.00071 0.00227
F27 0.00167 0.00113 0.00128
F28 0.00419 -0.00397 -0.00911
F29 -0.00528 0.00446 -0.00808
F30 0.00178 -0.00314 0.00226
F31 -0.00259 0.00049 0.00258
F32 0.00954 0.00226 0.00781
Na1 0.00622 0.00410 -0.01753
Na2 0.00463 -0.00261 0.00505
Sb1 -0.00543 0.00172 0.00830
Sb2 -0.00460 -0.00626 -0.02887

B2 moved by 0.01500 0.00000 0.00000
B1 -0.00313 0.00306 0.00174
B2 -0.35053 0.07089 0.19275
B3 -0.00502 0.00488 -0.00138
B4 0.00518 -0.00982 0.00668
B5 0.02238 0.00258 -0.00446
B6 -0.00154 -0.00455 0.00277
B7 0.00446 -0.00182 -0.00367
B8 -0.01248 0.00628 0.00704
F1 0.07008 -0.03675 -0.01651
F2 0.06075 -0.00322 -0.00377
F3 -0.00052 0.00528 0.00148
F4 0.00173 -0.00159 0.00021
F5 0.00332 0.00197 -0.00160
F6 0.00123 -0.00178 0.00072
F7 0.00116 -0.00361 -0.00129
F8 0.00031 -0.00079 0.00130
F9 0.00058 0.00054 -0.00015
F10 -0.00413 0.00551 -0.00404
F11 0.00247 -0.00103 0.00213
F12 0.00124 0.00129 -0.00246
F13 -0.00317 0.00024 -0.00145
F14 -0.00778 0.00077 0.00220
F15 -0.00027 0.00149 0.00045
F16 -0.00087 -0.00268 0.00206
F17 -0.00260 -0.00110 -0.00267
F18 -0.00205 0.00752 -0.01005
F19 0.00433 0.00159 0.00042
F20 -0.00119 0.00062 -0.00065
F21 -0.00822 -0.00316 -0.00333
F22 -0.00362 0.00080 -0.00028
F23 -0.00306 -0.00074 0.00036
F24 -0.01133 0.00304 0.00886
F25 -0.01529 -0.00489 -0.00321
F26 0.00065 -0.00418 0.00116
F27 -0.02009 0.03495 -0.03440
F28 0.00594 -0.00415 -0.01393
F29 0.00320 0.00151 0.00074
F30 -0.00156 0.00285 0.00222
F31 0.19804 -0.01332 -0.15635
F32 0.00106 0.00030 0.00091
Na1 -0.00206 -0.00164 0.00412
Na2 0.00926 -0.00886 -0.00840
Sb1 0.06513 -0.04859 0.03394
Sb2 -0.00201 0.00035 -0.00021

B2 moved by -0.01500 0.00000 0.00000
B1 -0.00033 -0.00170 0.00033
B2 0.35045 -0.07064 -0.17141
B3 0.00315 0.00065 -0.00025
B4 -0.00597 0.01214 -0.00340
B5 -0.02046 -0.00779 0.00625
B6 -0.00019 0.00574 -0.00608
B7 -0.00092 0.00041 0.00163
B8 0.01427 -0.00746 -0.00382
F1 -0.06796 0.03189 0.01466
F2 -0.06149 0.00861 0.00017
F3 -0.00079 -0.00366 -0.00129
F4 -0.00064 -0.00008 0.00044
F5 -0.00216 0.00360 -0.00189
F6 -0.00130 -0.00069 -0.00078
F7 0.00198 -0.00111 -0.00028
F8 -0.00027 -0.00031 0.00218
F9 -0.00222 -0.00186 0.00095
F10 0.00433 -0.00768 0.00417
F11 0.00466 -0.00419 0.00531
F12 0.00261 -0.00214 -0.00083
F13 0.00172 -0.00041 0.00074
F14 0.00928 -0.00081 -0.00184
F15 -0.00179 0.00145 0.00342
F16 -0.00031 -0.00287 0.00142
F17 -0.00264 -0.00545 -0.00132
F18 0.00475 0.00018 0.00589
F19 0.00092 0.00498 0.00360
F20 0.00114 0.00049 -0.00281
F21 0.01062 0.00675 0.00193
F22 0.00364 0.00164 0.00028
F23 0.00161 0.00059 -0.00076
F24 0.01029 -0.00144 -0.00956
F25 0.01675 0.00616 0.00241
F26 -0.00334 -0.00355 0.00307
F27 0.01326 -0.03592 0.03172
F28 -0.00392 0.00123 0.01014
F29 -0.01035 0.00370 -0.00818
F30 -0.00163 0.00192 -0.00062
F31 -0.19246 0.01266 0.14404
F32 -0.00352 -0.00399 0.00037
Na1 0.00028 0.00066 -0.00459
Na2 -0.00754 0.00983 0.00875
Sb1 -0.06635 0.05043 -0.03222
Sb2 0.00284 -0.00194 -0.00195

B2 moved by 0.00550 0.01395 -0.00001
B1 0.00139 0.01058 -0.00269
B2 -0.05914 -0.62148 0.11223
B3 0.00973 0.01887 -0.00203
B4 -0.00857 0.01421 0.00499
B5 0.00899 -0.00344 0.00173
B6 -0.00351 0.00121 0.00093
B7 0.00186 -0.00767 0.00153
B8 -0.00292 -0.00138 0.00695
F1 0.00351 0.28138 0.08670
F2 0.00858 0.22687 -0.15000
F3 0.00346 -0.00759 -0.00130
F4 -0.00340 -0.00597 0.00208
F5 0.00106 -0.00263 0.00246
F6 -0.00243 -0.00325 -0.00058
F7 0.00160 -0.00526 -0.00111
F8 -0.00084 -0.00207 0.00396
F9 -0.00813 -0.01071 0.00156
F10 0.00262 -0.00413 0.00021
F11 0.00432 -0.00283 0.00382
F12 0.00650 -0.00444 -0.00313
F13 0.00170 -0.00382 0.00105
F14 -0.00560 -0.00376 0.00241
F15 0.00155 -0.00154 -0.00199
F16 0.00064 -0.00082 -0.00067
F17 -0.00214 -0.00345 -0.00301
F18 0.00024 0.00471 -0.00514
F19 0.00291 0.00364 0.00077
F20 -0.00034 0.00155 -0.00216
F21 -0.00148 0.00449 -0.00298
F22 -0.00142 0.00183 -0.00074
F23 -0.00251 0.00024 -0.00053
F24 -0.00332 0.00285 0.00325
F25 -0.00469 0.00206 -0.00198
F26 -0.00159 -0.00229 -0.00099
F27 -0.01547 0.06997 -0.01680
F28 0.00229 -0.00099 -0.00705
F29 -0.00208 0.00356 -0.00404
F30 -0.00326 0.00702 0.00216
F31 0.05213 0.06491 -0.03777
F32 -0.00452 -0.00918 -0.00074
Na1 -0.00369 -0.00130 -0.00920
Na2 0.00013 -0.00205 0.00151
Sb1 0.01490 -0.03461 0.00570
Sb2 0.01093 0.02674 0.01064

B2 moved by -0.00550 -0.01395 0.00001
B1 -0.00488 -0.00912 0.00471
B2 0.06565 0.60577 -0.14279
B3 -0.01157 -0.01354 0.00028
B4 0.00779 -0.01169 -0.00183
B5 -0.00708 -0.00200 -0.00007
B6 0.00174 -0.00005 -0.00419
B7 0.00159 0.00625 -0.00355
B8 0.00468 0.00020 -0.00360
F1 -0.00670 -0.25726 -0.07518
F2 -0.00601 -0.23544 0.16429
F3 -0.00474 0.00914 0.00149
F4 0.00448 0.00433 -0.00143
F5 0.00013 0.00815 -0.00587
F6 0.00238 0.00080 0.00056
F7 0.00156 0.00048 -0.00046
F8 0.00088 0.00095 -0.00047
F9 0.00653 0.00945 -0.00081
F10 -0.00240 0.00180 0.00001
F11 0.00281 -0.00239 0.00361
F12 -0.00268 0.00356 -0.00014
F13 -0.00310 0.00361 -0.00172
F14 0.00699 0.00385 -0.00202
F15 -0.00358 0.00446 0.00581
F16 -0.00179 -0.00472 0.00413
F17 -0.00309 -0.00309 -0.00099
F18 0.00245 0.00303 0.00092
F19 0.00233 0.00293 0.00322
F20 0.00030 -0.00044 -0.00132
F21 0.00391 -0.00082 0.00166
F22 0.00149 0.00063 0.00079
F23 0.00102 -0.00028 0.00013
F24 0.00221 -0.00117 -0.00388
F25 0.00625 -0.00074 0.00116
F26 -0.00111 -0.00542 0.00516
F27 0.01485 -0.07070 0.01673
F28 -0.00025 -0.00193 0.00317
F29 -0.00508 0.00164 -0.00343
F30 0.00012 -0.00227 -0.00058
F31 -0.05797 -0.06452 0.04287
F32 0.00204 0.00560 0.00207
Na1 0.00199 0.00033 0.00880
Na2 0.00159 0.00315 -0.00108
Sb1 -0.01556 0.03583 -0.00352
Sb2 -0.01016 -0.02834 -0.01263

B2 moved by 0.00383 0.00312 0.01416
B1 -0.00331 -0.00246 0.00751
B2 0.09600 -0.06422 -0.54593
B3 0.00614 -0.00034 -0.01135
B4 0.00350 0.00379 -0.00793
B5 0.01818 0.00288 -0.00410
B6 -0.00338 -0.00208 0.01095
B7 -0.00485 0.00502 0.01460
B8 0.00371 0.00031 0.02553
F1 0.00351 0.14203 0.12060
F2 0.02091 -0.11038 0.18191
F3 0.00192 -0.00107 0.00336
F4 -0.00404 -0.00101 0.00731
F5 0.00196 0.00703 -0.00265
F6 0.00005 -0.00114 0.00125
F7 0.00170 -0.00289 -0.00164
F8 0.00063 0.00026 -0.00319
F9 0.00034 0.00138 -0.00133
F10 -0.00054 -0.00476 0.00711
F11 0.00215 -0.00120 0.00000
F12 -0.00181 0.00147 0.00029
F13 0.00079 -0.00134 0.00163
F14 -0.00516 0.00495 0.00366
F15 0.00329 -0.00167 -0.00575
F16 0.00088 -0.00355 -0.00164
F17 -0.00304 -0.00365 -0.00564
F18 0.00025 0.00805 -0.01031
F19 -0.00075 -0.00042 -0.00595
F20 0.00174 -0.00018 -0.01019
F21 -0.01034 -0.00299 -0.00128
F22 -0.00166 0.00035 -0.00176
F23 -0.00313 -0.00095 0.00065
F24 -0.00797 0.00208 0.01198
F25 -0.00272 0.00173 -0.00250
F26 -0.00195 0.00006 -0.00641
F27 -0.03583 0.03780 0.01798
F28 0.00236 -0.00233 -0.01123
F29 -0.00669 0.00338 -0.01252
F30 0.00337 -0.00174 -0.00622
F31 -0.11151 0.02420 0.20009
F32 -0.00273 -0.00273 0.00426
Na1 0.00270 -0.00531 0.01453
Na2 -0.00476 0.00831 0.00454
Sb1 0.03827 -0.04581 0.00943
Sb2 0.00182 0.00919 0.01036

B2 moved by -0.00383 -0.00312 -0.01416
B1 -0.00015 0.00388 -0.00539
B2 -0.09783 0.06232 0.54573
B3 -0.00798 0.00568 0.00974
B4 -0.00429 -0.00134 0.01104
B5 -0.01617 -0.00813 0.00568
B6 0.00162 0.00323 -0.01419
B7 0.00827 -0.00635 -0.01659
B8 -0.00202 -0.00139 -0.02232
F1 -0.00412 -0.13470 -0.11917
F2 -0.02169 0.10422 -0.17751
F3 -0.00321 0.00266 -0.00315
F4 0.00511 -0.00064 -0.00663
F5 -0.00079 -0.00149 -0.00083
F6 -0.00014 -0.00131 -0.00134
F7 0.00145 -0.00187 0.00005
F8 -0.00059 -0.00136 0.00664
F9 -0.00198 -0.00270 0.00214
F10 0.00077 0.00247 -0.00690
F11 0.00497 -0.00400 0.00742
F12 0.00563 -0.00233 -0.00352
F13 -0.00217 0.00112 -0.00228
F14 0.00664 -0.00486 -0.00331
F15 -0.00532 0.00459 0.00959
F16 -0.00203 -0.00203 0.00510
F17 -0.00220 -0.00288 0.00163
F18 0.00245 -0.00032 0.00607
F19 0.00599 0.00696 0.00993
F20 -0.00178 0.00128 0.00670
F21 0.01262 0.00656 -0.00001
F22 0.00172 0.00209 0.00182
F23 0.00165 0.00084 -0.00102
F24 0.00685 -0.00043 -0.01260
F25 0.00428 -0.00043 0.00167
F26 -0.00073 -0.00781 0.01064
F27 0.03318 -0.03845 -0.02033
F28 -0.00025 -0.00065 0.00732
F29 -0.00043 0.00182 0.00516
F30 -0.00645 0.00647 0.00775
F31 0.11703 -0.02345 -0.20300
F32 0.00027 -0.00089 -0.00298
Na1 -0.00441 0.00421 -0.01486
Na2 0.00654 -0.00730 -0.00408
Sb1 -0.03928 0.04740 -0.00722
Sb2 -0.00100 -0.01066 -0.01257

B3 moved by 0.01500 0.00000 0.00000
B1 0.03721 0.00179 0.02680
B2 -0.00369 0.01183 0.00411
B3 -0.60011 -0.07469 0.04559
B4 0.02109 0.00148 0.01402
B5 0.00006 -0.00346 0.00749
B6 -0.00001 -0.00284 -0.01653
B7 0.00450 -0.00004 -0.00227
B8 0.00028 0.00177 -0.00548
F1 -0.00002 -0.00758 -0.00186
F2 0.00119 -0.00268 -0.00267
F3 -0.00855 0.00061 -0.00302
F4 0.14184 -0.03305 -0.06276
F5 -0.00976 -0.00444 -0.00313
F6 0.06280 -0.00381 0.02821
F7 -0.00827 0.00209 -0.00263
F8 -0.00370 -0.00037 -0.00543
F9 0.00227 0.00201 0.00453
F10 -0.00634 -0.00059 -0.00445
F11 0.00562 -0.00309 0.00510
F12 -0.00125 -0.00088 -0.00460
F13 -0.01059 0.00097 -0.00183
F14 0.07738 -0.04626 0.00173
F15 -0.00700 0.00733 0.01109
F16 -0.00300 -0.00424 0.00254
F17 -0.00446 0.00015 0.00584
F18 0.00102 0.00316 0.00295
F19 0.00353 0.00378 0.00362
F20 -0.00092 0.00055 -0.00055
F21 0.00192 0.00191 -0.00195
F22 -0.00129 0.00112 -0.00151
F23 0.00320 -0.00194 -0.00283
F24 -0.00013 0.00133 -0.00297
F25 0.00040 0.00291 0.00026
F26 0.00045 -0.00717 0.00719
F27 -0.00163 0.00312 -0.00185
F28 -0.00221 0.00117 0.00345
F29 -0.00091 0.00066 -0.00056
F30 -0.00232 0.00300 0.00081
F31 0.00054 -0.00342 -0.00037
F32 0.27196 0.15839 0.01046
Na1 -0.00260 -0.00092 0.00309
Na2 0.01076 0.00704 -0.00685
Sb1 0.02155 -0.01987 -0.00592
Sb2 0.00920 0.00318 -0.04684

B3 moved by -0.01500 0.00000 0.00000
B1 -0.04016 -0.00023 -0.02527
B2 0.00449 -0.01431 -0.00731
B3 0.58924 0.05651 -0.05602
B4 -0.02176 0.00109 -0.01068
B5 0.00174 -0.00189 -0.00586
B6 -0.00182 0.00393 0.01317
B7 -0.00105 -0.00137 0.00022
B8 0.00149 -0.00296 0.00870
F1 0.00129 0.00606 0.00165
F2 -0.00140 0.00495 0.00247
F3 0.00724 0.00090 0.00315
F4 -0.14968 0.03472 0.07490
F5 0.01087 0.00992 -0.00021
F6 -0.06475 0.00192 -0.03125
F7 0.01132 -0.00680 0.00117
F8 0.00357 -0.00076 0.00878
F9 -0.00386 -0.00328 -0.00371
F10 0.00655 -0.00171 0.00462
F11 0.00153 -0.00212 0.00234
F12 0.00507 0.00000 0.00129
F13 0.00904 -0.00112 0.00114
F14 -0.07653 0.04691 -0.00137
F15 0.00494 -0.00435 -0.00720
F16 0.00183 -0.00131 0.00092
F17 -0.00076 -0.00665 -0.00974
F18 0.00172 0.00458 -0.00715
F19 0.00171 0.00279 0.00040
F20 0.00087 0.00056 -0.00290
F21 0.00054 0.00173 0.00065
F22 0.00138 0.00133 0.00158
F23 -0.00465 0.00187 0.00246
F24 -0.00090 0.00032 0.00228
F25 0.00129 -0.00163 -0.00106
F26 -0.00313 -0.00056 -0.00295
F27 0.00303 -0.00291 0.00253
F28 0.00422 -0.00407 -0.00725
F29 -0.00622 0.00456 -0.00687
F30 -0.00082 0.00175 0.00077
F31 -0.00438 0.00428 0.00364
F32 -0.25408 -0.14313 -0.00836
Na1 0.00087 -0.00006 -0.00347
Na2 -0.00901 -0.00594 0.00724
Sb1 -0.02262 0.02123 0.00801
Sb2 -0.00827 -0.00473 0.04458

B3 moved by 0.00550 0.01395 -0.00001
B1 -0.00551 -0.01261 0.00797
B2 0.00078 0.01903 -0.00634
B3 -0.29936 -0.57563 0.00660
B4 0.01237 -0.00134 0.01085
B5 -0.00011 0.00061 -0.01011
B6 -0.00593 -0.01276 -0.00178
B7 0.00014 0.00015 -0.00205
B8 -0.00605 0.00553 0.00107
F1 -0.00079 -0.00623 0.00100
F2 0.00024 -0.00733 0.00124
F3 -0.00463 0.00465 -0.00119
F4 0.03288 0.05267 -0.00986
F5 0.00207 0.01038 -0.00641
F6 0.03121 0.04831 0.00143
F7 -0.00003 0.00098 0.00025
F8 0.00161 0.00038 0.00251
F9 0.00105 0.00134 0.00039
F10 -0.00500 -0.00230 -0.00357
F11 0.00386 -0.00075 0.00334
F12 -0.00018 -0.00029 -0.00421
F13 -0.00507 0.00141 -0.00229
F14 0.00768 0.22568 -0.01391
F15 -0.00042 0.00306 0.00160
F16 -0.00030 -0.00268 0.00173
F17 -0.00269 0.00266 0.00360
F18 0.00497 0.00901 -0.00813
F19 0.00342 0.00225 0.00198
F20 -0.00019 -0.00013 -0.00122
F21 0.00029 -0.00016 0.00135
F22 0.00143 0.00073 0.00255
F23 -0.00082 0.00148 0.00471
F24 0.00104 -0.00076 0.00362
F25 0.00358 -0.00454 -0.00165
F26 -0.00110 -0.00469 0.00201
F27 0.00711 -0.00996 0.00446
F28 0.00563 -0.00678 -0.00832
F29 -0.00060 -0.00133 -0.00061
F30 -0.00098 0.00170 0.00079
F31 -0.00426 -0.00706 0.00239
F32 0.25145 0.23902 0.01251
Na1 -0.00080 0.00072 0.00128
Na2 0.01121 0.01139 -0.00604
Sb1 -0.04310 0.02167 0.00979
Sb2 0.00391 -0.00744 -0.00333

B3 moved by -0.00550 -0.01395 0.00001
B1 0.00267 0.01438 -0.00582
B2 -0.00014 -0.02142 0.00323
B3 0.25862 0.58711 -0.01035
B4 -0.01301 0.00377 -0.00761
B5 0.00199 -0.00594 0.01180
B6 0.00415 0.01392 -0.00152
B7 0.00332 -0.00154 0.00001
B8 0.00774 -0.00665 0.00210
F1 0.00212 0.00464 -0.00125
F2 -0.00045 0.00956 -0.00149
F3 0.00333 -0.00310 0.00138
F4 -0.02972 -0.05492 0.00899
F5 -0.00095 -0.00499 0.00301
F6 -0.03059 -0.05122 0.00004
F7 0.00301 -0.00568 -0.00183
F8 -0.00169 -0.00152 0.00081
F9 -0.00265 -0.00261 0.00043
F10 0.00519 0.00006 0.00374
F11 0.00328 -0.00447 0.00409
F12 0.00397 -0.00056 0.00093
F13 0.00357 -0.00158 0.00162
F14 0.00185 -0.24853 0.01563
F15 -0.00164 -0.00011 0.00228
F16 -0.00088 -0.00288 0.00174
F17 -0.00255 -0.00917 -0.00755
F18 -0.00228 -0.00132 0.00395
F19 0.00184 0.00432 0.00204
F20 0.00014 0.00124 -0.00223
F21 0.00214 0.00379 -0.00267
F22 -0.00135 0.00172 -0.00249
F23 -0.00065 -0.00160 -0.00512
F24 -0.00210 0.00239 -0.00427
F25 -0.00197 0.00574 0.00083
F26 -0.00157 -0.00306 0.00226
F27 -0.00557 0.01005 -0.00373
F28 -0.00359 0.00383 0.00448
F29 -0.00649 0.00651 -0.00676
F30 -0.00216 0.00305 0.00079
F31 0.00048 0.00793 0.00084
F32 -0.22627 -0.22509 -0.01019
Na1 -0.00093 -0.00172 -0.00164
Na2 -0.00936 -0.01036 0.00640
Sb1 0.04209 -0.01998 -0.00771
Sb2 -0.00296 0.00602 0.00084

B3 moved by 0.00383 0.00312 0.01416
B1 0.09994 0.00759 0.03222
B2 -0.00076 0.00461 -0.01190
B3 -0.11064 -0.15360 -0.38123
B4 0.00117 0.00361 0.00159
B5 0.00688 -0.01579 0.00280
B6 -0.01531 0.00417 0.01223
B7 0.00299 -0.00365 0.00688
B8 -0.00029 -0.00650 0.00893
F1 0.00168 0.00024 0.00258
F2 -0.00033 -0.00358 0.00200
F3 -0.00135 0.00215 0.00113
F4 -0.04927 0.03810 0.11526
F5 -0.01911 -0.01226 0.00105
F6 0.00412 -0.00719 0.10041
F7 -0.02117 0.01026 0.00442
F8 -0.01139 -0.00081 -0.01854
F9 -0.00091 -0.00244 -0.00557
F10 -0.00114 -0.00279 0.00189
F11 0.00722 -0.00373 -0.00056
F12 0.00090 -0.00154 -0.00379
F13 0.00190 -0.00088 -0.00253
F14 0.01204 0.04007 0.05729
F15 0.00675 -0.00529 -0.00996
F16 0.00112 -0.00036 -0.00094
F17 -0.00171 -0.00335 -0.00282
F18 0.00757 0.00203 -0.00373
F19 0.00276 0.00570 -0.00065
F20 -0.00009 0.00135 -0.00571
F21 0.00125 0.00411 -0.00130
F22 -0.00283 0.00318 -0.00350
F23 -0.00279 0.00873 -0.00306
F24 -0.00276 0.00178 0.00447
F25 0.00084 0.00067 0.00072
F26 -0.00307 -0.00055 -0.00538
F27 0.00480 -0.00262 0.00406
F28 0.00085 -0.00110 -0.00188
F29 -0.00339 0.00498 -0.00528
F30 -0.00196 0.00276 -0.00120
F31 -0.00316 -0.00170 0.00540
F32 0.10146 0.07973 0.06803
Na1 -0.00042 0.00004 0.00799
Na2 0.00527 0.00191 -0.00556
Sb1 -0.00358 0.00526 -0.01377
Sb2 -0.01409 -0.00329 0.04753

B3 moved by -0.00383 -0.00312 -0.01416
B1 -0.10391 -0.00604 -0.03072
B2 0.00152 -0.00702 0.00863
B3 0.12499 0.14938 0.39535
B4 -0.00182 -0.00114 0.00150
B5 -0.00498 0.01023 -0.00122
B6 0.01367 -0.00299 -0.01553
B7 0.00048 0.00224 -0.00891
B8 0.00202 0.00534 -0.00562
F1 -0.00042 -0.00182 -0.00277
F2 0.00012 0.00580 -0.00215
F3 0.00005 -0.00058 -0.00090
F4 0.04390 -0.03812 -0.10980
F5 0.02043 0.01787 -0.00449
F6 -0.01366 0.00799 -0.11824
F7 0.02444 -0.01508 -0.00597
F8 0.01129 -0.00034 0.02184
F9 -0.00064 0.00118 0.00633
F10 0.00136 0.00050 -0.00166
F11 -0.00013 -0.00147 0.00801
F12 0.00285 0.00067 0.00055
F13 -0.00338 0.00070 0.00191
F14 -0.01133 -0.03690 -0.05691
F15 -0.00881 0.00823 0.01383
F16 -0.00229 -0.00519 0.00440
F17 -0.00355 -0.00321 -0.00121
F18 -0.00496 0.00573 -0.00049
F19 0.00249 0.00085 0.00465
F20 0.00005 -0.00024 0.00224
F21 0.00122 -0.00044 0.00002
F22 0.00289 -0.00070 0.00355
F23 0.00132 -0.00866 0.00266
F24 0.00166 -0.00010 -0.00509
F25 0.00079 0.00059 -0.00154
F26 0.00040 -0.00717 0.00959
F27 -0.00334 0.00277 -0.00334
F28 0.00122 -0.00186 -0.00202
F29 -0.00375 0.00023 -0.00216
F30 -0.00119 0.00199 0.00278
F31 -0.00067 0.00256 -0.00213
F32 -0.10260 -0.08201 -0.06881
Na1 -0.00130 -0.00100 -0.00840
Na2 -0.00358 -0.00090 0.00603
Sb1 0.00244 -0.00357 0.01601
Sb2 0.01469 0.00172 -0.04978

B6 moved by 0.01500 0.00000 0.00000
B1 0.01989 0.00085 0.00044
B2 -0.00030 -0.00378 -0.00350
B3 0.00004 -0.00311 -0.01505
B4 -0.01373 0.00242 0.00795
B5 0.00032 -0.00986 0.00132
B6 -0.54099 -0.01477 -0.15396
B7 -0.00119 0.00417 -0.00187
B8 0.00156 -0.01314 0.00478
F1 0.00143 0.00203 0.00190
F2 -0.00057 0.00135 -0.00005
F3 0.00180 0.00054 -0.00040
F4 -0.00389 -0.00100 0.01040
F5 -0.00358 0.00228 -0.00270
F6 -0.00476 -0.00065 0.00532
F7 -0.00340 -0.00124 -0.00044
F8 -0.00866 -0.00080 0.00366
F9 -0.00756 -0.00289 0.00294
F10 0.00188 -0.00127 -0.00122
F11 0.22790 -0.09787 0.11910
F12 0.00512 -0.00272 -0.01006
F13 0.00787 -0.00284 0.00606
F14 0.00048 0.00152 0.00343
F15 0.06689 -0.00125 0.00212
F16 0.00221 -0.00300 0.00124
F17 0.13927 0.09071 0.08347
F18 0.09826 0.04513 -0.01466
F19 0.00216 0.00816 0.00235
F20 -0.00031 -0.00251 -0.00102
F21 0.00215 0.00503 -0.00189
F22 0.00182 0.00241 0.00014
F23 -0.00608 0.00475 0.00046
F24 -0.00120 0.00140 0.00141
F25 0.00208 -0.00085 0.00209
F26 -0.00357 0.00212 -0.00088
F27 0.00352 -0.00241 0.00147
F28 0.00353 -0.00072 -0.00498
F29 -0.00388 0.00538 -0.00413
F30 -0.00170 0.00016 0.00093
F31 -0.00210 0.00052 0.00214
F32 0.00109 -0.00038 0.00089
Na1 0.01279 -0.00438 0.00718
Na2 0.00035 0.00779 0.00353
Sb1 -0.02059 0.00340 -0.01047
Sb2 0.02364 -0.02064 -0.04944

B6 moved by -0.01500 0.00000 0.00000
B1 -0.02338 0.00064 0.00188
B2 0.00105 0.00134 0.00032
B3 -0.00177 0.00846 0.01359
B4 0.01301 0.00003 -0.00481
B5 0.00152 0.00448 0.00030
B6 0.54465 0.00381 0.16355
B7 0.00461 -0.00554 -0.00017
B8 0.00019 0.01196 -0.00149
F1 -0.00016 -0.00360 -0.00211
F2 0.00036 0.00092 -0.00013
F3 -0.00308 0.00103 0.00061
F4 0.00499 -0.00065 -0.00983
F5 0.00475 0.00329 -0.00084
F6 0.00465 -0.00181 -0.00553
F7 0.00660 -0.00356 -0.00119
F8 0.00871 -0.00034 -0.00029
F9 0.00605 0.00168 -0.00215
F10 -0.00167 -0.00102 0.00142
F11 -0.23483 0.10389 -0.12511
F12 -0.00133 0.00186 0.00685
F13 -0.00931 0.00266 -0.00674
F14 0.00096 -0.00142 -0.00308
F15 -0.06312 0.00026 -0.00411
F16 -0.00338 -0.00256 0.00223
F17 -0.14176 -0.09104 -0.08185
F18 -0.09541 -0.03889 0.01139
F19 0.00308 -0.00161 0.00166
F20 0.00027 0.00360 -0.00244
F21 0.00030 -0.00139 0.00059
F22 -0.00173 0.00005 -0.00006
F23 0.00463 -0.00482 -0.00084
F24 0.00011 0.00026 -0.00206
F25 -0.00046 0.00209 -0.00284
F26 0.00091 -0.00983 0.00512
F27 -0.00205 0.00256 -0.00078
F28 -0.00145 -0.00221 0.00109
F29 -0.00327 -0.00017 -0.00331
F30 -0.00143 0.00456 0.00066
F31 -0.00172 0.00034 0.00112
F32 -0.00358 -0.00327 0.00040
Na1 -0.01455 0.00347 -0.00770
Na2 0.00137 -0.00678 -0.00310
Sb1 0.01950 -0.00174 0.01243
Sb2 -0.02284 0.01902 0.04740

B6 moved by 0.00550 0.01395 -0.00001
B1 0.01360 -0.00816 0.00635
B2 -0.00466 0.00035 -0.00416
B3 -0.00375 -0.01152 0.00097
B4 0.00112 -0.00164 0.00378
B5 0.00286 -0.00009 -0.00663
B6 -0.21187 -0.50602 -0.02735
B7 0.00746 0.01708 -0.00595
B8 -0.01057 0.01146 0.00456
F1 0.00173 -0.00105 0.00051
F2 0.00079 0.00000 0.00147
F3 -0.00063 0.00342 0.00030
F4 0.00117 0.00080 -0.00094
F5 -0.00070 0.00817 -0.00450
F6 -0.00313 0.00202 -0.00188
F7 -0.00491 -0.00165 -0.00270
F8 -0.00317 0.00126 0.00080
F9 0.00233 0.00161 -0.00084
F10 -0.00050 -0.00088 -0.00166
F11 -0.00186 0.08033 -0.01772
F12 0.00177 0.00106 -0.00096
F13 -0.00213 0.00156 -0.00176
F14 -0.00181 0.00618 0.00392
F15 0.00968 0.04829 0.00633
F16 -0.00232 -0.01056 0.00171
F17 0.13098 0.19709 0.11381
F18 0.09564 0.16664 -0.05839
F19 0.00372 -0.00020 0.00112
F20 -0.00302 -0.00657 0.00100
F21 0.00054 0.00049 0.00082
F22 -0.00056 -0.00125 0.00321
F23 -0.00050 -0.00098 0.00068
F24 -0.00390 0.00012 0.00633
F25 0.00121 -0.00329 0.00309
F26 -0.00036 -0.00594 0.00218
F27 0.00734 -0.00632 0.00308
F28 0.00923 -0.00754 -0.00483
F29 0.00227 -0.00366 -0.00218
F30 -0.00221 -0.00189 0.00178
F31 -0.00095 -0.00067 0.00109
F32 0.00375 0.00187 -0.00323
Na1 -0.00296 -0.00021 -0.00322
Na2 0.00374 0.01587 0.00895
Sb1 -0.02927 0.01248 -0.03873
Sb2 -0.00519 0.00197 0.00976

B6 moved by -0.00550 -0.01395 0.00001
B1 -0.01700 0.00954 -0.00425
B2 0.00541 -0.00279 0.00101
B3 0.00186 0.01692 -0.00258
B4 -0.00184 0.00411 -0.00054
B5 -0.00110 -0.00526 0.00815
B6 0.20395 0.51191 -0.00808
B7 -0.00399 -0.01853 0.00373
B8 0.01229 -0.01254 -0.00139
F1 -0.00046 -0.00054 -0.00072
F2 -0.00100 0.00228 -0.00167
F3 -0.00065 -0.00187 -0.00011
F4 -0.00006 -0.00246 0.00154
F5 0.00187 -0.00263 0.00103
F6 0.00303 -0.00449 0.00180
F7 0.00805 -0.00307 0.00111
F8 0.00317 -0.00236 0.00267
F9 -0.00389 -0.00288 0.00160
F10 0.00070 -0.00139 0.00183
F11 0.01087 -0.08764 0.02700
F12 0.00204 -0.00194 -0.00233
F13 0.00068 -0.00176 0.00103
F14 0.00329 -0.00611 -0.00357
F15 -0.01229 -0.04509 -0.00190
F16 0.00114 0.00504 0.00183
F17 -0.12383 -0.19041 -0.10261
F18 -0.10049 -0.17526 0.06824
F19 0.00152 0.00677 0.00291
F20 0.00294 0.00766 -0.00440
F21 0.00194 0.00316 -0.00211
F22 0.00070 0.00369 -0.00306
F23 -0.00091 0.00086 -0.00105
F24 0.00282 0.00153 -0.00696
F25 0.00038 0.00449 -0.00387
F26 -0.00230 -0.00185 0.00208
F27 -0.00590 0.00648 -0.00241
F28 -0.00720 0.00459 0.00096
F29 -0.00934 0.00882 -0.00523
F30 -0.00097 0.00666 -0.00015
F31 -0.00286 0.00152 0.00215
F32 -0.00619 -0.00549 0.00450
Na1 0.00129 -0.00080 0.00283
Na2 -0.00198 -0.01478 -0.00838
Sb1 0.02842 -0.01082 0.04090
Sb2 0.00589 -0.00327 -0.01152

B6 moved by 0.00383 0.00312 0.01416
B1 0.01140 -0.00154 -0.00992
B2 0.00333 -0.00035 0.00874
B3 -0.01549 0.00389 0.01359
B4 0.00279 0.00414 0.02493
B5 -0.00545 -0.00122 0.00789
B6 -0.29545 -0.07689 -0.53134
B7 0.00422 0.00742 -0.01734
B8 0.00139 0.00177 -0.01542
F1 -0.00055 -0.00340 -0.00406
F2 -0.00105 0.00297 -0.00460
F3 -0.00185 -0.00404 -0.00656
F4 0.00747 -0.00095 -0.01136
F5 -0.00271 0.00349 -0.00099
F6 0.00196 -0.00151 -0.00055
F7 -0.00445 -0.00159 -0.00067
F8 -0.00554 -0.00015 0.01091
F9 0.00340 0.00036 -0.00299
F10 -0.00103 0.00151 -0.00792
F11 0.15837 -0.07103 0.16655
F12 0.00285 -0.00168 -0.01095
F13 -0.00360 -0.00193 -0.00816
F14 0.00327 -0.00062 -0.00307
F15 0.00253 0.01080 0.04864
F16 -0.00299 -0.01025 0.00484
F17 0.13143 0.14820 0.18289
F18 0.00354 -0.01767 0.08209
F19 0.00289 0.00537 0.00646
F20 -0.00225 -0.00294 0.00791
F21 0.00300 0.00346 -0.00285
F22 0.00128 0.00129 0.00020
F23 0.00313 -0.00292 -0.00212
F24 0.00411 0.00082 -0.00919
F25 0.00201 0.00321 -0.00096
F26 0.00059 -0.00993 0.00833
F27 -0.00593 0.00472 -0.00371
F28 -0.00354 0.00176 0.00546
F29 -0.00021 0.00008 0.00142
F30 -0.00209 0.00205 0.00323
F31 -0.00096 -0.00011 -0.00149
F32 0.00446 -0.00133 -0.00554
Na1 0.00744 -0.00508 0.00333
Na2 0.00179 0.01284 0.00729
Sb1 0.00891 -0.02417 0.02623
Sb2 -0.02242 0.02117 0.04084

B6 moved by -0.00383 -0.00312 -0.01416
B1 -0.01478 0.00296 0.01195
B2 -0.00255 -0.00207 -0.01191
B3 0.01349 0.00143 -0.01520
B4 -0.00350 -0.00169 -0.02186
B5 0.00726 -0.00414 -0.00623
B6 0.28619 0.05592 0.52329
B7 -0.00078 -0.00889 0.01534
B8 0.00034 -0.00291 0.01867
F1 0.00181 0.00181 0.00384
F2 0.00084 -0.00070 0.00441
F3 0.00056 0.00562 0.00676
F4 -0.00635 -0.00069 0.01195
F5 0.00385 0.00206 -0.00247
F6 -0.00202 -0.00094 0.00051
F7 0.00760 -0.00315 -0.00089
F8 0.00556 -0.00096 -0.00743
F9 -0.00495 -0.00162 0.00373
F10 0.00123 -0.00380 0.00812
F11 -0.16123 0.07347 -0.16374
F12 0.00098 0.00081 0.00777
F13 0.00207 0.00181 0.00750
F14 -0.00178 0.00071 0.00343
F15 -0.00127 -0.01009 -0.04840
F16 0.00183 0.00476 -0.00139
F17 -0.12253 -0.13773 -0.17393
F18 -0.00085 0.02502 -0.08647
F19 0.00235 0.00120 -0.00245
F20 0.00220 0.00405 -0.01138
F21 -0.00053 0.00017 0.00154
F22 -0.00119 0.00117 -0.00015
F23 -0.00456 0.00283 0.00174
F24 -0.00517 0.00083 0.00850
F25 -0.00035 -0.00192 0.00023
F26 -0.00327 0.00218 -0.00411
F27 0.00734 -0.00452 0.00438
F28 0.00559 -0.00469 -0.00926
F29 -0.00690 0.00511 -0.00883
F30 -0.00106 0.00272 -0.00165
F31 -0.00287 0.00096 0.00475
F32 -0.00683 -0.00230 0.00678
Na1 -0.00921 0.00414 -0.00373
Na2 -0.00003 -0.01171 -0.00683
Sb1 -0.00990 0.02551 -0.02429
Sb2 0.02336 -0.02273 -0.04260

F1 moved by 0.01500 0.00000 0.00000
B1 -0.00077 0.00063 0.00077
B2 0.06895 -0.02169 -0.01101
B3 -0.00159 0.00136 0.00076
B4 -0.00023 0.00554 0.00330
B5 -0.00698 -0.00386 0.00246
B6 -0.00009 0.00144 -0.00329
B7 0.00036 -0.00063 0.00050
B8 0.00331 -0.00153 -0.00010
F1 -0.07923 0.03198 0.01649
F2 -0.01568 -0.00875 0.00170
F3 0.00218 -0.00690 -0.00113
F4 0.00106 0.00041 0.00002
F5 -0.00025 0.00249 -0.00148
F6 -0.00052 -0.00110 -0.00055
F7 0.00144 -0.00215 -0.00062
F8 -0.00013 -0.00056 0.00199
F9 -0.00029 -0.00002 0.00058
F10 0.00048 -0.00263 0.00046
F11 0.00368 -0.00292 0.00410
F12 0.00236 -0.00119 -0.00226
F13 -0.00198 0.00050 -0.00124
F14 0.00361 -0.00006 -0.00094
F15 -0.00204 0.00231 0.00346
F16 -0.00057 -0.00308 0.00103
F17 -0.00260 -0.00353 -0.00160
F18 0.00205 0.00286 -0.00010
F19 0.00227 0.00357 0.00252
F20 0.00031 0.00057 -0.00208
F21 0.00709 0.00163 0.00126
F22 0.00152 0.00136 0.00045
F23 0.00013 -0.00009 -0.00023
F24 0.00351 0.00056 -0.00257
F25 0.00355 0.00248 -0.00008
F26 -0.00145 -0.00417 0.00297
F27 0.02122 0.03149 0.02966
F28 -0.00037 -0.00051 0.00056
F29 -0.00460 0.00277 -0.00430
F30 -0.00135 0.00265 -0.00027
F31 0.00358 -0.03360 -0.03328
F32 -0.00098 -0.00188 0.00046
Na1 -0.00059 -0.00011 -0.00109
Na2 -0.00056 0.00182 0.00115
Sb1 -0.01258 0.00444 -0.00711
Sb2 0.00275 -0.00190 -0.00132

F1 moved by -0.01500 0.00000 0.00000
B1 -0.00267 0.00079 0.00130
B2 -0.06908 0.02137 0.00870
B3 -0.00027 0.00398 -0.00239
B4 -0.00050 -0.00316 -0.00013
B5 0.00881 -0.00154 -0.00085
B6 -0.00167 -0.00028 0.00002
B7 0.00309 -0.00075 -0.00257
B8 -0.00157 0.00038 0.00334
F1 0.08186 -0.03557 -0.01671
F2 0.01531 0.01171 -0.00199
F3 -0.00354 0.00867 0.00134
F4 0.00003 -0.00204 0.00065
F5 0.00141 0.00304 -0.00197
F6 0.00044 -0.00136 0.00048
F7 0.00170 -0.00261 -0.00096
F8 0.00017 -0.00055 0.00148
F9 -0.00129 -0.00124 0.00021
F10 -0.00029 0.00038 -0.00029
F11 0.00345 -0.00228 0.00333
F12 0.00143 0.00035 -0.00100
F13 0.00055 -0.00069 0.00055
F14 -0.00210 0.00015 0.00126
F15 0.00000 0.00062 0.00039
F16 -0.00060 -0.00247 0.00245
F17 -0.00264 -0.00301 -0.00240
F18 0.00064 0.00487 -0.00412
F19 0.00297 0.00300 0.00150
F20 -0.00036 0.00053 -0.00137
F21 -0.00452 0.00194 -0.00248
F22 -0.00143 0.00109 -0.00037
F23 -0.00161 0.00003 -0.00015
F24 -0.00466 0.00109 0.00189
F25 -0.00195 -0.00122 -0.00071
F26 -0.00124 -0.00356 0.00125
F27 -0.01972 -0.03199 -0.02945
F28 0.00242 -0.00243 -0.00440
F29 -0.00253 0.00245 -0.00312
F30 -0.00179 0.00209 0.00186
F31 -0.00771 0.03421 0.03618
F32 -0.00147 -0.00173 0.00084
Na1 -0.00112 -0.00088 0.00072
Na2 0.00231 -0.00083 -0.00075
Sb1 0.01171 -0.00279 0.00928
Sb2 -0.00198 0.00027 -0.00084

F1 moved by 0.00550 0.01395 -0.00001
B1 -0.00213 -0.00206 0.00200
B2 -0.00391 0.26003 0.07195
B3 -0.00755 -0.00070 0.00318
B4 0.00383 -0.00720 0.00147
B5 -0.00213 0.00086 0.00197
B6 0.00206 -0.00040 -0.00527
B7 0.00212 0.00352 -0.00274
B8 0.00155 0.00183 -0.00432
F1 0.00059 -0.39018 -0.12533
F2 -0.01257 0.07470 -0.01141
F3 -0.00692 0.00986 0.00057
F4 0.00464 0.00288 -0.00198
F5 0.00016 0.00381 -0.00399
F6 0.00054 -0.00075 -0.00055
F7 0.00136 -0.00125 -0.00070
F8 0.00023 -0.00004 0.00147
F9 0.00490 0.00657 -0.00013
F10 -0.00131 0.00214 -0.00168
F11 0.00294 -0.00229 0.00400
F12 -0.00014 0.00164 -0.00102
F13 -0.00344 0.00231 -0.00216
F14 0.00397 -0.00045 -0.00127
F15 -0.00455 0.00509 0.00727
F16 -0.00183 -0.00466 0.00322
F17 -0.00276 -0.00259 -0.00081
F18 0.00141 0.00291 0.00001
F19 0.00286 0.00290 0.00323
F20 -0.00015 0.00000 -0.00076
F21 0.00201 -0.00010 -0.00042
F22 0.00028 0.00061 0.00008
F23 0.00092 -0.00206 -0.00042
F24 0.00137 -0.00045 -0.00243
F25 0.00139 -0.00074 0.00018
F26 -0.00014 -0.00640 0.00664
F27 0.04622 0.02834 0.04290
F28 0.00041 -0.00177 0.00093
F29 -0.00277 0.00189 -0.00153
F30 -0.00080 0.00100 -0.00026
F31 -0.02199 0.00944 0.02588
F32 0.00064 0.00054 0.00050
Na1 -0.00011 -0.00097 0.00317
Na2 0.00224 -0.00149 -0.00139
Sb1 -0.00887 0.01763 -0.00262
Sb2 -0.00455 -0.01391 -0.00739

F1 moved by -0.00550 -0.01395 0.00001
B1 -0.00129 0.00350 0.00008
B2 0.00967 -0.28799 -0.08694
B3 0.00561 0.00612 -0.00473
B4 -0.00458 0.00961 0.00174
B5 0.00394 -0.00614 -0.00028
B6 -0.00376 0.00155 0.00192
B7 0.00130 -0.00487 0.00076
B8 0.00022 -0.00293 0.00753
F1 -0.00355 0.41652 0.13784
F2 0.01304 -0.07475 0.01157
F3 0.00547 -0.00818 -0.00039
F4 -0.00344 -0.00440 0.00259
F5 0.00098 0.00171 0.00052
F6 -0.00063 -0.00171 0.00047
F7 0.00178 -0.00350 -0.00089
F8 -0.00020 -0.00106 0.00201
F9 -0.00642 -0.00775 0.00091
F10 0.00151 -0.00440 0.00185
F11 0.00418 -0.00292 0.00344
F12 0.00397 -0.00250 -0.00225
F13 0.00198 -0.00250 0.00144
F14 -0.00244 0.00048 0.00160
F15 0.00243 -0.00208 -0.00330
F16 0.00065 -0.00093 0.00024
F17 -0.00248 -0.00394 -0.00317
F18 0.00129 0.00480 -0.00418
F19 0.00238 0.00365 0.00078
F20 0.00011 0.00110 -0.00271
F21 0.00041 0.00372 -0.00090
F22 -0.00020 0.00183 -0.00002
F23 -0.00236 0.00193 0.00004
F24 -0.00241 0.00209 0.00174
F25 0.00022 0.00206 -0.00098
F26 -0.00252 -0.00138 -0.00234
F27 -0.04597 -0.02906 -0.04356
F28 0.00161 -0.00114 -0.00474
F29 -0.00435 0.00332 -0.00587
F30 -0.00232 0.00376 0.00181
F31 0.01812 -0.00786 -0.02234
F32 -0.00306 -0.00418 0.00078
Na1 -0.00160 -0.00006 -0.00357
Na2 -0.00050 0.00247 0.00181
Sb1 0.00787 -0.01616 0.00455
Sb2 0.00535 0.01220 0.00516

F1 moved by 0.00383 0.00312 0.01416
B1 -0.00058 0.00311 -0.00167
B2 -0.00289 0.13908 0.11813
B3 -0.00418 0.00352 0.00307
B4 0.00193 -0.00183 0.00521
B5 -0.00406 -0.00225 0.00322
B6 0.00183 0.00038 -0.00720
B7 0.00455 0.00014 -0.00656
B8 0.00098 0.00019 -0.00665
F1 0.00202 -0.21907 -0.16177
F2 -0.00357 -0.00624 -0.01667
F3 -0.00270 0.00237 -0.00173
F4 0.00292 -0.00017 -0.00313
F5 0.00007 -0.00013 0.00081
F6 -0.00017 -0.00136 -0.00055
F7 0.00151 -0.00243 -0.00044
F8 -0.00030 -0.00103 0.00377
F9 0.00327 0.00429 0.00046
F10 -0.00070 0.00102 -0.00241
F11 0.00340 -0.00273 0.00476
F12 0.00173 0.00002 -0.00230
F13 -0.00398 0.00211 -0.00276
F14 0.00281 -0.00158 -0.00103
F15 -0.00456 0.00486 0.00755
F16 -0.00190 -0.00334 0.00375
F17 -0.00250 -0.00274 -0.00026
F18 0.00154 0.00231 0.00126
F19 0.00349 0.00388 0.00445
F20 -0.00059 0.00040 0.00106
F21 0.00571 0.00090 -0.00003
F22 0.00016 0.00114 0.00020
F23 0.00068 -0.00100 -0.00080
F24 0.00168 0.00014 -0.00423
F25 0.00186 0.00088 0.00013
F26 -0.00033 -0.00611 0.00678
F27 0.04350 0.03713 0.03061
F28 -0.00020 -0.00075 0.00195
F29 -0.00243 0.00206 -0.00089
F30 -0.00299 0.00193 0.00291
F31 -0.03249 0.04150 0.02972
F32 -0.00035 -0.00115 -0.00010
Na1 -0.00142 0.00061 -0.00102
Na2 0.00220 -0.00188 -0.00163
Sb1 -0.01301 0.01162 -0.00306
Sb2 -0.00192 -0.00977 -0.00292

F1 moved by -0.00383 -0.00312 -0.01416
B1 -0.00286 -0.00166 0.00369
B2 0.00562 -0.15149 -0.12296
B3 0.00231 0.00189 -0.00470
B4 -0.00262 0.00427 -0.00197
B5 0.00586 -0.00311 -0.00152
B6 -0.00353 0.00077 0.00385
B7 -0.00106 -0.00150 0.00449
B8 0.00078 -0.00133 0.00983
F1 -0.00229 0.22866 0.16408
F2 0.00326 0.00957 0.01637
F3 0.00142 -0.00085 0.00189
F4 -0.00182 -0.00149 0.00374
F5 0.00109 0.00569 -0.00430
F6 0.00009 -0.00110 0.00049
F7 0.00164 -0.00233 -0.00114
F8 0.00034 -0.00008 -0.00028
F9 -0.00476 -0.00544 0.00032
F10 0.00089 -0.00329 0.00258
F11 0.00372 -0.00248 0.00268
F12 0.00207 -0.00087 -0.00098
F13 0.00247 -0.00227 0.00202
F14 -0.00134 0.00163 0.00139
F15 0.00246 -0.00186 -0.00361
F16 0.00071 -0.00222 -0.00025
F17 -0.00274 -0.00379 -0.00371
F18 0.00115 0.00540 -0.00543
F19 0.00176 0.00269 -0.00042
F20 0.00054 0.00070 -0.00450
F21 -0.00318 0.00270 -0.00127
F22 -0.00008 0.00132 -0.00014
F23 -0.00213 0.00091 0.00040
F24 -0.00272 0.00151 0.00353
F25 -0.00025 0.00043 -0.00093
F26 -0.00234 -0.00165 -0.00250
F27 -0.04319 -0.03835 -0.03049
F28 0.00222 -0.00216 -0.00574
F29 -0.00469 0.00314 -0.00651
F30 -0.00018 0.00279 -0.00131
F31 0.02949 -0.04145 -0.02663
F32 -0.00209 -0.00248 0.00140
Na1 -0.00030 -0.00157 0.00066
Na2 -0.00046 0.00288 0.00203
Sb1 0.01203 -0.01015 0.00504
Sb2 0.00271 0.00807 0.00084

F2 moved by 0.01500 0.00000 0.00000
B1 -0.00170 0.00061 0.00067
B2 0.06175 -0.01853 0.00910
B3 0.00038 0.00256 -0.00138
B4 -0.00463 0.00562 0.00109
B5 -0.00555 -0.00564 0.00190
B6 -0.00135 0.00173 -0.00277
B7 -0.00029 0.00126 -0.00040
B8 0.00264 -0.00193 0.00024
F1 -0.01476 -0.00872 0.00222
F2 -0.08666 0.02586 -0.01952
F3 -0.00024 -0.00091 -0.00048
F4 0.00034 -0.00043 0.00042
F5 0.00025 0.00280 -0.00166
F6 -0.00017 -0.00122 0.00004
F7 0.00175 -0.00230 -0.00078
F8 -0.00010 -0.00056 0.00196
F9 0.00007 0.00278 -0.00223
F10 0.00419 -0.00413 -0.00045
F11 0.00411 -0.00305 0.00435
F12 0.00524 -0.00433 -0.00053
F13 0.00104 -0.00034 0.00029
F14 0.00186 -0.00033 -0.00009
F15 -0.00091 0.00136 0.00207
F16 -0.00034 -0.00325 0.00175
F17 -0.00250 -0.00359 -0.00177
F18 0.00189 0.00318 -0.00069
F19 0.00239 0.00384 0.00259
F20 0.00045 0.00025 -0.00220
F21 0.01043 0.00797 0.00173
F22 0.00207 0.00140 0.00099
F23 -0.00034 0.00103 -0.00036
F24 0.00182 0.00070 -0.00226
F25 0.00305 0.00148 -0.00007
F26 -0.00166 -0.00369 0.00228
F27 0.03388 -0.02527 0.04357
F28 0.00026 -0.00103 0.00032
F29 -0.00437 0.00276 -0.00410
F30 0.00035 -0.00001 -0.00273
F31 -0.00440 0.01799 -0.03481
F32 -0.00225 -0.00248 0.00043
Na1 0.00141 -0.00074 0.00262
Na2 -0.00002 0.00145 0.00169
Sb1 -0.00922 0.00793 -0.00223
Sb2 -0.00016 -0.00206 -0.00080

F2 moved by -0.01500 0.00000 0.00000
B1 -0.00174 0.00084 0.00138
B2 -0.06049 0.01360 -0.00985
B3 -0.00221 0.00285 -0.00026
B4 0.00382 -0.00310 0.00211
B5 0.00734 0.00022 -0.00023
B6 -0.00042 -0.00055 -0.00052
B7 0.00374 -0.00270 -0.00166
B8 -0.00090 0.00076 0.00299
F1 0.01622 0.00652 -0.00229
F2 0.08613 -0.02091 0.01768
F3 -0.00101 0.00243 0.00067
F4 0.00073 -0.00126 0.00024
F5 0.00091 0.00273 -0.00179
F6 0.00009 -0.00124 -0.00010
F7 0.00140 -0.00246 -0.00080
F8 0.00013 -0.00055 0.00153
F9 -0.00173 -0.00417 0.00306
F10 -0.00382 0.00176 0.00058
F11 0.00303 -0.00216 0.00309
F12 -0.00134 0.00336 -0.00271
F13 -0.00244 0.00013 -0.00096
F14 -0.00039 0.00038 0.00044
F15 -0.00112 0.00156 0.00176
F16 -0.00081 -0.00229 0.00171
F17 -0.00274 -0.00296 -0.00222
F18 0.00080 0.00454 -0.00351
F19 0.00286 0.00274 0.00144
F20 -0.00050 0.00086 -0.00125
F21 -0.00769 -0.00413 -0.00292
F22 -0.00197 0.00107 -0.00092
F23 -0.00113 -0.00108 -0.00003
F24 -0.00286 0.00096 0.00156
F25 -0.00144 -0.00018 -0.00072
F26 -0.00104 -0.00404 0.00193
F27 -0.03286 0.02592 -0.04392
F28 0.00177 -0.00189 -0.00415
F29 -0.00276 0.00245 -0.00332
F30 -0.00352 0.00481 0.00440
F31 0.00023 -0.01714 0.03796
F32 -0.00022 -0.00115 0.00087
Na1 -0.00320 -0.00026 -0.00303
Na2 0.00176 -0.00046 -0.00127
Sb1 0.00832 -0.00640 0.00430
Sb2 0.00107 0.00062 -0.00127

F2 moved by 0.00550 0.01395 -0.00001
B1 -0.00318 -0.00188 0.00284
B2 0.01561 0.23165 -0.16116
B3 -0.00398 -0.00436 -0.00310
B4 0.00420 -0.00259 -0.00261
B5 -0.00090 -0.00512 -0.00024
B6 -0.00084 -0.00021 -0.00004
B7 0.00067 0.00101 -0.00038
B8 0.00143 -0.00077 0.00370
F1 -0.01498 0.07622 -0.02215
F2 -0.00812 -0.31447 0.22574
F3 -0.00191 0.00400 0.00155
F4 0.00150 0.00145 0.00092
F5 0.00090 0.00462 -0.00300
F6 0.00107 -0.00062 0.00076
F7 0.00173 -0.00197 -0.00088
F8 0.00037 -0.00018 0.00047
F9 0.00632 0.01029 -0.00575
F10 -0.00117 -0.00123 0.00134
F11 0.00313 -0.00238 0.00306
F12 -0.00310 0.00302 -0.00139
F13 -0.00123 0.00087 -0.00033
F14 0.00092 0.00278 0.00017
F15 -0.00068 0.00181 0.00147
F16 -0.00045 -0.00289 0.00187
F17 -0.00281 -0.00319 -0.00226
F18 0.00132 0.00460 -0.00306
F19 0.00225 0.00288 0.00146
F20 0.00030 0.00027 -0.00243
F21 0.00720 0.00459 0.00169
F22 0.00105 0.00133 0.00073
F23 -0.00085 0.00143 -0.00002
F24 -0.00065 0.00096 0.00015
F25 0.00101 0.00042 -0.00047
F26 -0.00122 -0.00317 0.00135
F27 -0.00632 -0.00888 -0.00148
F28 0.00120 -0.00166 -0.00266
F29 -0.00422 0.00243 -0.00481
F30 -0.00129 0.00051 0.00055
F31 0.00699 0.00407 -0.04004
F32 -0.00052 0.00296 0.00389
Na1 0.00055 0.00083 0.00355
Na2 0.00047 0.00277 0.00023
Sb1 0.00319 -0.00083 0.00338
Sb2 -0.00490 -0.01133 -0.00259

F2 moved by -0.00550 -0.01395 0.00001
B1 -0.00025 0.00330 -0.00074
B2 -0.01787 -0.22322 0.14330
B3 0.00215 0.00984 0.00152
B4 -0.00498 0.00499 0.00584
B5 0.00278 -0.00019 0.00189
B6 -0.00090 0.00138 -0.00326
B7 0.00276 -0.00236 -0.00165
B8 0.00036 -0.00038 -0.00046
F1 0.01550 -0.07514 0.02112
F2 0.01128 0.30423 -0.21068
F3 0.00062 -0.00243 -0.00136
F4 -0.00043 -0.00315 -0.00026
F5 0.00025 0.00092 -0.00047
F6 -0.00117 -0.00184 -0.00084
F7 0.00141 -0.00277 -0.00071
F8 -0.00033 -0.00093 0.00299
F9 -0.00812 -0.01188 0.00682
F10 0.00136 -0.00100 -0.00116
F11 0.00400 -0.00283 0.00437
F12 0.00700 -0.00391 -0.00185
F13 -0.00020 -0.00107 -0.00035
F14 0.00058 -0.00276 0.00018
F15 -0.00138 0.00112 0.00239
F16 -0.00072 -0.00268 0.00161
F17 -0.00243 -0.00335 -0.00173
F18 0.00138 0.00311 -0.00113
F19 0.00299 0.00368 0.00254
F20 -0.00034 0.00082 -0.00105
F21 -0.00463 -0.00092 -0.00293
F22 -0.00096 0.00112 -0.00067
F23 -0.00062 -0.00154 -0.00036
F24 -0.00042 0.00068 -0.00082
F25 0.00062 0.00088 -0.00032
F26 -0.00147 -0.00457 0.00288
F27 0.00825 0.00871 0.00269
F28 0.00083 -0.00127 -0.00115
F29 -0.00292 0.00279 -0.00262
F30 -0.00181 0.00420 0.00098
F31 -0.01087 -0.00355 0.04288
F32 -0.00191 -0.00672 -0.00270
Na1 -0.00232 -0.00188 -0.00403
Na2 0.00125 -0.00177 0.00019
Sb1 -0.00413 0.00249 -0.00131
Sb2 0.00581 0.00988 0.00042

F2 moved by 0.00383 0.00312 0.01416
B1 -0.00163 0.00218 -0.00296
B2 0.01327 -0.10722 0.17882
B3 -0.00380 0.00341 0.00076
B4 -0.00399 0.00278 0.00831
B5 -0.00491 -0.00579 0.00417
B6 -0.00093 0.00219 -0.00635
B7 0.00447 -0.00575 -0.00566
B8 0.00004 -0.00216 -0.00557
F1 -0.00368 0.00196 -0.01869
F2 -0.03521 0.15948 -0.26311
F3 -0.00049 -0.00074 -0.00185
F4 0.00187 -0.00100 -0.00208
F5 0.00024 0.00128 -0.00071
F6 0.00069 -0.00139 0.00054
F7 0.00156 -0.00230 -0.00016
F8 -0.00033 -0.00101 0.00444
F9 -0.00513 -0.00672 0.00215
F10 0.00002 -0.00021 -0.00266
F11 0.00470 -0.00349 0.00542
F12 0.00649 -0.00424 -0.00328
F13 -0.00069 -0.00012 -0.00117
F14 0.00222 -0.00126 -0.00059
F15 -0.00190 0.00175 0.00362
F16 -0.00072 -0.00161 0.00216
F17 -0.00236 -0.00327 -0.00057
F18 0.00177 0.00231 0.00096
F19 0.00387 0.00522 0.00480
F20 -0.00077 0.00127 0.00143
F21 0.01012 0.00747 -0.00023
F22 0.00024 0.00191 0.00023
F23 -0.00019 0.00081 -0.00086
F24 0.00232 0.00079 -0.00440
F25 0.00187 0.00080 0.00011
F26 -0.00143 -0.00456 0.00404
F27 0.05077 -0.03194 0.04182
F28 -0.00002 -0.00060 0.00187
F29 -0.00248 0.00255 -0.00121
F30 -0.00702 0.00733 0.00660
F31 -0.02522 -0.03080 0.04178
F32 -0.00091 0.00102 0.00158
Na1 0.00251 -0.00090 0.01001
Na2 0.00251 -0.00170 -0.00153
Sb1 -0.01036 0.01109 -0.00224
Sb2 0.00265 0.00121 0.00025

F2 moved by -0.00383 -0.00312 -0.01416
B1 -0.00182 -0.00075 0.00498
B2 -0.01193 0.11401 -0.18676
B3 0.00197 0.00194 -0.00245
B4 0.00319 -0.00032 -0.00502
B5 0.00671 0.00037 -0.00248
B6 -0.00086 -0.00100 0.00305
B7 -0.00099 0.00427 0.00360
B8 0.00168 0.00096 0.00879
F1 0.00502 -0.00446 0.01873
F2 0.03460 -0.16695 0.26741
F3 -0.00077 0.00227 0.00203
F4 -0.00080 -0.00066 0.00275
F5 0.00092 0.00425 -0.00273
F6 -0.00076 -0.00107 -0.00059
F7 0.00159 -0.00245 -0.00141
F8 0.00036 -0.00010 -0.00094
F9 0.00343 0.00532 -0.00137
F10 0.00017 -0.00205 0.00283
F11 0.00245 -0.00173 0.00202
F12 -0.00260 0.00331 -0.00003
F13 -0.00073 -0.00007 0.00048
F14 -0.00076 0.00134 0.00095
F15 -0.00012 0.00116 0.00020
F16 -0.00043 -0.00392 0.00130
F17 -0.00287 -0.00327 -0.00342
F18 0.00092 0.00540 -0.00516
F19 0.00139 0.00138 -0.00077
F20 0.00072 -0.00016 -0.00486
F21 -0.00746 -0.00370 -0.00107
F22 -0.00017 0.00056 -0.00017
F23 -0.00129 -0.00086 0.00047
F24 -0.00336 0.00087 0.00370
F25 -0.00026 0.00050 -0.00091
F26 -0.00127 -0.00315 0.00016
F27 -0.05067 0.03305 -0.04210
F28 0.00205 -0.00231 -0.00569
F29 -0.00464 0.00266 -0.00621
F30 0.00373 -0.00248 -0.00489
F31 0.02206 0.03250 -0.03899
F32 -0.00153 -0.00472 -0.00031
Na1 -0.00383 -0.00033 -0.00908
Na2 -0.00077 0.00271 0.00192
Sb1 0.00948 -0.00960 0.00430
Sb2 -0.00174 -0.00267 -0.00225

F4 moved by 0.01500 0.00000 0.00000
B1 0.00795 0.00042 0.00086
B2 0.00158 -0.00592 -0.00572
B3 0.14907 -0.02291 -0.09026
B4 -0.01116 0.00251 -0.00363
B5 0.00131 -0.00118 -0.00196
B6 -0.00532 0.00301 0.00636
B7 0.00006 -0.00263 0.00098
B8 0.00023 -0.00393 0.00746
F1 0.00114 0.00333 0.00136
F2 -0.00030 0.00224 0.00113
F3 0.00340 0.00120 0.00124
F4 -0.23485 0.05634 0.15802
F5 -0.00015 0.00252 -0.00076
F6 -0.01430 -0.00219 -0.01451
F7 0.00102 -0.00171 0.00196
F8 -0.00149 -0.00052 -0.00012
F9 -0.00466 -0.00305 0.00139
F10 0.00245 -0.00218 0.00270
F11 0.00425 -0.00298 0.00246
F12 0.00410 -0.00057 -0.00133
F13 0.00976 -0.00264 -0.00621
F14 0.02620 -0.04342 -0.02524
F15 0.00421 -0.00399 -0.00614
F16 0.00164 -0.00087 0.00063
F17 -0.00211 -0.00489 -0.00514
F18 0.00268 0.00441 -0.00476
F19 0.00234 0.00408 0.00049
F20 0.00038 0.00085 -0.00303
F21 0.00070 0.00151 -0.00005
F22 0.00091 0.00112 0.00089
F23 -0.00083 -0.00217 0.00338
F24 -0.00064 0.00054 0.00121
F25 0.00154 -0.00052 -0.00068
F26 -0.00374 -0.00083 -0.00384
F27 0.00215 -0.00100 0.00180
F28 0.00255 -0.00258 -0.00479
F29 -0.00456 0.00410 -0.00563
F30 -0.00134 0.00250 0.00050
F31 -0.00297 0.00128 0.00300
F32 0.06374 0.01509 -0.04120
Na1 -0.00041 -0.00037 -0.00002
Na2 -0.00162 -0.00126 0.00191
Sb1 -0.01044 0.00720 0.00256
Sb2 0.00554 0.00009 0.02276

F4 moved by -0.01500 0.00000 0.00000
B1 -0.01156 0.00099 0.00121
B2 -0.00080 0.00349 0.00254
B3 -0.14245 0.02489 0.07700
B4 0.01047 -0.00008 0.00678
B5 0.00054 -0.00424 0.00361
B6 0.00356 -0.00183 -0.00963
B7 0.00339 0.00122 -0.00302
B8 0.00154 0.00277 -0.00420
F1 0.00012 -0.00495 -0.00156
F2 0.00008 0.00002 -0.00132
F3 -0.00476 0.00036 -0.00102
F4 0.22648 -0.05475 -0.14433
F5 0.00133 0.00303 -0.00273
F6 0.01398 -0.00024 0.01510
F7 0.00214 -0.00304 -0.00361
F8 0.00155 -0.00059 0.00360
F9 0.00306 0.00177 -0.00070
F10 -0.00224 -0.00009 -0.00251
F11 0.00288 -0.00223 0.00498
F12 -0.00032 -0.00028 -0.00191
F13 -0.01148 0.00261 0.00587
F14 -0.02479 0.04280 0.02515
F15 -0.00623 0.00690 0.00996
F16 -0.00278 -0.00467 0.00283
F17 -0.00313 -0.00167 0.00112
F18 0.00001 0.00331 0.00056
F19 0.00290 0.00249 0.00352
F20 -0.00042 0.00025 -0.00043
F21 0.00176 0.00214 -0.00125
F22 -0.00083 0.00134 -0.00083
F23 -0.00062 0.00207 -0.00373
F24 -0.00043 0.00113 -0.00188
F25 0.00009 0.00182 -0.00011
F26 0.00106 -0.00690 0.00808
F27 -0.00073 0.00119 -0.00112
F28 -0.00052 -0.00035 0.00096
F29 -0.00258 0.00111 -0.00180
F30 -0.00180 0.00225 0.00109
F31 -0.00086 -0.00041 0.00027
F32 -0.06413 -0.01806 0.04093
Na1 -0.00130 -0.00061 -0.00039
Na2 0.00333 0.00226 -0.00146
Sb1 0.00957 -0.00567 -0.00045
Sb2 -0.00508 -0.00156 -0.02511

F4 moved by 0.00550 0.01395 -0.00001
B1 0.00143 0.00407 0.00135
B2 0.00011 -0.00781 -0.00199
B3 0.02043 0.06044 0.00052
B4 -0.00224 0.00289 0.00011
B5 0.00153 -0.00390 0.00099
B6 -0.00266 0.00316 0.00082
B7 0.00156 -0.00227 -0.00030
B8 0.00117 -0.00273 0.00381
F1 0.00193 0.00385 0.00008
F2 0.00022 0.00370 -0.00039
F3 0.00060 -0.00024 0.00016
F4 -0.03231 -0.07495 0.01347
F5 0.00017 0.00140 -0.00044
F6 -0.00541 -0.01141 -0.00532
F7 0.00106 -0.00310 -0.00130
F8 -0.00048 -0.00085 0.00113
F9 -0.00259 -0.00245 0.00663
F10 0.00084 -0.00134 0.00099
F11 0.00407 -0.00307 0.00358
F12 0.00225 -0.00067 -0.00127
F13 -0.00122 -0.00137 0.00196
F14 -0.03447 0.01923 0.02095
F15 0.00164 -0.00196 -0.00210
F16 0.00057 -0.00167 0.00119
F17 -0.00255 -0.00456 -0.00361
F18 0.00143 0.00344 -0.00221
F19 0.00252 0.00391 0.00151
F20 0.00006 0.00085 -0.00221
F21 0.00124 0.00224 -0.00067
F22 0.00000 0.00154 -0.00012
F23 -0.00183 0.00063 -0.00109
F24 -0.00085 0.00112 -0.00022
F25 0.00059 0.00152 -0.00035
F26 -0.00266 -0.00257 -0.00056
F27 0.00022 0.00231 -0.00004
F28 0.00095 -0.00102 -0.00204
F29 -0.00414 0.00352 -0.00467
F30 -0.00170 0.00292 0.00086
F31 -0.00180 0.00168 0.00174
F32 0.04366 -0.00468 -0.02645
Na1 -0.00109 -0.00101 -0.00060
Na2 -0.00034 -0.00104 0.00142
Sb1 0.00344 -0.00197 0.00094
Sb2 0.00464 0.01221 -0.00625

F4 moved by -0.00550 -0.01395 0.00001
B1 -0.00507 -0.00268 0.00068
B2 0.00064 0.00539 -0.00112
B3 -0.02360 -0.05449 -0.00105
B4 0.00155 -0.00044 0.00311
B5 0.00030 -0.00149 0.00067
B6 0.00094 -0.00201 -0.00416
B7 0.00190 0.00087 -0.00176
B8 0.00059 0.00158 -0.00059
F1 -0.00073 -0.00556 -0.00028
F2 -0.00041 -0.00141 0.00019
F3 -0.00191 0.00179 0.00003
F4 0.03379 0.07284 -0.01379
F5 0.00101 0.00417 -0.00305
F6 0.00532 0.00893 0.00584
F7 0.00213 -0.00168 -0.00029
F8 0.00055 -0.00025 0.00237
F9 0.00101 0.00117 -0.00576
F10 -0.00064 -0.00094 -0.00082
F11 0.00305 -0.00214 0.00386
F12 0.00155 -0.00019 -0.00199
F13 -0.00027 0.00120 -0.00262
F14 0.03633 -0.01906 -0.02072
F15 -0.00372 0.00492 0.00600
F16 -0.00174 -0.00388 0.00228
F17 -0.00270 -0.00197 -0.00037
F18 0.00125 0.00428 -0.00198
F19 0.00272 0.00266 0.00251
F20 -0.00010 0.00025 -0.00124
F21 0.00123 0.00140 -0.00063
F22 0.00008 0.00092 0.00018
F23 0.00038 -0.00070 0.00070
F24 -0.00022 0.00054 -0.00046
F25 0.00102 -0.00021 -0.00044
F26 -0.00002 -0.00517 0.00480
F27 0.00118 -0.00209 0.00070
F28 0.00107 -0.00190 -0.00178
F29 -0.00299 0.00169 -0.00276
F30 -0.00145 0.00184 0.00073
F31 -0.00200 -0.00083 0.00150
F32 -0.04546 0.00073 0.02737
Na1 -0.00063 0.00003 0.00017
Na2 0.00207 0.00207 -0.00100
Sb1 -0.00421 0.00342 0.00117
Sb2 -0.00378 -0.01357 0.00380

F4 moved by 0.00383 0.00312 0.01416
B1 -0.02294 -0.00102 -0.01212
B2 0.00043 -0.00168 0.00422
B3 -0.03203 0.02651 0.10864
B4 0.00608 0.00204 0.01035
B5 -0.00136 0.00232 0.00478
B6 0.00754 -0.00347 -0.01292
B7 0.00300 0.00282 -0.00529
B8 0.00247 0.00448 -0.00757
F1 0.00073 -0.00121 -0.00270
F2 0.00002 0.00247 -0.00253
F3 -0.00176 -0.00067 -0.00275
F4 0.09229 -0.04940 -0.20038
F5 0.00475 0.00582 -0.00012
F6 -0.00767 0.00133 0.07914
F7 0.00660 -0.00462 0.00129
F8 0.00264 -0.00050 0.00879
F9 0.00175 0.00357 0.01169
F10 -0.00114 -0.00016 -0.00311
F11 0.00173 -0.00174 0.00572
F12 0.00118 -0.00045 -0.00297
F13 -0.01014 0.00268 0.00006
F14 -0.03180 0.02939 0.00529
F15 -0.00963 0.01023 0.01476
F16 -0.00418 -0.00613 0.00381
F17 -0.00270 -0.00124 0.00164
F18 -0.00077 0.00326 0.00137
F19 0.00284 0.00178 0.00450
F20 -0.00035 -0.00012 0.00095
F21 0.00138 0.00092 -0.00144
F22 0.00009 0.00020 0.00020
F23 0.00287 -0.00610 0.00043
F24 0.00085 0.00038 -0.00368
F25 0.00040 0.00146 -0.00017
F26 0.00174 -0.00827 0.01096
F27 -0.00097 0.00113 -0.00136
F28 -0.00092 -0.00015 0.00193
F29 -0.00262 0.00059 -0.00108
F30 -0.00166 0.00209 0.00141
F31 -0.00105 0.00061 -0.00005
F32 -0.01928 -0.00804 -0.00634
Na1 -0.00191 -0.00119 -0.00194
Na2 0.00118 0.00161 -0.00071
Sb1 0.00618 -0.00526 0.00062
Sb2 0.00613 -0.00622 -0.01333

F4 moved by -0.00383 -0.00312 -0.01416
B1 0.01956 0.00241 0.01403
B2 0.00035 -0.00077 -0.00734
B3 0.03733 -0.02306 -0.11584
B4 -0.00672 0.00046 -0.00696
B5 0.00319 -0.00766 -0.00303
B6 -0.00921 0.00460 0.00946
B7 0.00049 -0.00418 0.00320
B8 -0.00070 -0.00558 0.01068
F1 0.00056 -0.00034 0.00246
F2 -0.00023 -0.00018 0.00229
F3 0.00048 0.00221 0.00289
F4 -0.09811 0.04943 0.20711
F5 -0.00362 -0.00030 -0.00334
F6 0.00834 -0.00372 -0.08198
F7 -0.00350 -0.00009 -0.00288
F8 -0.00262 -0.00061 -0.00528
F9 -0.00327 -0.00468 -0.01036
F10 0.00133 -0.00211 0.00323
F11 0.00540 -0.00346 0.00174
F12 0.00262 -0.00042 -0.00034
F13 0.00844 -0.00278 -0.00074
F14 0.03326 -0.02903 -0.00446
F15 0.00745 -0.00715 -0.01070
F16 0.00296 0.00053 -0.00032
F17 -0.00254 -0.00527 -0.00555
F18 0.00344 0.00443 -0.00550
F19 0.00241 0.00477 -0.00045
F20 0.00030 0.00122 -0.00438
F21 0.00108 0.00271 0.00011
F22 -0.00002 0.00225 -0.00015
F23 -0.00425 0.00590 -0.00079
F24 -0.00190 0.00127 0.00295
F25 0.00121 -0.00015 -0.00061
F26 -0.00438 0.00048 -0.00661
F27 0.00238 -0.00094 0.00203
F28 0.00291 -0.00274 -0.00568
F29 -0.00449 0.00460 -0.00631
F30 -0.00149 0.00267 0.00017
F31 -0.00276 0.00025 0.00330
F32 0.01595 0.00425 0.00829
Na1 0.00017 0.00019 0.00155
Na2 0.00057 -0.00057 0.00109
Sb1 -0.00694 0.00669 0.00140
Sb2 -0.00540 0.00448 0.01162

F5 moved by 0.01500 0.00000 0.00000
B1 0.07608 0.06494 -0.03135
B2 0.00310 -0.00181 -0.00077
B3 -0.01120 0.00836 -0.02023
B4 -0.00068 0.00263 0.00290
B5 -0.00147 -0.00143 0.00297
B6 -0.00504 0.00083 -0.00401
B7 0.00239 -0.00120 -0.00100
B8 0.00366 -0.00353 -0.00098
F1 -0.00019 -0.00089 -0.00038
F2 -0.00043 0.00161 -0.00047
F3 -0.00061 -0.00055 -0.00098
F4 -0.00022 -0.00098 0.00501
F5 -0.10555 -0.10103 0.04713
F6 0.05080 0.03328 0.01203
F7 -0.01463 -0.01582 -0.00045
F8 -0.01008 0.01548 -0.01654
F9 -0.00126 -0.00105 0.00032
F10 0.00034 -0.00109 -0.00014
F11 0.00530 -0.00311 0.00422
F12 0.00235 -0.00071 -0.00221
F13 -0.00129 -0.00014 -0.00056
F14 0.00733 -0.00559 0.00175
F15 -0.00108 0.00171 0.00292
F16 -0.00070 -0.00275 0.00172
F17 0.00061 -0.00432 -0.00023
F18 0.00290 0.00277 -0.00029
F19 0.00265 0.00434 0.00260
F20 -0.00009 0.00066 -0.00152
F21 0.00187 0.00191 -0.00097
F22 -0.00009 0.00116 -0.00074
F23 -0.00021 -0.00081 -0.00026
F24 0.00165 0.00119 -0.00474
F25 0.00503 0.00660 0.00141
F26 -0.00185 -0.00387 0.00280
F27 -0.00232 0.00134 -0.00050
F28 0.00122 0.00205 0.00016
F29 -0.00421 0.00343 -0.00387
F30 -0.00200 0.00287 0.00064
F31 -0.00251 -0.00013 0.00229
F32 0.00346 -0.00095 0.00385
Na1 -0.00141 -0.00098 0.00126
Na2 -0.00030 0.00041 0.00016
Sb1 -0.00327 -0.00453 0.00054
Sb2 0.00195 -0.00026 -0.00346

F5 moved by -0.01500 0.00000 0.00000
B1 -0.08090 -0.06269 0.03298
B2 -0.00238 -0.00064 -0.00246
B3 0.00945 -0.00302 0.01856
B4 -0.00011 -0.00020 0.00028
B5 0.00336 -0.00397 -0.00140
B6 0.00330 0.00031 0.00081
B7 0.00104 -0.00018 -0.00107
B8 -0.00194 0.00240 0.00433
F1 0.00147 -0.00066 0.00019
F2 0.00023 0.00066 0.00029
F3 -0.00065 0.00214 0.00120
F4 0.00126 -0.00067 -0.00432
F5 0.10737 0.10565 -0.05073
F6 -0.04958 -0.03445 -0.01202
F7 0.01794 0.01024 -0.00112
F8 0.00964 -0.01688 0.02046
F9 -0.00036 -0.00023 0.00048
F10 -0.00012 -0.00120 0.00032
F11 0.00180 -0.00209 0.00319
F12 0.00147 -0.00015 -0.00104
F13 -0.00012 -0.00006 -0.00011
F14 -0.00592 0.00574 -0.00138
F15 -0.00094 0.00122 0.00089
F16 -0.00045 -0.00281 0.00176
F17 -0.00591 -0.00215 -0.00382
F18 -0.00020 0.00499 -0.00397
F19 0.00258 0.00220 0.00140
F20 0.00006 0.00044 -0.00193
F21 0.00057 0.00172 -0.00031
F22 0.00019 0.00130 0.00084
F23 -0.00128 0.00075 -0.00010
F24 -0.00277 0.00046 0.00419
F25 -0.00352 -0.00551 -0.00227
F26 -0.00083 -0.00383 0.00140
F27 0.00381 -0.00119 0.00121
F28 0.00080 -0.00509 -0.00407
F29 -0.00292 0.00178 -0.00357
F30 -0.00114 0.00187 0.00095
F31 -0.00131 0.00099 0.00097
F32 -0.00590 -0.00268 -0.00254
Na1 -0.00029 0.00002 -0.00173
Na2 0.00198 0.00064 0.00028
Sb1 0.00235 0.00616 0.00167
Sb2 -0.00110 -0.00128 0.00134

F5 moved by 0.00550 0.01395 -0.00001
B1 0.08683 0.33832 -0.11432
B2 0.00061 -0.00654 0.00420
B3 -0.01132 0.01513 -0.02331
B4 -0.00041 0.00369 0.00088
B5 -0.00131 -0.00160 0.00421
B6 -0.00291 0.00624 -0.00292
B7 0.00319 -0.00282 0.00116
B8 0.00166 -0.00938 -0.00491
F1 0.00009 0.00035 -0.00324
F2 -0.00019 0.00315 -0.00210
F3 -0.00090 -0.00147 -0.00040
F4 0.00001 -0.00218 0.00541
F5 -0.13984 -0.46289 0.15395
F6 0.05796 0.02261 0.01580
F7 -0.00947 0.07533 -0.00043
F8 0.01109 0.02125 -0.04510
F9 -0.00172 -0.00187 -0.00008
F10 -0.00026 -0.00106 0.00126
F11 0.00524 -0.00387 0.00389
F12 0.00217 -0.00086 -0.00197
F13 -0.00068 -0.00076 -0.00015
F14 0.00724 -0.00824 0.00168
F15 -0.00061 0.00047 0.00223
F16 -0.00059 -0.00216 0.00127
F17 -0.00297 -0.00587 -0.00223
F18 0.00250 0.00081 0.00117
F19 0.00383 0.00641 0.00345
F20 -0.00052 0.00165 -0.00289
F21 0.00175 0.00211 -0.00133
F22 -0.00084 0.00133 -0.00151
F23 -0.00014 -0.00093 -0.00044
F24 0.00202 0.00136 -0.00578
F25 0.00606 0.01029 0.00216
F26 -0.00088 -0.00293 0.00501
F27 -0.00018 0.00138 -0.00040
F28 0.00401 0.00541 0.00161
F29 -0.00407 0.00492 -0.00331
F30 -0.00222 0.00344 0.00004
F31 -0.00277 0.00360 -0.00069
F32 0.00340 -0.00158 0.00461
Na1 -0.00210 -0.00154 0.00352
Na2 0.00398 -0.00330 -0.00039
Sb1 -0.01771 -0.00995 0.00401
Sb2 0.00099 0.00258 -0.00360

F5 moved by -0.00550 -0.01395 0.00001
B1 -0.08101 -0.30210 0.10046
B2 0.00011 0.00406 -0.00747
B3 0.00962 -0.00967 0.02153
B4 -0.00037 -0.00118 0.00230
B5 0.00319 -0.00381 -0.00261
B6 0.00110 -0.00513 -0.00036
B7 0.00025 0.00141 -0.00318
B8 0.00001 0.00824 0.00832
F1 0.00121 -0.00187 0.00307
F2 -0.00001 -0.00087 0.00193
F3 -0.00035 0.00301 0.00058
F4 0.00102 0.00052 -0.00472
F5 0.13053 0.43106 -0.14091
F6 -0.05634 -0.02439 -0.01569
F7 0.01208 -0.07779 -0.00120
F8 -0.01112 -0.02258 0.04805
F9 0.00010 0.00057 0.00088
F10 0.00047 -0.00124 -0.00106
F11 0.00190 -0.00133 0.00355
F12 0.00166 -0.00001 -0.00129
F13 -0.00074 0.00056 -0.00053
F14 -0.00588 0.00835 -0.00131
F15 -0.00142 0.00246 0.00161
F16 -0.00056 -0.00338 0.00219
F17 -0.00221 -0.00068 -0.00175
F18 0.00019 0.00695 -0.00543
F19 0.00141 0.00014 0.00053
F20 0.00048 -0.00054 -0.00058
F21 0.00070 0.00154 0.00004
F22 0.00092 0.00113 0.00158
F23 -0.00135 0.00088 0.00007
F24 -0.00313 0.00029 0.00520
F25 -0.00450 -0.00911 -0.00300
F26 -0.00180 -0.00476 -0.00085
F27 0.00160 -0.00119 0.00112
F28 -0.00215 -0.00859 -0.00559
F29 -0.00305 0.00029 -0.00414
F30 -0.00092 0.00130 0.00154
F31 -0.00101 -0.00278 0.00400
F32 -0.00583 -0.00205 -0.00328
Na1 0.00040 0.00057 -0.00395
Na2 -0.00224 0.00434 0.00082
Sb1 0.01717 0.01156 -0.00197
Sb2 -0.00012 -0.00411 0.00152

F5 moved by 0.00383 0.00312 0.01416
B1 0.00547 -0.00697 0.07786
B2 0.00105 0.00169 -0.00202
B3 -0.00642 0.00216 -0.00501
B4 -0.00013 -0.00056 -0.00123
B5 0.00076 -0.00253 -0.00085
B6 -0.00292 -0.00058 -0.00083
B7 0.00105 0.00040 -0.00135
B8 0.00108 -0.00292 0.00292
F1 0.00060 -0.00297 0.00220
F2 -0.00012 0.00035 0.00068
F3 -0.00138 0.00184 0.00161
F4 0.00126 -0.00018 0.00342
F5 -0.00193 0.01731 -0.09118
F6 0.02112 0.01258 -0.00587
F7 -0.00399 0.01920 -0.01807
F8 -0.02106 -0.04351 0.03568
F9 -0.00005 0.00022 0.00155
F10 0.00009 -0.00098 0.00071
F11 0.00325 -0.00234 0.00356
F12 0.00134 -0.00001 -0.00043
F13 0.00011 -0.00033 0.00063
F14 0.00241 -0.00084 0.00058
F15 -0.00087 0.00215 0.00306
F16 -0.00062 -0.00309 0.00202
F17 -0.00077 -0.00403 -0.00215
F18 0.00142 0.00463 -0.00367
F19 0.00248 0.00296 0.00197
F20 0.00008 0.00040 -0.00198
F21 0.00129 0.00177 -0.00018
F22 0.00043 0.00112 0.00064
F23 -0.00080 -0.00008 0.00037
F24 -0.00062 0.00087 0.00005
F25 0.00077 0.00038 -0.00060
F26 -0.00053 -0.00249 0.00389
F27 0.00002 0.00038 0.00000
F28 0.00362 0.00049 -0.00331
F29 -0.00409 0.00317 -0.00451
F30 -0.00113 0.00167 0.00116
F31 -0.00182 -0.00071 0.00182
F32 0.00019 -0.00120 0.00120
Na1 0.00013 0.00007 -0.00302
Na2 0.00130 0.00041 0.00127
Sb1 -0.00124 0.00182 0.00536
Sb2 -0.00084 -0.00167 -0.00795

F5 moved by -0.00383 -0.00312 -0.01416
B1 -0.00936 0.00588 -0.07412
B2 -0.00028 -0.00409 -0.00119
B3 0.00460 0.00312 0.00358
B4 -0.00063 0.00298 0.00441
B5 0.00108 -0.00285 0.00249
B6 0.00118 0.00171 -0.00245
B7 0.00239 -0.00180 -0.00072
B8 0.00067 0.00180 0.00036
F1 0.00067 0.00134 -0.00232
F2 -0.00009 0.00191 -0.00086
F3 0.00008 -0.00025 -0.00138
F4 -0.00012 -0.00144 -0.00275
F5 0.00309 -0.00958 0.08699
F6 -0.02134 -0.01505 0.00544
F7 0.00704 -0.02440 0.01623
F8 0.02160 0.04326 -0.03264
F9 -0.00157 -0.00151 -0.00076
F10 0.00013 -0.00129 -0.00053
F11 0.00388 -0.00287 0.00387
F12 0.00248 -0.00084 -0.00283
F13 -0.00153 0.00013 -0.00131
F14 -0.00093 0.00096 -0.00024
F15 -0.00117 0.00078 0.00077
F16 -0.00053 -0.00246 0.00145
F17 -0.00448 -0.00248 -0.00184
F18 0.00127 0.00310 -0.00055
F19 0.00276 0.00359 0.00203
F20 -0.00012 0.00070 -0.00146
F21 0.00117 0.00187 -0.00111
F22 -0.00034 0.00133 -0.00057
F23 -0.00068 0.00001 -0.00075
F24 -0.00046 0.00079 -0.00071
F25 0.00083 0.00087 -0.00021
F26 -0.00218 -0.00528 0.00026
F27 0.00138 -0.00019 0.00069
F28 -0.00163 -0.00349 -0.00055
F29 -0.00304 0.00204 -0.00292
F30 -0.00201 0.00308 0.00043
F31 -0.00199 0.00154 0.00145
F32 -0.00268 -0.00244 0.00006
Na1 -0.00184 -0.00104 0.00258
Na2 0.00038 0.00064 -0.00084
Sb1 0.00065 -0.00019 -0.00330
Sb2 0.00170 0.00014 0.00583

F6 moved by 0.01500 0.00000 0.00000
B1 -0.04131 -0.00597 -0.03205
B2 0.00165 -0.00431 -0.00117
B3 0.06400 0.01035 -0.00856
B4 -0.00404 0.00110 0.00079
B5 -0.00041 -0.00070 -0.00227
B6 -0.00557 -0.00084 0.00209
B7 0.00028 0.00124 -0.00355
B8 0.00265 -0.00197 0.00277
F1 0.00016 0.00004 -0.00029
F2 -0.00024 0.00239 0.00043
F3 0.00084 0.00046 -0.00009
F4 -0.01347 -0.00101 -0.00482
F5 0.05005 0.04371 -0.00198
F6 -0.21297 0.00152 -0.08210
F7 0.06736 -0.03288 -0.00191
F8 0.02267 0.00085 0.04429
F9 -0.00022 0.00031 0.00189
F10 0.00213 -0.00086 -0.00028
F11 0.00380 -0.00246 0.00231
F12 0.00251 -0.00026 -0.00103
F13 -0.00020 -0.00014 0.00015
F14 0.01539 -0.03749 0.02975
F15 -0.00016 0.00195 0.00218
F16 -0.00071 -0.00365 0.00236
F17 0.00109 -0.00253 -0.00236
F18 0.00466 0.00243 -0.00452
F19 0.00187 0.00252 0.00192
F20 0.00047 -0.00027 -0.00034
F21 0.00125 0.00144 0.00001
F22 0.00128 0.00091 0.00138
F23 -0.00082 -0.00066 0.00135
F24 0.00033 0.00045 -0.00043
F25 0.00164 -0.00033 -0.00084
F26 -0.00102 -0.00330 0.00290
F27 0.00054 -0.00035 0.00030
F28 0.00220 -0.00186 -0.00344
F29 -0.00445 0.00395 -0.00491
F30 -0.00102 0.00152 0.00156
F31 -0.00244 0.00129 0.00133
F32 0.05786 0.01997 0.05884
Na1 0.00087 0.00002 -0.00370
Na2 -0.00525 0.00054 0.00260
Sb1 -0.01426 0.00464 0.00658
Sb2 0.00103 -0.00172 -0.00713

F6 moved by -0.01500 0.00000 0.00000
B1 0.03379 0.00705 0.03282
B2 -0.00088 0.00186 -0.00204
B3 -0.06351 -0.00579 0.01105
B4 0.00323 0.00136 0.00234
B5 0.00227 -0.00473 0.00395
B6 0.00383 0.00206 -0.00530
B7 0.00318 -0.00268 0.00157
B8 -0.00091 0.00080 0.00051
F1 0.00112 -0.00159 0.00009
F2 0.00002 -0.00011 -0.00063
F3 -0.00211 0.00110 0.00031
F4 0.01481 -0.00062 0.00442
F5 -0.05031 -0.03958 -0.00148
F6 0.21785 -0.00327 0.07931
F7 -0.06669 0.02943 0.00040
F8 -0.02307 -0.00201 -0.04197
F9 -0.00142 -0.00164 -0.00114
F10 -0.00191 -0.00143 0.00050
F11 0.00333 -0.00276 0.00511
F12 0.00132 -0.00061 -0.00224
F13 -0.00118 -0.00007 -0.00083
F14 -0.01441 0.03750 -0.02922
F15 -0.00184 0.00093 0.00158
F16 -0.00043 -0.00187 0.00109
F17 -0.00634 -0.00405 -0.00166
F18 -0.00192 0.00522 0.00028
F19 0.00338 0.00407 0.00208
F20 -0.00051 0.00139 -0.00315
F21 0.00121 0.00222 -0.00132
F22 -0.00122 0.00156 -0.00134
F23 -0.00067 0.00061 -0.00176
F24 -0.00142 0.00122 -0.00024
F25 -0.00002 0.00164 0.00005
F26 -0.00169 -0.00441 0.00127
F27 0.00089 0.00054 0.00038
F28 -0.00018 -0.00106 -0.00038
F29 -0.00269 0.00127 -0.00252
F30 -0.00213 0.00324 0.00001
F31 -0.00138 -0.00043 0.00194
F32 -0.05913 -0.02287 -0.05574
Na1 -0.00260 -0.00101 0.00334
Na2 0.00702 0.00044 -0.00219
Sb1 0.01356 -0.00311 -0.00458
Sb2 -0.00023 0.00021 0.00532

F6 moved by 0.00550 0.01395 -0.00001
B1 -0.00958 0.03037 -0.01280
B2 0.00034 -0.00419 -0.00082
B3 0.01976 0.05690 -0.02276
B4 -0.00212 0.00193 0.00038
B5 0.00034 -0.00242 0.00174
B6 -0.00209 0.00312 -0.00137
B7 0.00155 -0.00034 -0.00122
B8 0.00264 -0.00402 0.00247
F1 0.00059 -0.00004 -0.00043
F2 -0.00014 0.00220 -0.00020
F3 0.00003 0.00000 0.00005
F4 -0.00550 -0.01072 0.00315
F5 0.04959 0.02870 0.00081
F6 -0.07627 -0.09843 0.00369
F7 -0.00053 -0.01228 -0.00192
F8 0.00767 -0.00703 0.01639
F9 -0.00067 -0.00043 0.00089
F10 0.00100 -0.00099 0.00056
F11 0.00399 -0.00329 0.00327
F12 0.00215 -0.00048 -0.00124
F13 -0.00033 -0.00031 0.00002
F14 -0.02333 0.01293 -0.02382
F15 -0.00092 0.00147 0.00242
F16 -0.00069 -0.00297 0.00185
F17 -0.00148 -0.00418 -0.00255
F18 0.00032 0.00339 -0.00124
F19 0.00230 0.00356 0.00184
F20 0.00012 0.00050 -0.00162
F21 0.00142 0.00195 -0.00079
F22 0.00019 0.00120 -0.00008
F23 -0.00058 -0.00048 -0.00039
F24 -0.00032 0.00104 -0.00143
F25 0.00120 0.00192 -0.00011
F26 -0.00117 -0.00312 0.00233
F27 -0.00005 0.00144 -0.00007
F28 0.00063 -0.00010 -0.00119
F29 -0.00398 0.00463 -0.00492
F30 -0.00148 0.00215 0.00092
F31 -0.00178 0.00153 0.00139
F32 0.04020 -0.00049 0.03848
Na1 -0.00023 -0.00030 -0.00106
Na2 -0.00145 -0.00083 0.00113
Sb1 -0.00170 -0.00290 0.00203
Sb2 0.00038 -0.00059 -0.00380

F6 moved by -0.00550 -0.01395 0.00001
B1 0.00548 -0.02866 0.01435
B2 0.00042 0.00172 -0.00238
B3 -0.02164 -0.05064 0.02027
B4 0.00133 0.00052 0.00279
B5 0.00152 -0.00299 -0.00007
B6 0.00029 -0.00190 -0.00189
B7 0.00191 -0.00108 -0.00080
B8 -0.00086 0.00281 0.00084
F1 0.00070 -0.00151 0.00023
F2 -0.00007 0.00007 0.00001
F3 -0.00130 0.00156 0.00015
F4 0.00667 0.00905 -0.00314
F5 -0.05022 -0.02401 -0.00432
F6 0.07711 0.09568 -0.00259
F7 0.00401 0.00741 0.00041
F8 -0.00764 0.00601 -0.01301
F9 -0.00096 -0.00088 -0.00012
F10 -0.00079 -0.00129 -0.00037
F11 0.00316 -0.00193 0.00416
F12 0.00167 -0.00039 -0.00203
F13 -0.00108 0.00011 -0.00070
F14 0.02508 -0.01268 0.02430
F15 -0.00110 0.00143 0.00138
F16 -0.00046 -0.00257 0.00161
F17 -0.00375 -0.00237 -0.00145
F18 0.00239 0.00433 -0.00296
F19 0.00294 0.00302 0.00215
F20 -0.00016 0.00061 -0.00185
F21 0.00104 0.00170 -0.00051
F22 -0.00012 0.00126 0.00013
F23 -0.00090 0.00043 -0.00001
F24 -0.00076 0.00062 0.00076
F25 0.00040 -0.00063 -0.00068
F26 -0.00154 -0.00459 0.00184
F27 0.00147 -0.00124 0.00075
F28 0.00138 -0.00281 -0.00263
F29 -0.00315 0.00063 -0.00254
F30 -0.00167 0.00260 0.00065
F31 -0.00203 -0.00066 0.00188
F32 -0.04190 -0.00336 -0.03643
Na1 -0.00149 -0.00068 0.00068
Na2 0.00315 0.00185 -0.00072
Sb1 0.00098 0.00440 0.00001
Sb2 0.00045 -0.00093 0.00185

F6 moved by 0.00383 0.00312 0.01416
B1 -0.08100 -0.00408 0.01037
B2 0.00131 -0.00329 -0.00002
B3 0.04761 0.00408 0.10495
B4 -0.00167 0.00068 -0.00037
B5 -0.00091 0.00087 -0.00333
B6 0.00319 -0.00300 -0.00206
B7 0.00020 0.00213 -0.00453
B8 0.00167 0.00157 0.00143
F1 0.00005 -0.00080 -0.00053
F2 -0.00007 0.00239 0.00034
F3 0.00016 0.00044 0.00013
F4 -0.01758 -0.00325 0.08596
F5 0.03189 0.02746 -0.01230
F6 -0.13496 0.01257 -0.29261
F7 0.02491 -0.01709 -0.01322
F8 0.04761 0.00047 0.06034
F9 0.00072 0.00155 0.00407
F10 0.00157 -0.00070 0.00000
F11 0.00035 -0.00134 0.00549
F12 0.00183 0.00000 -0.00004
F13 -0.00134 0.00003 0.00074
F14 0.02586 -0.04174 0.02081
F15 -0.00345 0.00472 0.00637
F16 -0.00138 -0.00425 0.00297
F17 -0.00122 -0.00278 -0.00265
F18 -0.00080 0.00588 -0.00358
F19 0.00201 0.00138 0.00244
F20 0.00034 -0.00027 -0.00017
F21 0.00120 0.00105 0.00034
F22 0.00158 0.00055 0.00205
F23 -0.00020 -0.00186 0.00175
F24 0.00048 0.00034 -0.00055
F25 0.00154 -0.00003 -0.00123
F26 -0.00019 -0.00456 0.00498
F27 0.00012 0.00000 -0.00014
F28 0.00246 -0.00263 -0.00421
F29 -0.00412 0.00223 -0.00416
F30 -0.00084 0.00121 0.00192
F31 -0.00216 0.00104 0.00069
F32 0.06334 0.01595 0.04293
Na1 0.00044 0.00028 -0.00623
Na2 -0.00301 0.00029 0.00355
Sb1 -0.01179 0.00394 0.01036
Sb2 0.00423 -0.00137 -0.02303

F6 moved by -0.00383 -0.00312 -0.01416
B1 0.07571 0.00515 -0.01026
B2 -0.00053 0.00082 -0.00311
B3 -0.04028 -0.00199 -0.09004
B4 0.00089 0.00177 0.00358
B5 0.00273 -0.00623 0.00498
B6 -0.00490 0.00415 -0.00133
B7 0.00326 -0.00354 0.00245
B8 0.00009 -0.00271 0.00176
F1 0.00121 -0.00076 0.00032
F2 -0.00014 -0.00009 -0.00055
F3 -0.00143 0.00111 0.00005
F4 0.01799 0.00143 -0.08258
F5 -0.03052 -0.02176 0.00915
F6 0.12692 -0.01121 0.27594
F7 -0.02100 0.01211 0.01185
F8 -0.04955 -0.00155 -0.05899
F9 -0.00234 -0.00285 -0.00326
F10 -0.00134 -0.00157 0.00017
F11 0.00682 -0.00387 0.00192
F12 0.00199 -0.00085 -0.00323
F13 -0.00011 -0.00022 -0.00142
F14 -0.02427 0.04124 -0.02057
F15 0.00138 -0.00176 -0.00248
F16 0.00021 -0.00131 0.00051
F17 -0.00401 -0.00375 -0.00132
F18 0.00349 0.00185 -0.00060
F19 0.00324 0.00519 0.00159
F20 -0.00039 0.00137 -0.00326
F21 0.00126 0.00259 -0.00164
F22 -0.00149 0.00190 -0.00198
F23 -0.00127 0.00177 -0.00213
F24 -0.00154 0.00132 -0.00014
F25 0.00009 0.00132 0.00043
F26 -0.00250 -0.00319 -0.00072
F27 0.00128 0.00019 0.00081
F28 -0.00043 -0.00029 0.00039
F29 -0.00301 0.00296 -0.00325
F30 -0.00232 0.00355 -0.00034
F31 -0.00166 -0.00017 0.00255
F32 -0.06362 -0.01904 -0.04049
Na1 -0.00218 -0.00128 0.00583
Na2 0.00469 0.00074 -0.00309
Sb1 0.01088 -0.00240 -0.00820
Sb2 -0.00330 -0.00012 0.02070

F7 moved by 0.01500 0.00000 0.00000
B1 0.12278 -0.12664 -0.07487
B2 -0.00002 -0.00106 -0.00139
B3 -0.01068 0.00491 -0.02292
B4 -0.00036 -0.00057 0.00714
B5 0.00017 -0.00176 0.00041
B6 -0.00587 -0.00436 -0.00551
B7 0.00243 -0.00074 -0.00473
B8 0.00075 -0.00121 0.00126
F1 0.00051 -0.00096 -0.00010
F2 0.00007 0.00125 -0.00018
F3 -0.00041 0.00150 -0.00160
F4 -0.00003 -0.00118 0.00594
F5 -0.01581 -0.00191 -0.00199
F6 0.06819 -0.03071 0.01255
F7 -0.17903 0.17608 0.09624
F8 -0.00487 -0.01632 -0.02314
F9 -0.00137 -0.00103 0.00014
F10 0.00203 -0.00162 -0.00594
F11 0.00606 -0.00266 0.00481
F12 0.00276 -0.00028 -0.00308
F13 -0.00230 0.00048 -0.00127
F14 0.00384 -0.00434 0.00304
F15 -0.00170 0.00264 0.00331
F16 -0.00101 -0.00330 0.00243
F17 0.00756 0.00365 0.00553
F18 0.00292 0.00487 -0.00239
F19 0.00268 0.00381 0.00195
F20 0.00001 -0.00079 0.00171
F21 0.00144 0.00160 -0.00070
F22 0.00060 0.00111 0.00069
F23 -0.00051 -0.00052 0.00007
F24 -0.00030 0.00060 -0.00044
F25 -0.00049 -0.00250 -0.00106
F26 -0.00147 -0.00405 0.00208
F27 0.00027 0.00044 0.00026
F28 0.00033 -0.00119 -0.00136
F29 -0.00283 0.00266 -0.00360
F30 -0.00218 0.00301 0.00138
F31 -0.00141 0.00000 0.00137
F32 0.00399 0.00052 0.00341
Na1 -0.00149 -0.00092 0.00146
Na2 0.00140 0.00107 0.00074
Sb1 0.00019 0.00145 0.00107
Sb2 0.00316 -0.00098 -0.00272

F7 moved by -0.01500 0.00000 0.00000
B1 -0.12637 0.12184 0.07334
B2 0.00081 -0.00142 -0.00179
B3 0.00892 0.00048 0.02106
B4 -0.00043 0.00308 -0.00404
B5 0.00167 -0.00363 0.00123
B6 0.00413 0.00563 0.00234
B7 0.00100 -0.00065 0.00272
B8 0.00102 0.00002 0.00201
F1 0.00077 -0.00060 -0.00011
F2 -0.00028 0.00103 -0.00001
F3 -0.00085 0.00004 0.00182
F4 0.00108 -0.00048 -0.00522
F5 0.01677 0.00833 -0.00141
F6 -0.06587 0.02704 -0.01250
F7 0.18141 -0.17451 -0.09438
F8 0.00440 0.01528 0.02684
F9 -0.00025 -0.00026 0.00066
F10 -0.00184 -0.00064 0.00628
F11 0.00103 -0.00255 0.00259
F12 0.00105 -0.00059 -0.00016
F13 0.00091 -0.00069 0.00061
F14 -0.00234 0.00435 -0.00265
F15 -0.00031 0.00025 0.00049
F16 -0.00015 -0.00225 0.00103
F17 -0.01314 -0.01041 -0.00980
F18 -0.00022 0.00282 -0.00181
F19 0.00255 0.00275 0.00206
F20 -0.00004 0.00191 -0.00522
F21 0.00102 0.00205 -0.00060
F22 -0.00051 0.00135 -0.00063
F23 -0.00097 0.00046 -0.00045
F24 -0.00077 0.00106 -0.00024
F25 0.00215 0.00383 0.00027
F26 -0.00122 -0.00366 0.00213
F27 0.00116 -0.00026 0.00042
F28 0.00172 -0.00173 -0.00248
F29 -0.00433 0.00257 -0.00385
F30 -0.00095 0.00173 0.00020
F31 -0.00242 0.00088 0.00190
F32 -0.00645 -0.00415 -0.00207
Na1 -0.00021 -0.00005 -0.00191
Na2 -0.00016 0.00024 -0.00031
Sb1 -0.00117 0.00008 0.00105
Sb2 -0.00233 -0.00052 0.00060

F7 moved by 0.00550 0.01395 -0.00001
B1 -0.05666 0.22396 0.08640
B2 -0.00094 -0.00357 -0.00120
B3 -0.00035 0.00519 0.00218
B4 0.00006 0.00505 -0.00149
B5 0.00123 -0.00326 0.00109
B6 -0.00165 -0.00099 -0.00268
B7 0.00163 -0.00084 0.00317
B8 -0.00123 -0.00428 0.00251
F1 0.00081 0.00020 -0.00043
F2 0.00004 0.00154 -0.00015
F3 -0.00029 -0.00044 -0.00070
F4 0.00095 -0.00191 0.00017
F5 -0.01711 0.08080 0.00492
F6 -0.00472 -0.01012 -0.00238
F7 0.09415 -0.29510 -0.11689
F8 -0.01606 -0.00527 0.02250
F9 -0.00043 -0.00035 0.00095
F10 -0.00142 -0.00230 0.00350
F11 0.00364 -0.00257 0.00423
F12 0.00147 -0.00087 -0.00069
F13 -0.00007 -0.00083 0.00043
F14 0.00070 -0.00037 -0.00009
F15 -0.00108 0.00196 0.00274
F16 -0.00027 -0.00208 0.00097
F17 0.00243 -0.00207 0.00098
F18 0.00134 0.00461 -0.00242
F19 0.00328 0.00383 0.00162
F20 -0.00087 0.00176 -0.00543
F21 0.00110 0.00194 -0.00066
F22 -0.00056 0.00127 -0.00069
F23 -0.00089 0.00027 -0.00021
F24 -0.00034 0.00125 -0.00079
F25 0.00245 0.01024 0.00174
F26 -0.00071 -0.00268 0.00229
F27 0.00142 0.00142 0.00059
F28 0.00210 0.00022 -0.00207
F29 -0.00348 0.00337 -0.00399
F30 -0.00120 0.00175 0.00015
F31 -0.00210 0.00153 0.00123
F32 -0.00199 -0.00266 0.00005
Na1 -0.00050 0.00039 -0.00144
Na2 0.00450 0.00010 0.00034
Sb1 -0.00792 -0.00930 0.00258
Sb2 -0.00047 -0.00079 -0.00294

F7 moved by -0.00550 -0.01395 0.00001
B1 0.06189 -0.23092 -0.09099
B2 0.00169 0.00112 -0.00203
B3 -0.00143 0.00016 -0.00365
B4 -0.00083 -0.00256 0.00469
B5 0.00062 -0.00214 0.00054
B6 -0.00014 0.00210 -0.00062
B7 0.00182 -0.00056 -0.00516
B8 0.00295 0.00310 0.00082
F1 0.00047 -0.00175 0.00024
F2 -0.00025 0.00072 -0.00003
F3 -0.00098 0.00199 0.00090
F4 0.00012 0.00026 0.00046
F5 0.01916 -0.07815 -0.00863
F6 0.00404 0.00789 0.00219
F7 -0.09986 0.30060 0.12192
F8 0.01605 0.00471 -0.01868
F9 -0.00119 -0.00095 -0.00015
F10 0.00163 -0.00002 -0.00330
F11 0.00349 -0.00264 0.00321
F12 0.00235 0.00001 -0.00258
F13 -0.00135 0.00062 -0.00111
F14 0.00075 0.00050 0.00042
F15 -0.00095 0.00097 0.00110
F16 -0.00089 -0.00346 0.00249
F17 -0.00774 -0.00446 -0.00502
F18 0.00136 0.00315 -0.00180
F19 0.00197 0.00274 0.00237
F20 0.00080 -0.00065 0.00192
F21 0.00135 0.00171 -0.00064
F22 0.00064 0.00118 0.00074
F23 -0.00060 -0.00032 -0.00017
F24 -0.00074 0.00042 0.00013
F25 -0.00085 -0.00868 -0.00248
F26 -0.00198 -0.00502 0.00189
F27 0.00001 -0.00121 0.00010
F28 -0.00007 -0.00313 -0.00177
F29 -0.00365 0.00184 -0.00346
F30 -0.00194 0.00299 0.00142
F31 -0.00172 -0.00068 0.00204
F32 -0.00049 -0.00100 0.00122
Na1 -0.00121 -0.00135 0.00100
Na2 -0.00273 0.00096 0.00010
Sb1 0.00708 0.01068 -0.00051
Sb2 0.00133 -0.00076 0.00085

F7 moved by 0.00383 0.00312 0.01416
B1 -0.05203 0.14025 0.14198
B2 -0.00046 -0.00187 -0.00214
B3 -0.00429 0.00542 0.00144
B4 0.00107 0.00264 -0.00571
B5 0.00087 -0.00267 -0.00119
B6 -0.00158 -0.00270 -0.00210
B7 0.00082 0.00106 -0.00235
B8 0.00051 -0.00058 0.00395
F1 0.00081 -0.00056 0.00012
F2 -0.00004 0.00116 0.00051
F3 -0.00154 -0.00003 0.00217
F4 0.00322 -0.00271 0.00301
F5 -0.00598 0.02016 -0.01741
F6 0.00926 -0.00893 -0.01057
F7 0.07915 -0.19193 -0.17773
F8 -0.03549 0.03588 0.05415
F9 0.00033 0.00055 0.00193
F10 -0.00332 -0.00034 0.00628
F11 0.00298 -0.00213 0.00404
F12 0.00071 -0.00039 0.00071
F13 0.00083 -0.00092 0.00140
F14 0.00121 -0.00088 -0.00016
F15 -0.00140 0.00265 0.00341
F16 -0.00073 -0.00342 0.00224
F17 0.00390 -0.00015 0.00052
F18 0.00140 0.00527 -0.00345
F19 0.00224 0.00233 0.00155
F20 0.00077 -0.00093 -0.00065
F21 0.00119 0.00190 -0.00011
F22 0.00074 0.00107 0.00096
F23 -0.00074 -0.00012 0.00028
F24 -0.00073 0.00106 0.00020
F25 0.00142 0.00525 -0.00009
F26 -0.00076 -0.00345 0.00248
F27 0.00113 0.00098 0.00048
F28 0.00206 -0.00168 -0.00349
F29 -0.00371 0.00280 -0.00442
F30 -0.00104 0.00148 0.00129
F31 -0.00201 0.00087 0.00142
F32 -0.00122 -0.00212 0.00005
Na1 0.00056 0.00054 -0.00405
Na2 0.00433 -0.00077 0.00277
Sb1 -0.00301 -0.00303 0.00402
Sb2 -0.00140 -0.00097 -0.00774

F7 moved by -0.00383 -0.00312 -0.01416
B1 0.05360 -0.14498 -0.14032
B2 0.00122 -0.00060 -0.00103
B3 0.00245 -0.00001 -0.00281
B4 -0.00182 -0.00015 0.00881
B5 0.00096 -0.00272 0.00282
B6 -0.00021 0.00386 -0.00121
B7 0.00263 -0.00245 0.00026
B8 0.00125 -0.00059 -0.00071
F1 0.00046 -0.00100 -0.00032
F2 -0.00018 0.00112 -0.00071
F3 0.00024 0.00156 -0.00194
F4 -0.00203 0.00098 -0.00230
F5 0.00714 -0.01404 0.01425
F6 -0.00987 0.00663 0.01026
F7 -0.08160 0.19378 0.17776
F8 0.03687 -0.03816 -0.05229
F9 -0.00196 -0.00185 -0.00113
F10 0.00341 -0.00189 -0.00594
F11 0.00417 -0.00309 0.00340
F12 0.00310 -0.00048 -0.00396
F13 -0.00223 0.00070 -0.00206
F14 0.00026 0.00097 0.00047
F15 -0.00064 0.00028 0.00044
F16 -0.00043 -0.00214 0.00123
F17 -0.00930 -0.00645 -0.00456
F18 0.00130 0.00245 -0.00075
F19 0.00300 0.00424 0.00247
F20 -0.00083 0.00206 -0.00281
F21 0.00127 0.00175 -0.00119
F22 -0.00065 0.00139 -0.00088
F23 -0.00073 0.00004 -0.00066
F24 -0.00034 0.00060 -0.00088
F25 0.00021 -0.00388 -0.00071
F26 -0.00194 -0.00428 0.00174
F27 0.00029 -0.00077 0.00020
F28 -0.00002 -0.00124 -0.00035
F29 -0.00342 0.00242 -0.00301
F30 -0.00211 0.00327 0.00030
F31 -0.00181 0.00000 0.00183
F32 -0.00126 -0.00155 0.00121
Na1 -0.00228 -0.00153 0.00365
Na2 -0.00255 0.00179 -0.00227
Sb1 0.00210 0.00447 -0.00187
Sb2 0.00226 -0.00051 0.00557

F8 moved by 0.01500 0.00000 0.00000
B1 0.06708 0.00152 -0.04518
B2 0.00068 -0.00228 -0.00078
B3 -0.00454 0.00589 -0.01249
B4 -0.00155 0.00135 0.00378
B5 0.00002 -0.00252 0.00097
B6 -0.00958 0.00063 -0.00520
B7 0.00143 0.00066 -0.00253
B8 0.00059 -0.00369 0.00001
F1 0.00048 -0.00049 -0.00047
F2 -0.00023 0.00157 -0.00054
F3 -0.00030 0.00050 -0.00054
F4 -0.00099 -0.00078 0.00351
F5 -0.00907 0.01869 -0.02530
F6 0.02293 -0.00197 0.04574
F7 -0.00284 -0.01781 -0.03444
F8 -0.08249 -0.00463 0.06798
F9 -0.00124 -0.00041 0.00144
F10 0.00058 -0.00098 -0.00087
F11 0.01037 -0.00394 0.00440
F12 0.00259 -0.00065 -0.00265
F13 -0.00082 -0.00001 -0.00055
F14 0.00237 -0.00248 0.00146
F15 0.00088 0.00171 0.00262
F16 -0.00065 -0.00328 0.00198
F17 0.00229 -0.00209 -0.00099
F18 0.00278 0.00379 -0.00149
F19 0.00322 0.00607 0.00210
F20 0.00015 -0.00015 -0.00084
F21 0.00158 0.00201 -0.00085
F22 0.00053 0.00118 0.00029
F23 -0.00070 -0.00015 -0.00012
F24 -0.00013 0.00076 -0.00079
F25 0.00092 0.00028 -0.00040
F26 -0.00125 -0.00290 0.00226
F27 0.00050 0.00017 0.00020
F28 0.00066 -0.00072 -0.00117
F29 -0.00334 0.00318 -0.00352
F30 -0.00156 0.00149 0.00183
F31 -0.00195 0.00070 0.00144
F32 0.00174 -0.00091 0.00246
Na1 0.00181 0.00036 -0.00244
Na2 -0.00108 0.00143 0.00056
Sb1 -0.00319 0.00048 0.00162
Sb2 0.00134 -0.00154 -0.00248

F8 moved by -0.01500 0.00000 0.00000
B1 -0.06927 -0.00001 0.04440
B2 0.00010 -0.00020 -0.00237
B3 0.00273 -0.00051 0.01095
B4 0.00077 0.00111 -0.00053
B5 0.00181 -0.00287 0.00070
B6 0.00779 0.00060 0.00187
B7 0.00204 -0.00209 0.00048
B8 0.00117 0.00249 0.00320
F1 0.00079 -0.00107 0.00025
F2 0.00001 0.00072 0.00032
F3 -0.00097 0.00105 0.00072
F4 0.00206 -0.00088 -0.00286
F5 0.01065 -0.01297 0.02155
F6 -0.02282 -0.00044 -0.04505
F7 0.00643 0.01311 0.03286
F8 0.08026 0.00313 -0.06206
F9 -0.00041 -0.00092 -0.00067
F10 -0.00037 -0.00129 0.00103
F11 -0.00305 -0.00130 0.00301
F12 0.00125 -0.00022 -0.00065
F13 -0.00061 -0.00019 -0.00014
F14 -0.00089 0.00255 -0.00112
F15 -0.00292 0.00118 0.00119
F16 -0.00050 -0.00227 0.00149
F17 -0.00762 -0.00445 -0.00295
F18 -0.00008 0.00390 -0.00268
F19 0.00203 0.00054 0.00192
F20 -0.00020 0.00126 -0.00260
F21 0.00088 0.00164 -0.00046
F22 -0.00045 0.00128 -0.00024
F23 -0.00077 0.00008 -0.00027
F24 -0.00093 0.00090 0.00009
F25 0.00071 0.00103 -0.00039
F26 -0.00145 -0.00482 0.00196
F27 0.00092 0.00002 0.00047
F28 0.00136 -0.00218 -0.00263
F29 -0.00380 0.00204 -0.00390
F30 -0.00160 0.00329 -0.00026
F31 -0.00187 0.00016 0.00182
F32 -0.00421 -0.00274 -0.00117
Na1 -0.00357 -0.00133 0.00195
Na2 0.00277 -0.00040 -0.00015
Sb1 0.00228 0.00102 0.00047
Sb2 -0.00046 0.00006 0.00044

F8 moved by 0.00550 0.01395 -0.00001
B1 0.02518 0.06976 -0.03129
B2 0.00027 -0.00303 -0.00011
B3 -0.00203 0.00471 -0.00549
B4 -0.00075 0.00224 0.00147
B5 0.00058 -0.00331 0.00183
B6 -0.00429 0.00248 -0.00293
B7 0.00346 -0.00303 0.00003
B8 -0.00208 -0.00774 -0.00036
F1 0.00057 -0.00016 -0.00082
F2 -0.00016 0.00168 -0.00080
F3 -0.00049 0.00012 -0.00017
F4 0.00002 -0.00112 0.00159
F5 0.01194 0.02442 -0.06004
F6 0.00951 -0.00862 0.01861
F7 -0.01485 -0.00742 0.02696
F8 -0.03364 -0.08312 0.05181
F9 -0.00041 -0.00043 0.00222
F10 0.00000 -0.00124 0.00055
F11 0.00615 -0.00397 0.00422
F12 0.00210 -0.00071 -0.00186
F13 -0.00046 -0.00036 -0.00017
F14 0.00173 -0.00178 0.00077
F15 0.00039 0.00142 0.00245
F16 -0.00050 -0.00190 0.00141
F17 -0.00112 -0.00398 -0.00188
F18 0.00164 0.00341 -0.00164
F19 0.00548 0.00918 0.00192
F20 -0.00062 0.00120 -0.00202
F21 0.00148 0.00210 -0.00100
F22 -0.00056 0.00146 -0.00053
F23 -0.00083 0.00026 -0.00024
F24 -0.00011 0.00099 -0.00129
F25 0.00163 0.00224 0.00001
F26 0.00007 -0.00060 0.00237
F27 0.00067 0.00057 0.00019
F28 0.00101 0.00012 -0.00098
F29 -0.00309 0.00372 -0.00342
F30 -0.00284 0.00376 -0.00034
F31 -0.00195 0.00108 0.00120
F32 -0.00050 -0.00177 0.00127
Na1 0.00106 0.00163 -0.00273
Na2 0.00159 -0.00005 -0.00004
Sb1 -0.00488 -0.00263 0.00214
Sb2 -0.00038 -0.00154 -0.00286

F8 moved by -0.00550 -0.01395 0.00001
B1 -0.02779 -0.06760 0.03026
B2 0.00050 0.00057 -0.00304
B3 0.00027 0.00060 0.00404
B4 -0.00002 0.00021 0.00178
B5 0.00125 -0.00208 -0.00015
B6 0.00252 -0.00131 -0.00041
B7 0.00003 0.00159 -0.00208
B8 0.00381 0.00652 0.00353
F1 0.00070 -0.00140 0.00061
F2 -0.00006 0.00061 0.00058
F3 -0.00078 0.00144 0.00035
F4 0.00107 -0.00053 -0.00098
F5 -0.01090 -0.01914 0.05786
F6 -0.00989 0.00603 -0.01899
F7 0.01789 0.00230 -0.02877
F8 0.03331 0.08205 -0.04587
F9 -0.00123 -0.00090 -0.00147
F10 0.00022 -0.00104 -0.00039
F11 0.00102 -0.00126 0.00324
F12 0.00174 -0.00015 -0.00143
F13 -0.00098 0.00017 -0.00052
F14 -0.00026 0.00188 -0.00044
F15 -0.00245 0.00149 0.00138
F16 -0.00065 -0.00364 0.00205
F17 -0.00411 -0.00255 -0.00208
F18 0.00105 0.00431 -0.00255
F19 -0.00016 -0.00244 0.00206
F20 0.00057 -0.00009 -0.00142
F21 0.00098 0.00155 -0.00031
F22 0.00063 0.00100 0.00059
F23 -0.00065 -0.00033 -0.00015
F24 -0.00096 0.00067 0.00059
F25 -0.00001 -0.00095 -0.00080
F26 -0.00278 -0.00716 0.00183
F27 0.00074 -0.00038 0.00049
F28 0.00101 -0.00302 -0.00281
F29 -0.00404 0.00149 -0.00399
F30 -0.00034 0.00102 0.00190
F31 -0.00186 -0.00022 0.00205
F32 -0.00200 -0.00189 -0.00001
Na1 -0.00278 -0.00266 0.00225
Na2 0.00010 0.00109 0.00045
Sb1 0.00403 0.00413 -0.00005
Sb2 0.00127 0.00003 0.00084

F8 moved by 0.00383 0.00312 0.01416
B1 -0.04923 -0.00124 0.39194
B2 -0.00001 0.00059 -0.00644
B3 -0.00853 0.00724 -0.02317
B4 0.00034 0.00065 -0.00661
B5 0.00180 -0.00272 -0.00324
B6 -0.00125 -0.00069 0.00649
B7 -0.00198 0.00460 0.00178
B8 0.00086 -0.00020 0.00984
F1 0.00084 -0.00096 0.00171
F2 0.00007 -0.00002 0.00260
F3 -0.00088 0.00171 0.00255
F4 -0.00161 -0.00083 0.00869
F5 -0.01616 -0.03019 0.02875
F6 0.04774 -0.00415 0.06196
F7 -0.02698 0.02445 0.05317
F8 0.04344 0.00702 -0.53347
F9 0.00433 0.00527 0.00813
F10 -0.00029 -0.00166 0.00342
F11 0.00032 -0.00168 0.00132
F12 0.00020 0.00016 0.00155
F13 0.00120 -0.00059 0.00184
F14 0.00311 -0.00372 0.00278
F15 0.00065 0.00247 0.00160
F16 -0.00038 -0.00392 0.00168
F17 -0.00283 -0.00421 -0.00563
F18 0.00161 0.00528 -0.00539
F19 0.00141 0.00086 -0.00045
F20 0.00071 -0.00006 -0.00421
F21 0.00075 0.00152 0.00041
F22 0.00132 0.00086 0.00124
F23 -0.00112 0.00035 0.00095
F24 -0.00159 0.00084 0.00237
F25 0.00071 0.00086 -0.00070
F26 -0.00039 -0.00192 0.00089
F27 0.00162 0.00002 0.00130
F28 0.00253 -0.00303 -0.00544
F29 -0.00442 0.00323 -0.00594
F30 0.00141 -0.00246 0.00202
F31 -0.00234 0.00000 0.00289
F32 0.00360 -0.00001 0.00435
Na1 -0.00058 -0.00031 -0.00002
Na2 0.00304 -0.00115 0.00208
Sb1 0.00128 0.00360 0.00186
Sb2 -0.00431 -0.00582 -0.01143

F8 moved by -0.00383 -0.00312 -0.01416
B1 0.03786 -0.00080 -0.35278
B2 0.00078 -0.00306 0.00329
B3 0.00668 -0.00178 0.02133
B4 -0.00112 0.00181 0.00979
B5 0.00003 -0.00265 0.00487
B6 -0.00045 0.00181 -0.00979
B7 0.00544 -0.00602 -0.00390
B8 0.00093 -0.00090 -0.00657
F1 0.00043 -0.00060 -0.00192
F2 -0.00028 0.00231 -0.00281
F3 -0.00039 -0.00016 -0.00236
F4 0.00266 -0.00084 -0.00799
F5 0.01705 0.03531 -0.03232
F6 -0.04606 0.00161 -0.05999
F7 0.02916 -0.02852 -0.05350
F8 -0.03620 -0.00498 0.49759
F9 -0.00608 -0.00672 -0.00761
F10 0.00050 -0.00062 -0.00323
F11 0.00675 -0.00351 0.00613
F12 0.00363 -0.00102 -0.00482
F13 -0.00262 0.00039 -0.00251
F14 -0.00160 0.00373 -0.00241
F15 -0.00274 0.00046 0.00227
F16 -0.00078 -0.00163 0.00181
F17 -0.00238 -0.00232 0.00163
F18 0.00108 0.00245 0.00118
F19 0.00381 0.00564 0.00448
F20 -0.00075 0.00116 0.00078
F21 0.00171 0.00213 -0.00170
F22 -0.00124 0.00159 -0.00116
F23 -0.00035 -0.00043 -0.00133
F24 0.00053 0.00081 -0.00305
F25 0.00092 0.00045 -0.00010
F26 -0.00231 -0.00584 0.00334
F27 -0.00020 0.00018 -0.00063
F28 -0.00049 0.00009 0.00159
F29 -0.00273 0.00198 -0.00150
F30 -0.00459 0.00729 -0.00045
F31 -0.00148 0.00087 0.00036
F32 -0.00598 -0.00360 -0.00300
Na1 -0.00087 -0.00049 -0.00096
Na2 -0.00132 0.00216 -0.00163
Sb1 -0.00217 -0.00208 0.00030
Sb2 0.00525 0.00439 0.00928

F9 moved by 0.01500 0.00000 0.00000
B1 -0.00110 0.00104 -0.00456
B2 0.00180 -0.00968 0.00112
B3 0.00218 0.00347 -0.00200
B4 -0.01641 0.00171 0.00219
B5 0.00045 0.00045 0.00027
B6 -0.00770 0.00660 0.00329
B7 0.00066 -0.00674 -0.00051
B8 0.00213 -0.00067 0.00256
F1 0.00113 0.00512 0.00273
F2 0.00078 0.00858 -0.00654
F3 0.00212 0.00030 0.00056
F4 -0.00333 -0.00122 0.00417
F5 0.00013 0.00197 -0.00063
F6 0.00056 -0.00131 0.00146
F7 0.00102 -0.00175 0.00043
F8 -0.00041 0.00006 0.00724
F9 -0.19286 -0.17476 -0.02008
F10 0.00234 -0.00181 0.00074
F11 0.00639 -0.00398 0.00438
F12 0.01373 -0.00126 -0.00729
F13 0.01782 0.00260 0.00691
F14 0.00042 -0.00007 0.00027
F15 0.01183 -0.00024 -0.01034
F16 0.00372 0.00124 -0.00034
F17 -0.00254 -0.00454 -0.00309
F18 0.00279 0.00411 -0.00401
F19 0.00209 0.00438 0.00098
F20 0.00009 0.00140 -0.00206
F21 0.00071 0.00166 -0.00055
F22 0.00088 0.00133 0.00055
F23 -0.00224 -0.00742 -0.00113
F24 0.00019 0.00031 -0.00085
F25 0.00087 0.00077 -0.00046
F26 -0.00443 -0.00551 0.00092
F27 0.00022 0.00121 -0.00001
F28 0.00068 -0.00134 -0.00200
F29 -0.00383 0.00271 -0.00391
F30 -0.00289 0.00466 0.00128
F31 -0.00184 0.00155 0.00097
F32 -0.00183 -0.00234 0.00036
Na1 0.00201 0.00059 0.00092
Na2 0.00074 0.00054 0.00034
Sb1 -0.00035 0.00021 0.00181
Sb2 0.16130 0.16608 0.02392

F9 moved by -0.01500 0.00000 0.00000
B1 -0.00235 0.00038 0.00662
B2 -0.00101 0.00719 -0.00429
B3 -0.00395 0.00190 0.00029
B4 0.01563 0.00082 0.00112
B5 0.00135 -0.00586 0.00137
B6 0.00591 -0.00546 -0.00658
B7 0.00277 0.00531 -0.00151
B8 -0.00041 -0.00055 0.00073
F1 0.00014 -0.00665 -0.00292
F2 -0.00102 -0.00623 0.00627
F3 -0.00338 0.00121 -0.00038
F4 0.00440 -0.00041 -0.00341
F5 0.00103 0.00357 -0.00283
F6 -0.00064 -0.00115 -0.00150
F7 0.00213 -0.00300 -0.00201
F8 0.00042 -0.00116 -0.00374
F9 0.19730 0.18351 0.02227
F10 -0.00214 -0.00046 -0.00060
F11 0.00077 -0.00123 0.00307
F12 -0.00960 0.00038 0.00389
F13 -0.01981 -0.00300 -0.00783
F14 0.00105 0.00015 0.00009
F15 -0.01421 0.00306 0.01450
F16 -0.00483 -0.00675 0.00379
F17 -0.00269 -0.00200 -0.00090
F18 -0.00010 0.00360 -0.00017
F19 0.00316 0.00221 0.00304
F20 -0.00013 -0.00029 -0.00141
F21 0.00177 0.00200 -0.00075
F22 -0.00078 0.00113 -0.00048
F23 0.00078 0.00733 0.00073
F24 -0.00126 0.00135 0.00018
F25 0.00076 0.00054 -0.00033
F26 0.00175 -0.00213 0.00324
F27 0.00119 -0.00102 0.00069
F28 0.00136 -0.00158 -0.00184
F29 -0.00331 0.00252 -0.00354
F30 -0.00025 0.00006 0.00030
F31 -0.00199 -0.00068 0.00229
F32 -0.00065 -0.00131 0.00093
Na1 -0.00332 -0.00112 -0.00117
Na2 0.00098 0.00048 0.00010
Sb1 -0.00052 0.00131 0.00029
Sb2 -0.16632 -0.17794 -0.02757

F9 moved by 0.00550 0.01395 -0.00001
B1 -0.00146 0.00167 -0.00705
B2 0.00204 -0.01485 0.00347
B3 0.00268 0.00397 -0.00395
B4 -0.01142 0.00480 0.00346
B5 0.00288 -0.00755 0.00141
B6 -0.00554 0.00591 0.00107
B7 0.00354 -0.01540 -0.00119
B8 -0.00004 -0.00399 0.00561
F1 0.00138 0.00831 0.00403
F2 0.00352 0.01380 -0.01158
F3 0.00209 -0.00145 0.00048
F4 -0.00311 -0.00188 0.00662
F5 0.00004 0.00141 -0.00014
F6 0.00109 -0.00139 0.00247
F7 0.00101 -0.00171 0.00084
F8 0.00010 -0.00020 0.00958
F9 -0.23015 -0.28152 -0.03140
F10 0.00170 -0.00193 0.00040
F11 0.00591 -0.00392 0.00451
F12 0.00940 -0.00213 -0.00576
F13 0.00553 -0.00876 0.00316
F14 0.00032 -0.00018 0.00077
F15 0.00512 -0.00553 -0.00669
F16 0.00658 0.00616 -0.00242
F17 -0.00273 -0.00459 -0.00275
F18 0.00211 0.00348 -0.00285
F19 0.00272 0.00588 0.00072
F20 -0.00034 0.00260 -0.00192
F21 0.00120 0.00362 -0.00066
F22 -0.00059 0.00291 -0.00057
F23 -0.00446 0.00672 0.00074
F24 -0.00136 0.00194 0.00028
F25 0.00094 0.00095 -0.00047
F26 -0.00157 0.00094 -0.00345
F27 -0.00013 0.00203 -0.00044
F28 0.00156 -0.00157 -0.00308
F29 -0.00421 0.00372 -0.00487
F30 -0.00505 0.01397 0.00397
F31 -0.00160 0.00226 0.00019
F32 -0.00206 -0.00271 0.00065
Na1 0.00100 0.00062 0.00086
Na2 0.00093 0.00034 0.00037
Sb1 -0.00009 -0.00025 0.00138
Sb2 0.21051 0.26352 0.03421

F9 moved by -0.00550 -0.01395 0.00001
B1 -0.00200 -0.00025 0.00912
B2 -0.00123 0.01238 -0.00656
B3 -0.00448 0.00139 0.00221
B4 0.01061 -0.00239 -0.00033
B5 -0.00101 0.00207 0.00025
B6 0.00372 -0.00469 -0.00430
B7 0.00001 0.01398 -0.00092
B8 0.00177 0.00275 -0.00233
F1 -0.00012 -0.00988 -0.00427
F2 -0.00359 -0.01125 0.01105
F3 -0.00337 0.00304 -0.00029
F4 0.00420 0.00027 -0.00589
F5 0.00112 0.00413 -0.00332
F6 -0.00117 -0.00107 -0.00251
F7 0.00213 -0.00305 -0.00242
F8 -0.00007 -0.00093 -0.00606
F9 0.24641 0.29839 0.03551
F10 -0.00148 -0.00036 -0.00020
F11 0.00125 -0.00131 0.00293
F12 -0.00555 0.00125 0.00249
F13 -0.00682 0.00870 -0.00380
F14 0.00114 0.00027 -0.00040
F15 -0.00710 0.00851 0.01050
F16 -0.00781 -0.01172 0.00592
F17 -0.00251 -0.00197 -0.00125
F18 0.00060 0.00425 -0.00138
F19 0.00256 0.00072 0.00332
F20 0.00028 -0.00149 -0.00151
F21 0.00128 0.00005 -0.00064
F22 0.00063 -0.00044 0.00061
F23 0.00302 -0.00687 -0.00116
F24 0.00028 -0.00027 -0.00096
F25 0.00069 0.00035 -0.00032
F26 -0.00113 -0.00873 0.00773
F27 0.00152 -0.00183 0.00109
F28 0.00047 -0.00134 -0.00076
F29 -0.00293 0.00151 -0.00256
F30 0.00182 -0.00897 -0.00231
F31 -0.00221 -0.00139 0.00303
F32 -0.00041 -0.00094 0.00066
Na1 -0.00194 -0.00094 -0.00100
Na2 0.00079 0.00069 0.00006
Sb1 -0.00075 0.00174 0.00075
Sb2 -0.22862 -0.28432 -0.03976

F9 moved by 0.00383 0.00312 0.01416
B1 -0.00241 0.00079 -0.00847
B2 0.00048 -0.00435 -0.00193
B3 0.00424 0.00156 -0.00837
B4 -0.00830 0.00158 0.00086
B5 0.00191 -0.00474 0.00216
B6 -0.00071 0.00066 -0.00369
B7 0.00231 -0.00795 -0.00008
B8 0.00323 0.00126 0.00088
F1 0.00107 0.00171 0.00149
F2 -0.00164 -0.00016 -0.00011
F3 0.00075 0.00067 0.00062
F4 0.00000 0.00465 0.01161
F5 0.00030 0.00186 0.00010
F6 0.00176 -0.00132 0.00407
F7 0.00110 -0.00145 0.00125
F8 0.00099 0.00116 0.01187
F9 -0.10665 -0.12114 -0.05181
F10 0.00116 -0.00163 0.00075
F11 0.00409 -0.00266 0.00407
F12 0.00583 -0.00110 -0.00447
F13 0.00988 0.00088 0.00330
F14 -0.00040 0.00115 0.00113
F15 -0.00819 -0.00375 0.00243
F16 0.00352 0.00187 -0.00066
F17 -0.00273 -0.00349 -0.00165
F18 0.00117 0.00310 -0.00068
F19 0.00186 0.00386 0.00098
F20 -0.00008 0.00158 -0.00222
F21 0.00109 0.00254 -0.00094
F22 -0.00038 0.00208 -0.00083
F23 -0.00244 0.00365 -0.00065
F24 -0.00086 0.00114 -0.00002
F25 0.00079 0.00068 -0.00015
F26 -0.00567 -0.01022 0.00282
F27 0.00106 0.00023 0.00066
F28 0.00024 -0.00123 -0.00088
F29 -0.00353 0.00210 -0.00313
F30 -0.00321 0.00775 0.00153
F31 -0.00205 0.00088 0.00201
F32 -0.00215 -0.00217 0.00162
Na1 0.00102 0.00058 0.00219
Na2 0.00099 0.00038 -0.00055
Sb1 -0.00003 0.00073 -0.00160
Sb2 0.10059 0.11631 0.03453

F9 moved by -0.00383 -0.00312 -0.01416
B1 -0.00100 0.00064 0.01043
B2 0.00030 0.00185 -0.00130
B3 -0.00620 0.00384 0.00673
B4 0.00749 0.00091 0.00232
B5 -0.00005 -0.00068 -0.00049
B6 -0.00109 0.00057 0.00045
B7 0.00115 0.00649 -0.00193
B8 -0.00147 -0.00244 0.00238
F1 0.00021 -0.00321 -0.00165
F2 0.00144 0.00246 -0.00007
F3 -0.00201 0.00088 -0.00041
F4 0.00100 -0.00655 -0.01142
F5 0.00084 0.00366 -0.00354
F6 -0.00181 -0.00113 -0.00413
F7 0.00203 -0.00328 -0.00280
F8 -0.00089 -0.00218 -0.00807
F9 0.10739 0.12256 0.05116
F10 -0.00094 -0.00066 -0.00055
F11 0.00306 -0.00257 0.00337
F12 -0.00203 0.00023 0.00119
F13 -0.01147 -0.00116 -0.00397
F14 0.00190 -0.00111 -0.00077
F15 0.00613 0.00665 0.00135
F16 -0.00465 -0.00738 0.00410
F17 -0.00251 -0.00307 -0.00235
F18 0.00154 0.00462 -0.00353
F19 0.00338 0.00272 0.00302
F20 0.00003 -0.00046 -0.00125
F21 0.00137 0.00112 -0.00037
F22 0.00045 0.00038 0.00088
F23 0.00095 -0.00371 0.00028
F24 -0.00021 0.00052 -0.00064
F25 0.00084 0.00062 -0.00064
F26 0.00299 0.00243 0.00143
F27 0.00038 -0.00003 0.00003
F28 0.00179 -0.00169 -0.00294
F29 -0.00360 0.00311 -0.00430
F30 0.00004 -0.00295 0.00004
F31 -0.00178 -0.00002 0.00128
F32 -0.00029 -0.00147 -0.00031
Na1 -0.00252 -0.00136 -0.00257
Na2 0.00073 0.00063 0.00098
Sb1 -0.00084 0.00079 0.00367
Sb2 -0.10205 -0.12056 -0.03504

F11 moved by 0.01500 0.00000 0.00000
B1 -0.00887 0.00052 0.00809
B2 -0.00070 0.00001 -0.00305
B3 0.00111 0.00221 0.00262
B4 0.00637 0.00016 -0.00333
B5 0.00355 -0.00056 -0.00018
B6 0.23746 -0.10331 0.13349
B7 0.00189 -0.00079 0.00076
B8 0.00056 0.00577 0.00381
F1 0.00075 -0.00149 -0.00015
F2 0.00043 0.00047 0.00108
F3 -0.00167 0.00204 0.00130
F4 0.00122 -0.00055 -0.00186
F5 0.00232 0.00386 -0.00277
F6 0.00020 -0.00088 -0.00357
F7 0.00409 -0.00328 -0.00189
F8 0.00663 -0.00044 -0.00344
F9 0.00199 0.00074 -0.00014
F10 -0.00070 -0.00152 0.00154
F11 -0.32990 0.15215 -0.18769
F12 -0.00045 0.00213 0.00636
F13 -0.00322 0.00042 -0.00205
F14 0.00006 0.00063 0.00011
F15 0.05766 -0.04674 -0.01506
F16 -0.00123 -0.00306 0.00142
F17 0.04087 0.00027 0.05041
F18 -0.00803 -0.00842 0.00893
F19 0.00281 -0.00045 0.00081
F20 0.00020 0.00097 -0.00278
F21 -0.00008 0.00005 0.00034
F22 -0.00084 0.00112 -0.00029
F23 0.00031 -0.00112 -0.00015
F24 -0.00152 0.00060 0.00096
F25 0.00056 0.00007 -0.00017
F26 -0.00035 -0.00613 0.00266
F27 0.00191 -0.00089 0.00097
F28 0.00217 -0.00306 -0.00277
F29 -0.00379 0.00139 -0.00423
F30 -0.00084 0.00218 0.00048
F31 -0.00189 0.00032 0.00189
F32 -0.00227 -0.00189 0.00088
Na1 -0.00176 0.00002 -0.00140
Na2 0.00124 -0.00190 -0.00109
Sb1 -0.00190 0.00424 -0.00352
Sb2 -0.00637 0.00417 0.01269

F11 moved by -0.01500 0.00000 0.00000
B1 0.00544 0.00091 -0.00617
B2 0.00149 -0.00247 -0.00011
B3 -0.00299 0.00320 -0.00427
B4 -0.00718 0.00229 0.00649
B5 -0.00175 -0.00479 0.00181
B6 -0.22527 0.09288 -0.12293
B7 0.00161 -0.00063 -0.00281
B8 0.00117 -0.00695 -0.00062
F1 0.00052 -0.00007 -0.00006
F2 -0.00065 0.00182 -0.00130
F3 0.00040 -0.00048 -0.00110
F4 -0.00014 -0.00111 0.00252
F5 -0.00117 0.00165 -0.00067
F6 -0.00026 -0.00158 0.00356
F7 -0.00095 -0.00145 0.00033
F8 -0.00679 -0.00066 0.00705
F9 -0.00363 -0.00205 0.00091
F10 0.00092 -0.00076 -0.00135
F11 0.32171 -0.14504 0.18084
F12 0.00433 -0.00301 -0.00966
F13 0.00178 -0.00059 0.00138
F14 0.00143 -0.00058 0.00024
F15 -0.05808 0.04808 0.01856
F16 0.00006 -0.00248 0.00205
F17 -0.04530 -0.00672 -0.05288
F18 0.01022 0.01671 -0.01374
F19 0.00243 0.00707 0.00322
F20 -0.00026 0.00013 -0.00068
F21 0.00256 0.00359 -0.00164
F22 0.00092 0.00132 0.00037
F23 -0.00177 0.00103 -0.00023
F24 0.00046 0.00106 -0.00165
F25 0.00107 0.00124 -0.00064
F26 -0.00234 -0.00161 0.00156
F27 -0.00052 0.00111 -0.00031
F28 -0.00017 0.00016 -0.00103
F29 -0.00332 0.00381 -0.00320
F30 -0.00233 0.00258 0.00110
F31 -0.00193 0.00054 0.00137
F32 -0.00017 -0.00176 0.00041
Na1 -0.00041 -0.00081 0.00069
Na2 0.00049 0.00291 0.00153
Sb1 0.00113 -0.00278 0.00573
Sb2 0.00727 -0.00569 -0.01467

F11 moved by 0.00550 0.01395 -0.00001
B1 -0.00346 0.00236 0.00137
B2 0.00146 -0.00158 -0.00096
B3 -0.00062 0.00455 -0.00099
B4 0.00106 0.00220 0.00055
B5 0.00007 -0.00514 0.00401
B6 -0.01032 0.08646 -0.02765
B7 -0.00087 -0.00463 -0.00064
B8 0.00336 -0.00555 0.00086
F1 0.00038 -0.00061 -0.00026
F2 -0.00032 0.00128 -0.00050
F3 -0.00086 0.00046 0.00014
F4 0.00044 -0.00106 0.00055
F5 0.00074 0.00210 -0.00149
F6 0.00019 -0.00183 0.00002
F7 0.00244 -0.00265 -0.00072
F8 0.00124 -0.00139 0.00125
F9 -0.00107 -0.00094 0.00068
F10 -0.00004 -0.00152 0.00058
F11 0.02269 -0.10510 0.03499
F12 0.00215 -0.00046 0.00276
F13 -0.00081 -0.00065 -0.00033
F14 0.00106 -0.00074 -0.00033
F15 -0.02078 0.00094 0.00480
F16 -0.00005 -0.00086 0.00152
F17 0.02545 -0.01712 0.02825
F18 -0.02346 0.03494 -0.04639
F19 0.00195 0.00516 0.00240
F20 0.00060 0.00161 -0.00184
F21 0.00155 0.00286 -0.00165
F22 0.00098 0.00272 -0.00113
F23 -0.00104 0.00102 -0.00051
F24 0.00050 0.00111 -0.00230
F25 0.00081 0.00150 -0.00107
F26 -0.00150 -0.00251 0.00164
F27 -0.00064 0.00145 -0.00018
F28 -0.00081 0.00012 -0.00074
F29 -0.00479 0.00490 -0.00353
F30 -0.00125 0.00305 0.00069
F31 -0.00208 0.00062 0.00175
F32 -0.00177 -0.00238 0.00108
Na1 0.00093 0.00067 0.00071
Na2 0.00009 -0.00116 -0.00128
Sb1 0.00447 -0.00220 0.00769
Sb2 0.00193 -0.00200 -0.00378

F11 moved by -0.00550 -0.01395 0.00001
B1 0.00004 -0.00095 0.00069
B2 -0.00068 -0.00089 -0.00221
B3 -0.00121 0.00083 -0.00065
B4 -0.00187 0.00026 0.00265
B5 0.00176 -0.00029 -0.00232
B6 0.00758 -0.08354 0.02319
B7 0.00428 0.00320 -0.00142
B8 -0.00158 0.00430 0.00240
F1 0.00089 -0.00095 0.00006
F2 0.00011 0.00100 0.00030
F3 -0.00040 0.00109 0.00006
F4 0.00063 -0.00061 0.00013
F5 0.00041 0.00345 -0.00197
F6 -0.00027 -0.00062 -0.00009
F7 0.00069 -0.00210 -0.00086
F8 -0.00123 0.00028 0.00224
F9 -0.00057 -0.00037 0.00011
F10 0.00026 -0.00077 -0.00039
F11 -0.01478 0.09834 -0.02746
F12 0.00167 -0.00041 -0.00611
F13 -0.00059 0.00044 -0.00033
F14 0.00041 0.00082 0.00068
F15 0.01840 0.00244 -0.00080
F16 -0.00110 -0.00468 0.00194
F17 -0.03077 0.01025 -0.03212
F18 0.02667 -0.02758 0.04308
F19 0.00329 0.00145 0.00162
F20 -0.00064 -0.00050 -0.00161
F21 0.00091 0.00081 0.00033
F22 -0.00087 -0.00022 0.00117
F23 -0.00046 -0.00106 0.00013
F24 -0.00156 0.00055 0.00161
F25 0.00081 -0.00021 0.00027
F26 -0.00121 -0.00518 0.00255
F27 0.00206 -0.00125 0.00086
F28 0.00283 -0.00303 -0.00309
F29 -0.00236 0.00036 -0.00388
F30 -0.00189 0.00170 0.00089
F31 -0.00174 0.00024 0.00151
F32 -0.00068 -0.00127 0.00021
Na1 -0.00253 -0.00166 -0.00106
Na2 0.00162 0.00221 0.00171
Sb1 -0.00533 0.00370 -0.00556
Sb2 -0.00101 0.00043 0.00154

F11 moved by 0.00383 0.00312 0.01416
B1 -0.00441 0.00110 0.00532
B2 -0.00106 -0.00040 -0.00515
B3 0.00082 0.00212 -0.00469
B4 0.00526 -0.00071 -0.00899
B5 0.00415 -0.00093 -0.00144
B6 0.15786 -0.06957 0.16623
B7 0.00210 -0.00146 0.00343
B8 0.00098 0.00112 0.00669
F1 0.00096 -0.00072 0.00077
F2 0.00053 0.00016 0.00175
F3 -0.00141 0.00333 0.00274
F4 -0.00055 -0.00051 0.00225
F5 0.00141 0.00279 -0.00215
F6 -0.00128 -0.00123 0.00150
F7 0.00326 -0.00249 -0.00096
F8 0.00213 -0.00049 -0.00192
F9 0.00023 0.00007 0.00044
F10 -0.00043 -0.00225 0.00325
F11 -0.22872 0.10480 -0.22558
F12 0.00225 0.00411 0.01326
F13 -0.00308 0.00171 0.00062
F14 0.00024 0.00030 0.00122
F15 -0.00540 -0.00094 -0.01306
F16 -0.00071 -0.00193 0.00078
F17 0.06216 -0.00241 0.04267
F18 0.01311 -0.03651 0.02133
F19 0.00245 0.00133 0.00016
F20 0.00034 0.00108 -0.00425
F21 0.00004 -0.00010 0.00057
F22 -0.00103 0.00078 -0.00026
F23 -0.00081 -0.00030 0.00024
F24 -0.00228 0.00060 0.00261
F25 0.00059 -0.00036 0.00037
F26 -0.00127 -0.00355 0.00070
F27 0.00291 -0.00154 0.00170
F28 0.00256 -0.00279 -0.00354
F29 -0.00436 0.00327 -0.00494
F30 -0.00125 0.00218 0.00005
F31 -0.00207 0.00039 0.00264
F32 -0.00187 -0.00168 0.00210
Na1 -0.00194 0.00033 0.00086
Na2 0.00073 -0.00232 -0.00176
Sb1 -0.00456 0.00632 -0.00827
Sb2 0.00148 -0.00268 0.00073

F11 moved by -0.00383 -0.00312 -0.01416
B1 0.00089 0.00033 -0.00323
B2 0.00185 -0.00207 0.00200
B3 -0.00263 0.00327 0.00308
B4 -0.00617 0.00318 0.01228
B5 -0.00235 -0.00448 0.00308
B6 -0.14905 0.06275 -0.16482
B7 0.00136 0.00005 -0.00549
B8 0.00076 -0.00229 -0.00344
F1 0.00031 -0.00083 -0.00097
F2 -0.00075 0.00213 -0.00196
F3 0.00016 -0.00181 -0.00256
F4 0.00162 -0.00116 -0.00156
F5 -0.00024 0.00275 -0.00132
F6 0.00118 -0.00122 -0.00154
F7 -0.00009 -0.00227 -0.00063
F8 -0.00207 -0.00062 0.00539
F9 -0.00188 -0.00139 0.00037
F10 0.00066 -0.00002 -0.00309
F11 0.22412 -0.10182 0.22781
F12 0.00145 -0.00517 -0.01711
F13 0.00174 -0.00195 -0.00130
F14 0.00124 -0.00023 -0.00088
F15 0.00262 0.00438 0.01705
F16 -0.00044 -0.00362 0.00270
F17 -0.06510 -0.00411 -0.04543
F18 -0.01037 0.04363 -0.02566
F19 0.00280 0.00525 0.00387
F20 -0.00038 0.00003 0.00080
F21 0.00244 0.00378 -0.00188
F22 0.00112 0.00168 0.00034
F23 -0.00068 0.00024 -0.00061
F24 0.00122 0.00106 -0.00330
F25 0.00103 0.00166 -0.00117
F26 -0.00143 -0.00416 0.00351
F27 -0.00150 0.00175 -0.00103
F28 -0.00052 -0.00013 -0.00031
F29 -0.00277 0.00194 -0.00249
F30 -0.00190 0.00258 0.00154
F31 -0.00175 0.00047 0.00061
F32 -0.00060 -0.00197 -0.00082
Na1 -0.00003 -0.00120 -0.00141
Na2 0.00100 0.00332 0.00220
Sb1 0.00372 -0.00481 0.01043
Sb2 -0.00058 0.00114 -0.00302

F12 moved by 0.01500 0.00000 0.00000
B1 -0.00336 0.00143 0.00439
B2 -0.00031 0.00396 -0.00646
B3 -0.00409 0.00172 -0.00076
B4 0.19955 -0.01750 -0.17658
B5 0.00337 -0.00617 -0.00038
B6 0.00239 -0.00085 -0.00119
B7 0.00217 -0.00040 -0.00050
B8 0.00070 0.00052 0.00244
F1 0.00110 -0.00317 0.00011
F2 0.00316 -0.00551 0.00526
F3 0.00478 -0.02305 -0.02907
F4 0.00276 -0.00133 -0.00094
F5 0.00102 0.00287 -0.00247
F6 0.00055 -0.00121 -0.00029
F7 0.00242 -0.00318 -0.00211
F8 0.00069 -0.00062 -0.00023
F9 0.01071 0.00276 0.00069
F10 -0.00247 0.00930 -0.02651
F11 0.00115 -0.00141 0.00449
F12 -0.29320 0.02911 0.23957
F13 0.08792 -0.00513 -0.00446
F14 0.00089 0.00027 0.00024
F15 -0.00152 0.00190 0.00343
F16 -0.00119 -0.00347 0.00214
F17 -0.00331 -0.00325 -0.00246
F18 0.00073 0.00432 -0.00279
F19 0.00251 0.00239 0.00158
F20 -0.00006 0.00052 -0.00216
F21 0.00053 0.00236 -0.00023
F22 -0.00048 0.00157 -0.00016
F23 0.00220 0.00347 -0.00029
F24 -0.00159 0.00135 0.00073
F25 0.00088 0.00094 -0.00062
F26 -0.00021 -0.00424 0.00344
F27 0.00226 -0.00055 0.00145
F28 0.00159 -0.00203 -0.00273
F29 -0.00355 0.00241 -0.00385
F30 -0.00107 0.00199 0.00064
F31 -0.00262 0.00011 0.00270
F32 -0.00050 -0.00119 0.00203
Na1 0.00098 -0.00213 -0.00151
Na2 0.00190 0.00018 0.00164
Sb1 0.00000 0.00208 0.00225
Sb2 -0.01939 0.00889 -0.01043

F12 moved by -0.01500 0.00000 0.00000
B1 -0.00006 -0.00003 -0.00235
B2 0.00106 -0.00645 0.00333
B3 0.00223 0.00368 -0.00084
B4 -0.19095 0.01832 0.16359
B5 -0.00154 0.00087 0.00204
B6 -0.00407 0.00199 -0.00205
B7 0.00128 -0.00106 -0.00155
B8 0.00107 -0.00167 0.00079
F1 0.00017 0.00162 -0.00032
F2 -0.00343 0.00794 -0.00555
F3 -0.00650 0.02458 0.02913
F4 -0.00166 -0.00034 0.00157
F5 0.00013 0.00267 -0.00098
F6 -0.00064 -0.00125 0.00021
F7 0.00071 -0.00156 0.00054
F8 -0.00065 -0.00048 0.00373
F9 -0.01262 -0.00411 0.00019
F10 0.00216 -0.01171 0.02698
F11 0.00593 -0.00380 0.00289
F12 0.28574 -0.02875 -0.22643
F13 -0.08593 0.00507 0.00334
F14 0.00060 -0.00022 0.00011
F15 -0.00057 0.00104 0.00045
F16 0.00001 -0.00205 0.00132
F17 -0.00194 -0.00329 -0.00153
F18 0.00196 0.00341 -0.00142
F19 0.00274 0.00418 0.00244
F20 0.00002 0.00059 -0.00130
F21 0.00191 0.00124 -0.00107
F22 0.00057 0.00088 0.00023
F23 -0.00369 -0.00367 -0.00010
F24 0.00052 0.00030 -0.00141
F25 0.00073 0.00034 -0.00017
F26 -0.00249 -0.00350 0.00080
F27 -0.00086 0.00076 -0.00078
F28 0.00043 -0.00088 -0.00108
F29 -0.00358 0.00279 -0.00358
F30 -0.00208 0.00279 0.00095
F31 -0.00119 0.00075 0.00055
F32 -0.00195 -0.00245 -0.00077
Na1 -0.00285 0.00141 0.00131
Na2 -0.00020 0.00085 -0.00124
Sb1 -0.00086 -0.00059 -0.00016
Sb2 0.02033 -0.01018 0.00822

F12 moved by 0.00550 0.01395 -0.00001
B1 -0.00203 0.00184 0.00091
B2 0.00173 -0.00395 -0.00093
B3 -0.00249 0.00262 -0.00185
B4 0.05855 0.06363 -0.04884
B5 -0.00179 -0.01003 0.00060
B6 -0.00184 0.00241 -0.00265
B7 0.00093 -0.00439 0.00020
B8 0.00089 -0.00131 0.00162
F1 0.00009 0.00070 0.00009
F2 -0.00249 0.00355 -0.00195
F3 -0.02996 0.01325 0.03407
F4 0.00121 -0.00119 -0.00006
F5 0.00048 0.00249 -0.00145
F6 0.00034 -0.00133 0.00028
F7 0.00203 -0.00316 -0.00116
F8 0.00006 -0.00078 0.00170
F9 0.00267 -0.00078 0.00034
F10 0.01562 -0.00006 -0.04509
F11 0.00509 -0.00314 0.00818
F12 -0.07680 -0.08220 0.05762
F13 0.03592 -0.01288 -0.00197
F14 0.00093 0.00013 0.00042
F15 -0.00073 0.00093 0.00199
F16 -0.00130 0.00034 0.00018
F17 -0.00232 -0.00340 -0.00169
F18 0.00140 0.00326 -0.00160
F19 0.00258 0.00367 0.00226
F20 0.00021 0.00109 -0.00250
F21 0.00338 0.00604 -0.00073
F22 0.00065 0.00213 0.00017
F23 0.00292 0.00564 -0.00036
F24 -0.00012 0.00196 -0.00020
F25 0.00187 0.00217 -0.00063
F26 -0.00086 -0.00369 0.00235
F27 0.00000 0.00073 -0.00013
F28 0.00081 -0.00108 -0.00162
F29 -0.00366 0.00277 -0.00383
F30 -0.00180 0.00349 0.00099
F31 -0.00247 0.00103 0.00158
F32 -0.00078 -0.00212 0.00168
Na1 -0.00411 0.00700 0.00368
Na2 0.00146 0.00052 0.00186
Sb1 -0.00144 -0.00274 -0.00038
Sb2 -0.00483 0.00490 -0.00313

F12 moved by -0.00550 -0.01395 0.00001
B1 -0.00140 -0.00043 0.00112
B2 -0.00096 0.00148 -0.00224
B3 0.00065 0.00275 0.00020
B4 -0.06067 -0.06218 0.05316
B5 0.00357 0.00471 0.00107
B6 0.00004 -0.00122 -0.00065
B7 0.00252 0.00301 -0.00226
B8 0.00087 0.00014 0.00162
F1 0.00118 -0.00225 -0.00030
F2 0.00225 -0.00126 0.00172
F3 0.02892 -0.01147 -0.03402
F4 -0.00014 -0.00046 0.00073
F5 0.00067 0.00306 -0.00200
F6 -0.00042 -0.00113 -0.00034
F7 0.00111 -0.00158 -0.00041
F8 -0.00003 -0.00033 0.00180
F9 -0.00437 -0.00053 0.00044
F10 -0.01538 -0.00250 0.04463
F11 0.00207 -0.00208 -0.00066
F12 0.08196 0.08283 -0.06138
F13 -0.03730 0.01241 0.00121
F14 0.00055 -0.00006 -0.00007
F15 -0.00129 0.00199 0.00183
F16 0.00018 -0.00594 0.00331
F17 -0.00291 -0.00314 -0.00230
F18 0.00131 0.00446 -0.00258
F19 0.00266 0.00291 0.00176
F20 -0.00026 0.00001 -0.00095
F21 -0.00090 -0.00235 -0.00059
F22 -0.00056 0.00032 -0.00010
F23 -0.00455 -0.00589 -0.00002
F24 -0.00092 -0.00031 -0.00050
F25 -0.00025 -0.00088 -0.00016
F26 -0.00184 -0.00403 0.00186
F27 0.00141 -0.00054 0.00081
F28 0.00121 -0.00183 -0.00219
F29 -0.00347 0.00244 -0.00360
F30 -0.00134 0.00125 0.00059
F31 -0.00134 -0.00017 0.00168
F32 -0.00167 -0.00151 -0.00039
Na1 0.00219 -0.00792 -0.00392
Na2 0.00025 0.00050 -0.00146
Sb1 0.00056 0.00424 0.00246
Sb2 0.00585 -0.00649 0.00110

F12 moved by 0.00383 0.00312 0.01416
B1 -0.00014 -0.00031 -0.00453
B2 -0.00020 -0.00213 0.00007
B3 -0.00460 0.00099 -0.00216
B4 -0.08996 0.02714 0.19409
B5 -0.00114 -0.00343 0.00451
B6 -0.00860 0.00464 -0.00987
B7 0.00226 0.00069 -0.00222
B8 0.00133 -0.00130 -0.00131
F1 0.00000 -0.00002 -0.00070
F2 0.00097 0.00032 -0.00142
F3 -0.03852 0.03645 0.03129
F4 0.00134 -0.00074 -0.00141
F5 0.00008 0.00260 -0.00042
F6 0.00072 -0.00107 0.00140
F7 0.00044 -0.00118 0.00128
F8 -0.00080 -0.00046 0.00480
F9 -0.00329 -0.00219 -0.00053
F10 -0.03076 -0.02719 0.04113
F11 0.01119 -0.00091 0.01794
F12 0.14836 -0.04041 -0.26578
F13 0.01001 -0.00186 -0.01441
F14 0.00114 0.00043 0.00033
F15 0.00070 0.00022 0.00130
F16 -0.00022 -0.00483 0.00205
F17 -0.00025 -0.00248 0.00089
F18 0.00229 0.00165 0.00129
F19 0.00281 0.00421 0.00300
F20 -0.00015 0.00031 -0.00059
F21 0.00228 0.00331 -0.00199
F22 -0.00021 0.00135 -0.00080
F23 0.00029 0.00089 -0.00131
F24 0.00066 0.00079 -0.00206
F25 0.00044 -0.00015 0.00031
F26 -0.00174 -0.00422 0.00253
F27 0.00056 0.00014 0.00013
F28 -0.00018 -0.00043 0.00032
F29 -0.00334 0.00264 -0.00282
F30 -0.00178 0.00224 0.00074
F31 -0.00114 0.00005 0.00140
F32 0.00137 -0.00066 0.00220
Na1 -0.00216 0.00256 0.00363
Na2 -0.00015 0.00104 -0.00371
Sb1 -0.00122 -0.00103 -0.00344
Sb2 0.00130 0.00234 0.00490

F12 moved by -0.00383 -0.00312 -0.01416
B1 -0.00330 0.00172 0.00656
B2 0.00097 -0.00029 -0.00328
B3 0.00276 0.00439 0.00046
B4 0.09899 -0.02486 -0.19733
B5 0.00299 -0.00199 -0.00284
B6 0.00668 -0.00337 0.00652
B7 0.00119 -0.00210 0.00020
B8 0.00043 0.00011 0.00458
F1 0.00128 -0.00156 0.00051
F2 -0.00118 0.00194 0.00125
F3 0.03828 -0.03567 -0.03145
F4 -0.00028 -0.00092 0.00210
F5 0.00107 0.00294 -0.00304
F6 -0.00080 -0.00139 -0.00145
F7 0.00270 -0.00356 -0.00285
F8 0.00083 -0.00065 -0.00130
F9 0.00164 0.00088 0.00128
F10 0.03181 0.02564 -0.04148
F11 -0.00380 -0.00415 -0.00993
F12 -0.15542 0.03937 0.26924
F13 -0.01221 0.00171 0.01363
F14 0.00034 -0.00036 0.00003
F15 -0.00269 0.00267 0.00248
F16 -0.00093 -0.00073 0.00141
F17 -0.00494 -0.00406 -0.00485
F18 0.00042 0.00604 -0.00546
F19 0.00243 0.00237 0.00101
F20 0.00011 0.00080 -0.00288
F21 0.00018 0.00035 0.00068
F22 0.00028 0.00111 0.00085
F23 -0.00177 -0.00094 0.00093
F24 -0.00173 0.00087 0.00139
F25 0.00119 0.00145 -0.00110
F26 -0.00097 -0.00350 0.00166
F27 0.00088 0.00005 0.00056
F28 0.00221 -0.00248 -0.00414
F29 -0.00380 0.00258 -0.00461
F30 -0.00136 0.00251 0.00084
F31 -0.00268 0.00080 0.00188
F32 -0.00384 -0.00299 -0.00093
Na1 0.00021 -0.00328 -0.00388
Na2 0.00187 -0.00003 0.00412
Sb1 0.00034 0.00256 0.00549
Sb2 -0.00036 -0.00396 -0.00687

F13 moved by 0.01500 0.00000 0.00000
B1 0.00040 -0.00097 -0.00251
B2 -0.00205 0.00229 -0.00013
B3 -0.01075 0.00194 0.00481
B4 -0.02082 -0.00897 -0.02997
B5 -0.00141 0.00502 0.00407
B6 0.00768 -0.00430 -0.00585
B7 0.00313 -0.00167 -0.00219
B8 0.00365 0.00541 -0.00746
F1 -0.00063 -0.00319 -0.00264
F2 0.00163 -0.00009 -0.00028
F3 0.01993 0.04205 0.03116
F4 0.01128 -0.00564 -0.01148
F5 -0.00001 0.00303 -0.00076
F6 0.00045 -0.00102 -0.00088
F7 -0.00004 -0.00105 0.00097
F8 -0.00009 -0.00023 0.00372
F9 0.01838 -0.00154 0.00696
F10 0.03331 -0.02191 0.04884
F11 0.00108 -0.00175 0.00165
F12 0.08717 0.00449 -0.01427
F13 -0.17179 0.02014 -0.05402
F14 0.00268 -0.00104 -0.00070
F15 -0.00791 0.00463 0.01200
F16 -0.00365 -0.00253 0.00179
F17 -0.00309 -0.00180 -0.00011
F18 0.00044 0.00341 0.00013
F19 0.00250 0.00122 0.00406
F20 -0.00023 0.00060 -0.00072
F21 0.00131 -0.00153 -0.00169
F22 -0.00014 0.00048 -0.00038
F23 0.00889 -0.00554 -0.00274
F24 0.00090 -0.00026 -0.00225
F25 0.00033 -0.00004 0.00025
F26 0.00254 -0.00896 0.01408
F27 0.00040 0.00013 0.00003
F28 -0.00183 0.00010 0.00250
F29 -0.00235 0.00069 -0.00129
F30 -0.00203 0.00331 0.00115
F31 -0.00035 -0.00094 0.00134
F32 0.00352 0.00012 0.00086
Na1 -0.00545 0.00222 0.00267
Na2 -0.00038 0.00139 -0.00468
Sb1 -0.00005 -0.00276 -0.00410
Sb2 0.02345 -0.02489 0.00806

F13 moved by -0.01500 0.00000 0.00000
B1 -0.00383 0.00239 0.00457
B2 0.00284 -0.00479 -0.00303
B3 0.00887 0.00347 -0.00643
B4 0.01251 0.01033 0.02972
B5 0.00324 -0.01044 -0.00241
B6 -0.00949 0.00549 0.00264
B7 0.00035 0.00026 0.00015
B8 -0.00191 -0.00661 0.01074
F1 0.00190 0.00164 0.00244
F2 -0.00185 0.00239 0.00006
F3 -0.02100 -0.04092 -0.03129
F4 -0.00996 0.00378 0.01188
F5 0.00116 0.00251 -0.00270
F6 -0.00053 -0.00144 0.00079
F7 0.00318 -0.00370 -0.00255
F8 0.00012 -0.00088 -0.00024
F9 -0.01926 0.00001 -0.00581
F10 -0.03342 0.02002 -0.04969
F11 0.00607 -0.00347 0.00578
F12 -0.08666 -0.00566 0.01147
F13 0.17847 -0.01627 0.05647
F14 -0.00118 0.00109 0.00105
F15 0.00579 -0.00166 -0.00828
F16 0.00247 -0.00303 0.00168
F17 -0.00214 -0.00475 -0.00390
F18 0.00227 0.00432 -0.00434
F19 0.00275 0.00536 -0.00005
F20 0.00018 0.00050 -0.00274
F21 0.00116 0.00519 0.00039
F22 0.00021 0.00198 0.00043
F23 -0.01047 0.00553 0.00237
F24 -0.00198 0.00192 0.00159
F25 0.00130 0.00135 -0.00104
F26 -0.00525 0.00127 -0.00993
F27 0.00101 0.00007 0.00064
F28 0.00386 -0.00302 -0.00633
F29 -0.00479 0.00454 -0.00615
F30 -0.00113 0.00145 0.00043
F31 -0.00347 0.00181 0.00192
F32 -0.00596 -0.00377 0.00043
Na1 0.00372 -0.00325 -0.00311
Na2 0.00210 -0.00038 0.00512
Sb1 -0.00081 0.00428 0.00620
Sb2 -0.02044 0.02113 -0.00895

F13 moved by 0.00550 0.01395 -0.00001
B1 -0.00145 0.00191 0.00064
B2 -0.00022 -0.00378 -0.00151
B3 -0.00354 0.00352 -0.00006
B4 0.02503 0.05502 0.00589
B5 0.00290 -0.01102 0.00104
B6 -0.00030 0.00148 -0.00492
B7 0.00142 -0.00435 -0.00155
B8 -0.00041 -0.00388 0.00469
F1 0.00073 0.00054 0.00051
F2 0.00032 0.00174 -0.00036
F3 0.03578 0.03258 0.03629
F4 0.00197 -0.00287 -0.00051
F5 0.00033 0.00223 -0.00145
F6 0.00011 -0.00135 -0.00016
F7 0.00153 -0.00283 -0.00088
F8 0.00007 -0.00073 0.00203
F9 0.00880 -0.01069 0.00521
F10 -0.01131 -0.00837 -0.00735
F11 0.00312 -0.00303 0.00479
F12 0.02904 -0.00921 -0.00446
F13 -0.04695 -0.13114 -0.01061
F14 0.00138 -0.00059 0.00021
F15 -0.00131 -0.00135 0.00397
F16 -0.00051 -0.00185 0.00153
F17 -0.00246 -0.00322 -0.00135
F18 0.00126 0.00308 -0.00097
F19 0.00289 0.00448 0.00151
F20 -0.00003 0.00102 -0.00156
F21 0.00078 0.00400 -0.00059
F22 -0.00044 0.00247 -0.00043
F23 -0.00597 0.00447 0.00089
F24 -0.00103 0.00306 -0.00033
F25 0.00167 0.00192 -0.00065
F26 -0.00351 -0.00141 -0.00441
F27 0.00063 0.00123 -0.00015
F28 0.00152 -0.00135 -0.00248
F29 -0.00405 0.00362 -0.00457
F30 -0.00141 0.00392 0.00144
F31 -0.00194 0.00080 0.00154
F32 -0.00032 -0.00202 0.00083
Na1 -0.00123 -0.00040 -0.00009
Na2 0.00114 0.00050 0.00047
Sb1 -0.00195 -0.00356 0.00055
Sb2 -0.03202 0.07543 -0.02264

F13 moved by -0.00550 -0.01395 0.00001
B1 -0.00199 -0.00050 0.00143
B2 0.00096 0.00129 -0.00167
B3 0.00172 0.00186 -0.00161
B4 -0.02855 -0.05258 -0.00416
B5 -0.00101 0.00554 0.00060
B6 -0.00148 -0.00027 0.00166
B7 0.00202 0.00286 -0.00051
B8 0.00216 0.00269 -0.00140
F1 0.00055 -0.00206 -0.00069
F2 -0.00052 0.00054 0.00016
F3 -0.03828 -0.03197 -0.03747
F4 -0.00095 0.00123 0.00122
F5 0.00083 0.00332 -0.00201
F6 -0.00019 -0.00111 0.00010
F7 0.00162 -0.00192 -0.00070
F8 -0.00003 -0.00038 0.00145
F9 -0.01021 0.00940 -0.00436
F10 0.01187 0.00583 0.00791
F11 0.00401 -0.00220 0.00264
F12 -0.02524 0.00862 0.00118
F13 0.04745 0.13206 0.01172
F14 0.00009 0.00067 0.00015
F15 -0.00074 0.00427 -0.00024
F16 -0.00062 -0.00368 0.00192
F17 -0.00278 -0.00333 -0.00265
F18 0.00144 0.00464 -0.00325
F19 0.00236 0.00210 0.00249
F20 -0.00001 0.00009 -0.00190
F21 0.00166 -0.00034 -0.00071
F22 0.00052 0.00001 0.00049
F23 0.00446 -0.00450 -0.00127
F24 -0.00005 -0.00136 -0.00036
F25 -0.00005 -0.00062 -0.00015
F26 0.00080 -0.00631 0.00859
F27 0.00081 -0.00102 0.00083
F28 0.00052 -0.00158 -0.00137
F29 -0.00308 0.00160 -0.00286
F30 -0.00173 0.00086 0.00016
F31 -0.00187 0.00006 0.00172
F32 -0.00213 -0.00162 0.00047
Na1 -0.00050 -0.00057 -0.00032
Na2 0.00058 0.00052 -0.00006
Sb1 0.00109 0.00507 0.00160
Sb2 0.03450 -0.07717 0.02121

F13 moved by 0.00383 0.00312 0.01416
B1 -0.00039 -0.00101 -0.00410
B2 -0.00120 0.00064 0.00051
B3 -0.00459 0.00131 -0.00122
B4 -0.03062 0.00656 0.02499
B5 -0.00110 0.00174 0.00460
B6 0.00686 -0.00392 -0.01178
B7 0.00251 -0.00139 -0.00249
B8 0.00212 0.00206 -0.00408
F1 -0.00040 -0.00241 -0.00223
F2 0.00088 0.00083 -0.00111
F3 0.03851 0.04738 0.02925
F4 -0.00297 0.00247 -0.00094
F5 0.00021 0.00297 -0.00054
F6 0.00054 -0.00104 0.00071
F7 0.00040 -0.00111 0.00122
F8 -0.00018 -0.00028 0.00431
F9 0.01172 -0.00229 0.00417
F10 0.04396 -0.02435 0.04128
F11 0.00139 -0.00190 0.00487
F12 0.01970 -0.00169 -0.01742
F13 -0.09122 -0.01636 -0.11224
F14 0.00110 0.00057 0.00019
F15 -0.00032 -0.00201 0.02377
F16 -0.00190 -0.00298 0.00167
F17 -0.00244 -0.00123 0.00107
F18 0.00029 0.00231 0.00186
F19 0.00269 0.00259 0.00347
F20 -0.00018 0.00057 -0.00050
F21 0.00125 0.00016 -0.00177
F22 -0.00014 0.00098 -0.00052
F23 0.00600 -0.00404 -0.00211
F24 0.00097 0.00021 -0.00252
F25 0.00059 0.00016 0.00021
F26 -0.00012 -0.00629 0.00726
F27 0.00036 -0.00004 -0.00007
F28 -0.00092 -0.00027 0.00160
F29 -0.00287 0.00174 -0.00213
F30 -0.00168 0.00316 0.00110
F31 -0.00060 -0.00061 0.00126
F32 0.00125 -0.00078 0.00137
Na1 -0.00265 0.00000 0.00127
Na2 -0.00018 0.00113 -0.00434
Sb1 -0.00082 -0.00223 -0.00459
Sb2 0.00424 -0.00128 0.01476

F13 moved by -0.00383 -0.00312 -0.01416
B1 -0.00307 0.00242 0.00618
B2 0.00198 -0.00309 -0.00371
B3 0.00280 0.00407 -0.00046
B4 0.02571 -0.00480 -0.02416
B5 0.00298 -0.00719 -0.00296
B6 -0.00848 0.00501 0.00843
B7 0.00095 -0.00005 0.00047
B8 -0.00040 -0.00329 0.00743
F1 0.00168 0.00085 0.00204
F2 -0.00109 0.00144 0.00093
F3 -0.04096 -0.04721 -0.02960
F4 0.00410 -0.00413 0.00163
F5 0.00095 0.00257 -0.00293
F6 -0.00062 -0.00142 -0.00077
F7 0.00276 -0.00364 -0.00280
F8 0.00022 -0.00083 -0.00084
F9 -0.01298 0.00087 -0.00333
F10 -0.04512 0.02290 -0.04208
F11 0.00570 -0.00329 0.00259
F12 -0.01523 0.00088 0.01428
F13 0.09502 0.01776 0.11421
F14 0.00037 -0.00049 0.00018
F15 -0.00160 0.00471 -0.01900
F16 0.00076 -0.00257 0.00179
F17 -0.00280 -0.00529 -0.00504
F18 0.00238 0.00540 -0.00603
F19 0.00256 0.00400 0.00052
F20 0.00014 0.00054 -0.00296
F21 0.00121 0.00350 0.00048
F22 0.00021 0.00149 0.00058
F23 -0.00753 0.00402 0.00175
F24 -0.00207 0.00145 0.00187
F25 0.00104 0.00113 -0.00100
F26 -0.00263 -0.00137 -0.00320
F27 0.00107 0.00022 0.00075
F28 0.00297 -0.00267 -0.00546
F29 -0.00428 0.00349 -0.00533
F30 -0.00146 0.00160 0.00049
F31 -0.00323 0.00148 0.00201
F32 -0.00372 -0.00287 -0.00006
Na1 0.00092 -0.00098 -0.00166
Na2 0.00191 -0.00012 0.00478
Sb1 -0.00005 0.00380 0.00669
Sb2 -0.00305 -0.00028 -0.01666

F14 moved by 0.01500 0.00000 0.00000
B1 -0.01582 -0.00244 -0.00337
B2 -0.00824 -0.00462 -0.00482
B3 0.07613 -0.02373 -0.00346
B4 -0.00271 0.00024 -0.00009
B5 0.00489 -0.00439 -0.00207
B6 -0.00111 -0.00208 0.00169
B7 0.00124 -0.00081 -0.00057
B8 -0.00454 0.00179 0.00669
F1 0.00349 0.00154 0.00083
F2 0.00104 0.00086 0.00125
F3 0.00023 0.00222 0.00104
F4 0.02607 -0.04853 -0.03020
F5 0.00725 0.00727 -0.00276
F6 0.01511 -0.03296 0.02941
F7 0.00469 -0.00362 -0.00085
F8 0.00166 -0.00012 0.00371
F9 -0.00113 -0.00097 -0.00067
F10 0.00049 -0.00142 0.00063
F11 0.00288 -0.00198 0.00324
F12 0.00205 -0.00029 -0.00128
F13 0.00122 -0.00017 -0.00046
F14 -0.11856 0.07727 0.00332
F15 0.00046 0.00053 -0.00051
F16 -0.00004 -0.00233 0.00143
F17 -0.00266 -0.00275 -0.00274
F18 0.00129 0.00568 -0.00709
F19 0.00275 0.00196 0.00037
F20 0.00001 0.00044 -0.00213
F21 0.00031 0.00187 -0.00051
F22 -0.00004 0.00144 0.00057
F23 -0.00286 0.00137 0.00134
F24 -0.00063 -0.00033 0.00377
F25 -0.00072 -0.00282 -0.00104
F26 -0.00099 -0.00273 -0.00023
F27 0.01051 -0.00945 0.00704
F28 0.00682 -0.00805 -0.01191
F29 -0.00251 0.00187 -0.00391
F30 -0.00135 0.00213 0.00078
F31 0.00105 0.00326 0.00129
F32 -0.01002 0.03174 0.00009
Na1 -0.00057 -0.00001 -0.00064
Na2 0.00092 0.00086 0.00048
Sb1 0.00427 0.01447 0.00114
Sb2 -0.00229 -0.00217 0.01119

F14 moved by -0.01500 0.00000 0.00000
B1 0.01211 0.00371 0.00541
B2 0.00882 0.00220 0.00156
B3 -0.07775 0.03016 0.00162
B4 0.00197 0.00220 0.00328
B5 -0.00297 -0.00110 0.00367
B6 -0.00064 0.00320 -0.00496
B7 0.00222 -0.00060 -0.00146
B8 0.00617 -0.00289 -0.00332
F1 -0.00221 -0.00310 -0.00099
F2 -0.00122 0.00138 -0.00141
F3 -0.00151 -0.00063 -0.00084
F4 -0.02493 0.04774 0.03132
F5 -0.00600 -0.00160 -0.00076
F6 -0.01469 0.03077 -0.02960
F7 -0.00149 -0.00114 -0.00073
F8 -0.00159 -0.00097 -0.00021
F9 -0.00049 -0.00034 0.00145
F10 -0.00030 -0.00087 -0.00044
F11 0.00425 -0.00322 0.00419
F12 0.00176 -0.00057 -0.00199
F13 -0.00264 -0.00003 -0.00022
F14 0.11893 -0.07845 -0.00286
F15 -0.00248 0.00239 0.00432
F16 -0.00111 -0.00320 0.00204
F17 -0.00259 -0.00378 -0.00125
F18 0.00137 0.00208 0.00282
F19 0.00250 0.00457 0.00360
F20 -0.00005 0.00066 -0.00134
F21 0.00214 0.00178 -0.00078
F22 0.00011 0.00103 -0.00051
F23 0.00135 -0.00139 -0.00179
F24 -0.00043 0.00195 -0.00433
F25 0.00230 0.00403 0.00023
F26 -0.00169 -0.00497 0.00439
F27 -0.00886 0.00939 -0.00619
F28 -0.00465 0.00496 0.00781
F29 -0.00459 0.00332 -0.00352
F30 -0.00180 0.00262 0.00080
F31 -0.00485 -0.00245 0.00196
F32 0.00717 -0.03571 0.00126
Na1 -0.00115 -0.00096 0.00023
Na2 0.00084 0.00021 -0.00007
Sb1 -0.00447 -0.01298 0.00078
Sb2 0.00311 0.00064 -0.01317

F14 moved by 0.00550 0.01395 -0.00001
B1 0.01153 0.00770 0.00401
B2 -0.00192 -0.00658 0.00275
B3 -0.02035 0.25818 -0.00865
B4 -0.00188 0.00140 0.00013
B5 0.00058 -0.00110 0.00830
B6 0.00041 0.00525 -0.00269
B7 0.00286 -0.00075 -0.00094
B8 0.00339 -0.00243 0.00001
F1 0.00156 -0.00035 -0.00122
F2 -0.00004 0.00395 -0.00143
F3 -0.00037 -0.00068 -0.00005
F4 -0.03036 0.01635 0.02102
F5 -0.00228 -0.00183 -0.00019
F6 -0.02965 0.01354 -0.02658
F7 -0.00133 -0.00168 -0.00089
F8 -0.00173 -0.00131 -0.00038
F9 -0.00103 -0.00095 0.00119
F10 0.00124 -0.00016 0.00062
F11 0.00388 -0.00339 0.00387
F12 0.00219 -0.00037 -0.00117
F13 -0.00098 -0.00037 0.00047
F14 0.03396 -0.38646 0.02079
F15 -0.00188 0.00150 0.00311
F16 -0.00111 -0.00323 0.00191
F17 -0.00277 -0.00501 -0.00294
F18 0.00033 0.00034 0.00072
F19 0.00252 0.00386 0.00235
F20 -0.00012 0.00085 -0.00154
F21 0.00155 0.00229 -0.00226
F22 -0.00058 0.00108 -0.00136
F23 -0.00023 -0.00323 -0.00109
F24 -0.00253 0.00186 -0.00453
F25 -0.00648 0.00874 0.00269
F26 -0.00127 -0.00423 0.00311
F27 -0.00095 0.00321 -0.00128
F28 -0.00135 0.00078 0.00161
F29 -0.00420 0.00378 -0.00410
F30 -0.00195 0.00276 0.00073
F31 0.00240 0.00585 0.00054
F32 0.02163 0.08830 -0.00332
Na1 -0.00115 -0.00129 0.00017
Na2 -0.00209 -0.00383 0.00161
Sb1 0.02929 -0.00571 -0.00671
Sb2 0.00128 0.00338 -0.00838

F14 moved by -0.00550 -0.01395 0.00001
B1 -0.01498 -0.00625 -0.00195
B2 0.00286 0.00410 -0.00597
B3 0.01035 -0.23045 0.00571
B4 0.00107 0.00111 0.00301
B5 0.00123 -0.00438 -0.00669
B6 -0.00215 -0.00401 -0.00062
B7 0.00059 -0.00067 -0.00109
B8 -0.00158 0.00122 0.00324
F1 -0.00033 -0.00120 0.00103
F2 -0.00020 -0.00166 0.00125
F3 -0.00090 0.00221 0.00024
F4 0.03110 -0.01826 -0.02026
F5 0.00340 0.00735 -0.00327
F6 0.02925 -0.01620 0.02633
F7 0.00449 -0.00308 -0.00070
F8 0.00176 0.00020 0.00385
F9 -0.00059 -0.00036 -0.00040
F10 -0.00101 -0.00215 -0.00040
F11 0.00325 -0.00184 0.00357
F12 0.00163 -0.00050 -0.00208
F13 -0.00042 0.00016 -0.00113
F14 -0.02431 0.36174 -0.01885
F15 -0.00016 0.00142 0.00074
F16 -0.00005 -0.00232 0.00155
F17 -0.00247 -0.00156 -0.00107
F18 0.00233 0.00738 -0.00484
F19 0.00272 0.00272 0.00167
F20 0.00008 0.00025 -0.00193
F21 0.00093 0.00136 0.00099
F22 0.00066 0.00138 0.00141
F23 -0.00125 0.00319 0.00061
F24 0.00150 -0.00018 0.00389
F25 0.00835 -0.00776 -0.00363
F26 -0.00143 -0.00348 0.00110
F27 0.00225 -0.00290 0.00189
F28 0.00333 -0.00364 -0.00535
F29 -0.00296 0.00145 -0.00335
F30 -0.00120 0.00199 0.00085
F31 -0.00641 -0.00515 0.00274
F32 -0.02316 -0.08820 0.00449
Na1 -0.00056 0.00031 -0.00058
Na2 0.00378 0.00485 -0.00114
Sb1 -0.03035 0.00672 0.00885
Sb2 -0.00044 -0.00489 0.00628

F14 moved by 0.00383 0.00312 0.01416
B1 -0.01158 0.00028 -0.00160
B2 0.00029 -0.00150 0.00146
B3 0.01070 0.03589 0.05712
B4 -0.00059 0.00054 0.00179
B5 -0.00097 0.00339 -0.00150
B6 0.00242 0.00370 -0.00593
B7 0.00073 -0.00044 -0.00320
B8 0.00111 0.00005 -0.00009
F1 0.00030 -0.00133 -0.00089
F2 -0.00015 0.00180 -0.00089
F3 -0.00047 0.00049 -0.00031
F4 -0.02580 0.02524 0.00402
F5 0.00258 0.00347 -0.00176
F6 0.02372 -0.03850 0.02009
F7 0.00415 -0.00376 -0.00157
F8 0.00114 -0.00051 0.00385
F9 -0.00083 -0.00021 0.00119
F10 0.00027 -0.00073 -0.00037
F11 0.00345 -0.00315 0.00484
F12 0.00206 -0.00017 -0.00139
F13 -0.00126 0.00019 -0.00003
F14 -0.01034 -0.05006 -0.08296
F15 -0.00315 0.00260 0.00497
F16 -0.00067 -0.00303 0.00235
F17 -0.00311 -0.00396 -0.00192
F18 -0.00440 0.00293 0.00593
F19 0.00261 0.00302 0.00254
F20 0.00003 0.00053 -0.00062
F21 0.00087 0.00063 -0.00032
F22 0.00137 0.00045 0.00154
F23 0.00052 -0.00196 0.01200
F24 0.00238 -0.00141 -0.00034
F25 -0.00196 0.00316 -0.00033
F26 -0.00128 -0.00433 0.00351
F27 -0.00037 0.00118 -0.00059
F28 0.00098 -0.00163 -0.00201
F29 -0.00349 0.00240 -0.00334
F30 -0.00136 0.00230 0.00120
F31 -0.00052 0.00200 0.00027
F32 0.00268 0.02351 -0.01611
Na1 -0.00087 -0.00046 -0.00135
Na2 -0.00001 -0.00024 0.00105
Sb1 0.00483 -0.00049 0.00789
Sb2 0.00400 -0.00190 -0.00815

F14 moved by -0.00383 -0.00312 -0.01416
B1 0.00803 0.00110 0.00364
B2 0.00051 -0.00092 -0.00466
B3 -0.01223 -0.03267 -0.05905
B4 -0.00017 0.00190 0.00140
B5 0.00281 -0.00872 0.00315
B6 -0.00422 -0.00262 0.00269
B7 0.00270 -0.00096 0.00116
B8 0.00064 -0.00121 0.00336
F1 0.00097 -0.00023 0.00069
F2 -0.00007 0.00046 0.00070
F3 -0.00080 0.00108 0.00051
F4 0.02666 -0.02684 -0.00371
F5 -0.00141 0.00210 -0.00171
F6 -0.02403 0.03673 -0.02023
F7 -0.00099 -0.00100 -0.00001
F8 -0.00108 -0.00059 -0.00036
F9 -0.00079 -0.00109 -0.00041
F10 -0.00006 -0.00156 0.00056
F11 0.00367 -0.00205 0.00259
F12 0.00176 -0.00069 -0.00189
F13 -0.00015 -0.00039 -0.00065
F14 0.01222 0.05197 0.08388
F15 0.00115 0.00032 -0.00117
F16 -0.00047 -0.00252 0.00112
F17 -0.00212 -0.00257 -0.00207
F18 0.00728 0.00482 -0.01048
F19 0.00263 0.00354 0.00148
F20 -0.00007 0.00057 -0.00284
F21 0.00158 0.00299 -0.00097
F22 -0.00127 0.00199 -0.00146
F23 -0.00194 0.00187 -0.01179
F24 -0.00340 0.00300 -0.00026
F25 0.00364 -0.00195 -0.00049
F26 -0.00143 -0.00339 0.00069
F27 0.00179 -0.00099 0.00127
F28 0.00106 -0.00130 -0.00182
F29 -0.00365 0.00281 -0.00409
F30 -0.00177 0.00245 0.00038
F31 -0.00333 -0.00117 0.00301
F32 -0.00528 -0.02749 0.01710
Na1 -0.00084 -0.00051 0.00095
Na2 0.00175 0.00128 -0.00063
Sb1 -0.00613 0.00209 -0.00569
Sb2 -0.00313 0.00035 0.00616

F15 moved by 0.01500 0.00000 0.00000
B1 -0.00250 -0.00047 0.00015
B2 0.00115 0.00122 0.00223
B3 -0.00690 0.00570 0.00836
B4 0.00451 0.00064 0.00177
B5 -0.00230 0.00351 0.00013
B6 0.06153 -0.01127 -0.01128
B7 0.00237 -0.00277 -0.00410
B8 0.00340 0.00728 -0.00565
F1 -0.00038 -0.00413 -0.00280
F2 0.00000 0.00148 -0.00115
F3 -0.00202 0.00069 -0.00078
F4 0.00575 -0.00002 -0.01029
F5 0.00051 0.00324 -0.00165
F6 0.00080 -0.00147 -0.00276
F7 0.00087 -0.00217 -0.00105
F8 0.00193 0.00024 0.00286
F9 0.01244 0.00080 -0.01130
F10 -0.00064 -0.00065 -0.00090
F11 0.06062 -0.04571 -0.00635
F12 0.00145 0.00006 0.00018
F13 -0.00754 0.00231 0.00173
F14 0.00221 -0.00147 -0.00216
F15 -0.16306 0.05845 0.08989
F16 -0.00038 0.00043 0.00374
F17 -0.01371 -0.01510 -0.01626
F18 0.02782 0.01756 -0.05758
F19 0.00220 0.00105 0.00294
F20 -0.00037 0.00069 -0.00007
F21 0.00169 0.00019 -0.00027
F22 0.00124 0.00036 0.00144
F23 0.00497 -0.00480 -0.00073
F24 0.00099 0.00017 -0.00263
F25 0.00047 0.00137 -0.00128
F26 0.00457 -0.01516 0.00566
F27 -0.00214 0.00175 -0.00132
F28 -0.00106 -0.00157 0.00091
F29 -0.00239 0.00018 -0.00186
F30 -0.00227 0.00382 0.00176
F31 -0.00133 -0.00001 0.00031
F32 0.00048 -0.00176 -0.00116
Na1 -0.00564 -0.00035 -0.00336
Na2 0.00089 0.00192 0.00178
Sb1 0.00726 -0.00525 0.01078
Sb2 0.00251 -0.00098 0.01214

F15 moved by -0.01500 0.00000 0.00000
B1 -0.00092 0.00187 0.00188
B2 -0.00038 -0.00369 -0.00540
B3 0.00505 -0.00033 -0.01002
B4 -0.00536 0.00180 0.00141
B5 0.00413 -0.00893 0.00152
B6 -0.06848 0.01646 0.01389
B7 0.00108 0.00133 0.00206
B8 -0.00157 -0.00841 0.00883
F1 0.00165 0.00257 0.00260
F2 -0.00021 0.00081 0.00094
F3 0.00076 0.00088 0.00098
F4 -0.00468 -0.00164 0.01097
F5 0.00065 0.00231 -0.00181
F6 -0.00088 -0.00099 0.00270
F7 0.00226 -0.00258 -0.00052
F8 -0.00187 -0.00132 0.00065
F9 -0.01360 -0.00205 0.01156
F10 0.00087 -0.00164 0.00110
F11 -0.05512 0.04209 0.01416
F12 0.00240 -0.00092 -0.00346
F13 0.00617 -0.00248 -0.00226
F14 -0.00073 0.00154 0.00252
F15 0.16666 -0.06008 -0.09255
F16 -0.00080 -0.00602 -0.00029
F17 0.00880 0.00808 0.01170
F18 -0.02543 -0.01011 0.05459
F19 0.00303 0.00552 0.00107
F20 0.00033 0.00041 -0.00339
F21 0.00078 0.00346 -0.00104
F22 -0.00115 0.00210 -0.00138
F23 -0.00650 0.00476 0.00036
F24 -0.00207 0.00150 0.00196
F25 0.00115 -0.00007 0.00049
F26 -0.00700 0.00708 -0.00140
F27 0.00356 -0.00156 0.00199
F28 0.00306 -0.00133 -0.00474
F29 -0.00474 0.00502 -0.00555
F30 -0.00088 0.00094 -0.00018
F31 -0.00249 0.00087 0.00295
F32 -0.00293 -0.00188 0.00245
Na1 0.00393 -0.00065 0.00297
Na2 0.00083 -0.00088 -0.00134
Sb1 -0.00815 0.00677 -0.00869
Sb2 -0.00119 -0.00059 -0.01429

F15 moved by 0.00550 0.01395 -0.00001
B1 -0.00418 0.00155 -0.00242
B2 0.00069 -0.00332 -0.00259
B3 0.00229 0.00325 -0.00540
B4 -0.00106 0.00247 0.00119
B5 0.00217 -0.00665 0.00167
B6 0.02237 0.04252 -0.00613
B7 0.00035 -0.00743 0.00203
B8 0.00249 -0.00402 0.00332
F1 0.00104 0.00125 0.00127
F2 -0.00016 0.00164 -0.00026
F3 -0.00026 0.00007 0.00037
F4 -0.00258 -0.00196 0.00662
F5 0.00078 0.00186 -0.00085
F6 0.00074 -0.00148 0.00205
F7 0.00243 -0.00225 -0.00004
F8 0.00098 -0.00040 0.00310
F9 0.00250 -0.00651 -0.00711
F10 0.00023 -0.00131 0.00054
F11 -0.01914 -0.00229 0.00560
F12 0.00213 -0.00093 -0.00212
F13 -0.00033 -0.00317 -0.00282
F14 0.00042 -0.00014 0.00057
F15 -0.00660 -0.07622 -0.02081
F16 0.00273 0.00397 0.00225
F17 -0.01561 0.02342 0.04354
F18 0.01790 -0.00341 -0.02830
F19 0.00250 0.00430 0.00175
F20 0.00052 0.00190 -0.00311
F21 0.00114 0.00288 -0.00088
F22 0.00010 0.00240 -0.00083
F23 -0.00465 0.00278 0.00007
F24 -0.00100 0.00143 0.00017
F25 0.00080 0.00076 -0.00049
F26 -0.00411 -0.00145 0.00110
F27 0.00110 0.00026 0.00061
F28 0.00015 0.00019 -0.00418
F29 -0.00463 0.00387 -0.00442
F30 -0.00158 0.00448 0.00052
F31 -0.00223 0.00085 0.00216
F32 -0.00271 -0.00240 0.00193
Na1 -0.00026 -0.00121 0.00121
Na2 0.00067 -0.00193 -0.00120
Sb1 0.00031 0.00233 0.00116
Sb2 0.00155 0.01808 0.00919

F15 moved by -0.00550 -0.01395 0.00001
B1 0.00073 -0.00013 0.00450
B2 0.00009 0.00089 -0.00055
B3 -0.00418 0.00216 0.00384
B4 0.00032 -0.00002 0.00200
B5 -0.00035 0.00131 0.00000
B6 -0.02397 -0.04123 0.00285
B7 0.00313 0.00608 -0.00415
B8 -0.00073 0.00289 -0.00011
F1 0.00022 -0.00284 -0.00150
F2 -0.00005 0.00064 0.00005
F3 -0.00102 0.00149 -0.00018
F4 0.00370 0.00031 -0.00605
F5 0.00037 0.00369 -0.00261
F6 -0.00082 -0.00098 -0.00214
F7 0.00072 -0.00251 -0.00155
F8 -0.00091 -0.00071 0.00039
F9 -0.00400 0.00527 0.00787
F10 -0.00002 -0.00097 -0.00035
F11 0.02656 -0.00336 0.00179
F12 0.00168 0.00008 -0.00113
F13 -0.00114 0.00300 0.00219
F14 0.00108 0.00019 -0.00024
F15 0.00429 0.07891 0.02357
F16 -0.00406 -0.00976 0.00115
F17 0.01004 -0.02974 -0.04665
F18 -0.01510 0.01144 0.02403
F19 0.00275 0.00226 0.00227
F20 -0.00058 -0.00080 -0.00032
F21 0.00132 0.00075 -0.00042
F22 -0.00003 0.00004 0.00090
F23 0.00323 -0.00289 -0.00046
F24 -0.00005 0.00022 -0.00088
F25 0.00082 0.00055 -0.00031
F26 0.00147 -0.00629 0.00315
F27 0.00029 -0.00005 0.00005
F28 0.00189 -0.00313 0.00043
F29 -0.00250 0.00133 -0.00301
F30 -0.00156 0.00027 0.00107
F31 -0.00159 0.00001 0.00109
F32 0.00027 -0.00125 -0.00065
Na1 -0.00150 0.00024 -0.00164
Na2 0.00105 0.00296 0.00164
Sb1 -0.00110 -0.00088 0.00107
Sb2 -0.00073 -0.01939 -0.01096

F15 moved by 0.00383 0.00312 0.01416
B1 -0.00568 0.00000 -0.00181
B2 -0.00081 -0.00465 -0.00766
B3 0.00735 -0.00040 -0.01357
B4 -0.01094 0.00071 -0.00451
B5 0.00566 -0.01092 0.00144
B6 0.01665 0.01185 0.04427
B7 0.00052 -0.00439 0.00694
B8 -0.00118 -0.00180 0.00929
F1 0.00199 0.00386 0.00384
F2 0.00005 0.00078 0.00147
F3 0.00153 0.00255 0.00278
F4 -0.00681 -0.00203 0.01481
F5 0.00157 0.00259 -0.00063
F6 0.00056 -0.00091 0.00418
F7 0.00298 -0.00201 0.00037
F8 0.00124 -0.00011 0.00163
F9 -0.00946 -0.00574 0.00139
F10 0.00209 -0.00268 0.00356
F11 -0.00688 -0.00134 -0.01052
F12 0.00326 -0.00093 -0.00227
F13 0.00766 -0.00192 0.01817
F14 -0.00134 0.00182 0.00307
F15 0.05674 -0.06343 -0.16599
F16 0.00218 0.00214 -0.00033
F17 -0.01819 0.05261 0.05602
F18 -0.03628 -0.01142 0.03697
F19 0.00228 0.00379 -0.00039
F20 0.00073 0.00153 -0.00559
F21 0.00049 0.00345 -0.00088
F22 -0.00117 0.00263 -0.00209
F23 -0.00985 0.00691 0.00061
F24 -0.00308 0.00178 0.00370
F25 0.00068 -0.00034 0.00072
F26 -0.00100 -0.00218 -0.00407
F27 0.00446 -0.00178 0.00298
F28 0.00313 -0.00452 -0.00171
F29 -0.00442 0.00398 -0.00528
F30 -0.00117 0.00273 -0.00073
F31 -0.00265 0.00104 0.00382
F32 -0.00390 -0.00216 0.00370
Na1 0.00098 -0.00017 0.00294
Na2 0.00064 -0.00290 -0.00303
Sb1 -0.00524 0.00785 -0.01517
Sb2 0.00462 0.01411 0.01755

F15 moved by -0.00383 -0.00312 -0.01416
B1 0.00223 0.00142 0.00399
B2 0.00160 0.00225 0.00454
B3 -0.00928 0.00582 0.01211
B4 0.01039 0.00177 0.00770
B5 -0.00389 0.00568 0.00016
B6 -0.02224 -0.00813 -0.04347
B7 0.00292 0.00300 -0.00905
B8 0.00296 0.00062 -0.00603
F1 -0.00074 -0.00548 -0.00409
F2 -0.00026 0.00149 -0.00167
F3 -0.00284 -0.00102 -0.00260
F4 0.00798 0.00040 -0.01438
F5 -0.00041 0.00296 -0.00285
F6 -0.00065 -0.00155 -0.00432
F7 0.00017 -0.00275 -0.00198
F8 -0.00118 -0.00100 0.00180
F9 0.00801 0.00460 -0.00053
F10 -0.00193 0.00042 -0.00341
F11 0.01499 -0.00452 0.01771
F12 0.00052 0.00008 -0.00095
F13 -0.00931 0.00188 -0.01971
F14 0.00285 -0.00179 -0.00275
F15 -0.05577 0.06391 0.16754
F16 -0.00340 -0.00778 0.00382
F17 0.01228 -0.05736 -0.05860
F18 0.03834 0.01898 -0.04135
F19 0.00297 0.00276 0.00441
F20 -0.00077 -0.00043 0.00215
F21 0.00197 0.00016 -0.00040
F22 0.00128 -0.00020 0.00220
F23 0.00854 -0.00710 -0.00100
F24 0.00203 -0.00014 -0.00441
F25 0.00095 0.00165 -0.00153
F26 -0.00175 -0.00548 0.00835
F27 -0.00308 0.00199 -0.00234
F28 -0.00110 0.00156 -0.00213
F29 -0.00271 0.00123 -0.00216
F30 -0.00198 0.00202 0.00233
F31 -0.00116 -0.00019 -0.00058
F32 0.00146 -0.00149 -0.00243
Na1 -0.00276 -0.00080 -0.00342
Na2 0.00108 0.00391 0.00348
Sb1 0.00443 -0.00636 0.01745
Sb2 -0.00273 -0.01698 -0.02158

F17 moved by 0.01500 0.00000 0.00000
B1 -0.01511 0.00338 0.00026
B2 0.00041 -0.00072 -0.00215
B3 -0.00280 0.00334 0.00049
B4 0.00131 0.00086 -0.00237
B5 0.00183 -0.00221 0.00061
B6 0.13828 0.07872 0.07360
B7 0.00212 -0.00376 0.00211
B8 0.00041 0.00078 0.00174
F1 0.00066 -0.00094 0.00006
F2 0.00001 0.00089 0.00019
F3 -0.00098 0.00118 0.00102
F4 0.00105 -0.00096 0.00016
F5 0.00389 0.00104 -0.00024
F6 0.00370 -0.00148 0.00051
F7 0.01210 -0.00093 0.00319
F8 0.00505 -0.00090 0.00022
F9 -0.00075 -0.00081 0.00029
F10 -0.00013 -0.00144 0.00154
F11 0.04619 0.01046 0.05567
F12 0.00123 0.00016 0.00090
F13 -0.00117 0.00025 -0.00009
F14 0.00070 -0.00011 -0.00030
F15 -0.01238 -0.00763 -0.00879
F16 -0.00054 -0.00148 0.00129
F17 -0.19858 -0.13908 -0.12146
F18 0.01386 0.05428 -0.00377
F19 0.00297 0.00280 0.00180
F20 0.00057 0.00337 -0.00379
F21 0.00088 0.00130 -0.00035
F22 -0.00072 0.00118 -0.00040
F23 -0.00062 -0.00019 -0.00020
F24 -0.00081 0.00083 -0.00003
F25 0.00028 0.00095 -0.00112
F26 -0.00135 -0.00425 0.00214
F27 0.00058 0.00043 0.00036
F28 0.00060 -0.00143 -0.00218
F29 -0.00337 0.00181 -0.00378
F30 -0.00151 0.00305 0.00022
F31 -0.00203 0.00043 0.00186
F32 -0.00069 -0.00229 -0.00121
Na1 -0.00426 0.00062 -0.00114
Na2 0.00268 -0.00218 -0.00091
Sb1 0.00593 0.00140 0.00490
Sb2 0.00051 -0.00071 -0.00083

F17 moved by -0.01500 0.00000 0.00000
B1 0.01150 -0.00194 0.00177
B2 0.00037 -0.00173 -0.00104
B3 0.00091 0.00203 -0.00217
B4 -0.00210 0.00159 0.00553
B5 0.00001 -0.00319 0.00103
B6 -0.14274 -0.08429 -0.08309
B7 0.00135 0.00232 -0.00412
B8 0.00133 -0.00195 0.00153
F1 0.00062 -0.00062 -0.00025
F2 -0.00022 0.00139 -0.00039
F3 -0.00029 0.00038 -0.00081
F4 0.00002 -0.00071 0.00055
F5 -0.00263 0.00444 -0.00316
F6 -0.00373 -0.00098 -0.00054
F7 -0.00860 -0.00370 -0.00457
F8 -0.00486 -0.00021 0.00323
F9 -0.00090 -0.00051 0.00050
F10 0.00034 -0.00084 -0.00134
F11 -0.03998 -0.01605 -0.04992
F12 0.00259 -0.00102 -0.00418
F13 -0.00022 -0.00046 -0.00057
F14 0.00078 0.00018 0.00066
F15 0.01012 0.01109 0.01326
F16 -0.00061 -0.00405 0.00217
F17 0.19641 0.13989 0.12468
F18 -0.01099 -0.04734 -0.00048
F19 0.00228 0.00378 0.00221
F20 -0.00062 -0.00223 0.00030
F21 0.00158 0.00235 -0.00095
F22 0.00080 0.00128 0.00046
F23 -0.00087 0.00013 -0.00018
F24 -0.00026 0.00083 -0.00064
F25 0.00135 0.00036 0.00033
F26 -0.00136 -0.00347 0.00206
F27 0.00083 -0.00023 0.00031
F28 0.00143 -0.00150 -0.00166
F29 -0.00375 0.00340 -0.00365
F30 -0.00164 0.00171 0.00136
F31 -0.00180 0.00043 0.00140
F32 -0.00175 -0.00134 0.00251
Na1 0.00254 -0.00160 0.00076
Na2 -0.00091 0.00313 0.00131
Sb1 -0.00674 0.00011 -0.00279
Sb2 0.00044 -0.00084 -0.00141

F17 moved by 0.00550 0.01395 -0.00001
B1 -0.01157 0.00887 0.00168
B2 0.00243 -0.00202 -0.00252
B3 0.00153 0.00758 -0.00227
B4 -0.00133 0.00208 -0.00330
B5 0.00172 -0.00373 0.00330
B6 0.12897 0.18437 0.10200
B7 0.00003 -0.00651 0.00672
B8 0.00527 -0.00537 0.00367
F1 0.00040 -0.00007 0.00037
F2 -0.00036 0.00124 0.00005
F3 -0.00050 0.00044 0.00106
F4 -0.00077 -0.00158 0.00281
F5 0.00075 -0.00005 -0.00121
F6 0.00205 -0.00251 0.00070
F7 0.01202 -0.00327 0.00232
F8 0.00294 -0.00184 0.00020
F9 -0.00196 -0.00155 0.00065
F10 0.00053 -0.00186 0.00252
F11 0.02282 -0.01249 0.02643
F12 0.00167 -0.00035 0.00012
F13 0.00049 -0.00045 0.00149
F14 0.00121 -0.00192 -0.00039
F15 -0.01580 0.02885 0.04783
F16 0.00043 0.00046 0.00037
F17 -0.19791 -0.28909 -0.17941
F18 0.04820 0.08092 -0.00232
F19 0.00229 0.00393 0.00145
F20 0.00280 0.00646 -0.00665
F21 0.00101 0.00186 -0.00087
F22 -0.00097 0.00177 -0.00195
F23 -0.00191 0.00096 -0.00036
F24 0.00010 0.00116 -0.00198
F25 0.00165 0.00296 -0.00084
F26 -0.00203 -0.00215 0.00095
F27 -0.00127 0.00218 -0.00025
F28 -0.00122 0.00040 -0.00134
F29 -0.00702 0.00557 -0.00545
F30 -0.00105 0.00297 -0.00058
F31 -0.00279 0.00114 0.00270
F32 -0.00403 -0.00406 0.00241
Na1 -0.00259 0.00057 -0.00022
Na2 0.00100 0.00155 0.00025
Sb1 0.00628 -0.00336 0.01066
Sb2 0.00648 -0.00405 -0.01079

F17 moved by -0.00550 -0.01395 0.00001
B1 0.00810 -0.00730 0.00043
B2 -0.00164 -0.00043 -0.00068
B3 -0.00343 -0.00222 0.00066
B4 0.00057 0.00040 0.00644
B5 0.00014 -0.00166 -0.00162
B6 -0.14328 -0.19626 -0.12063
B7 0.00340 0.00509 -0.00859
B8 -0.00348 0.00417 -0.00037
F1 0.00087 -0.00149 -0.00057
F2 0.00014 0.00103 -0.00024
F3 -0.00078 0.00112 -0.00085
F4 0.00185 -0.00008 -0.00214
F5 0.00037 0.00558 -0.00227
F6 -0.00210 0.00004 -0.00077
F7 -0.00863 -0.00152 -0.00380
F8 -0.00288 0.00071 0.00325
F9 0.00034 0.00025 0.00014
F10 -0.00032 -0.00044 -0.00230
F11 -0.01523 0.00773 -0.01876
F12 0.00214 -0.00051 -0.00336
F13 -0.00191 0.00025 -0.00216
F14 0.00027 0.00201 0.00075
F15 0.01400 -0.02595 -0.04459
F16 -0.00157 -0.00597 0.00306
F17 0.20653 0.29756 0.19082
F18 -0.04776 -0.07635 -0.00205
F19 0.00295 0.00263 0.00255
F20 -0.00276 -0.00519 0.00306
F21 0.00144 0.00178 -0.00044
F22 0.00103 0.00069 0.00198
F23 0.00042 -0.00102 -0.00003
F24 -0.00117 0.00050 0.00129
F25 0.00002 -0.00162 0.00008
F26 -0.00067 -0.00555 0.00324
F27 0.00268 -0.00197 0.00093
F28 0.00325 -0.00330 -0.00248
F29 -0.00016 -0.00032 -0.00200
F30 -0.00208 0.00177 0.00213
F31 -0.00105 -0.00028 0.00058
F32 0.00161 0.00040 -0.00116
Na1 0.00084 -0.00153 -0.00020
Na2 0.00078 0.00011 0.00058
Sb1 -0.00724 0.00467 -0.00855
Sb2 -0.00560 0.00251 0.00865

F17 moved by 0.00383 0.00312 0.01416
B1 -0.01207 0.00575 0.00764
B2 0.00020 -0.00209 -0.00519
B3 0.00669 0.00669 -0.00429
B4 -0.00181 0.00070 -0.00760
B5 0.00276 -0.00346 -0.00161
B6 0.12495 0.12779 0.17044
B7 0.00128 -0.00280 0.00420
B8 0.00210 -0.00244 0.00668
F1 0.00096 0.00040 0.00143
F2 0.00007 0.00077 0.00143
F3 -0.00018 0.00183 0.00255
F4 -0.00262 -0.00150 0.00535
F5 0.00289 0.00092 -0.00178
F6 0.00074 -0.00199 -0.00027
F7 0.01308 -0.00211 0.00113
F8 0.00244 -0.00117 -0.00271
F9 -0.00208 -0.00122 0.00114
F10 0.00071 -0.00211 0.00370
F11 0.06309 0.00870 0.04574
F12 0.00130 0.00017 0.00208
F13 0.00127 -0.00016 0.00270
F14 0.00013 -0.00111 0.00038
F15 -0.01924 0.05613 0.05928
F16 0.00021 -0.00059 0.00091
F17 -0.19086 -0.22621 -0.25813
F18 0.01080 0.02749 -0.01944
F19 0.00241 0.00286 0.00060
F20 0.00078 0.00221 -0.00562
F21 0.00075 0.00149 0.00012
F22 -0.00038 0.00121 0.00001
F23 -0.00249 0.00110 0.00051
F24 -0.00187 0.00096 0.00221
F25 -0.00008 0.00027 -0.00119
F26 -0.00183 -0.00206 0.00032
F27 0.00219 -0.00064 0.00144
F28 0.00133 -0.00166 -0.00435
F29 -0.00543 0.00396 -0.00584
F30 -0.00151 0.00226 0.00003
F31 -0.00254 0.00101 0.00293
F32 -0.00758 -0.00313 0.00601
Na1 -0.00383 0.00114 -0.00163
Na2 0.00131 0.00042 0.00208
Sb1 0.00297 0.00651 0.00372
Sb2 0.00902 -0.00627 -0.01709

F17 moved by -0.00383 -0.00312 -0.01416
B1 0.00857 -0.00425 -0.00543
B2 0.00057 -0.00036 0.00200
B3 -0.00848 -0.00124 0.00270
B4 0.00103 0.00176 0.01073
B5 -0.00095 -0.00191 0.00320
B6 -0.14107 -0.14383 -0.18627
B7 0.00219 0.00145 -0.00632
B8 -0.00036 0.00129 -0.00344
F1 0.00031 -0.00196 -0.00163
F2 -0.00028 0.00151 -0.00162
F3 -0.00109 -0.00028 -0.00234
F4 0.00369 -0.00017 -0.00469
F5 -0.00171 0.00459 -0.00170
F6 -0.00082 -0.00048 0.00018
F7 -0.00960 -0.00258 -0.00266
F8 -0.00243 0.00006 0.00614
F9 0.00047 -0.00006 -0.00034
F10 -0.00049 -0.00017 -0.00349
F11 -0.05794 -0.01425 -0.03937
F12 0.00252 -0.00103 -0.00534
F13 -0.00268 -0.00004 -0.00336
F14 0.00135 0.00116 -0.00003
F15 0.01775 -0.05492 -0.05687
F16 -0.00138 -0.00498 0.00258
F17 0.20075 0.23771 0.26818
F18 -0.00769 -0.01915 0.01555
F19 0.00284 0.00371 0.00342
F20 -0.00084 -0.00115 0.00219
F21 0.00172 0.00215 -0.00141
F22 0.00048 0.00124 0.00009
F23 0.00103 -0.00118 -0.00088
F24 0.00080 0.00070 -0.00287
F25 0.00169 0.00102 0.00038
F26 -0.00086 -0.00567 0.00390
F27 -0.00076 0.00083 -0.00076
F28 0.00071 -0.00127 0.00050
F29 -0.00169 0.00123 -0.00159
F30 -0.00165 0.00248 0.00157
F31 -0.00129 -0.00015 0.00034
F32 0.00500 -0.00052 -0.00462
Na1 0.00213 -0.00213 0.00122
Na2 0.00046 0.00107 -0.00137
Sb1 -0.00377 -0.00496 -0.00148
Sb2 -0.00822 0.00475 0.01503

F18 moved by 0.01500 0.00000 0.00000
B1 -0.00800 0.00151 0.00127
B2 -0.00301 -0.00107 -0.00188
B3 -0.00128 0.00670 0.00499
B4 0.00161 0.00018 0.00062
B5 0.00272 -0.00315 -0.00140
B6 0.09565 0.06898 -0.04119
B7 0.00172 -0.00311 -0.00296
B8 -0.00136 0.00134 0.00388
F1 0.00134 -0.00099 -0.00004
F2 0.00044 0.00089 0.00026
F3 -0.00074 0.00210 0.00091
F4 0.00187 -0.00126 -0.00215
F5 0.00211 0.00340 -0.00221
F6 0.00321 -0.00360 -0.00263
F7 0.00313 -0.00301 -0.00103
F8 0.00144 -0.00080 0.00168
F9 0.00064 -0.00041 -0.00024
F10 -0.00020 -0.00089 0.00004
F11 -0.00542 -0.02606 0.02385
F12 0.00130 -0.00013 -0.00053
F13 -0.00163 0.00016 -0.00125
F14 0.00070 -0.00101 -0.00572
F15 0.02574 0.00880 -0.04694
F16 -0.00108 -0.00208 0.00259
F17 0.00971 0.04381 -0.00585
F18 -0.14659 -0.09326 0.05688
F19 0.00263 0.00255 0.00164
F20 0.00008 0.00203 -0.00108
F21 0.00075 0.00149 -0.00024
F22 0.00037 0.00130 0.00115
F23 -0.00039 -0.00009 -0.00019
F24 -0.00294 0.00036 0.00367
F25 -0.00226 0.00162 -0.00437
F26 -0.00058 -0.00425 0.00225
F27 0.00461 -0.00376 0.00146
F28 0.00690 -0.00685 -0.00191
F29 -0.00257 0.00206 -0.00379
F30 -0.00170 0.00311 0.00129
F31 -0.00077 0.00050 0.00091
F32 -0.00221 -0.00285 0.00018
Na1 -0.00215 0.00013 -0.00141
Na2 0.00075 -0.00133 -0.00024
Sb1 0.01851 0.00344 0.01387
Sb2 -0.00303 0.00350 0.00590

F18 moved by -0.01500 0.00000 0.00000
B1 0.00464 -0.00013 0.00083
B2 0.00379 -0.00138 -0.00133
B3 -0.00058 -0.00138 -0.00669
B4 -0.00238 0.00227 0.00253
B5 -0.00086 -0.00223 0.00303
B6 -0.09798 -0.06537 0.03621
B7 0.00172 0.00172 0.00095
B8 0.00312 -0.00251 -0.00056
F1 -0.00007 -0.00056 -0.00016
F2 -0.00065 0.00139 -0.00045
F3 -0.00053 -0.00053 -0.00070
F4 -0.00081 -0.00040 0.00285
F5 -0.00099 0.00214 -0.00126
F6 -0.00337 0.00123 0.00263
F7 -0.00001 -0.00174 -0.00056
F8 -0.00142 -0.00030 0.00178
F9 -0.00226 -0.00089 0.00104
F10 0.00041 -0.00140 0.00016
F11 0.01281 0.02056 -0.01617
F12 0.00252 -0.00072 -0.00272
F13 0.00021 -0.00036 0.00058
F14 0.00078 0.00113 0.00616
F15 -0.02751 -0.00561 0.04971
F16 -0.00006 -0.00346 0.00087
F17 -0.01514 -0.04954 0.00180
F18 0.14933 0.09808 -0.05914
F19 0.00262 0.00401 0.00235
F20 -0.00012 -0.00095 -0.00240
F21 0.00170 0.00214 -0.00105
F22 -0.00029 0.00116 -0.00108
F23 -0.00109 0.00002 -0.00018
F24 0.00185 0.00130 -0.00431
F25 0.00392 -0.00034 0.00357
F26 -0.00213 -0.00346 0.00195
F27 -0.00317 0.00394 -0.00078
F28 -0.00466 0.00371 -0.00190
F29 -0.00456 0.00315 -0.00366
F30 -0.00144 0.00164 0.00029
F31 -0.00306 0.00035 0.00237
F32 -0.00023 -0.00078 0.00112
Na1 0.00041 -0.00111 0.00099
Na2 0.00097 0.00238 0.00067
Sb1 -0.01934 -0.00211 -0.01126
Sb2 0.00392 -0.00504 -0.00806

F18 moved by 0.00550 0.01395 -0.00001
B1 -0.00489 0.00410 -0.00235
B2 0.00260 -0.00167 0.00163
B3 -0.00173 0.00963 -0.00150
B4 0.00005 0.00255 0.00483
B5 -0.00151 -0.00246 0.00406
B6 0.07742 0.18864 -0.08891
B7 0.00074 -0.00547 -0.00361
B8 0.00563 -0.00413 -0.00410
F1 -0.00005 -0.00144 -0.00122
F2 -0.00055 0.00204 -0.00154
F3 -0.00096 -0.00116 -0.00121
F4 0.00154 -0.00161 -0.00116
F5 0.00011 0.00033 -0.00028
F6 -0.00011 -0.00209 0.00133
F7 0.00312 -0.00226 0.00018
F8 0.00050 -0.00108 0.00323
F9 -0.00005 -0.00104 -0.00055
F10 0.00016 -0.00042 -0.00080
F11 -0.01168 0.02478 -0.03348
F12 0.00211 -0.00109 -0.00335
F13 -0.00147 -0.00062 -0.00195
F14 0.00242 -0.00454 -0.00250
F15 0.02157 -0.00857 -0.03153
F16 -0.00078 -0.00160 0.00320
F17 0.05032 0.07542 -0.00651
F18 -0.14641 -0.29061 0.14467
F19 0.00226 0.00486 0.00335
F20 0.00091 0.00400 -0.00047
F21 0.00197 0.00247 -0.00149
F22 0.00067 0.00179 -0.00052
F23 0.00044 -0.00084 -0.00077
F24 0.00144 0.00084 -0.00404
F25 -0.00185 0.00635 -0.00869
F26 -0.00144 -0.00478 0.00374
F27 -0.00269 0.00308 -0.00136
F28 -0.00718 0.00312 0.00109
F29 -0.00532 0.00458 -0.00335
F30 -0.00179 0.00388 0.00114
F31 -0.00186 0.00076 0.00105
F32 -0.00231 -0.00321 0.00155
Na1 0.00116 -0.00151 0.00139
Na2 -0.00039 -0.00523 -0.00227
Sb1 0.02128 -0.00162 0.02618
Sb2 -0.00339 0.00585 0.00694

F18 moved by -0.00550 -0.01395 0.00001
B1 0.00136 -0.00264 0.00439
B2 -0.00174 -0.00078 -0.00479
B3 -0.00014 -0.00419 -0.00011
B4 -0.00083 -0.00006 -0.00165
B5 0.00333 -0.00292 -0.00233
B6 -0.07185 -0.17172 0.07160
B7 0.00272 0.00408 0.00170
B8 -0.00384 0.00293 0.00736
F1 0.00130 -0.00012 0.00101
F2 0.00032 0.00024 0.00134
F3 -0.00032 0.00268 0.00139
F4 -0.00046 -0.00006 0.00183
F5 0.00104 0.00519 -0.00317
F6 0.00006 -0.00039 -0.00139
F7 0.00007 -0.00251 -0.00175
F8 -0.00045 -0.00004 0.00025
F9 -0.00159 -0.00026 0.00135
F10 0.00006 -0.00188 0.00100
F11 0.01845 -0.02985 0.04025
F12 0.00172 0.00023 0.00007
F13 0.00005 0.00042 0.00127
F14 -0.00090 0.00462 0.00279
F15 -0.02377 0.01116 0.03541
F16 -0.00037 -0.00395 0.00022
F17 -0.05332 -0.07881 0.00229
F18 0.14021 0.28030 -0.13404
F19 0.00299 0.00172 0.00066
F20 -0.00095 -0.00295 -0.00306
F21 0.00050 0.00118 0.00018
F22 -0.00061 0.00067 0.00053
F23 -0.00191 0.00077 0.00038
F24 -0.00246 0.00083 0.00327
F25 0.00357 -0.00529 0.00823
F26 -0.00127 -0.00293 0.00045
F27 0.00399 -0.00276 0.00200
F28 0.00926 -0.00601 -0.00490
F29 -0.00184 0.00064 -0.00409
F30 -0.00134 0.00086 0.00041
F31 -0.00200 0.00010 0.00224
F32 -0.00015 -0.00045 -0.00025
Na1 -0.00287 0.00053 -0.00178
Na2 0.00213 0.00623 0.00265
Sb1 -0.02239 0.00261 -0.02416
Sb2 0.00426 -0.00740 -0.00905

F18 moved by 0.00383 0.00312 0.01416
B1 -0.00304 -0.00058 0.00706
B2 -0.00733 -0.00141 -0.00709
B3 0.00363 -0.00312 -0.00106
B4 -0.00085 -0.00146 -0.00556
B5 0.00551 -0.00476 -0.00725
B6 0.02074 -0.00597 0.07403
B7 0.00016 -0.00483 -0.00124
B8 -0.00129 0.00014 0.00748
F1 0.00252 0.00042 0.00221
F2 0.00124 -0.00022 0.00270
F3 0.00009 0.00485 0.00346
F4 -0.00153 -0.00020 0.00350
F5 0.00249 0.00503 -0.00413
F6 -0.00176 -0.00007 -0.00148
F7 0.00190 -0.00267 -0.00186
F8 0.00093 -0.00047 -0.00144
F9 -0.00220 -0.00072 0.00200
F10 0.00023 -0.00178 0.00197
F11 0.00936 -0.04979 0.03052
F12 0.00120 0.00023 0.00158
F13 0.00108 0.00016 0.00246
F14 -0.00366 0.00354 0.00714
F15 -0.04400 -0.00497 0.04083
F16 -0.00005 0.00030 0.00323
F17 0.00939 0.02231 -0.02096
F18 -0.00240 0.04222 -0.13827
F19 0.00258 0.00232 0.00070
F20 0.00034 0.00180 -0.00262
F21 0.00000 0.00123 0.00101
F22 0.00102 0.00131 0.00279
F23 -0.00261 0.00167 0.00128
F24 -0.00620 0.00025 0.01005
F25 -0.00144 -0.00317 -0.00082
F26 -0.00109 -0.00252 0.00089
F27 0.01212 -0.01113 0.00481
F28 0.00351 -0.00371 -0.00788
F29 -0.00326 0.00228 -0.00505
F30 -0.00167 0.00305 0.00130
F31 -0.00044 0.00027 0.00152
F32 -0.00174 -0.00104 0.00067
Na1 -0.00312 0.00098 -0.00250
Na2 0.00129 0.00086 0.00157
Sb1 0.00178 0.01700 0.00844
Sb2 0.00653 -0.00761 -0.01596

F18 moved by -0.00383 -0.00312 -0.01416
B1 -0.00040 0.00195 -0.00491
B2 0.00794 -0.00105 0.00383
B3 -0.00543 0.00840 -0.00049
B4 0.00007 0.00387 0.00867
B5 -0.00360 -0.00066 0.00876
B6 -0.02169 0.00858 -0.07804
B7 0.00329 0.00345 -0.00087
B8 0.00303 -0.00130 -0.00419
F1 -0.00121 -0.00197 -0.00237
F2 -0.00142 0.00247 -0.00285
F3 -0.00135 -0.00323 -0.00322
F4 0.00258 -0.00145 -0.00281
F5 -0.00131 0.00057 0.00062
F6 0.00167 -0.00238 0.00136
F7 0.00123 -0.00209 0.00025
F8 -0.00090 -0.00063 0.00489
F9 0.00057 -0.00057 -0.00120
F10 -0.00002 -0.00051 -0.00177
F11 -0.00221 0.04535 -0.02300
F12 0.00262 -0.00108 -0.00481
F13 -0.00248 -0.00036 -0.00310
F14 0.00497 -0.00339 -0.00651
F15 0.04252 0.00822 -0.03693
F16 -0.00110 -0.00589 0.00020
F17 -0.01493 -0.02924 0.01668
F18 0.00358 -0.03626 0.13382
F19 0.00267 0.00424 0.00331
F20 -0.00039 -0.00071 -0.00081
F21 0.00243 0.00241 -0.00228
F22 -0.00092 0.00114 -0.00268
F23 0.00110 -0.00171 -0.00164
F24 0.00502 0.00139 -0.01053
F25 0.00303 0.00438 0.00004
F26 -0.00160 -0.00519 0.00331
F27 -0.01043 0.01105 -0.00403
F28 -0.00150 0.00081 0.00396
F29 -0.00387 0.00292 -0.00239
F30 -0.00148 0.00169 0.00030
F31 -0.00335 0.00058 0.00173
F32 -0.00071 -0.00258 0.00061
Na1 0.00138 -0.00194 0.00206
Na2 0.00044 0.00022 -0.00108
Sb1 -0.00222 -0.01551 -0.00557
Sb2 -0.00560 0.00602 0.01368

F21 moved by 0.01500 0.00000 0.00000
B1 -0.00226 0.00061 0.00176
B2 -0.00904 -0.00041 -0.01131
B3 -0.00024 0.00143 -0.00072
B4 0.00191 -0.00325 0.00035
B5 0.27404 0.16000 0.00460
B6 0.00006 -0.00055 0.00025
B7 -0.02087 -0.00008 -0.00640
B8 0.00319 0.00383 0.00602
F1 0.00638 -0.00218 0.00329
F2 0.00881 0.00384 0.00605
F3 -0.00040 0.00269 0.00054
F4 0.00001 -0.00062 0.00059
F5 0.00123 0.00308 -0.00192
F6 -0.00002 -0.00103 -0.00011
F7 0.00178 -0.00259 -0.00084
F8 0.00037 -0.00042 0.00111
F9 -0.00134 -0.00048 0.00035
F10 -0.00091 0.00004 0.00046
F11 0.00224 -0.00173 0.00260
F12 0.00122 0.00215 -0.00090
F13 -0.00065 -0.00059 -0.00023
F14 -0.00018 0.00073 -0.00010
F15 -0.00056 0.00119 0.00107
F16 0.00411 0.00035 0.00129
F17 -0.00297 -0.00337 -0.00240
F18 0.00086 0.00485 -0.00349
F19 0.00316 0.00005 -0.00405
F20 0.00297 0.00019 0.00264
F21 -0.38531 -0.23392 -0.02065
F22 0.05914 0.02268 0.04749
F23 -0.00962 0.02717 0.00032
F24 0.06439 0.02394 -0.04198
F25 0.00021 -0.00002 -0.00107
F26 -0.00233 -0.00462 0.00199
F27 0.00544 -0.00080 0.00187
F28 0.00273 -0.00374 -0.00473
F29 -0.00461 0.00244 -0.00407
F30 0.00365 -0.00049 0.00003
F31 -0.00117 0.00062 0.00413
F32 -0.00121 -0.00123 0.00072
Na1 -0.00394 -0.00429 0.00309
Na2 0.00159 0.00040 -0.00119
Sb1 -0.00431 0.00135 0.01382
Sb2 0.00246 0.00281 -0.00027

F21 moved by -0.01500 0.00000 0.00000
B1 -0.00120 0.00079 0.00031
B2 0.00981 -0.00205 0.00826
B3 -0.00161 0.00397 -0.00095
B4 -0.00268 0.00561 0.00282
B5 -0.25201 -0.14605 -0.00208
B6 -0.00180 0.00169 -0.00348
B7 0.02425 -0.00134 0.00438
B8 -0.00148 -0.00502 -0.00273
F1 -0.00523 0.00067 -0.00361
F2 -0.00932 -0.00174 -0.00644
F3 -0.00088 -0.00109 -0.00033
F4 0.00107 -0.00105 0.00008
F5 -0.00007 0.00247 -0.00155
F6 -0.00006 -0.00143 0.00005
F7 0.00136 -0.00216 -0.00073
F8 -0.00033 -0.00069 0.00237
F9 -0.00028 -0.00082 0.00044
F10 0.00112 -0.00226 -0.00024
F11 0.00488 -0.00346 0.00481
F12 0.00261 -0.00300 -0.00237
F13 -0.00080 0.00042 -0.00045
F14 0.00166 -0.00066 0.00047
F15 -0.00147 0.00174 0.00276
F16 -0.00525 -0.00587 0.00216
F17 -0.00228 -0.00318 -0.00161
F18 0.00182 0.00289 -0.00074
F19 0.00210 0.00654 0.00813
F20 -0.00298 0.00092 -0.00605
F21 0.36560 0.21734 0.01835
F22 -0.05785 -0.01948 -0.04601
F23 0.00757 -0.02778 -0.00069
F24 -0.06347 -0.02142 0.03994
F25 0.00139 0.00130 0.00029
F26 -0.00035 -0.00309 0.00220
F27 -0.00404 0.00099 -0.00122
F28 -0.00069 0.00082 0.00088
F29 -0.00251 0.00278 -0.00337
F30 -0.00680 0.00525 0.00156
F31 -0.00262 0.00024 -0.00091
F32 -0.00124 -0.00242 0.00058
Na1 0.00208 0.00324 -0.00343
Na2 0.00013 0.00062 0.00160
Sb1 0.00351 0.00018 -0.01160
Sb2 -0.00166 -0.00436 -0.00181

F21 moved by 0.00550 0.01395 -0.00001
B1 -0.00157 0.00016 0.00184
B2 -0.00769 0.00346 -0.00958
B3 -0.00057 0.00024 0.00189
B4 0.00240 -0.00854 0.00152
B5 0.25146 0.23887 0.00551
B6 0.00243 -0.00232 0.00039
B7 -0.01382 0.00101 -0.00534
B8 0.00308 0.00422 0.00269
F1 0.00265 -0.00314 0.00074
F2 0.00871 0.00267 0.00597
F3 -0.00061 0.00384 0.00040
F4 0.00004 -0.00022 -0.00049
F5 0.00090 0.00313 -0.00192
F6 -0.00040 -0.00089 -0.00078
F7 0.00144 -0.00226 -0.00072
F8 0.00032 -0.00030 0.00112
F9 -0.00119 0.00125 0.00072
F10 -0.00087 0.00433 0.00206
F11 0.00145 -0.00062 0.00149
F12 0.00219 0.00445 -0.00094
F13 -0.00379 0.00311 -0.00184
F14 0.00045 0.00072 -0.00120
F15 -0.00236 0.00302 0.00327
F16 0.00193 -0.00173 0.00199
F17 -0.00323 -0.00308 -0.00238
F18 0.00087 0.00498 -0.00327
F19 0.00239 0.00004 -0.00098
F20 0.00192 0.00015 0.00146
F21 -0.36092 -0.32971 -0.02041
F22 0.04150 0.00238 0.03055
F23 0.02814 0.08768 -0.00007
F24 0.03845 0.00017 -0.02373
F25 0.00011 -0.00028 -0.00071
F26 -0.00268 -0.00515 0.00331
F27 0.00425 -0.00114 0.00164
F28 0.00170 -0.00290 -0.00316
F29 -0.00402 0.00202 -0.00358
F30 0.00251 -0.00035 0.00001
F31 -0.00105 -0.00002 0.00365
F32 -0.00068 -0.00072 0.00029
Na1 -0.00575 -0.00396 0.00327
Na2 0.00115 0.00040 -0.00135
Sb1 -0.00330 0.00239 0.00910
Sb2 0.01207 -0.00729 -0.00241

F21 moved by -0.00550 -0.01395 0.00001
B1 -0.00188 0.00127 0.00022
B2 0.00845 -0.00608 0.00648
B3 -0.00125 0.00519 -0.00352
B4 -0.00327 0.01107 0.00173
B5 -0.22201 -0.22691 -0.00274
B6 -0.00422 0.00352 -0.00370
B7 0.01735 -0.00244 0.00332
B8 -0.00131 -0.00534 0.00063
F1 -0.00132 0.00162 -0.00091
F2 -0.00920 -0.00044 -0.00634
F3 -0.00065 -0.00232 -0.00022
F4 0.00102 -0.00145 0.00116
F5 0.00025 0.00241 -0.00154
F6 0.00032 -0.00157 0.00072
F7 0.00171 -0.00250 -0.00086
F8 -0.00028 -0.00081 0.00237
F9 -0.00048 -0.00257 0.00008
F10 0.00112 -0.00669 -0.00196
F11 0.00571 -0.00461 0.00598
F12 0.00166 -0.00541 -0.00236
F13 0.00241 -0.00333 0.00117
F14 0.00103 -0.00069 0.00155
F15 0.00034 -0.00011 0.00056
F16 -0.00311 -0.00385 0.00148
F17 -0.00200 -0.00347 -0.00161
F18 0.00183 0.00273 -0.00092
F19 0.00289 0.00653 0.00493
F20 -0.00196 0.00096 -0.00492
F21 0.33428 0.31360 0.01796
F22 -0.04120 -0.00024 -0.03022
F23 -0.02829 -0.08424 -0.00035
F24 -0.03932 0.00109 0.02292
F25 0.00151 0.00159 -0.00008
F26 -0.00002 -0.00259 0.00091
F27 -0.00284 0.00135 -0.00098
F28 0.00033 -0.00003 -0.00067
F29 -0.00312 0.00320 -0.00386
F30 -0.00567 0.00512 0.00157
F31 -0.00275 0.00091 -0.00040
F32 -0.00179 -0.00294 0.00100
Na1 0.00390 0.00281 -0.00359
Na2 0.00057 0.00060 0.00179
Sb1 0.00246 -0.00085 -0.00704
Sb2 -0.01114 0.00594 0.00029

F21 moved by 0.00383 0.00312 0.01416
B1 -0.00183 0.00125 -0.00084
B2 -0.00547 -0.00140 -0.00472
B3 -0.00195 0.00444 -0.00109
B4 0.00089 -0.00322 0.00521
B5 0.10937 0.08475 0.06537
B6 -0.00115 0.00169 -0.00316
B7 -0.01979 -0.00112 -0.00602
B8 0.00201 -0.00278 -0.00271
F1 0.00381 -0.00199 0.00091
F2 0.00557 0.00341 0.00183
F3 -0.00077 0.00171 -0.00043
F4 0.00090 -0.00090 -0.00067
F5 0.00045 0.00233 -0.00113
F6 0.00051 -0.00151 0.00069
F7 0.00153 -0.00238 -0.00024
F8 -0.00003 -0.00075 0.00265
F9 -0.00089 -0.00025 0.00016
F10 -0.00049 0.00365 0.00084
F11 0.00380 -0.00339 0.00430
F12 0.00224 0.00088 -0.00273
F13 -0.00236 0.00097 -0.00160
F14 0.00065 -0.00138 0.00048
F15 -0.00087 0.00139 0.00181
F16 0.00383 0.00085 0.00084
F17 -0.00253 -0.00358 -0.00140
F18 0.00155 0.00329 -0.00084
F19 0.00087 0.00451 0.00555
F20 0.00266 0.00037 0.00298
F21 -0.16168 -0.12221 -0.08885
F22 0.07471 0.02222 0.03886
F23 0.00343 0.01994 -0.01585
F24 -0.01978 -0.00745 -0.00661
F25 0.00030 0.00044 0.00043
F26 -0.00226 -0.00319 0.00226
F27 0.00251 -0.00023 0.00153
F28 -0.00024 -0.00019 0.00042
F29 -0.00363 0.00280 -0.00243
F30 0.00285 -0.00036 -0.00045
F31 -0.00031 0.00089 0.00358
F32 -0.00103 -0.00186 0.00079
Na1 -0.00193 -0.00110 0.00315
Na2 0.00093 0.00011 -0.00220
Sb1 0.00052 0.00194 -0.00347
Sb2 0.00310 -0.00257 0.00282

F21 moved by -0.00383 -0.00312 -0.01416
B1 -0.00162 0.00016 0.00293
B2 0.00637 -0.00106 0.00159
B3 0.00012 0.00093 -0.00057
B4 -0.00168 0.00574 -0.00209
B5 -0.10521 -0.08829 -0.06613
B6 -0.00061 -0.00051 -0.00010
B7 0.02309 -0.00030 0.00396
B8 -0.00025 0.00159 0.00599
F1 -0.00263 0.00047 -0.00114
F2 -0.00596 -0.00121 -0.00208
F3 -0.00051 -0.00018 0.00064
F4 0.00017 -0.00076 0.00136
F5 0.00070 0.00321 -0.00234
F6 -0.00059 -0.00095 -0.00075
F7 0.00161 -0.00238 -0.00135
F8 0.00007 -0.00036 0.00082
F9 -0.00073 -0.00106 0.00063
F10 0.00073 -0.00607 -0.00068
F11 0.00333 -0.00183 0.00313
F12 0.00157 -0.00176 -0.00052
F13 0.00096 -0.00118 0.00094
F14 0.00084 0.00146 -0.00013
F15 -0.00115 0.00153 0.00201
F16 -0.00495 -0.00634 0.00261
F17 -0.00271 -0.00297 -0.00261
F18 0.00116 0.00444 -0.00336
F19 0.00431 0.00208 -0.00148
F20 -0.00268 0.00073 -0.00639
F21 0.16056 0.12410 0.08905
F22 -0.07229 -0.01910 -0.03775
F23 -0.00506 -0.02045 0.01517
F24 0.01818 0.00893 0.00638
F25 0.00135 0.00088 -0.00122
F26 -0.00043 -0.00453 0.00194
F27 -0.00114 0.00044 -0.00087
F28 0.00227 -0.00272 -0.00424
F29 -0.00351 0.00242 -0.00502
F30 -0.00596 0.00509 0.00202
F31 -0.00358 -0.00004 -0.00038
F32 -0.00143 -0.00178 0.00051
Na1 0.00020 0.00012 -0.00362
Na2 0.00078 0.00091 0.00264
Sb1 -0.00138 -0.00045 0.00545
Sb2 -0.00233 0.00109 -0.00493

Na1 moved by 0.01500 0.00000 0.00000
B1 -0.00221 0.00127 -0.00645
B2 -0.00077 -0.00385 0.00309
B3 -0.00265 0.00345 -0.00007
B4 0.00797 -0.00290 -0.00577
B5 0.01080 0.00450 0.00123
B6 0.01281 -0.00711 0.00520
B7 0.01337 -0.01307 -0.00539
B8 0.00033 0.00266 0.00199
F1 0.00090 -0.00008 -0.00092
F2 0.00221 0.00179 0.00245
F3 -0.00206 0.00282 0.00144
F4 0.00097 -0.00125 -0.00078
F5 0.00002 0.00164 -0.00028
F6 0.00170 -0.00124 0.00090
F7 0.00092 -0.00173 0.00076
F8 0.00270 0.00043 0.00104
F9 0.00163 -0.00037 0.00135
F10 -0.00078 -0.00120 0.00209
F11 0.00313 -0.00058 0.00258
F12 0.00390 -0.00470 -0.00260
F13 -0.00529 0.00133 -0.00130
F14 0.00103 -0.00040 0.00018
F15 -0.00580 0.00403 0.00463
F16 -0.00172 0.00100 0.00170
F17 -0.00602 -0.00377 -0.00413
F18 0.00007 0.00654 -0.00473
F19 0.00443 0.00269 0.00210
F20 -0.00194 0.00211 0.00074
F21 -0.00172 -0.00214 -0.00012
F22 -0.00609 0.00117 -0.00237
F23 -0.00070 -0.00322 -0.00043
F24 -0.00301 0.00050 0.00074
F25 0.00069 0.00077 -0.00025
F26 -0.00145 -0.00516 0.00287
F27 -0.00054 0.00089 -0.00061
F28 0.00104 -0.00166 -0.00209
F29 -0.00318 0.00164 -0.00375
F30 -0.00106 0.00611 0.00343
F31 -0.00086 0.00067 0.00022
F32 -0.00050 -0.00180 0.00052
Na1 -0.03374 0.00300 -0.00042
Na2 0.00133 0.00084 -0.00021
Sb1 0.00162 -0.00062 0.00164
Sb2 0.00856 0.00502 -0.00015

Na1 moved by -0.01500 0.00000 0.00000
B1 -0.00122 0.00014 0.00847
B2 0.00157 0.00133 -0.00620
B3 0.00082 0.00194 -0.00160
B4 -0.00883 0.00531 0.00894
B5 -0.00897 -0.00983 0.00036
B6 -0.01452 0.00823 -0.00840
B7 -0.00996 0.01177 0.00339
B8 0.00136 -0.00390 0.00122
F1 0.00037 -0.00146 0.00072
F2 -0.00240 0.00053 -0.00272
F3 0.00081 -0.00126 -0.00125
F4 0.00009 -0.00041 0.00147
F5 0.00113 0.00389 -0.00317
F6 -0.00178 -0.00122 -0.00095
F7 0.00221 -0.00301 -0.00233
F8 -0.00268 -0.00158 0.00262
F9 -0.00370 -0.00142 -0.00073
F10 0.00101 -0.00107 -0.00190
F11 0.00448 -0.00483 0.00518
F12 0.00006 0.00359 -0.00088
F13 0.00388 -0.00150 0.00063
F14 0.00045 0.00046 0.00017
F15 0.00376 -0.00109 -0.00080
F16 0.00056 -0.00659 0.00177
F17 0.00077 -0.00277 0.00012
F18 0.00263 0.00120 0.00050
F19 0.00084 0.00387 0.00191
F20 0.00191 -0.00102 -0.00423
F21 0.00430 0.00587 -0.00125
F22 0.00618 0.00127 0.00245
F23 -0.00078 0.00313 0.00005
F24 0.00194 0.00115 -0.00140
F25 0.00093 0.00053 -0.00054
F26 -0.00124 -0.00253 0.00133
F27 0.00193 -0.00069 0.00128
F28 0.00098 -0.00124 -0.00171
F29 -0.00393 0.00357 -0.00368
F30 -0.00262 -0.00104 -0.00185
F31 -0.00295 0.00020 0.00303
F32 -0.00196 -0.00185 0.00077
Na1 0.03233 -0.00334 0.00007
Na2 0.00038 0.00018 0.00066
Sb1 -0.00246 0.00212 0.00046
Sb2 -0.00769 -0.00662 -0.00197

Na1 moved by 0.00550 0.01395 -0.00001
B1 -0.00125 0.00040 -0.00630
B2 -0.00111 -0.00263 -0.00417
B3 -0.00195 0.00435 -0.00025
B4 -0.00602 0.00056 0.00876
B5 0.01063 0.00844 -0.00116
B6 0.00043 -0.00045 -0.00309
B7 0.00098 0.00304 -0.00005
B8 0.00745 0.01329 0.00930
F1 0.00110 -0.00110 0.00071
F2 0.00053 0.00282 0.00034
F3 0.00008 -0.00095 -0.00154
F4 0.00081 -0.00155 -0.00065
F5 -0.00009 0.00147 -0.00033
F6 0.00108 -0.00123 0.00096
F7 0.00093 -0.00111 0.00069
F8 0.00176 0.00165 0.00101
F9 0.00058 -0.00031 0.00128
F10 0.00067 0.00075 -0.00201
F11 0.00371 -0.00082 0.00367
F12 0.00109 0.00607 -0.00052
F13 0.00017 -0.00051 -0.00069
F14 0.00129 -0.00110 0.00030
F15 -0.00261 0.00160 0.00334
F16 -0.00110 -0.00514 0.00246
F17 -0.00282 -0.00281 -0.00158
F18 0.00146 0.00358 -0.00150
F19 0.00083 0.00509 0.00223
F20 0.00012 0.00022 -0.00248
F21 -0.00331 -0.00157 0.00029
F22 -0.00219 -0.00014 -0.00080
F23 -0.00043 -0.00565 -0.00013
F24 -0.00310 -0.00020 0.00179
F25 0.00080 0.00051 -0.00043
F26 -0.00311 -0.00938 0.00427
F27 0.00107 0.00006 0.00045
F28 0.00234 -0.00450 -0.00505
F29 -0.00568 0.00145 -0.00574
F30 -0.00090 0.00312 0.00053
F31 -0.00183 0.00065 0.00169
F32 -0.00106 -0.00188 0.00025
Na1 -0.00981 -0.03323 -0.00654
Na2 0.00134 -0.00022 0.00093
Sb1 -0.00101 0.00312 0.00079
Sb2 0.00815 0.01424 -0.00104

Na1 moved by -0.00550 -0.01395 0.00001
B1 -0.00219 0.00103 0.00831
B2 0.00189 0.00006 0.00106
B3 0.00012 0.00104 -0.00144
B4 0.00519 0.00191 -0.00555
B5 -0.00869 -0.01381 0.00276
B6 -0.00228 0.00170 -0.00021
B7 0.00254 -0.00456 -0.00201
B8 -0.00571 -0.01441 -0.00593
F1 0.00018 -0.00042 -0.00090
F2 -0.00072 -0.00052 -0.00047
F3 -0.00134 0.00249 0.00173
F4 0.00026 -0.00012 0.00135
F5 0.00124 0.00405 -0.00312
F6 -0.00115 -0.00123 -0.00100
F7 0.00222 -0.00364 -0.00226
F8 -0.00178 -0.00276 0.00264
F9 -0.00297 -0.00162 -0.00076
F10 -0.00045 -0.00304 0.00220
F11 0.00343 -0.00441 0.00377
F12 0.00298 -0.00711 -0.00296
F13 -0.00155 0.00029 0.00003
F14 0.00019 0.00117 0.00006
F15 0.00062 0.00129 0.00046
F16 -0.00005 -0.00038 0.00100
F17 -0.00240 -0.00374 -0.00240
F18 0.00125 0.00412 -0.00270
F19 0.00447 0.00213 0.00220
F20 -0.00017 0.00090 -0.00097
F21 0.00590 0.00537 -0.00169
F22 0.00222 0.00261 0.00084
F23 -0.00106 0.00559 -0.00025
F24 0.00200 0.00186 -0.00244
F25 0.00083 0.00079 -0.00036
F26 0.00043 0.00167 -0.00008
F27 0.00033 0.00015 0.00021
F28 -0.00029 0.00157 0.00120
F29 -0.00147 0.00377 -0.00173
F30 -0.00225 0.00167 0.00107
F31 -0.00198 0.00022 0.00155
F32 -0.00140 -0.00177 0.00105
Na1 0.00854 0.03221 0.00603
Na2 0.00038 0.00123 -0.00049
Sb1 0.00015 -0.00160 0.00131
Sb2 -0.00743 -0.01577 -0.00111

Na1 moved by 0.00383 0.00312 0.01416
B1 -0.00398 -0.00139 0.01646
B2 0.00395 -0.01269 0.01452
B3 0.00165 0.00344 0.00676
B4 -0.00827 0.00486 0.00745
B5 -0.00189 -0.00268 -0.00271
B6 0.00884 -0.00683 0.00213
B7 0.00153 -0.00097 -0.00611
B8 0.00538 0.01068 0.00793
F1 -0.00007 0.00300 -0.00150
F2 0.00291 0.00455 0.00795
F3 0.00017 -0.00123 -0.00168
F4 0.00085 -0.00152 -0.00178
F5 0.00175 0.00553 -0.00506
F6 -0.00281 -0.00080 -0.00489
F7 0.00291 -0.00385 -0.00406
F8 -0.00132 -0.00168 0.00308
F9 0.00089 0.00002 0.00278
F10 0.00147 -0.00125 -0.00202
F11 0.00265 -0.00062 0.00469
F12 0.00083 0.00457 0.00155
F13 0.00142 -0.00090 0.00034
F14 0.00050 0.00025 -0.00096
F15 -0.00520 0.00457 0.00612
F16 -0.00095 -0.00323 0.00309
F17 -0.00415 -0.00291 -0.00353
F18 0.00002 0.00632 -0.00485
F19 0.00150 0.00398 0.00410
F20 0.00001 0.00037 0.00040
F21 0.00277 0.00264 0.00171
F22 0.00074 0.00096 0.00213
F23 -0.00040 -0.00054 0.00026
F24 0.00007 0.00114 -0.00116
F25 0.00090 0.00075 -0.00120
F26 -0.00219 -0.00766 0.00468
F27 -0.00404 0.00231 -0.00356
F28 0.00278 -0.00420 -0.00585
F29 -0.00521 0.00114 -0.00559
F30 -0.00079 0.00310 0.00361
F31 -0.00036 0.00166 -0.00312
F32 -0.00238 -0.00290 -0.00129
Na1 -0.00870 -0.01350 -0.04472
Na2 0.00064 0.00129 0.00281
Sb1 0.00079 -0.00113 0.00860
Sb2 0.00483 0.00537 -0.00751

Na1 moved by -0.00383 -0.00312 -0.01416
B1 0.00048 0.00276 -0.01436
B2 -0.00322 0.01031 -0.01782
B3 -0.00349 0.00191 -0.00837
B4 0.00750 -0.00244 -0.00420
B5 0.00366 -0.00275 0.00438
B6 -0.01057 0.00799 -0.00542
B7 0.00197 -0.00051 0.00400
B8 -0.00364 -0.01177 -0.00470
F1 0.00135 -0.00460 0.00129
F2 -0.00353 -0.00201 -0.00955
F3 -0.00144 0.00278 0.00186
F4 0.00023 -0.00014 0.00244
F5 -0.00058 0.00002 0.00160
F6 0.00274 -0.00165 0.00481
F7 0.00024 -0.00090 0.00248
F8 0.00110 0.00041 0.00090
F9 -0.00279 -0.00156 -0.00202
F10 -0.00126 -0.00101 0.00219
F11 0.00480 -0.00473 0.00292
F12 0.00325 -0.00570 -0.00499
F13 -0.00284 0.00070 -0.00103
F14 0.00098 -0.00017 0.00130
F15 0.00316 -0.00164 -0.00228
F16 -0.00021 -0.00230 0.00038
F17 -0.00108 -0.00363 -0.00046
F18 0.00268 0.00140 0.00065
F19 0.00379 0.00304 0.00016
F20 -0.00006 0.00074 -0.00383
F21 -0.00028 0.00103 -0.00302
F22 -0.00067 0.00150 -0.00206
F23 -0.00107 0.00049 -0.00065
F24 -0.00112 0.00052 0.00045
F25 0.00073 0.00055 0.00041
F26 -0.00051 -0.00008 -0.00046
F27 0.00548 -0.00212 0.00425
F28 -0.00075 0.00128 0.00203
F29 -0.00192 0.00405 -0.00184
F30 -0.00235 0.00168 -0.00199
F31 -0.00347 -0.00081 0.00641
F32 -0.00007 -0.00074 0.00258
Na1 0.00736 0.01261 0.04502
Na2 0.00108 -0.00027 -0.00239
Sb1 -0.00167 0.00266 -0.00649
Sb2 -0.00397 -0.00690 0.00543

Sb1 moved by 0.01500 0.00000 0.00000
B1 0.01576 0.02978 -0.00477
B2 0.06601 -0.01108 0.02388
B3 0.02110 -0.05139 0.00202
B4 -0.00281 0.01349 0.00103
B5 0.00988 -0.00255 -0.01693
B6 -0.02086 -0.02249 0.01884
B7 -0.00415 0.00153 0.00534
B8 0.02391 -0.01566 -0.02550
F1 -0.01150 -0.00493 -0.00919
F2 -0.00883 0.00855 -0.00984
F3 0.00174 -0.00544 -0.00161
F4 -0.00942 0.00718 0.00815
F5 -0.00206 -0.01497 0.00189
F6 -0.01394 0.00276 -0.00913
F7 0.00228 -0.01079 -0.00186
F8 -0.00272 -0.00429 0.00518
F9 -0.00073 -0.00033 0.00073
F10 -0.00052 -0.00665 0.00379
F11 0.00204 0.00326 -0.00155
F12 0.00233 -0.00167 -0.00230
F13 -0.00032 -0.00189 -0.00045
F14 0.00455 0.03029 -0.00177
F15 0.00669 -0.00083 -0.00479
F16 0.00095 -0.00277 -0.00003
F17 0.00370 0.00150 -0.00121
F18 0.02007 0.01990 -0.00884
F19 0.00267 0.00973 0.00966
F20 0.00088 -0.00069 -0.00675
F21 -0.00274 0.00026 0.00176
F22 0.00067 0.00095 0.00397
F23 -0.00348 0.00201 0.00386
F24 0.00460 0.00329 0.00397
F25 0.16155 0.16667 0.02412
F26 -0.00478 -0.00657 0.01003
F27 0.02386 -0.04579 0.00882
F28 0.00308 -0.00117 0.00104
F29 -0.01033 0.00686 -0.00170
F30 0.00118 0.00032 -0.00143
F31 -0.02170 0.00259 0.00737
F32 0.00077 0.00977 0.00040
Na1 0.00119 -0.00191 0.00085
Na2 0.00901 0.00565 0.00153
Sb1 -0.27178 -0.11589 -0.03391
Sb2 0.00220 0.00343 -0.00470

Sb1 moved by -0.01500 0.00000 0.00000
B1 -0.01921 -0.02785 0.00663
B2 -0.06545 0.00802 -0.02683
B3 -0.02309 0.05762 -0.00364
B4 0.00206 -0.01111 0.00214
B5 -0.00761 -0.00300 0.01841
B6 0.01919 0.02365 -0.02205
B7 0.00756 -0.00294 -0.00742
B8 -0.02258 0.01463 0.02892
F1 0.01278 0.00349 0.00890
F2 0.00872 -0.00622 0.00967
F3 -0.00299 0.00707 0.00184
F4 0.01059 -0.00894 -0.00761
F5 0.00354 0.02032 -0.00538
F6 0.01390 -0.00533 0.00912
F7 0.00092 0.00588 0.00025
F8 0.00275 0.00312 -0.00159
F9 -0.00090 -0.00098 0.00006
F10 0.00071 0.00439 -0.00361
F11 0.00507 -0.00845 0.00897
F12 0.00147 0.00082 -0.00096
F13 -0.00108 0.00168 -0.00022
F14 -0.00418 -0.03039 0.00235
F15 -0.00871 0.00374 0.00860
F16 -0.00210 -0.00277 0.00349
F17 -0.00895 -0.00803 -0.00282
F18 -0.01777 -0.01210 0.00421
F19 0.00259 -0.00324 -0.00573
F20 -0.00093 0.00180 0.00331
F21 0.00509 0.00337 -0.00306
F22 -0.00059 0.00152 -0.00381
F23 0.00192 -0.00199 -0.00426
F24 -0.00600 -0.00159 -0.00431
F25 -0.16608 -0.17602 -0.02653
F26 0.00216 -0.00110 -0.00591
F27 -0.02004 0.04300 -0.00656
F28 -0.00061 -0.00217 -0.00556
F29 0.00331 -0.00169 -0.00569
F30 -0.00431 0.00442 0.00302
F31 0.01801 -0.00160 -0.00422
F32 -0.00335 -0.01356 0.00090
Na1 -0.00290 0.00095 -0.00127
Na2 -0.00725 -0.00469 -0.00113
Sb1 0.27571 0.13123 0.03662
Sb2 -0.00138 -0.00492 0.00276

Sb1 moved by 0.00550 0.01395 -0.00001
B1 0.00595 0.03343 -0.00721
B2 -0.02176 -0.02184 -0.02206
B3 -0.01193 0.01080 0.00355
B4 -0.00023 0.03301 0.00507
B5 0.00798 -0.01085 -0.00749
B6 -0.00601 0.00257 -0.02163
B7 0.00015 -0.00324 0.00719
B8 -0.00918 0.00386 0.01620
F1 -0.00045 0.01330 0.00298
F2 0.00339 -0.00046 0.00570
F3 -0.00076 -0.01427 -0.00632
F4 0.00282 -0.00289 -0.00316
F5 -0.00546 -0.01257 0.00392
F6 -0.00162 -0.00479 -0.00016
F7 0.00242 -0.01566 -0.00276
F8 -0.00126 -0.00520 0.00663
F9 -0.00129 -0.00132 0.00080
F10 -0.00134 -0.01328 0.00589
F11 0.00629 -0.00465 0.00730
F12 0.00334 -0.00489 -0.00316
F13 -0.00390 -0.00377 -0.00184
F14 0.01509 0.00013 -0.00284
F15 -0.00376 0.00446 0.00712
F16 0.00046 0.00038 -0.00062
F17 0.00038 -0.00572 0.00480
F18 0.01094 0.00679 0.01143
F19 0.00269 0.00231 0.00007
F20 -0.00043 -0.00041 -0.00824
F21 0.00029 0.00263 0.00097
F22 -0.00061 0.00165 0.00105
F23 -0.00307 0.00539 -0.00045
F24 0.00204 0.01434 -0.00680
F25 0.21140 0.26436 0.03420
F26 0.00137 0.00021 -0.00392
F27 -0.01187 0.06813 -0.00984
F28 0.00173 0.01742 0.01021
F29 -0.00144 0.00112 -0.00544
F30 -0.00077 0.00169 -0.00019
F31 -0.00026 0.00339 0.00396
F32 0.00293 -0.00543 -0.00042
Na1 -0.00138 0.00187 -0.00197
Na2 0.00919 0.01530 0.00243
Sb1 -0.20707 -0.37373 -0.02653
Sb2 0.00504 -0.00358 0.00162

Sb1 moved by -0.00550 -0.01395 0.00001
B1 -0.00904 -0.03181 0.00903
B2 0.02215 0.01931 0.01871
B3 0.01009 -0.00592 -0.00511
B4 -0.00056 -0.03024 -0.00156
B5 -0.00586 0.00537 0.00887
B6 0.00391 -0.00192 0.01835
B7 0.00326 0.00185 -0.00936
B8 0.01059 -0.00481 -0.01264
F1 0.00174 -0.01475 -0.00317
F2 -0.00352 0.00269 -0.00580
F3 -0.00049 0.01563 0.00640
F4 -0.00180 0.00132 0.00384
F5 0.00653 0.01796 -0.00729
F6 0.00139 0.00238 0.00002
F7 0.00064 0.01095 0.00125
F8 0.00124 0.00407 -0.00303
F9 -0.00034 0.00003 -0.00001
F10 0.00159 0.01099 -0.00577
F11 0.00086 -0.00047 0.00009
F12 0.00054 0.00398 -0.00021
F13 0.00236 0.00359 0.00107
F14 -0.01364 0.00036 0.00318
F15 0.00177 -0.00149 -0.00333
F16 -0.00161 -0.00593 0.00409
F17 -0.00547 -0.00071 -0.00863
F18 -0.00809 0.00133 -0.01578
F19 0.00255 0.00415 0.00384
F20 0.00040 0.00150 0.00487
F21 0.00209 0.00097 -0.00225
F22 0.00072 0.00081 -0.00085
F23 0.00154 -0.00538 0.00011
F24 -0.00334 -0.01263 0.00663
F25 -0.22897 -0.28299 -0.03855
F26 -0.00401 -0.00788 0.00801
F27 0.01488 -0.06881 0.01124
F28 0.00076 -0.02055 -0.01460
F29 -0.00559 0.00402 -0.00199
F30 -0.00236 0.00306 0.00180
F31 -0.00344 -0.00253 -0.00072
F32 -0.00526 0.00187 0.00169
Na1 -0.00033 -0.00281 0.00156
Na2 -0.00760 -0.01424 -0.00205
Sb1 0.22377 0.39579 0.03166
Sb2 -0.00404 0.00195 -0.00357

Sb1 moved by 0.00383 0.00312 0.01416
B1 -0.00257 0.00586 -0.00591
B2 0.03796 -0.01536 -0.00047
B3 -0.00605 0.00639 -0.01502
B4 0.00003 0.02208 0.01093
B5 -0.03939 0.01051 0.05319
B6 -0.01618 -0.03880 0.03351
B7 0.01061 0.00384 0.02596
B8 -0.04294 0.02653 0.04782
F1 -0.00949 0.00115 -0.00273
F2 -0.00390 0.00566 -0.00364
F3 -0.00044 -0.00993 -0.00198
F4 0.00068 -0.00055 0.00037
F5 -0.00175 -0.00039 0.00389
F6 0.00248 -0.00235 0.00642
F7 0.00190 -0.00521 0.00117
F8 -0.00018 -0.00132 0.00379
F9 -0.00020 -0.00072 -0.00229
F10 -0.00010 -0.00648 0.00364
F11 -0.00046 0.00636 -0.00641
F12 0.00344 -0.00355 -0.00643
F13 -0.00622 0.00014 -0.00530
F14 0.00484 -0.00257 0.00765
F15 0.00887 -0.00188 -0.01605
F16 -0.00235 -0.00377 -0.00501
F17 0.00271 0.00528 -0.00064
F18 0.01815 0.02814 -0.00158
F19 0.00291 -0.00580 -0.01105
F20 -0.00132 -0.00119 -0.01376
F21 0.01241 0.00522 -0.00835
F22 -0.00588 0.00072 -0.01925
F23 0.00983 -0.01051 -0.00720
F24 0.02354 -0.00996 -0.01609
F25 0.10144 0.11789 0.03491
F26 0.00523 0.00208 -0.01567
F27 0.00998 -0.01803 0.01853
F28 0.01467 0.00728 0.01502
F29 0.00860 -0.00475 -0.00369
F30 -0.00250 0.00058 -0.00577
F31 -0.01376 0.00280 0.01116
F32 0.00078 -0.00223 0.00442
Na1 -0.00007 -0.00070 0.00708
Na2 0.00501 0.00440 -0.00565
Sb1 -0.12858 -0.12026 -0.13845
Sb2 -0.00171 0.00341 0.02896

Sb1 moved by -0.00383 -0.00312 -0.01416
B1 -0.00094 -0.00464 0.00818
B2 -0.03755 0.01242 -0.00329
B3 0.00435 -0.00136 0.01333
B4 -0.00084 -0.01930 -0.00779
B5 0.04079 -0.01584 -0.05113
B6 0.01457 0.04050 -0.03695
B7 -0.00714 -0.00533 -0.02796
B8 0.04484 -0.02788 -0.04467
F1 0.01069 -0.00248 0.00269
F2 0.00378 -0.00339 0.00363
F3 -0.00075 0.01148 0.00233
F4 0.00029 -0.00106 0.00044
F5 0.00298 0.00606 -0.00740
F6 -0.00256 -0.00006 -0.00654
F7 0.00124 0.00049 -0.00277
F8 0.00024 0.00024 -0.00042
F9 -0.00144 -0.00061 0.00309
F10 0.00032 0.00408 -0.00335
F11 0.00761 -0.01163 0.01386
F12 0.00039 0.00265 0.00318
F13 0.00479 -0.00037 0.00464
F14 -0.00344 0.00287 -0.00728
F15 -0.01095 0.00476 0.01996
F16 0.00119 -0.00175 0.00846
F17 -0.00805 -0.01191 -0.00349
F18 -0.01641 -0.02039 -0.00380
F19 0.00232 0.01233 0.01500
F20 0.00131 0.00234 0.01029
F21 -0.00983 -0.00153 0.00703
F22 0.00597 0.00174 0.01928
F23 -0.01121 0.01036 0.00679
F24 -0.02472 0.01125 0.01648
F25 -0.10227 -0.11957 -0.03424
F26 -0.00793 -0.00978 0.01986
F27 -0.00774 0.01763 -0.01768
F28 -0.01112 -0.01204 -0.02171
F29 -0.01580 0.01001 -0.00379
F30 -0.00067 0.00421 0.00734
F31 0.01002 -0.00191 -0.00785
F32 -0.00322 -0.00135 -0.00310
Na1 -0.00166 -0.00029 -0.00750
Na2 -0.00328 -0.00337 0.00616
Sb1 0.12918 0.12727 0.14192
Sb2 0.00266 -0.00489 -0.03121
```

### The modes' shifts

Each relaxed mode's eigenvector was applied to the two cells' dynamical matrices, which gives its frequency in each to first order and keeps the modes paired. The bulk modulus from the two cells is 0.5695/0.02400 = 23.7 GPa. For the highest mode the slope is (1322.47 − 1319.78)/0.5695 = 4.73 cm⁻¹ per GPa, and its Grüneisen parameter, the modulus times the slope over the frequency, is 23.7 × 4.73/1321.3 = 0.09. An error bar is half the difference between the slopes from squeezing and from stretching, so it holds both the noise and the curvature.

| cm⁻¹ | Symmetry | Squeezed | Stretched | Slope (cm⁻¹ per GPa) | Grüneisen parameter | Kinetic energy and motion |
| --- | --- | --- | --- | --- | --- | --- |
| 31.10 | Ag | 31.69 | 31.30 | 0.69 ± 1.39 | 0.53 | F 86% |
| 46.74 | Ag | 47.81 | 46.31 | 2.63 ± 1.10 | 1.33 | F 82% |
| 50.91 | Au | 52.68 | 49.65 | 5.32 ± 0.88 | 2.48 | F 84% |
| 52.14 | Ag | 54.36 | 50.86 | 6.15 ± 1.64 | 2.80 | F 70%, Sb 25% |
| 55.50 | Au | 57.17 | 54.58 | 4.55 ± 1.30 | 1.94 | F 82% |
| 56.39 | Au | 58.55 | 55.00 | 6.23 ± 1.34 | 2.62 | F 95% |
| 61.03 | Au | 62.84 | 59.74 | 5.44 ± 0.87 | 2.12 | F 92% |
| 61.68 | Ag | 63.49 | 60.43 | 5.38 ± 0.93 | 2.07 | F 83% |
| 64.19 | Ag | 65.89 | 62.99 | 5.09 ± 0.83 | 1.88 | F 76%, Sb 21% |
| 65.64 | Ag | 67.99 | 63.71 | 7.51 ± 0.69 | 2.71 | F 86% |
| 69.66 | Au | 71.57 | 68.26 | 5.82 ± 0.84 | 1.98 | F 82% |
| 71.96 | Ag | 74.07 | 70.10 | 6.97 ± 0.40 | 2.30 | F 80% |
| 75.12 | Ag | 77.43 | 73.11 | 7.57 ± 0.47 | 2.39 | F 69%, Sb 22% |
| 79.17 | Au | 80.90 | 77.78 | 5.48 ± 0.55 | 1.64 | F 79%, Sb 16% |
| 80.96 | Ag | 83.25 | 79.06 | 7.35 ± 0.63 | 2.16 | F 67%, Sb 26% |
| 83.73 | Ag | 86.35 | 81.54 | 8.44 ± 0.70 | 2.39 | F 86% |
| 83.92 | Au | 86.07 | 81.98 | 7.19 ± 0.34 | 2.03 | F 79% |
| 85.70 | Au | 87.90 | 83.85 | 7.11 ± 0.59 | 1.97 | F 87% |
| 88.02 | Ag | 91.37 | 85.11 | 11.00 ± 0.69 | 2.96 | F 82% |
| 92.19 | Au | 94.57 | 90.50 | 7.15 ± 1.18 | 1.84 | F 91% |
| 94.27 | Ag | 97.59 | 91.17 | 11.26 ± 0.31 | 2.83 | F 68%, Sb 24% |
| 95.77 | Au | 97.34 | 94.41 | 5.16 ± 0.34 | 1.28 | F 81% |
| 97.54 | Au | 100.40 | 95.01 | 9.47 ± 0.53 | 2.30 | F 87% |
| 98.07 | Ag | 100.89 | 95.60 | 9.28 ± 0.56 | 2.24 | F 89% |
| 101.50 | Ag | 103.99 | 99.43 | 8.00 ± 0.68 | 1.87 | F 81% |
| 104.07 | Au | 107.32 | 101.07 | 10.98 ± 0.37 | 2.50 | F 79% |
| 111.21 | Ag | 113.30 | 109.30 | 7.02 ± 0.27 | 1.50 | F 80% |
| 112.20 | Au | 114.48 | 110.18 | 7.56 ± 0.40 | 1.60 | F 67%, Sb 21% |
| 113.16 | Au | 116.23 | 110.40 | 10.23 ± 0.47 | 2.14 | F 91% |
| 114.06 | Ag | 116.71 | 111.73 | 8.75 ± 0.54 | 1.82 | F 87% |
| 120.09 | Ag | 122.51 | 117.86 | 8.15 ± 0.27 | 1.61 | F 87% |
| 122.83 | Au | 124.82 | 121.17 | 6.40 ± 0.55 | 1.24 | F 85% |
| 128.63 | Ag | 131.07 | 126.41 | 8.19 ± 0.32 | 1.51 | F 76% |
| 132.00 | Au | 134.57 | 129.69 | 8.56 ± 0.41 | 1.54 | F 86% |
| 135.12 | Ag | 138.62 | 131.83 | 11.93 ± 0.30 | 2.10 | F 85% |
| 138.01 | Au | 139.12 | 137.11 | 3.54 ± 0.34 | 0.61 | F 80% |
| 141.83 | Ag | 143.77 | 140.06 | 6.52 ± 0.27 | 1.09 | F 77% |
| 142.60 | Au | 145.21 | 140.15 | 8.89 ± 0.22 | 1.48 | F 73% |
| 150.67 | Ag | 153.50 | 148.02 | 9.62 ± 0.23 | 1.51 | F 89% |
| 155.30 | Au | 157.47 | 153.26 | 7.39 ± 0.18 | 1.13 | F 83% |
| 157.94 | Ag | 160.75 | 155.33 | 9.52 ± 0.28 | 1.43 | F 66%, Na 25% |
| 163.81 | Au | 168.95 | 158.99 | 17.50 ± 0.45 | 2.54 | Na 57%, F 34% |
| 165.47 | Ag | 170.59 | 160.68 | 17.40 ± 0.43 | 2.49 | Na 63%, F 25% |
| 173.43 | Ag | 176.37 | 170.64 | 10.07 ± 0.21 | 1.38 | F 73% |
| 174.90 | Au | 178.83 | 171.05 | 13.65 ± 0.03 | 1.85 | Na 58%, F 38% |
| 179.77 | Au | 182.40 | 177.31 | 8.94 ± 0.24 | 1.18 | F 68%, Na 23% |
| 185.91 | Ag | 189.34 | 182.56 | 11.91 ± 0.06 | 1.52 | F 59%, Na 36% |
| 192.27 | Au | 195.12 | 189.56 | 9.78 ± 0.18 | 1.21 | F 82% |
| 196.06 | Ag | 200.52 | 191.74 | 15.41 ± 0.13 | 1.86 | F 58%, Na 38% |
| 203.40 | Au | 208.78 | 198.14 | 18.68 ± 0.08 | 2.18 | Na 72%, F 25% |
| 207.11 | Ag | 210.92 | 203.45 | 13.13 ± 0.18 | 1.50 | F 63%, Na 30% |
| 211.86 | Au | 213.77 | 210.05 | 6.53 ± 0.15 | 0.73 | F 92% |
| 212.40 | Ag | 215.05 | 209.88 | 9.08 ± 0.18 | 1.01 | F 83% |
| 221.29 | Au | 224.19 | 218.47 | 10.05 ± 0.05 | 1.08 | F 80% |
| 240.01 | Au | 241.92 | 238.15 | 6.62 ± 0.06 | 0.65 | F 83% |
| 242.03 | Ag | 244.72 | 239.41 | 9.32 ± 0.05 | 0.91 | F 78% |
| 250.55 | Ag | 252.69 | 248.49 | 7.37 ± 0.10 | 0.70 | F 82% |
| 267.61 | Au | 268.74 | 266.56 | 3.82 ± 0.11 | 0.34 | F 96% |
| 275.68 | Ag | 277.12 | 274.33 | 4.89 ± 0.12 | 0.42 | F 95% |
| 278.83 | Ag | 280.42 | 277.31 | 5.46 ± 0.08 | 0.46 | F 97% |
| 280.51 | Au | 282.03 | 279.06 | 5.21 ± 0.08 | 0.44 | F 94% |
| 330.66 | Au | 331.62 | 329.71 | 3.34 ± 0.02 | 0.24 | F 99% |
| 337.66 | Ag | 339.12 | 336.24 | 5.05 ± 0.06 | 0.35 | F 98% |
| 340.15 | Ag | 341.07 | 339.30 | 3.12 ± 0.11 | 0.22 | F 99% |
| 341.64 | Au | 343.01 | 340.32 | 4.73 ± 0.06 | 0.33 | F 99% |
| 354.44 | Au | 355.60 | 353.30 | 4.04 ± 0.04 | 0.27 | F 100% |
| 354.97 | Au | 356.36 | 353.65 | 4.75 ± 0.07 | 0.32 | F 100% |
| 359.05 | Ag | 360.50 | 357.67 | 4.96 ± 0.07 | 0.33 | F 99% |
| 361.80 | Ag | 363.07 | 360.56 | 4.40 ± 0.03 | 0.29 | F 100% |
| 385.57 | Au | 387.34 | 383.84 | 6.15 ± 0.05 | 0.38 | F 93% |
| 388.08 | Ag | 389.66 | 386.57 | 5.43 ± 0.08 | 0.33 | F 95% |
| 396.73 | Au | 398.56 | 394.94 | 6.35 ± 0.04 | 0.38 | F 94% |
| 400.93 | Ag | 403.05 | 398.87 | 7.35 ± 0.04 | 0.43 | F 96% |
| 447.38 | Au | 452.28 | 442.48 | 17.22 ± 0.14 | 0.91 | F 89%; stretches B–F |
| 453.87 | Ag | 458.67 | 449.07 | 16.84 ± 0.12 | 0.88 | F 92%; stretches B–F |
| 464.82 | Au | 466.37 | 463.34 | 5.32 ± 0.10 | 0.27 | F 82%, B 18% |
| 465.12 | Ag | 466.14 | 464.17 | 3.45 ± 0.10 | 0.18 | F 85% |
| 477.76 | Au | 478.62 | 476.95 | 2.93 ± 0.06 | 0.15 | F 85% |
| 480.64 | Ag | 481.40 | 479.91 | 2.62 ± 0.02 | 0.13 | F 89% |
| 493.59 | Au | 495.38 | 491.85 | 6.21 ± 0.04 | 0.30 | F 73%, B 27% |
| 497.33 | Au | 498.16 | 496.52 | 2.89 ± 0.03 | 0.14 | F 90% |
| 497.52 | Ag | 499.07 | 496.00 | 5.38 ± 0.01 | 0.26 | F 82%, B 18% |
| 499.18 | Ag | 500.75 | 497.65 | 5.43 ± 0.02 | 0.26 | F 81%, B 19% |
| 500.91 | Ag | 501.82 | 499.99 | 3.22 ± 0.02 | 0.15 | F 92% |
| 502.66 | Au | 503.55 | 501.77 | 3.11 ± 0.02 | 0.15 | F 88% |
| 509.90 | Au | 510.97 | 508.84 | 3.74 ± 0.03 | 0.17 | F 90% |
| 510.28 | Ag | 511.45 | 509.11 | 4.11 ± 0.02 | 0.19 | F 91% |
| 512.12 | Au | 513.59 | 510.66 | 5.15 ± 0.03 | 0.24 | F 90% |
| 514.74 | Ag | 516.43 | 513.05 | 5.94 ± 0.05 | 0.27 | F 89% |
| 518.16 | Au | 519.75 | 516.58 | 5.57 ± 0.03 | 0.26 | F 91% |
| 520.02 | Ag | 521.67 | 518.41 | 5.72 ± 0.03 | 0.26 | F 90% |
| 536.99 | Ag | 538.80 | 535.08 | 6.53 ± 0.23 | 0.29 | F 93% |
| 539.62 | Au | 541.34 | 537.85 | 6.14 ± 0.15 | 0.27 | F 94% |
| 541.53 | Ag | 543.02 | 540.06 | 5.20 ± 0.01 | 0.23 | F 91% |
| 542.89 | Au | 544.17 | 541.60 | 4.52 ± 0.05 | 0.20 | F 91% |
| 565.12 | Au | 565.82 | 564.43 | 2.44 ± 0.03 | 0.10 | F 78%, B 22% |
| 575.84 | Ag | 576.51 | 575.23 | 2.24 ± 0.10 | 0.09 | F 68%, B 31% |
| 628.06 | Au | 629.50 | 626.67 | 4.97 ± 0.06 | 0.19 | B 51%, F 47% |
| 637.11 | Ag | 638.88 | 635.40 | 6.12 ± 0.08 | 0.23 | B 53%, F 46% |
| 664.18 | Ag | 667.36 | 661.08 | 11.03 ± 0.09 | 0.39 | F 86% |
| 664.76 | Au | 668.01 | 661.61 | 11.25 ± 0.10 | 0.40 | F 85% |
| 724.19 | Ag | 727.29 | 720.98 | 11.09 ± 0.29 | 0.36 | F 67%, B 33%; stretches B–F |
| 725.81 | Au | 728.85 | 722.62 | 10.92 ± 0.34 | 0.36 | F 71%, B 28%; stretches B–F |
| 740.94 | Au | 741.79 | 739.99 | 3.16 ± 0.21 | 0.10 | F 86% |
| 746.97 | Ag | 747.88 | 745.96 | 3.37 ± 0.22 | 0.11 | F 88% |
| 826.92 | Au | 828.02 | 825.65 | 4.16 ± 0.35 | 0.12 | F 88% |
| 829.83 | Ag | 830.84 | 828.65 | 3.84 ± 0.34 | 0.11 | F 88% |
| 860.46 | Au | 861.83 | 858.90 | 5.13 ± 0.38 | 0.14 | F 73%, B 27%; stretches B–F |
| 864.38 | Ag | 866.73 | 861.75 | 8.75 ± 0.56 | 0.24 | F 60%, B 40%; stretches B–F |
| 876.94 | Ag | 879.18 | 874.47 | 8.27 ± 0.45 | 0.22 | F 60%, B 40%; stretches B–F |
| 888.58 | Au | 890.79 | 886.07 | 8.29 ± 0.61 | 0.22 | B 53%, F 46%; stretches B–F |
| 972.37 | Au | 973.69 | 970.94 | 4.82 ± 0.26 | 0.12 | B 69%, F 31%; stretches B–F |
| 977.55 | Ag | 979.37 | 975.61 | 6.60 ± 0.24 | 0.16 | B 71%, F 29%; stretches B–F |
| 1050.21 | Ag | 1052.52 | 1047.76 | 8.36 ± 0.30 | 0.19 | B 80%, F 20%; stretches B–F |
| 1057.59 | Au | 1059.04 | 1055.77 | 5.74 ± 0.70 | 0.13 | B 77%, F 23%; stretches B–F |
| 1081.22 | Ag | 1080.88 | 1081.03 | -0.26 ± 0.94 | -0.01 | B 76%, F 24%; stretches B–F |
| 1081.48 | Au | 1082.51 | 1080.11 | 4.22 ± 0.62 | 0.09 | B 78%, F 21%; stretches B–F |
| 1177.39 | Au | 1177.41 | 1177.12 | 0.51 ± 0.43 | 0.01 | B 76%, F 24%; stretches B–F |
| 1184.48 | Ag | 1185.25 | 1183.48 | 3.10 ± 0.45 | 0.06 | B 76%, F 24%; stretches B–F |
| 1186.79 | Au | 1186.48 | 1186.61 | -0.23 ± 0.88 | 0.00 | B 77%, F 23%; stretches B–F |
| 1202.34 | Ag | 1202.43 | 1201.53 | 1.59 ± 1.26 | 0.03 | B 77%, F 23%; stretches B–F |
| 1221.23 | Au | 1221.87 | 1220.00 | 3.30 ± 1.06 | 0.06 | B 77%, F 23%; stretches B–F |
| 1231.75 | Ag | 1231.70 | 1231.32 | 0.67 ± 0.84 | 0.01 | B 77%, F 23%; stretches B–F |
| 1239.02 | Au | 1237.87 | 1239.82 | -3.43 ± 0.61 | -0.07 | B 77%, F 23%; stretches B–F |
| 1242.23 | Ag | 1242.64 | 1241.50 | 2.00 ± 0.61 | 0.04 | B 77%, F 23%; stretches B–F |
| 1272.24 | Au | 1273.65 | 1270.54 | 5.46 ± 0.58 | 0.10 | B 77%, F 23%; stretches B–F |
| 1282.83 | Ag | 1283.58 | 1281.84 | 3.05 ± 0.44 | 0.06 | B 77%, F 22%; stretches B–F |
| 1292.40 | Ag | 1293.42 | 1291.03 | 4.20 ± 0.64 | 0.08 | B 77%, F 23%; stretches B–F |
| 1321.31 | Au | 1322.47 | 1319.78 | 4.73 ± 0.70 | 0.09 | B 77%, F 23%; stretches B–F |

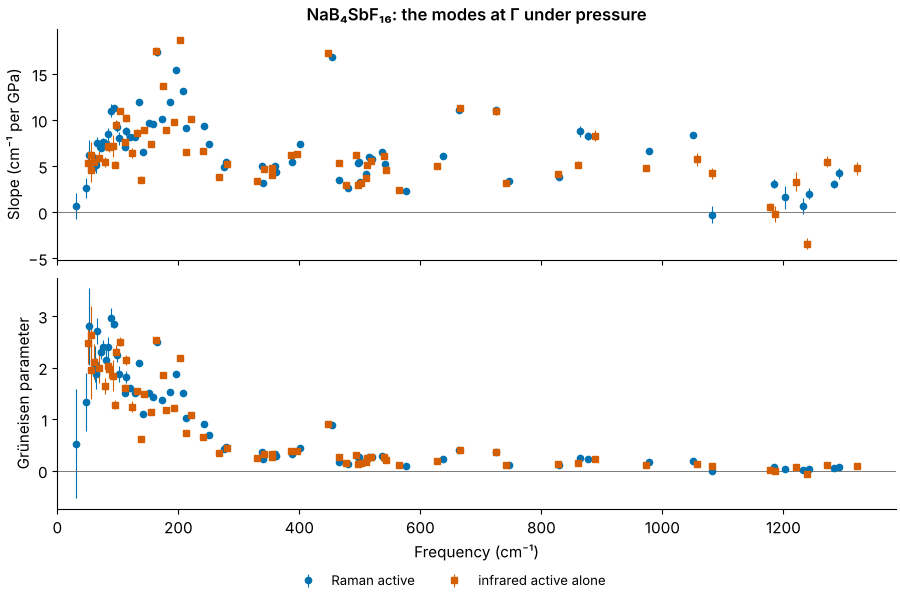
The slope with pressure (top) and the Grüneisen parameter (bottom) of each mode at Γ of polymorph S81 of NaB4SbF16. An error bar is half the difference between the slopes from squeezing and from stretching.

The error bars are numerical, and rounded up. They leave out the functional's own error, which is usually the larger, and all effects of temperature.

```
Our DFT code, r²SCAN+rVV10, the forces in the squeezed cell: 44 atoms (P-1 at rest), 4×3×3 k-points, 500 eV, 3 s (median of 133 runs) on one NVIDIA GB200 GPU
Our DFT code, r²SCAN+rVV10, the forces in the stretched cell: 44 atoms (P-1 at rest), 4×3×3 k-points, 500 eV, 3 s (median of 133 runs) on one NVIDIA GB200 GPU
```

## Thermal expansion and heat capacity of polymorph S81

The phonons here are calculated in the learned interatomic potential that was used for the structure search.

A harmonic crystal doesn't expand. A real one does because its frequencies change with strain, so that straining it can lower the phonons' free energy at the cost of some elastic energy. Two routes are taken. The first expands to first order about the static structure, which gives every direction. The second finds the least of the free energy over several volumes, which also gives the bulk modulus against temperature, but it keeps the static shape of the cell at each volume. Neither includes the change of frequency that the phonons' own amplitudes bring.

### Polymorph S81

The structure (P-1, 44 atoms) was taken from DFT and relaxed again in the learned potential, since phonons need a structure at rest in the forces that are used. Its volume went from 12.117 to 12.477 Å³ per atom, a change of 3.0%, and the furthest that an atom moved within the cell was 0.169 Å. The conventional cell is then a = 7.659, b = 8.288 and c = 9.827 Å, with α = 73.8°, β = 75.2° and γ = 68.5°.

The force constants come from moving each of the 44 atoms of the primitive cell by ±0.02 Å along three axes, in a supercell of 3300 atoms whose shortest repeat is 36.9 Å. On a mesh of 8×8×6 wave vectors, which avoids Γ, the frequencies reach 40.74 THz and average 13.04 THz. The lowest is 0.08 THz, so none on this mesh is imaginary.

The softest interpolated modes were calculated again in supercells that hold their wave vectors, which are given in the conventional cell's reciprocal axes.

| q | Atoms in the supercell | Lowest mode as interpolated (THz) | Calculated directly (THz) |
| --- | --- | --- | --- |
| (−2/13, −2/13, −1/13) | 572 | 0.08i | 0.40 |

The mesh's modes are spread as follows, per atom of the crystal. Each mode is divided among the elements by their shares of its kinetic energy.

| Frequency (THz) | All | B | F | Na | Sb |
| --- | --- | --- | --- | --- | --- |
| 0.00 to 1.36 | 0.1377 | 0.0076 | 0.1032 | 0.0027 | 0.0241 |
| 1.36 to 2.72 | 0.4393 | 0.0246 | 0.3618 | 0.0099 | 0.0429 |
| 2.72 to 4.07 | 0.3298 | 0.0181 | 0.2647 | 0.0200 | 0.0270 |
| 4.07 to 5.43 | 0.2224 | 0.0067 | 0.1304 | 0.0683 | 0.0171 |
| 5.43 to 6.79 | 0.1428 | 0.0036 | 0.1000 | 0.0318 | 0.0073 |
| 6.79 to 8.15 | 0.0917 | 0.0064 | 0.0756 | 0.0022 | 0.0076 |
| 8.15 to 9.51 | 0.0909 | 0.0030 | 0.0873 | 0.0002 | 0.0004 |
| 9.51 to 10.86 | 0.1424 | 0.0005 | 0.1414 | 0.0002 | 0.0003 |
| 10.86 to 12.22 | 0.1264 | 0.0026 | 0.1221 | 0.0001 | 0.0016 |
| 12.22 to 13.58 | 0.0379 | 0.0045 | 0.0331 | 0.0001 | 0.0002 |
| 13.58 to 14.94 | 0.1024 | 0.0122 | 0.0900 | 0.0001 | 0.0001 |
| 14.94 to 16.30 | 0.2754 | 0.0337 | 0.2412 | 0.0004 | 0.0002 |
| 16.30 to 17.65 | 0.1270 | 0.0193 | 0.1072 | 0.0001 | 0.0004 |
| 17.65 to 19.01 | 0.0066 | 0.0029 | 0.0037 | 0.0000 | 0.0001 |
| 19.01 to 20.37 | 0.0642 | 0.0232 | 0.0379 | 0.0001 | 0.0030 |
| 20.37 to 21.73 | 0.0451 | 0.0079 | 0.0338 | 0.0000 | 0.0034 |
| 21.73 to 23.09 | 0.0726 | 0.0141 | 0.0582 | 0.0000 | 0.0002 |
| 24.44 to 25.80 | 0.0455 | 0.0052 | 0.0402 | 0.0000 | 0.0000 |
| 25.80 to 27.16 | 0.0721 | 0.0256 | 0.0462 | 0.0000 | 0.0003 |
| 27.16 to 28.52 | 0.0188 | 0.0108 | 0.0080 | 0.0000 | 0.0000 |
| 28.52 to 29.88 | 0.0343 | 0.0239 | 0.0104 | 0.0000 | 0.0000 |
| 29.88 to 31.23 | 0.0111 | 0.0077 | 0.0034 | 0.0000 | 0.0000 |
| 32.59 to 33.95 | 0.0742 | 0.0581 | 0.0160 | 0.0000 | 0.0001 |
| 33.95 to 35.31 | 0.0167 | 0.0130 | 0.0037 | 0.0000 | 0.0000 |
| 35.31 to 36.67 | 0.0491 | 0.0377 | 0.0114 | 0.0000 | 0.0000 |
| 36.67 to 38.02 | 0.1039 | 0.0804 | 0.0235 | 0.0000 | 0.0000 |
| 38.02 to 39.38 | 0.0807 | 0.0623 | 0.0184 | 0.0000 | 0.0000 |
| 39.38 to 40.74 | 0.0389 | 0.0300 | 0.0090 | 0.0000 | 0.0000 |

#### Heat capacity and entropy

With x = hν/kT, a mode adds k·x²eˣ/(eˣ − 1)² to the heat capacity, k[x/(eˣ − 1) − ln(1 − e⁻ˣ)] to the entropy, and hν/2 + kT ln(1 − e⁻ˣ) to the free energy. These are averaged over the mesh, and given per atom. The mean square frequency is 300.86 THz², which corresponds to a Debye temperature of (h/k)·√(5⟨ν²⟩/3) = 1075 K.

| T (K) | Free energy (meV) | Energy (meV) | Entropy (k) | Cv (k) | Cv (J/(g K)) |
| --- | --- | --- | --- | --- | --- |
| 0 | 80.90 | 80.90 | 0.0000 | 0.0000 | 0.0000 |
| 30 | 80.76 | 81.22 | 0.1796 | 0.3598 | 0.1338 |
| 40 | 80.55 | 81.60 | 0.3064 | 0.5255 | 0.1954 |
| 50 | 80.23 | 82.12 | 0.4393 | 0.6679 | 0.2483 |
| 75 | 78.93 | 83.87 | 0.7653 | 0.9421 | 0.3503 |
| 100 | 76.95 | 86.13 | 1.0656 | 1.1486 | 0.4271 |
| 125 | 74.35 | 88.80 | 1.3410 | 1.3223 | 0.4916 |
| 150 | 71.19 | 91.81 | 1.5959 | 1.4753 | 0.5485 |
| 200 | 63.30 | 98.75 | 2.0570 | 1.7328 | 0.6443 |
| 250 | 53.53 | 106.67 | 2.4666 | 1.9381 | 0.7206 |
| 300 | 42.10 | 115.39 | 2.8351 | 2.1036 | 0.7822 |
| 350 | 29.15 | 124.76 | 3.1698 | 2.2385 | 0.8323 |
| 400 | 14.82 | 134.65 | 3.4762 | 2.3490 | 0.8734 |
| 450 | −0.77 | 144.97 | 3.7583 | 2.4400 | 0.9072 |
| 500 | −17.53 | 155.65 | 4.0194 | 2.5153 | 0.9352 |
| 600 | −54.24 | 177.85 | 4.4888 | 2.6298 | 0.9778 |
| 700 | −94.73 | 200.88 | 4.9005 | 2.7104 | 1.0078 |
| 800 | −138.57 | 224.50 | 5.2665 | 2.7684 | 1.0293 |
| 900 | −185.39 | 248.55 | 5.5951 | 2.8113 | 1.0453 |
| 1000 | −234.91 | 272.92 | 5.8931 | 2.8436 | 1.0573 |

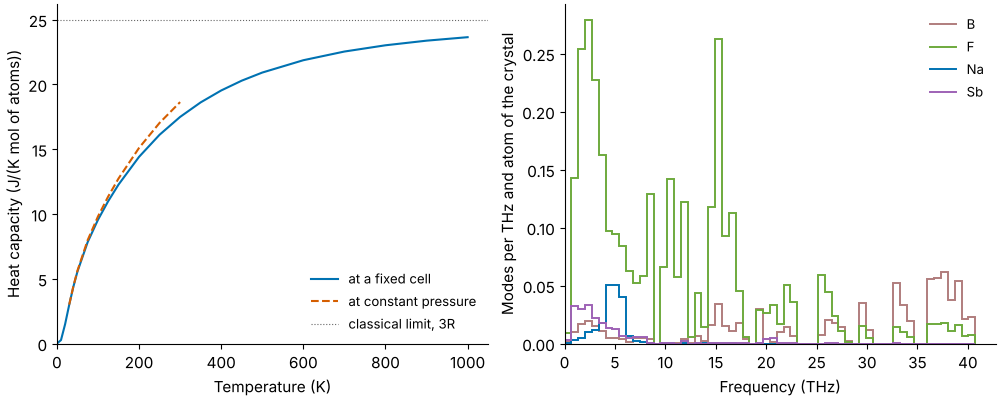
The lattice's heat capacity in S81 (left), and the density of the phonons from which it comes, divided among the elements by their shares of each mode's kinetic energy (right). The curve at constant pressure ends before the strain from warming passes 1.7% in the mean or 3% in one direction.

#### Stiffness

The cell was strained by ±0.6% in each of the six Voigt directions, with shears as engineering strains, and its atoms were relaxed each time. x, y and z are the Cartesian axes in which the conventional cell's unit vectors are a = (1.000, 0.002, −0.007), b = (0.365, 0.931, −0.005), c = (0.262, 0.201, 0.944). Stresses are in GPa, and positive in tension.

| Strain | xx | yy | zz | yz | xz | xy | Energy (meV/atom) | Largest shift (Å) |
| --- | --- | --- | --- | --- | --- | --- | --- | --- |
| +xx | 0.217 | 0.077 | 0.103 | 0.008 | 0.001 | −0.034 | 0.055 | 0.024 |
| −xx | −0.230 | −0.083 | −0.109 | −0.007 | 0.001 | 0.036 | 0.057 | 0.025 |
| +yy | 0.078 | 0.156 | 0.053 | 0.023 | 0.012 | −0.008 | 0.040 | 0.015 |
| −yy | −0.083 | −0.167 | −0.058 | −0.025 | −0.012 | 0.007 | 0.042 | 0.016 |
| +zz | 0.102 | 0.053 | 0.297 | 0.015 | −0.022 | −0.014 | 0.070 | 0.036 |
| −zz | −0.109 | −0.059 | −0.307 | −0.017 | 0.025 | 0.017 | 0.071 | 0.038 |
| +yz | 0.007 | 0.023 | 0.015 | 0.061 | −0.027 | −0.001 | 0.018 | 0.011 |
| −yz | −0.010 | −0.026 | −0.016 | −0.062 | 0.028 | 0.000 | 0.018 | 0.010 |
| +xz | −0.001 | 0.011 | −0.025 | −0.027 | 0.100 | 0.002 | 0.027 | 0.017 |
| −xz | −0.002 | −0.013 | 0.023 | 0.028 | −0.100 | −0.003 | 0.027 | 0.018 |
| +xy | −0.038 | −0.009 | −0.015 | 0.000 | 0.003 | 0.066 | 0.019 | 0.012 |
| −xy | 0.033 | 0.006 | 0.016 | 0.001 | −0.002 | −0.065 | 0.019 | 0.012 |

Each column of the stiffness is the difference between two such stresses over 0.012. So C₁₁ = (0.217 − (−0.230))/0.012 = 37.3 GPa. Making the matrix symmetric and giving it the relaxed structure's symmetry changes no entry by more than 0.1 GPa.

| C (GPa) | xx | yy | zz | yz | xz | xy |
| --- | --- | --- | --- | --- | --- | --- |
| xx | 37.3 | 13.4 | 17.6 | 1.3 | 0.1 | −5.9 |
| yy | 13.4 | 27.0 | 9.3 | 4.0 | 2.0 | −1.2 |
| zz | 17.6 | 9.3 | 50.3 | 2.6 | −4.0 | −2.6 |
| yz | 1.3 | 4.0 | 2.6 | 10.2 | −4.6 | −0.1 |
| xz | 0.1 | 2.0 | −4.0 | −4.6 | 16.7 | 0.5 |
| xy | −5.9 | −1.2 | −2.6 | −0.1 | 0.5 | 10.9 |

Its least eigenvalue is 6.7 GPa, so it resists every strain. Its inverse is the compliance S, and one over the sum of S's upper left nine entries is the static bulk modulus under even pressure, 18.2 GPa.

#### Grüneisen parameters

The force constants were calculated again in each of the twelve strained cells. A mode with eigenvector e and angular frequency ω then has γᵢ = −⟨e|∂D/∂εᵢ|e⟩/(2ω²) = −∂ln ω/∂εᵢ, where D is the dynamical matrix, and its volume parameter is the mean of γ along x, y and z. The optical modes at Γ are these. Modes within 0.005 THz share their mean. No separate long-range electric term is added to the phonons, so the splitting of longitudinal from transverse optical modes is missing at Γ and rough near it.

| Mode | THz | Mostly | γ xx | γ yy | γ zz | γ volume |
| --- | --- | --- | --- | --- | --- | --- |
| 4 | 0.91 | F 90% | −5.25 | −0.30 | 4.79 | −0.25 |
| 5 | 1.24 | F 73% | 3.45 | 2.96 | 4.77 | 3.73 |
| 6 | 1.31 | F 86% | 3.86 | 2.43 | 4.51 | 3.60 |
| 7 | 1.33 | F 87% | 3.47 | 5.61 | −1.06 | 2.67 |
| 8 | 1.35 | F 87% | −0.80 | 1.15 | 4.11 | 1.49 |
| 9 | 1.57 | F 92% | 2.53 | 1.86 | 3.58 | 2.66 |
| 10 | 1.64 | F 90% | 3.53 | 2.20 | 3.60 | 3.11 |
| 11 | 1.67 | F 87% | 1.69 | 5.27 | 1.04 | 2.67 |
| 12 | 1.73 | F 96% | 0.78 | 0.44 | 2.64 | 1.29 |
| 13 | 1.82 | F 68% | 2.37 | 1.87 | 0.21 | 1.49 |
| 14 | 1.85 | F 82% | 4.65 | 1.65 | 1.34 | 2.55 |
| 15 | 1.95 | F 80% | 2.53 | 2.23 | 1.70 | 2.15 |
| 16 | 2.04 | F 77% | 3.40 | 1.92 | 2.61 | 2.64 |
| 17 | 2.15 | F 70% | 3.09 | 3.62 | 2.41 | 3.04 |
| 18 | 2.24 | F 86% | 1.88 | 3.28 | 2.12 | 2.42 |
| 19 | 2.24 | F 81% | 1.88 | 3.28 | 2.12 | 2.42 |
| 20 | 2.32 | F 81% | 3.18 | 1.16 | 1.65 | 2.00 |
| 21 | 2.33 | F 83% | 2.96 | 3.32 | 1.15 | 2.48 |
| 22 | 2.38 | F 77% | 2.30 | 1.39 | 2.66 | 2.11 |
| 23 | 2.52 | F 91% | 2.71 | 1.43 | 1.77 | 1.97 |
| 24 | 2.58 | F 76% | 3.49 | 1.80 | 2.60 | 2.63 |
| 25 | 2.64 | F 85% | 3.01 | 2.67 | 3.04 | 2.91 |
| 26 | 2.68 | F 85% | 2.19 | 1.93 | 1.98 | 2.04 |
| 27 | 2.78 | F 80% | 1.57 | 1.11 | 0.08 | 0.92 |
| 28 | 2.85 | F 75% | 2.30 | 1.80 | 1.88 | 1.99 |
| 29 | 2.86 | F 82% | 2.30 | 1.80 | 1.88 | 1.99 |
| 30 | 3.04 | F 89% | 3.77 | 2.34 | 2.33 | 2.81 |
| 31 | 3.12 | F 83% | 3.24 | 1.44 | 2.09 | 2.26 |
| 32 | 3.22 | F 67% | 1.40 | 1.60 | 1.97 | 1.66 |
| 33 | 3.22 | F 75% | 1.40 | 1.60 | 1.97 | 1.66 |
| 34 | 3.35 | F 86% | 2.68 | 1.81 | 1.45 | 1.98 |
| 35 | 3.57 | F 85% | 1.72 | 0.45 | 2.33 | 1.50 |
| 36 | 3.59 | F 72% | 1.93 | 2.08 | 2.19 | 2.07 |
| 37 | 3.74 | F 90% | 1.98 | 2.45 | 1.32 | 1.92 |
| 38 | 3.81 | F 86% | 1.09 | 1.14 | 2.57 | 1.60 |
| 39 | 4.07 | F 76% | 1.10 | 0.88 | 1.17 | 1.05 |
| 40 | 4.09 | F 78% | 2.55 | 1.18 | 3.55 | 2.43 |
| 41 | 4.11 | F 77% | 0.74 | 0.42 | 3.37 | 1.51 |
| 42 | 4.25 | F 72% | 2.42 | 1.80 | 2.85 | 2.35 |
| 43 | 4.44 | Na 66% | 3.81 | 2.90 | 0.71 | 2.47 |
| 44 | 4.51 | Na 53% | 2.00 | 1.61 | 2.73 | 2.11 |
| 45 | 4.55 | F 58% | 2.92 | 1.63 | 1.56 | 2.04 |
| 46 | 4.63 | F 82% | 0.60 | 0.59 | 1.01 | 0.73 |
| 47 | 4.95 | Na 62% | 2.82 | 1.42 | 2.49 | 2.24 |
| 48 | 5.16 | F 67% | 1.66 | 0.95 | 1.16 | 1.26 |
| 49 | 5.35 | F 85% | 1.51 | 0.48 | 1.13 | 1.04 |
| 50 | 5.38 | F 75% | 1.76 | 0.66 | 2.01 | 1.48 |
| 51 | 5.48 | Na 52% | 1.48 | 1.98 | 3.41 | 2.29 |
| 52 | 5.59 | F 83% | 1.32 | 0.62 | 1.90 | 1.28 |
| 53 | 5.65 | Na 74% | 1.19 | 2.14 | 4.00 | 2.44 |
| 54 | 6.00 | F 62% | 1.20 | 1.20 | 1.95 | 1.45 |
| 55 | 6.32 | F 92% | 0.55 | 0.46 | 0.90 | 0.63 |
| 56 | 6.33 | F 93% | 0.56 | 0.49 | 1.04 | 0.69 |
| 57 | 6.97 | F 82% | 0.66 | 0.32 | −0.06 | 0.31 |
| 58 | 7.47 | F 86% | 0.58 | 0.50 | 0.02 | 0.37 |
| 59 | 7.55 | F 83% | 0.57 | 0.55 | 0.14 | 0.42 |
| 60 | 7.65 | F 85% | 0.71 | 0.48 | 0.08 | 0.42 |
| 61 | 8.25 | F 97% | 0.41 | 0.20 | 0.10 | 0.24 |
| 62 | 8.41 | F 96% | 0.40 | 0.25 | 0.58 | 0.41 |
| 63 | 8.53 | F 97% | 0.47 | 0.20 | 0.41 | 0.36 |
| 64 | 8.56 | F 94% | 0.35 | 0.31 | 0.59 | 0.42 |
| 65 | 10.01 | F 99% | 0.40 | 0.21 | 0.49 | 0.37 |
| 66 | 10.19 | F 99% | 0.48 | 0.31 | 0.57 | 0.46 |
| 67 | 10.32 | F 99% | 0.28 | 0.24 | 0.74 | 0.42 |
| 68 | 10.34 | F 99% | 0.16 | 0.15 | 0.62 | 0.31 |
| 69 | 10.73 | F 100% | 0.38 | 0.24 | 0.39 | 0.33 |
| 70 | 10.81 | F 100% | 0.38 | 0.14 | 0.22 | 0.25 |
| 71 | 10.87 | F 99% | 0.50 | 0.14 | 0.35 | 0.33 |
| 72 | 10.99 | F 100% | 0.39 | 0.11 | 0.45 | 0.32 |
| 73 | 11.85 | F 94% | 0.59 | 0.12 | −0.04 | 0.22 |
| 74 | 11.86 | F 95% | 0.69 | −0.03 | −0.04 | 0.21 |
| 75 | 12.09 | F 95% | 0.62 | 0.19 | 0.15 | 0.32 |
| 76 | 12.22 | F 97% | 0.55 | 0.35 | 0.24 | 0.38 |
| 77 | 13.30 | F 87% | 1.23 | 0.70 | 2.91 | 1.61 |
| 78 | 13.51 | F 89% | 1.11 | 0.66 | 2.72 | 1.50 |
| 79 | 14.31 | F 84% | 0.08 | 0.19 | 0.08 | 0.11 |
| 80 | 14.33 | F 87% | 0.03 | 0.15 | 0.03 | 0.07 |
| 81 | 14.58 | F 87% | 0.24 | 0.17 | −0.06 | 0.12 |
| 82 | 14.64 | F 89% | 0.20 | 0.13 | −0.03 | 0.10 |
| 83 | 15.12 | F 90% | 0.17 | 0.13 | 0.20 | 0.17 |
| 84 | 15.13 | F 90% | 0.17 | 0.19 | 0.24 | 0.20 |
| 85 | 15.16 | F 79% | 0.24 | 0.29 | 0.12 | 0.22 |
| 86 | 15.20 | F 92% | 0.12 | 0.17 | 0.31 | 0.20 |
| 87 | 15.37 | F 81% | 0.28 | 0.20 | 0.18 | 0.22 |
| 88 | 15.42 | F 79% | 0.31 | 0.33 | 0.05 | 0.23 |
| 89 | 15.51 | F 91% | 0.24 | 0.24 | 0.29 | 0.26 |
| 90 | 15.53 | F 91% | 0.30 | 0.17 | 0.20 | 0.22 |
| 91 | 15.56 | F 83% | 0.35 | 0.18 | 0.13 | 0.22 |
| 92 | 15.58 | F 86% | 0.35 | 0.27 | 0.35 | 0.32 |
| 93 | 15.72 | F 89% | 0.29 | 0.15 | 0.43 | 0.29 |
| 94 | 15.77 | F 90% | 0.38 | 0.07 | 0.42 | 0.29 |
| 95 | 16.47 | F 93% | 0.19 | 0.24 | 0.38 | 0.27 |
| 96 | 16.50 | F 92% | 0.17 | 0.18 | 0.32 | 0.22 |
| 97 | 16.58 | F 89% | 0.28 | 0.29 | 0.14 | 0.24 |
| 98 | 16.60 | F 92% | 0.17 | 0.11 | 0.43 | 0.24 |
| 99 | 17.25 | F 78% | 0.13 | 0.04 | 0.08 | 0.08 |
| 100 | 17.62 | F 63% | 0.05 | 0.08 | 0.13 | 0.09 |
| 101 | 19.13 | F 50% | 0.26 | 0.09 | 0.47 | 0.27 |
| 102 | 19.37 | B 50% | 0.27 | 0.13 | 0.54 | 0.31 |
| 103 | 20.32 | F 85% | 0.42 | 0.32 | 0.17 | 0.30 |
| 104 | 20.32 | F 83% | 0.42 | 0.32 | 0.17 | 0.30 |
| 105 | 21.72 | F 63% | 0.42 | 0.35 | 0.96 | 0.58 |
| 106 | 21.79 | F 68% | 0.39 | 0.35 | 0.96 | 0.56 |
| 107 | 22.28 | F 84% | 0.24 | 0.03 | 0.62 | 0.30 |
| 108 | 22.50 | F 86% | 0.24 | 0.06 | 0.59 | 0.29 |
| 109 | 25.18 | F 89% | 0.14 | 0.10 | 0.04 | 0.09 |
| 110 | 25.25 | F 88% | 0.14 | 0.11 | 0.05 | 0.10 |
| 111 | 26.21 | F 74% | 0.08 | 0.13 | 0.24 | 0.15 |
| 112 | 26.31 | F 64% | 0.16 | 0.19 | 0.31 | 0.22 |
| 113 | 26.70 | F 60% | 0.18 | 0.19 | 0.37 | 0.24 |
| 114 | 27.10 | B 52% | 0.15 | 0.21 | 0.38 | 0.24 |
| 115 | 29.69 | B 69% | 0.26 | 0.09 | 0.34 | 0.23 |
| 116 | 29.86 | B 70% | 0.34 | 0.14 | 0.28 | 0.25 |
| 117 | 32.76 | B 80% | 0.04 | 0.15 | −0.43 | −0.08 |
| 118 | 32.93 | B 78% | 0.06 | 0.06 | −0.27 | −0.05 |
| 119 | 33.67 | B 77% | 0.10 | −0.10 | −0.21 | −0.07 |
| 120 | 33.73 | B 79% | 0.09 | 0.06 | −0.41 | −0.08 |
| 121 | 36.24 | B 77% | 0.01 | −0.07 | 0.08 | 0.01 |
| 122 | 36.48 | B 77% | −0.03 | −0.03 | 0.19 | 0.04 |
| 123 | 36.51 | B 77% | 0.01 | −0.04 | −0.20 | −0.08 |
| 124 | 36.93 | B 77% | 0.05 | 0.04 | −0.14 | −0.02 |
| 125 | 37.36 | B 78% | 0.08 | 0.02 | 0.20 | 0.10 |
| 126 | 37.59 | B 77% | 0.08 | −0.02 | 0.07 | 0.04 |
| 127 | 37.71 | B 77% | 0.07 | −0.02 | 0.04 | 0.03 |
| 128 | 37.95 | B 77% | 0.06 | 0.02 | −0.01 | 0.02 |
| 129 | 38.79 | B 77% | 0.12 | 0.08 | 0.03 | 0.08 |
| 130 | 39.01 | B 78% | 0.17 | 0.04 | 0.13 | 0.11 |
| 131 | 39.29 | B 77% | 0.10 | 0.03 | 0.09 | 0.07 |
| 132 | 40.20 | B 77% | 0.17 | 0.07 | 0.01 | 0.09 |

Over the whole mesh, with the branches numbered by frequency at each wave vector:

| Branch | Range (THz) | Mean γ | Its standard deviation | Heat capacity at 300 K (k) | Mostly |
| --- | --- | --- | --- | --- | --- |
| 1 | 0.08 to 0.95 | 2.53 | 1.55 | 0.988 | F 70% |
| 2 | 0.18 to 1.03 | 2.20 | 0.95 | 0.998 | F 73% |
| 3 | 0.37 to 1.17 | 2.23 | 1.01 | 0.998 | F 76% |
| 4 | 0.90 to 1.30 | 2.27 | 0.83 | 0.997 | F 76% |
| 5 | 1.07 to 1.39 | 2.50 | 0.63 | 0.997 | F 78% |
| 6 | 1.17 to 1.42 | 2.55 | 0.56 | 0.996 | F 77% |
| 7 | 1.25 to 1.50 | 2.66 | 0.57 | 0.996 | F 82% |
| 8 | 1.34 to 1.58 | 2.53 | 0.51 | 0.995 | F 84% |
| 9 | 1.48 to 1.63 | 2.51 | 0.50 | 0.995 | F 84% |
| 10 | 1.57 to 1.73 | 2.66 | 0.58 | 0.994 | F 84% |
| 11 | 1.63 to 1.80 | 2.49 | 0.47 | 0.994 | F 83% |
| 12 | 1.68 to 1.87 | 2.51 | 0.49 | 0.993 | F 84% |
| 13 | 1.76 to 1.93 | 2.43 | 0.48 | 0.993 | F 82% |
| 14 | 1.82 to 2.03 | 2.46 | 0.44 | 0.992 | F 83% |
| 15 | 1.87 to 2.10 | 2.49 | 0.39 | 0.992 | F 83% |
| 16 | 1.93 to 2.13 | 2.43 | 0.38 | 0.991 | F 80% |
| 17 | 2.06 to 2.22 | 2.35 | 0.31 | 0.990 | F 81% |
| 18 | 2.11 to 2.27 | 2.40 | 0.34 | 0.990 | F 80% |
| 19 | 2.18 to 2.38 | 2.26 | 0.28 | 0.989 | F 82% |
| 20 | 2.24 to 2.40 | 2.25 | 0.31 | 0.989 | F 82% |
| 21 | 2.31 to 2.49 | 2.23 | 0.32 | 0.988 | F 81% |
| 22 | 2.38 to 2.56 | 2.11 | 0.32 | 0.987 | F 82% |
| 23 | 2.43 to 2.62 | 2.03 | 0.29 | 0.987 | F 82% |
| 24 | 2.49 to 2.66 | 2.06 | 0.27 | 0.986 | F 84% |
| 25 | 2.56 to 2.74 | 2.07 | 0.30 | 0.985 | F 83% |
| 26 | 2.64 to 2.80 | 1.95 | 0.33 | 0.984 | F 82% |
| 27 | 2.71 to 2.88 | 2.09 | 0.35 | 0.983 | F 84% |
| 28 | 2.78 to 2.96 | 2.04 | 0.29 | 0.983 | F 84% |
| 29 | 2.84 to 3.03 | 1.92 | 0.32 | 0.982 | F 84% |
| 30 | 2.93 to 3.16 | 1.96 | 0.34 | 0.981 | F 83% |
| 31 | 3.00 to 3.23 | 1.83 | 0.27 | 0.980 | F 83% |
| 32 | 3.12 to 3.31 | 1.73 | 0.26 | 0.978 | F 80% |
| 33 | 3.19 to 3.40 | 1.89 | 0.26 | 0.977 | F 80% |
| 34 | 3.29 to 3.49 | 1.95 | 0.25 | 0.976 | F 81% |
| 35 | 3.38 to 3.59 | 2.06 | 0.25 | 0.974 | F 78% |
| 36 | 3.46 to 3.71 | 2.05 | 0.26 | 0.973 | F 79% |
| 37 | 3.59 to 3.86 | 1.78 | 0.22 | 0.971 | F 78% |
| 38 | 3.70 to 3.94 | 1.76 | 0.21 | 0.969 | F 79% |
| 39 | 3.79 to 4.06 | 1.68 | 0.27 | 0.968 | F 75% |
| 40 | 3.87 to 4.16 | 1.63 | 0.25 | 0.966 | F 75% |
| 41 | 4.06 to 4.32 | 2.05 | 0.19 | 0.964 | F 76% |
| 42 | 4.21 to 4.42 | 1.86 | 0.23 | 0.961 | F 77% |
| 43 | 4.42 to 4.60 | 2.20 | 0.42 | 0.958 | Na 53% |
| 44 | 4.50 to 4.68 | 2.04 | 0.32 | 0.956 | Na 48% |
| 45 | 4.56 to 4.84 | 1.57 | 0.40 | 0.954 | F 62% |
| 46 | 4.66 to 4.93 | 1.63 | 0.50 | 0.952 | F 57% |
| 47 | 4.83 to 5.13 | 1.87 | 0.36 | 0.949 | F 47% |
| 48 | 4.93 to 5.25 | 1.57 | 0.28 | 0.946 | F 58% |
| 49 | 5.20 to 5.40 | 1.46 | 0.21 | 0.942 | F 65% |
| 50 | 5.31 to 5.53 | 1.60 | 0.37 | 0.940 | F 66% |
| 51 | 5.45 to 5.66 | 1.39 | 0.27 | 0.937 | F 73% |
| 52 | 5.60 to 5.78 | 1.49 | 0.28 | 0.934 | F 71% |
| 53 | 5.68 to 6.02 | 1.80 | 0.30 | 0.930 | F 48% |
| 54 | 5.83 to 6.28 | 1.40 | 0.22 | 0.925 | F 57% |
| 55 | 6.28 to 6.41 | 0.70 | 0.07 | 0.919 | F 90% |
| 56 | 6.33 to 6.97 | 0.70 | 0.07 | 0.916 | F 82% |
| 57 | 6.99 to 7.45 | 0.37 | 0.06 | 0.897 | F 79% |
| 58 | 7.27 to 7.56 | 0.39 | 0.02 | 0.890 | F 84% |
| 59 | 7.42 to 7.67 | 0.41 | 0.04 | 0.887 | F 85% |
| 60 | 7.63 to 8.06 | 0.47 | 0.04 | 0.879 | F 82% |
| 61 | 8.24 to 8.36 | 0.25 | 0.02 | 0.865 | F 96% |
| 62 | 8.40 to 8.44 | 0.41 | 0.03 | 0.862 | F 97% |
| 63 | 8.44 to 8.55 | 0.36 | 0.03 | 0.859 | F 96% |
| 64 | 8.51 to 8.64 | 0.40 | 0.03 | 0.857 | F 95% |
| 65 | 10.01 to 10.07 | 0.38 | 0.01 | 0.810 | F 99% |
| 66 | 10.12 to 10.19 | 0.44 | 0.01 | 0.806 | F 99% |
| 67 | 10.28 to 10.34 | 0.39 | 0.03 | 0.801 | F 99% |
| 68 | 10.32 to 10.35 | 0.33 | 0.03 | 0.800 | F 99% |
| 69 | 10.73 to 10.75 | 0.33 | 0.01 | 0.787 | F 100% |
| 70 | 10.75 to 10.84 | 0.26 | 0.02 | 0.784 | F 100% |
| 71 | 10.84 to 10.92 | 0.32 | 0.01 | 0.782 | F 99% |
| 72 | 10.94 to 10.99 | 0.30 | 0.01 | 0.779 | F 100% |
| 73 | 11.81 to 11.90 | 0.22 | 0.02 | 0.747 | F 94% |
| 74 | 11.85 to 12.01 | 0.21 | 0.01 | 0.745 | F 94% |
| 75 | 12.04 to 12.20 | 0.34 | 0.02 | 0.738 | F 96% |
| 76 | 12.16 to 12.24 | 0.37 | 0.01 | 0.735 | F 97% |
| 77 | 13.21 to 13.52 | 1.59 | 0.07 | 0.694 | F 86% |
| 78 | 13.39 to 13.77 | 1.39 | 0.07 | 0.685 | F 86% |
| 79 | 14.28 to 14.35 | 0.08 | 0.02 | 0.657 | F 86% |
| 80 | 14.33 to 14.43 | 0.08 | 0.03 | 0.655 | F 89% |
| 81 | 14.59 to 14.66 | 0.11 | 0.01 | 0.646 | F 88% |
| 82 | 14.62 to 14.67 | 0.10 | 0.01 | 0.645 | F 89% |
| 83 | 15.11 to 15.14 | 0.18 | 0.01 | 0.628 | F 90% |
| 84 | 15.12 to 15.16 | 0.19 | 0.01 | 0.627 | F 89% |
| 85 | 15.16 to 15.23 | 0.20 | 0.01 | 0.625 | F 91% |
| 86 | 15.18 to 15.30 | 0.16 | 0.03 | 0.623 | F 89% |
| 87 | 15.26 to 15.44 | 0.24 | 0.02 | 0.618 | F 81% |
| 88 | 15.41 to 15.51 | 0.25 | 0.02 | 0.615 | F 89% |
| 89 | 15.45 to 15.56 | 0.25 | 0.03 | 0.613 | F 89% |
| 90 | 15.52 to 15.59 | 0.26 | 0.02 | 0.612 | F 90% |
| 91 | 15.55 to 15.68 | 0.26 | 0.02 | 0.610 | F 86% |
| 92 | 15.59 to 15.78 | 0.29 | 0.02 | 0.607 | F 85% |
| 93 | 15.73 to 15.94 | 0.29 | 0.01 | 0.603 | F 86% |
| 94 | 15.78 to 16.38 | 0.31 | 0.03 | 0.593 | F 85% |
| 95 | 16.22 to 16.51 | 0.28 | 0.03 | 0.582 | F 91% |
| 96 | 16.45 to 16.54 | 0.21 | 0.01 | 0.577 | F 92% |
| 97 | 16.52 to 16.60 | 0.22 | 0.01 | 0.575 | F 92% |
| 98 | 16.56 to 17.10 | 0.19 | 0.03 | 0.566 | F 90% |
| 99 | 17.26 to 17.54 | 0.09 | 0.01 | 0.547 | F 72% |
| 100 | 17.47 to 18.09 | 0.07 | 0.01 | 0.536 | F 61% |
| 101 | 19.15 to 19.43 | 0.30 | 0.01 | 0.477 | B 50% |
| 102 | 19.32 to 20.16 | 0.32 | 0.02 | 0.469 | B 50% |
| 103 | 20.31 to 20.42 | 0.30 | 0.01 | 0.442 | F 84% |
| 104 | 20.34 to 20.78 | 0.30 | 0.01 | 0.439 | F 83% |
| 105 | 21.59 to 21.78 | 0.58 | 0.01 | 0.399 | F 63% |
| 106 | 21.80 to 22.38 | 0.48 | 0.07 | 0.386 | F 74% |
| 107 | 22.29 to 22.51 | 0.32 | 0.03 | 0.378 | F 84% |
| 108 | 22.46 to 22.68 | 0.30 | 0.02 | 0.373 | F 85% |
| 109 | 25.16 to 25.25 | 0.10 | 0.00 | 0.299 | F 89% |
| 110 | 25.23 to 25.41 | 0.10 | 0.00 | 0.296 | F 88% |
| 111 | 26.21 to 26.39 | 0.20 | 0.02 | 0.272 | F 67% |
| 112 | 26.28 to 26.57 | 0.19 | 0.02 | 0.270 | F 71% |
| 113 | 26.64 to 27.02 | 0.25 | 0.01 | 0.261 | F 58% |
| 114 | 26.99 to 28.21 | 0.29 | 0.03 | 0.245 | B 56% |
| 115 | 29.63 to 29.86 | 0.24 | 0.01 | 0.198 | B 70% |
| 116 | 29.80 to 29.99 | 0.24 | 0.01 | 0.195 | B 70% |
| 117 | 32.72 to 32.82 | −0.07 | 0.00 | 0.147 | B 80% |
| 118 | 32.93 to 33.27 | −0.06 | 0.01 | 0.142 | B 78% |
| 119 | 33.36 to 33.84 | −0.06 | 0.02 | 0.135 | B 77% |
| 120 | 33.74 to 34.28 | −0.08 | 0.02 | 0.130 | B 78% |
| 121 | 36.26 to 36.47 | 0.00 | 0.04 | 0.101 | B 77% |
| 122 | 36.36 to 36.62 | 0.03 | 0.03 | 0.100 | B 77% |
| 123 | 36.54 to 36.94 | −0.02 | 0.03 | 0.097 | B 77% |
| 124 | 36.84 to 37.26 | −0.01 | 0.02 | 0.095 | B 77% |
| 125 | 37.21 to 37.65 | 0.04 | 0.04 | 0.091 | B 77% |
| 126 | 37.40 to 37.94 | 0.04 | 0.02 | 0.088 | B 77% |
| 127 | 37.74 to 38.23 | 0.04 | 0.03 | 0.085 | B 77% |
| 128 | 37.95 to 38.62 | 0.05 | 0.03 | 0.082 | B 77% |
| 129 | 38.55 to 39.10 | 0.08 | 0.02 | 0.078 | B 77% |
| 130 | 38.95 to 39.24 | 0.10 | 0.02 | 0.076 | B 77% |
| 131 | 39.10 to 40.16 | 0.07 | 0.03 | 0.072 | B 77% |
| 132 | 39.82 to 40.74 | 0.10 | 0.03 | 0.066 | B 77% |

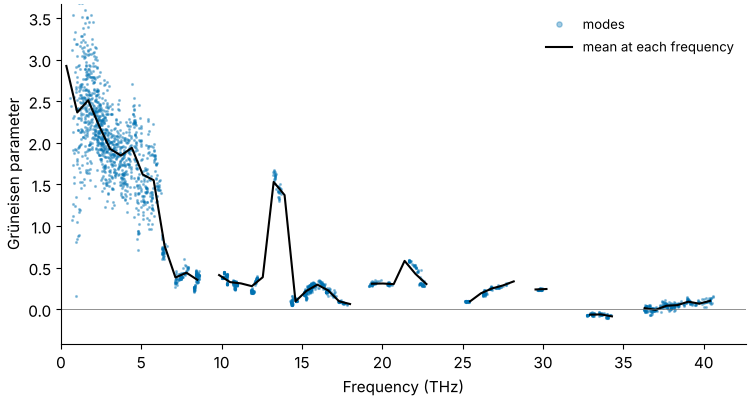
The volume Grüneisen parameters of 2,500 modes of S81 picked at random from the mesh, of which 14 lie outside the plot. A positive one softens as the crystal swells. Modes with a negative one hold 0.9% of the heat capacity at 300 K.

#### Expansion to first order

Warming at a fixed cell builds up a thermal pressure, positive in compression, whose slope with temperature is Σ c·γᵢ/V over the modes, where c is a mode's heat capacity. Letting the cell yield turns that into α = S·Σ c·γ/V. At 300 K, Cv = 2.1036 k per atom and V = 12.477 Å³ per atom, so Cv/V = 2.3277 MPa/K.

| Direction | γ, weighted by heat capacity | Thermal pressure's slope (MPa/K) | α (10⁻⁶/K) |
| --- | --- | --- | --- |
| xx | 1.400 | 3.258 | 44.19 |
| yy | 1.183 | 2.753 | 80.31 |
| zz | 1.384 | 3.221 | 37.30 |
| yz | −0.133 | −0.310 | −81.41 |
| xz | 0.096 | 0.224 | −9.69 |
| xy | −0.183 | −0.425 | 2.25 |

The first three add up to a volume coefficient of 161.8×10⁻⁶/K, and the shears are engineering strains. The tensor's principal values are 12.4, 44.4, 105.0×10⁻⁶/K. Zero-point motion alone swells the static cell by 1.75% in volume. The heat capacity at constant pressure adds T·V·α·C·α, which is 0.1375 k per atom at 300 K.

| T (K) | γ = αBV/Cv | α along a (10⁻⁶/K) | along b | along c | α volume | Volume over the static one (%) | Cp (J/(K mol of atoms)) |
| --- | --- | --- | --- | --- | --- | --- | --- |
| 30 | 2.573 | 11.39 | 35.19 | −2.99 | 56.25 | 1.810 | 3.007 |
| 40 | 2.412 | 17.19 | 45.60 | −1.28 | 76.99 | 1.877 | 4.406 |
| 50 | 2.289 | 21.86 | 52.87 | 0.99 | 92.89 | 1.962 | 5.619 |
| 75 | 2.064 | 29.55 | 63.19 | 6.23 | 118.16 | 2.230 | 7.988 |
| 100 | 1.893 | 33.98 | 68.18 | 10.02 | 132.06 | 2.544 | 9.805 |
| 125 | 1.751 | 36.84 | 70.95 | 12.82 | 140.65 | 2.886 | 11.355 |
| 150 | 1.635 | 38.85 | 72.67 | 15.00 | 146.51 | 3.245 | 12.735 |
| 200 | 1.463 | 41.50 | 74.70 | 18.18 | 154.04 | 3.998 | 15.098 |
| 250 | 1.348 | 43.15 | 75.87 | 20.31 | 158.68 | 4.781 | 17.031 |
| 300 | 1.266 | 44.27 | 76.64 | 21.77 | 161.79 | 5.582 | 18.634 |

Under 30 K the mesh is too coarse for the few modes that count. By 350 K the strain from warming has passed 1.7% in the mean or 3% in one direction, and a theory of first order gives no value.

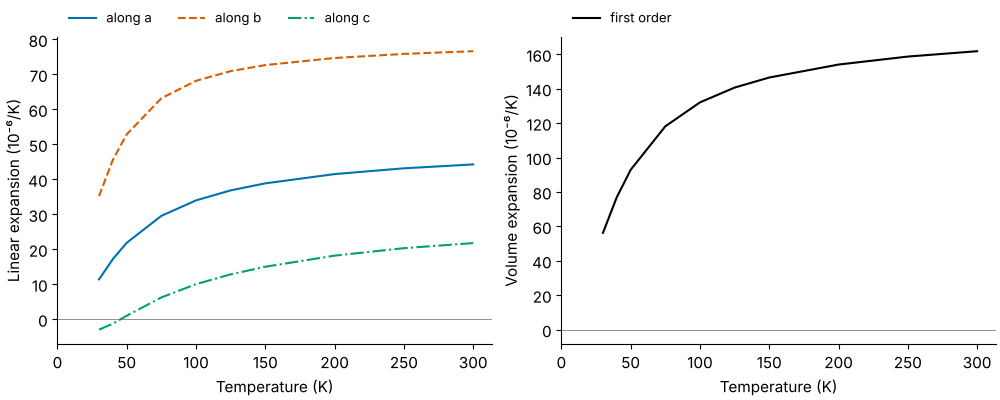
The coefficients of thermal expansion of S81, along the conventional cell's axes to first order (left) and of its volume (right). The first-order curves end before the strain from warming passes 1.7% in the mean or 3% in one direction.

#### The quasi-harmonic approximation over volume

At each of these volumes the cell's shape and the atoms were relaxed in the static potential, and the phonons were calculated again. Energies are in meV per atom, the static one being measured from the static minimum.

| Change (%) | Volume (Å³/atom) | Static energy | Static pressure (GPa) | Lowest mode (THz) | Mean (THz) | Phonons' free energy at 0 K | 300 K | 600 K | 900 K | In the fit |
| --- | --- | --- | --- | --- | --- | --- | --- | --- | --- | --- |
| −3.5 | 12.041 | 0.98 | 0.763 | 0.15 | 13.194 | 81.85 | 44.92 | −48.93 | −177.53 | no |
| −2.0 | 12.228 | 0.30 | 0.404 | 0.12 | 13.125 | 81.42 | 43.69 | −51.25 | −180.97 | no |
| −1.0 | 12.353 | 0.07 | 0.192 | 0.10 | 13.082 | 81.15 | 42.89 | −52.76 | −183.21 | no |
| 0.0 | 12.477 | 0.00 | 0.000 | 0.07 | 13.040 | 80.90 | 42.10 | −54.24 | −185.40 | no |
| 1.0 | 12.602 | 0.07 | −0.173 | 0.08i | 13.002 | 80.66 | 41.33 | −55.70 | −187.56 | no |
| 2.0 | 12.727 | 0.26 | −0.326 | 0.07i | 12.967 | 80.44 | 40.60 | −57.08 | −189.60 | no |
| 3.5 | 12.914 | 0.76 | −0.521 | 0.17i | 12.921 | 80.15 | 39.61 | −58.96 | −192.39 | no |
| 5.0 | 13.101 | 1.47 | −0.675 | 0.25i | 12.883 | 79.92 | 38.79 | −60.52 | −194.70 | no |
| 7.0 | 13.351 | 2.65 | −0.839 | 0.30i | 12.838 | 79.64 | 37.86 | −62.28 | −197.31 | no |
| 9.5 | 13.663 | 4.45 | −1.006 | 0.25i | 12.779 | 79.27 | 36.49 | −64.92 | −201.24 | no |

Modes that are imaginary or under 0.1 THz are left out of the sums, and take their entropy with them. So the fit uses the longest run of volumes round the static one in which a real lowest mode keeps a third of its frequency, the share that is left out changes by under 0.05%, the cell relaxed, and the results lie on smooth curves.

Fewer than five volumes remain, or the least free energy lies outside them even at 0 K, so this route gives no value.

#### Error bars

The first-order calculation was repeated with a supercell of 1276 atoms, a mesh of 6×6×4 and strains of ±1.0%. Its lowest mode is 0.18i THz. At 300 K the two runs give the following.

| Run | α along a (10⁻⁶/K) | along b | along c | α volume | γ = αBV/Cv | Static B (GPa) | Cp (J/(K mol of atoms)) | Entropy (J/(K mol of atoms)) |
| --- | --- | --- | --- | --- | --- | --- | --- | --- |
| Main | 44.27 | 76.64 | 21.77 | 161.79 | 1.27 | 18.21 | 18.63 | 23.57 |
| Repeated | 44.61 | 78.81 | 22.65 | 165.19 | 1.30 | 18.25 | 18.67 | 23.58 |

The potential was tested against r²SCAN+rVV10 in a cell of 44 atoms of S81, at rest and with every atom moved at random by about 0.06 Å along each axis, one way and then the opposite way. The part of the forces that changes sign is harmonic, and the part that keeps its sign is anharmonic.

| Part | DFT's rms force (eV/Å) | The potential's over DFT's, by least squares | Rms miss |
| --- | --- | --- | --- |
| Harmonic | 1.9773 | 1.03 | 5% |
| Anharmonic | 0.9511 | 1.05 | 6% |

Scaling each set of constants to match DFT gives a further row. The expansion goes as the cubic constants over the square of the harmonic ones, γ as their plain ratio, B as the harmonic ones, and the entropy as −1.5R times their logarithm.

| Value | Source | Arithmetic | Change |
| --- | --- | --- | --- |
| Volume expansion, first order (10⁻⁶/K) | supercell, mesh and strain | 165.19 − 161.79 | 3.40 |
| Volume expansion, first order (10⁻⁶/K) | the potential against DFT | 161.79 × (1.03²/1.05 − 1) | 1.68 |
| Grüneisen parameter, αBV/Cv | supercell, mesh and strain | 1.30 − 1.27 | 0.03 |
| Grüneisen parameter, αBV/Cv | the potential against DFT | 1.27 × (1.03/1.05 − 1) | −0.02 |
| Cp (J/(K mol of atoms)) | supercell, mesh and strain | 18.67 − 18.63 | 0.04 |
| Cp (J/(K mol of atoms)) | the expansion's bar | 2 × 3.79/161.79 × 1.14, which is Cp − Cv | 0.05 |
| Vibrational entropy (J/(K mol of atoms)) | supercell, mesh and strain | 23.58 − 23.57 | 0.01 |
| Vibrational entropy (J/(K mol of atoms)) | the potential against DFT | 1.5R × ln 1.03 | 0.37 |
| Static bulk modulus (GPa) | supercell, mesh and strain | 18.25 − 18.21 | 0.04 |
| Static bulk modulus (GPa) | the potential against DFT | 18.21 × (1/1.03 − 1) | −0.53 |

A value's bar is the root of the sum of the squares of its changes, and at least one in the last place that is printed.

### The polymorph's values

| At 300 K | Value | Error bar | The bar covers |
| --- | --- | --- | --- |
| Volume expansion, first order (10⁻⁶/K) | 161.8 | ±3.8 | supercell, mesh and strain; the potential against DFT |
| Grüneisen parameter, αBV/Cv | 1.27 | ±0.04 | supercell, mesh and strain; the potential against DFT |
| Cp (J/(K mol of atoms)) | 18.63 | ±0.06 | supercell, mesh and strain; the expansion's bar |
| Vibrational entropy (J/(K mol of atoms)) | 23.57 | ±0.37 | supercell, mesh and strain; the potential against DFT |
| Static bulk modulus (GPa) | 18.2 | ±0.5 | supercell, mesh and strain; the potential against DFT |
| Cp (J/(g K)) | 0.833 | ±0.003 | supercell, mesh and strain; the expansion's bar |
| Debye temperature of the hot limit, from the mean square frequency (K) | 1075 | not calculated | nothing |

The linear expansion of S81 at 300 K, to first order and in 10⁻⁶/K, is:

| Run | Along a | Along b | Along c | Least principal value | Middle | Greatest |
| --- | --- | --- | --- | --- | --- | --- |
| Main | 44.3 | 76.6 | 21.8 | 12.4 | 44.4 | 105.0 |
| Repeated with other settings | 44.6 | 78.8 | 22.7 | 12.5 | 44.5 | 108.2 |

As a test, six supercells were drawn from the harmonic phonons' own distribution of displacements, with zero-point motion. This is the rms force that the harmonic constants miss in them, as a share of the whole, at the first of 100, 300 and 600 K where it passes 40%. The test's supercell is smaller than the phonons', and has harmonic constants of its own. A large share need not shift an element's mean frequency much.

| T (K) | All atoms of S81 | B | F | Na | Sb |
| --- | --- | --- | --- | --- | --- |
| 300 | 51% | 34% | 60% | 49% | 43% |

No bar covers anharmonicity beyond the quasi-harmonic level or the functional's error. The test against DFT enters only as overall ratios of the forces in a fixed cell, and strains nothing, so the potential's error can be far over these bars, most of all in the bulk modulus. For S81 the route over volume gave too little to compare with, so the expansion's bar lacks the two theories' difference, which may be its largest part. With the force constants interpolated between the supercell's own wave vectors, S81 has imaginary modes down to 0.08i THz, which are left out of any sum that meets them. At q = (−2/13, −2/13, −1/13) in the conventional cell's reciprocal axes, interpolation gives 0.08i THz, and a supercell that holds that wave vector gives 0.40 THz. So that mode is an artefact of the interpolation. In S81 51% of the rms force at 300 K isn't harmonic, so its values at that temperature and above are rough. No separate long-range electric term is added to the phonons, so the splitting of longitudinal from transverse optical modes is missing at Γ and rough near it. Values above room temperature assume that the phase survives.

## Optical properties of NaB4SbF16 in polymorph S81

It is one ordered structure, in space group P-1.

#### Set-up

The cell has 44 atoms, and these vectors in Å, which fix the axes x, y and z and all fractional coordinates: a₁ = (7.5817, 0.0068, -0.0494); a₂ = (2.9853, 7.5972, 0.0105); a₃ = (2.5598, 2.0029, 9.2508). The ground state is that of r²SCAN+rVV10 in VASP, at 600 eV on a 4×3×3 mesh, with 292 valence electrons.

```
       N       E                     dE             d eps       ncg     rms          rms(c)
DAV:   1    -0.336169408754E+03   -0.33617E+03   -0.74802E+00 12795   0.229E+01    0.243E+00
DAV:   2    -0.336066492326E+03    0.10292E+00   -0.45411E-01 13800   0.653E+00    0.112E+00
DAV:   3    -0.336066527211E+03   -0.34885E-04   -0.13411E-01 14295   0.266E+00    0.610E-01
DAV:   4    -0.336066754475E+03   -0.22726E-03   -0.11415E-02 14820   0.967E-01    0.336E-01
DAV:   5    -0.336067032713E+03   -0.27824E-03   -0.26735E-03 13785   0.508E-01    0.109E-01
DAV:   6    -0.336066830966E+03    0.20175E-03   -0.82663E-04 14805   0.301E-01    0.293E-02
DAV:   7    -0.336066820278E+03    0.10689E-04   -0.52602E-05  9120   0.477E-02
   1 F= -.33606682E+03 E0= -.33606682E+03  d E =-.132481E-12
```

Its density was then held while many empty bands were found on other meshes. ε₂ is the sum of the squared dipoles of all the vertical transitions at each energy, integrated by tetrahedra, and ε₁ follows from it by the Kramers–Kronig relation. This treats electrons and holes as independent, so it has no excitons, no local fields and no transitions that need a phonon. These are the optical run's main settings.

```
ENCUT = 600
NBANDS = 305
ISMEAR = -5
SIGMA = 0.03
METAGGA = R2SCAN
LUSE_VDW = True
BPARAM = 11.95
CPARAM = 0.0093
ICHARG = 11
LOPTICS = True
OMEGAMAX = 120
NEDOS = 12001
CSHIFT = 1e-06
```

#### Convergence

On the 3×2×2 mesh VASP's real part begins with the static tensor:

```
  frequency dependent      REAL DIELECTRIC FUNCTION (independent particle, no local field effects) density-density
     E(ev)        X           Y           Z          XY          YZ          ZX
    0.000000    1.983552    1.933749    1.993482   -0.028503   -0.014500    0.004404
```

On the 4×3×3 mesh VASP's real part begins with the static tensor:

```
  frequency dependent      REAL DIELECTRIC FUNCTION (independent particle, no local field effects) density-density
     E(ev)        X           Y           Z          XY          YZ          ZX
    0.000000    1.998405    1.946391    2.000480   -0.030514   -0.014998    0.007792
```

| Mesh | Distinct points | Bands | Complete to (eV) | Least direct gap (eV) | ε₁(0) along x | Along y | Along z | Mean |
| --- | --- | --- | --- | --- | --- | --- | --- | --- |
| 3×2×2 | 8 | 315 | 30.08 | 6.491 | 1.984 | 1.934 | 1.994 | 1.970 |
| 4×3×3 | 19 | 330 | 31.48 | 6.486 | 1.998 | 1.946 | 2.001 | 1.982 |

A run is complete up to its top band's lowest level, measured from the valence top. VASP rounds the number of bands up to suit its processors, so two meshes can have unlike numbers. The finer mesh is the one used from here on. As a check, the static limit was also summed directly from the dipoles at the mesh's points, as ε = 1 + (8π e²/V) Σ w r²/ΔE, where r² is the squared dipole as a mean over x, y and z, with e² = 14.400 eV Å, V = 533.17 Å³ and w each point's weight with its spins. That gives 1.982, against 1.982 from VASP. Up to 28 eV, where both runs are complete, this sum is 1.908 on the coarser mesh and 1.908 on the finer. The table shows how this sum and the oscillator strengths build up with the transitions' energy.

| Up to (eV) | ε₁(0) so far | Electrons' worth of strength |
| --- | --- | --- |
| 7 | 1.064 | 1.07 |
| 8 | 1.152 | 2.87 |
| 9 | 1.244 | 5.32 |
| 10 | 1.291 | 6.94 |
| 11 | 1.313 | 7.90 |
| 12 | 1.349 | 9.71 |
| 13 | 1.381 | 11.63 |
| 14 | 1.425 | 14.74 |
| 16 | 1.515 | 22.62 |
| 18 | 1.615 | 33.78 |
| 20 | 1.709 | 46.95 |
| 22 | 1.785 | 59.91 |
| 24 | 1.843 | 71.74 |
| 26 | 1.881 | 80.89 |
| 28 | 1.908 | 88.45 |
| 30 | 1.931 | 95.78 |
| all | 1.982 | 123.84 |

A complete set of bands would give about the cell's 292 electrons, so 168 are missing, all in transitions above 31.48 eV. One electron's strength at the energy ΔE adds (4π e² ħ²/mV)/ΔE² = 2.59 eV²/ΔE² to the static permittivity. So the permittivity here is too low, by at most 168 × 2.59/31.48² = 0.44, and by less as far as those transitions lie higher.

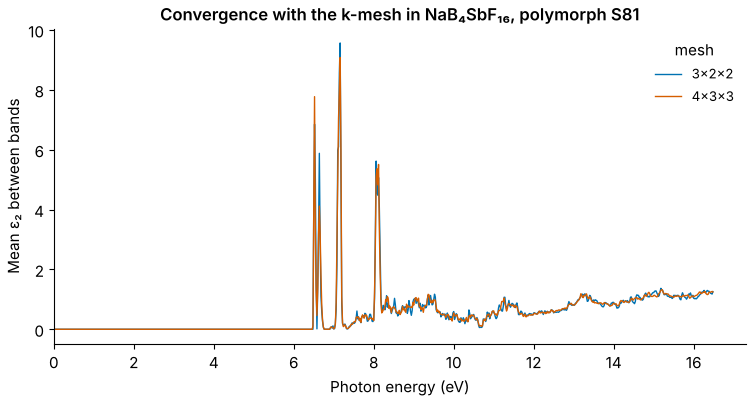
The mean ε₂ of transitions between bands on each k-mesh, as calculated, with no shift and no further smoothing.

#### The gap

The band edges were sought on the finer mesh and in a further run at the held density, at Γ and at the band edges' own points. These are VASP's levels in eV round the gap, where the edges and the least direct gap lie.

```
 k-point     2 :       0.5000    0.0000    0.0000
  band No.  band energies     occupation
    145      -2.3200      2.00000
    146      -2.2788      2.00000
    147       4.2269      0.00000
    148       4.2695      0.00000
 k-point     3 :       0.0000    0.0000    0.0000
  band No.  band energies     occupation
    145      -2.3941      2.00000
    146      -2.3124      2.00000
    147       4.1785      0.00000
    148       4.3640      0.00000
 k-point     1 :       0.5000    0.0000    0.3333
  band No.  band energies     occupation
    145      -2.3150      2.00000
    146      -2.2923      2.00000
    147       4.1940      0.00000
    148       4.3197      0.00000
```

So r²SCAN+rVV10 has the valence top at (0.5, 0, 0) and the conduction bottom at Γ, and its gap is 4.1785 − (-2.2788) = 6.457 eV. The least direct gap is 6.486 eV, at (0.5, 0, 0.333).

A semilocal functional tends to make gaps too narrow, so the levels were calculated again in the hybrid HSE06. A gap needs fewer k-points than a spectrum does. It was run at 500 eV on a 2×2×2 mesh, with the band edges' own points added at no weight where the mesh lacks them. r²SCAN was run first with the same settings and no rVV10, to give the starting orbitals and a gap to compare with.

```
 k-point     2 :       0.5000    0.0000    0.0000
  band No.  band energies     occupation
    145      -2.3190      2.00000
    146      -2.2789      2.00000
    147       4.2470      0.00000
    148       4.2891      0.00000
 k-point     1 :       0.0000    0.0000    0.0000
  band No.  band energies     occupation
    145      -2.3912      2.00000
    146      -2.3123      2.00000
    147       4.1994      0.00000
    148       4.3811      0.00000
 k-point     6 :       0.5000    0.0000    0.5000
  band No.  band energies     occupation
    145      -2.3099      2.00000
    146      -2.2994      2.00000
    147       4.2110      0.00000
    148       4.3467      0.00000
```

Its gap is 4.1994 − (-2.2789) = 6.478 eV, and its least direct gap among these few points 6.510 eV. The hybrid then took these settings and cycles.

```
ENCUT = 500
NBANDS = 165
GGA = PE
LHFCALC = True
HFSCREEN = 0.20787
PRECFOCK = Fast
```

```
       N       E                     dE             d eps       ncg     rms          rms(c)
DAV:   1    -0.303549101095E+03   -0.30355E+03   -0.33201E+00  4155   0.105E+01    0.102E+00
DAV:   2    -0.303578185152E+03   -0.29084E-01   -0.23435E-01  5100   0.269E+00    0.898E-01
DAV:   3    -0.303571411295E+03    0.67739E-02   -0.13483E-02  4800   0.663E-01    0.602E-01
DAV:   4    -0.303568666218E+03    0.27451E-02   -0.45015E-03  3120   0.415E-01    0.405E-01
DAV:   5    -0.303567653417E+03    0.10128E-02   -0.15564E-03  2085   0.388E-01    0.291E-01
DAV:   6    -0.303567269789E+03    0.38363E-03   -0.16806E-03  2340   0.377E-01    0.208E-01
DAV:   7    -0.303567193452E+03    0.76336E-04   -0.12637E-03  2010   0.342E-01
   1 F= -.30356719E+03 E0= -.30356719E+03  d E =-.246471E-11
```

These are its levels at every point that was run.

```
 k-point     1 :       0.0000    0.0000    0.0000
  band No.  band energies     occupation
    145      -3.1202      2.00000
    146      -3.0087      2.00000
    147       4.4730      0.00000
    148       4.6637      0.00000
 k-point     2 :       0.5000    0.0000    0.0000
  band No.  band energies     occupation
    145      -3.0359      2.00000
    146      -2.9893      2.00000
    147       4.5243      0.00000
    148       4.5648      0.00000
 k-point     3 :       0.0000    0.5000    0.0000
  band No.  band energies     occupation
    145      -3.0650      2.00000
    146      -3.0341      2.00000
    147       4.4875      0.00000
    148       4.6468      0.00000
 k-point     4 :       0.5000    0.5000    0.0000
  band No.  band energies     occupation
    145      -3.0461      2.00000
    146      -3.0268      2.00000
    147       4.5219      0.00000
    148       4.5615      0.00000
 k-point     5 :       0.0000    0.0000    0.5000
  band No.  band energies     occupation
    145      -3.0537      2.00000
    146      -3.0315      2.00000
    147       4.5193      0.00000
    148       4.5626      0.00000
 k-point     6 :       0.5000    0.0000    0.5000
  band No.  band energies     occupation
    145      -3.0230      2.00000
    146      -3.0114      2.00000
    147       4.4846      0.00000
    148       4.6277      0.00000
 k-point     7 :       0.0000    0.5000    0.5000
  band No.  band energies     occupation
    145      -3.0437      2.00000
    146      -3.0265      2.00000
    147       4.5326      0.00000
    148       4.5785      0.00000
 k-point     8 :       0.5000    0.5000    0.5000
  band No.  band energies     occupation
    145      -3.0567      2.00000
    146      -3.0285      2.00000
    147       4.4833      0.00000
    148       4.6386      0.00000
```

The valence top lies at (0.5, 0, 0) and the conduction bottom at Γ, so the gap is 4.4730 − (-2.9893) = 7.462 eV. Among these points the least direct gap is 7.482 eV, at Γ. At the same settings the hybrid thus changes the gap by +0.984 eV. Those settings, with no rVV10, a lower cutoff and fewer points, take the gap from r²SCAN+rVV10's 6.457 to 6.478 eV, which no error bar here covers. Against the gap of the spectrum's own bands, HSE06's lies 7.4623 − 6.4573 = 1.0050 eV higher. Moving all their empty levels up by that puts their least direct gap at 6.486 + 1.005 = 7.49 eV.

For an error bar both were run again on a 2×2×1 mesh. First r²SCAN, then HSE06:

```
 k-point     2 :       0.5000    0.0000    0.0000
  band No.  band energies     occupation
    145      -2.3192      2.00000
    146      -2.2792      2.00000
    147       4.2466      0.00000
    148       4.2887      0.00000
 k-point     1 :       0.0000    0.0000    0.0000
  band No.  band energies     occupation
    145      -2.3914      2.00000
    146      -2.3126      2.00000
    147       4.1990      0.00000
    148       4.3808      0.00000
```

```
 k-point     2 :       0.5000    0.0000    0.0000
  band No.  band energies     occupation
    145      -3.0373      2.00000
    146      -2.9914      2.00000
    147       4.5265      0.00000
    148       4.5662      0.00000
 k-point     1 :       0.0000    0.0000    0.0000
  band No.  band energies     occupation
    145      -3.1216      2.00000
    146      -3.0109      2.00000
    147       4.4751      0.00000
    148       4.6653      0.00000
```

Here the gaps are 4.1990 − (-2.2792) = 6.478 eV and 4.4751 − (-2.9914) = 7.466 eV, so the hybrid's change is +0.988 eV. HSE06's gaps on the two meshes differ by |7.4623 − 7.4665| = 0.0042 eV.

Heavy atoms' orbitals make up part of the band edges, so r²SCAN was also run with spinors and spin–orbit coupling, self-consistently on a 2×2×2 mesh with the band edges' own points added. Without the coupling it gave edges that are already printed above. These are the edges with it, where each level holds one electron.

```
 k-point     2 :       0.5000    0.0000    0.0000
  band No.  band energies     occupation
    289      -2.3191      1.00000
    290      -2.3191      1.00000
    291      -2.2787      1.00000
    292      -2.2787      1.00000
    293       4.1067      0.00000
    294       4.1067      0.00000
    295       4.1327      0.00000
    296       4.1327      0.00000
 k-point     1 :       0.0000    0.0000    0.0000
  band No.  band energies     occupation
    289      -2.3910      1.00000
    290      -2.3910      1.00000
    291      -2.3122      1.00000
    292      -2.3122      1.00000
    293       4.0721      0.00000
    294       4.0721      0.00000
    295       4.2063      0.00000
    296       4.2063      0.00000
```

The gap goes from 4.1994 − (-2.2789) = 6.478 eV to 4.0721 − (-2.2787) = 6.351 eV, a change of -0.128 eV. Added to HSE06's gap, that gives 7.33 eV. The spectrum below leaves the coupling out.

#### Which transitions are allowed

A transition's oscillator strength along an axis is f = ΔE |r|² / (ħ²/2m), with r the dipole between its two states, read from VASP's file WAVEDER. It is added up over degenerate levels, for one spin. ħ²/2m is 3.810 eV Å². Here and below, physical constants are CODATA's. V1 is the highest filled band and C1 the lowest empty one. Here a transition counts as allowed if f reaches 0.05 along some axis, as forbidden if it stays under 0.001, and as weak in between. These are the lowest at the points of the further run, among those from at most the 11 highest filled bands to at most the 7 lowest empty ones, with r²SCAN+rVV10's own energies.

At (0.5, 0, 0.333):

| ΔE (eV) | From | To | r² along x, y, z (Å²) | f along x | f along y | f along z | Kind |
| --- | --- | --- | --- | --- | --- | --- | --- |
| 6.486 | V1 (F p 64% and Sb s 24%) | C1 (Sb p 68% and F p 20%) | 0.0171, 0.0004, 0.2152 | 0.0291 | 0.0006 | 0.3664 | allowed |
| 6.509 | V2 (F p 65% and Sb s 23%) | C1 (Sb p 68% and F p 20%) | 0.0597, 0.0021, 0.1901 | 0.1020 | 0.0037 | 0.3248 | allowed |
| 6.612 | V1 (F p 64% and Sb s 24%) | C2 (Sb p 70% and F p 20%) | 0.0019, 0.0061, 0.2271 | 0.0033 | 0.0106 | 0.3941 | allowed |
| 6.635 | V2 (F p 65% and Sb s 23%) | C2 (Sb p 70% and F p 20%) | 0.0121, 0.0009, 0.1892 | 0.0211 | 0.0016 | 0.3294 | allowed |
| 6.930 | V3 (F p 100%) | C1 (Sb p 68% and F p 20%) | 0.0001, 0.0001, 0.0001 | 0.0001 | 0.0002 | 0.0001 | forbidden |
| 6.960 | V4 (F p 100%) | C1 (Sb p 68% and F p 20%) | 0.0007, 0.0006, 0.0013 | 0.0012 | 0.0012 | 0.0024 | weak |
| 7.038 | V1 (F p 64% and Sb s 24%) | C3 (Sb p 66% and F p 23%) | 0.0914, 0.0110, 0.0013 | 0.1688 | 0.0204 | 0.0023 | allowed |
| 7.056 | V3 (F p 100%) | C2 (Sb p 70% and F p 20%) | 0.0003, 0.0003, 0.0003 | 0.0005 | 0.0006 | 0.0006 | forbidden |
| 7.061 | V2 (F p 65% and Sb s 23%) | C3 (Sb p 66% and F p 23%) | 0.3582, 0.0876, 0.0340 | 0.6639 | 0.1623 | 0.0630 | allowed |
| 7.085 | V4 (F p 100%) | C2 (Sb p 70% and F p 20%) | 0.0002, 0.0001, 0.0004 | 0.0003 | 0.0002 | 0.0007 | forbidden |
| 7.111 | V1 (F p 64% and Sb s 24%) | C4 (Sb p 66% and F p 23%) | 0.3881, 0.0668, 0.0216 | 0.7244 | 0.1246 | 0.0404 | allowed |
| 7.134 | V2 (F p 65% and Sb s 23%) | C4 (Sb p 66% and F p 23%) | 0.0458, 0.0187, 0.0210 | 0.0857 | 0.0350 | 0.0393 | allowed |

At (0.5, 0, 0):

| ΔE (eV) | From | To | r² along x, y, z (Å²) | f along x | f along y | f along z | Kind |
| --- | --- | --- | --- | --- | --- | --- | --- |
| 6.506 | V1 (F p 64% and Sb s 24%) | C1 (Sb p 69% and F p 20%) | 0.0019, 0.0044, 0.4334 | 0.0033 | 0.0075 | 0.7400 | allowed |
| 6.547 | V2 (F p 65% and Sb s 23%) | C1 (Sb p 69% and F p 20%) | 0.0048, 0.0000, 0.0403 | 0.0083 | 0.0000 | 0.0692 | allowed |
| 6.548 | V1 (F p 64% and Sb s 24%) | C2 (Sb p 69% and F p 19%) | 0.0030, 0.0000, 0.0430 | 0.0052 | 0.0001 | 0.0739 | allowed |
| 6.589 | V2 (F p 65% and Sb s 23%) | C2 (Sb p 69% and F p 19%) | 0.1196, 0.0053, 0.2990 | 0.2069 | 0.0092 | 0.5172 | allowed |
| 6.965 | V3 (F p 100%) | C1 (Sb p 69% and F p 20%) | 0.0004, 0.0006, 0.0006 | 0.0008 | 0.0010 | 0.0011 | weak |
| 6.994 | V4 (F p 100%) | C1 (Sb p 69% and F p 20%) | 0.0001, 0.0000, 0.0001 | 0.0001 | 0.0000 | 0.0001 | forbidden |
| 7.008 | V3 (F p 100%) | C2 (Sb p 69% and F p 19%) | 0.0000, 0.0000, 0.0000 | 0.0001 | 0.0000 | 0.0000 | forbidden |
| 7.015 | V1 (F p 64% and Sb s 24%) | C3 (Sb p 66% and F p 23%) | 0.0003, 0.0007, 0.0012 | 0.0005 | 0.0013 | 0.0022 | weak |
| 7.036 | V4 (F p 100%) | C2 (Sb p 69% and F p 19%) | 0.0017, 0.0004, 0.0019 | 0.0031 | 0.0007 | 0.0035 | weak |
| 7.056 | V2 (F p 65% and Sb s 23%) | C3 (Sb p 66% and F p 23%) | 0.3441, 0.1186, 0.0807 | 0.6373 | 0.2197 | 0.1494 | allowed |
| 7.114 | V1 (F p 64% and Sb s 24%) | C4 (Sb p 66% and F p 23%) | 0.5025, 0.0656, 0.0145 | 0.9382 | 0.1225 | 0.0271 | allowed |
| 7.155 | V2 (F p 65% and Sb s 23%) | C4 (Sb p 66% and F p 23%) | 0.0019, 0.0000, 0.0001 | 0.0037 | 0.0000 | 0.0001 | weak |

At Γ:

| ΔE (eV) | From | To | r² along x, y, z (Å²) | f along x | f along y | f along z | Kind |
| --- | --- | --- | --- | --- | --- | --- | --- |
| 6.491 | V1 (F p 62%, Sb s 26% and Sb p 10%) | C1 (Sb p 68% and F p 20%) | 0.0264, 0.0002, 0.4796 | 0.0449 | 0.0003 | 0.8170 | allowed |
| 6.573 | V2 (F p 66% and Sb s 22%) | C1 (Sb p 68% and F p 20%) | 0.0002, 0.0000, 0.0049 | 0.0003 | 0.0000 | 0.0085 | weak |
| 6.676 | V1 (F p 62%, Sb s 26% and Sb p 10%) | C2 (Sb p 70% and F p 20%) | 0.0005, 0.0000, 0.0047 | 0.0009 | 0.0000 | 0.0082 | weak |
| 6.758 | V2 (F p 66% and Sb s 22%) | C2 (Sb p 70% and F p 20%) | 0.0175, 0.0031, 0.3315 | 0.0310 | 0.0055 | 0.5881 | allowed |
| 6.903 | V3 (F p 100%) | C1 (Sb p 68% and F p 20%) | 0.0000, 0.0000, 0.0000 | 0.0000 | 0.0000 | 0.0000 | forbidden |
| 6.962 | V4 (F p 100%) | C1 (Sb p 68% and F p 20%) | 0.0000, 0.0008, 0.0000 | 0.0000 | 0.0014 | 0.0001 | weak |
| 7.089 | V3 (F p 100%) | C2 (Sb p 70% and F p 20%) | 0.0009, 0.0015, 0.0028 | 0.0016 | 0.0028 | 0.0051 | weak |
| 7.111 | V1 (F p 62%, Sb s 26% and Sb p 10%) | C3 (Sb p 66% and F p 23%) | 0.0008, 0.0000, 0.0001 | 0.0014 | 0.0000 | 0.0002 | weak |
| 7.115 | V5 (F p 100%) | C1 (Sb p 68% and F p 20%) | 0.0015, 0.0018, 0.0006 | 0.0027 | 0.0034 | 0.0011 | weak |
| 7.132 | V6 (F p 100%) | C1 (Sb p 68% and F p 20%) | 0.0000, 0.0001, 0.0001 | 0.0001 | 0.0002 | 0.0002 | forbidden |
| 7.147 | V4 (F p 100%) | C2 (Sb p 70% and F p 20%) | 0.0000, 0.0000, 0.0000 | 0.0000 | 0.0000 | 0.0000 | forbidden |
| 7.192 | V2 (F p 66% and Sb s 22%) | C3 (Sb p 66% and F p 23%) | 0.3361, 0.1186, 0.0100 | 0.6345 | 0.2238 | 0.0189 | allowed |

The lowest transition, at (0.5, 0, 0.333), goes from F p 64% and Sb s 24% to Sb p 68% and F p 20%. It is allowed, with f = 0.366 along z.

#### The spectrum

These are rows of VASP's imaginary part, every 0.1 eV and then every 0.5, on the 4×3×3 mesh, from just under the gap, before any shift.

```
  frequency dependent IMAGINARY DIELECTRIC FUNCTION (independent particle, no local field effects) density-density
     E(ev)      X         Y         Z        XY        YZ        ZX
    6.200000    0.000000    0.000000    0.000000    0.000000    0.000000    0.000000
    6.300000    0.000000    0.000000    0.000000    0.000000    0.000000    0.000000
    6.400000    0.000000    0.000000    0.000000    0.000000    0.000000    0.000000
    6.500000    0.672253    0.032606   11.394757    0.055442   -0.403323   -2.566509
    6.600000    0.231588    0.049313    3.343186   -0.005775   -0.267121   -0.586441
    6.700000    0.132548    0.030573    2.204727    0.040688   -0.221052   -0.498360
    6.800000    0.000000    0.000000    0.000000    0.000000    0.000000    0.000000
    6.900000    0.000000    0.000000    0.000000    0.000000    0.000000    0.000000
    7.000000    0.003233    0.001907    0.021761    0.000182    0.001847   -0.002283
    7.100000    9.576659    3.105423    0.922699   -5.254802   -1.372172    2.485623
    7.200000    1.283030    0.218558    0.248777   -0.444908   -0.188025    0.503051
    7.300000    0.059662    0.097480    0.134995    0.023773   -0.074210    0.004493
    7.400000    0.043584    0.070987    0.081619    0.022245   -0.000706    0.002300
    7.500000    0.204848    0.208027    0.277066    0.007196    0.039878    0.020854
    7.600000    0.557877    0.332962    0.232959   -0.039625    0.017069   -0.006621
    7.700000    0.606226    0.170784    0.561171    0.023205   -0.031838   -0.094494
    7.800000    0.468158    0.307834    0.475090    0.177819   -0.007624    0.034484
    7.900000    0.410608    0.403972    0.377553    0.068068   -0.133266    0.072454
    8.000000    0.251077    0.258865    0.302637    0.073860   -0.041555    0.094462
    8.100000    2.526540    9.289839    0.670847    4.082328    1.434182    0.831455
    8.200000    0.578070    0.337639    0.466717    0.023772    0.026659    0.150534
    8.300000    1.272671    1.263807    0.877693   -0.631082   -0.129953    0.407145
    8.400000    0.640820    0.991177    0.651910    0.000953    0.238986    0.072592
    8.500000    0.590413    0.909478    0.784269    0.027803   -0.008602   -0.006452
    8.600000    0.459063    0.515602    0.562588    0.025005   -0.148942    0.062805
    8.700000    0.334733    0.365096    0.952916   -0.027527   -0.223458   -0.120497
    8.800000    0.467124    0.415289    0.768457   -0.121038   -0.195796    0.157433
    8.900000    0.645974    0.539576    1.095270   -0.283076   -0.161446    0.201830
    9.000000    0.566872    0.631378    1.197025   -0.213128   -0.356092    0.190519
    9.100000    1.035204    0.943890    0.893518   -0.361112   -0.234297    0.010093
    9.200000    0.820969    0.683163    0.787430   -0.363434   -0.025842    0.023708
    9.300000    0.695345    0.741269    0.965566   -0.324776    0.157664   -0.119552
    9.400000    1.105307    0.931863    1.223408   -0.348128    0.175350   -0.359334
    9.500000    0.923072    0.817879    1.196685   -0.186156    0.156211   -0.401710
    9.600000    0.702179    0.526631    0.875065   -0.115154    0.096166   -0.165368
    9.700000    0.532007    0.607754    0.413606   -0.122829    0.031201   -0.007935
    9.800000    0.394530    0.346001    0.440838    0.038674   -0.064833   -0.025124
    9.900000    0.302775    0.267592    0.397059    0.129119   -0.039691   -0.069086
   10.000000    0.428969    0.589994    0.568264   -0.073862   -0.362309    0.174151
   10.100000    0.407059    0.402228    0.364608    0.000523   -0.128614    0.042144
   10.200000    0.250646    0.364934    0.146920   -0.075197   -0.101828    0.045592
   10.300000    0.351985    0.381140    0.142270   -0.098179   -0.002938    0.000827
   10.400000    0.490714    0.811130    0.097013    0.091214    0.054653    0.014718
   10.500000    0.266437    0.977041    0.146890   -0.111061   -0.113296    0.014774
   10.600000    0.178692    0.614748    0.091652   -0.092842   -0.010583   -0.006639
   10.700000    0.128151    0.079902    0.068563    0.046650    0.032379    0.027421
   10.800000    0.263146    0.319240    0.371053    0.176856    0.166655    0.023909
   10.900000    0.284828    0.286461    0.526997    0.139506    0.140170   -0.055082
   11.000000    0.586283    0.681359    0.623517    0.364449    0.177909   -0.002234
   11.100000    0.668563    0.551853    0.324889    0.454607    0.101092    0.088713
   11.200000    1.215092    1.175138    0.422728    1.012757    0.226694    0.169189
   11.300000    0.909675    0.853837    0.620690    0.411600    0.125379    0.005942
   11.400000    0.991344    0.859873    0.601034   -0.046476    0.073147    0.043778
   11.500000    0.719721    0.667825    0.879556    0.046588    0.244604   -0.132818
   11.600000    0.571088    0.534106    0.907556   -0.174795    0.266890   -0.129511
   11.700000    0.620787    0.501379    0.465228   -0.126556    0.061300   -0.104065
   11.800000    0.432401    0.404776    0.377462   -0.005851    0.008208    0.013868
   11.900000    0.516967    0.528662    0.429239   -0.053705    0.002500   -0.007115
   12.000000    0.489691    0.506604    0.525247   -0.043362   -0.075761   -0.031448
   12.100000    0.461151    0.591783    0.491989    0.003855   -0.050370    0.025833
   12.200000    0.501459    0.691303    0.494164    0.065178    0.056568    0.018702
   12.300000    0.625619    0.416263    0.517139    0.029408    0.031066   -0.014162
   12.400000    0.675085    0.458168    0.505536    0.043353    0.013817    0.030818
   12.500000    0.614596    0.495272    0.564592    0.061848   -0.017725    0.010369
   12.600000    0.661147    0.599252    0.622084   -0.015403   -0.001889    0.117046
   12.700000    0.736929    0.626798    0.661658   -0.018240   -0.018006    0.090199
   12.800000    0.740130    0.703641    0.651967   -0.001669    0.047761    0.020564
   12.900000    0.718488    0.735647    1.045001   -0.003854    0.018524    0.000606
   13.000000    0.764458    0.855922    0.803174   -0.002734    0.098953    0.058554
   13.100000    0.907428    1.034631    0.845819   -0.035065    0.087656    0.000144
   13.200000    1.140212    1.242649    1.007842   -0.148618    0.164250   -0.093948
   13.300000    1.163545    1.193529    1.069206   -0.100073    0.130196   -0.042043
   13.400000    1.025895    1.209358    1.103825    0.032355    0.085120   -0.016070
   13.500000    1.114278    0.819753    0.949413    0.018685   -0.090610   -0.065163
   13.600000    0.969814    0.744758    0.888007    0.003872   -0.114165   -0.078468
   13.700000    0.879810    0.806835    0.899262   -0.006501   -0.081956    0.068337
   13.800000    0.854966    0.815719    0.926213    0.021132    0.009077    0.031840
   13.900000    0.816116    0.831171    0.685819    0.014077   -0.003982    0.058623
   14.000000    0.874387    0.957283    0.775368    0.000315   -0.075680   -0.027632
   14.100000    0.801539    0.769520    0.770258    0.031050   -0.032746   -0.016378
   14.200000    0.906943    0.988080    0.912098   -0.081220   -0.085040    0.042781
   14.300000    0.999759    0.895450    0.964459   -0.068057    0.002063   -0.057090
   14.400000    0.963146    0.918483    0.883854   -0.008664   -0.031710    0.019945
   14.500000    0.996672    0.979447    0.969597   -0.023503   -0.072575   -0.015561
   14.600000    1.054032    0.959078    1.006929   -0.005700   -0.060320   -0.013058
   14.700000    1.043684    0.950724    1.074134    0.026376   -0.048931    0.090897
   14.800000    0.977556    1.181924    1.178725    0.030573    0.038768    0.061800
   14.900000    1.084156    1.262730    1.242203    0.004966    0.057113    0.027354
   15.000000    1.130902    1.167405    1.088289    0.076214    0.012427    0.171312
   15.100000    1.123524    1.104833    1.065846    0.148485   -0.000896    0.099001
   15.200000    1.615403    1.320317    1.069257    0.073080   -0.052612    0.215538
   15.300000    1.437677    1.254544    0.909774   -0.022134   -0.032837    0.260944
   15.400000    1.197998    1.165066    0.977547    0.038394   -0.057927    0.119544
   15.500000    1.113686    1.090333    0.999866    0.046981   -0.002296    0.115601
   15.600000    1.228935    1.122460    0.955865    0.086028    0.013214    0.150640
   15.700000    1.211687    1.022053    0.968081    0.063082    0.039761    0.130818
   15.800000    1.265207    1.086982    1.027810    0.101653    0.041864    0.112814
   15.900000    1.118914    1.062965    0.933764    0.043526    0.011477    0.051209
   16.000000    1.089893    1.138158    1.037723    0.022066    0.003029    0.058258
   16.100000    1.190543    1.330388    1.021014    0.114310    0.042749    0.113547
   16.200000    1.284855    1.266092    1.060479    0.081080    0.025790    0.067175
   16.300000    1.257921    1.271310    1.064069    0.058206   -0.077907    0.046448
   16.400000    1.214647    1.279295    1.209432    0.016013   -0.022357    0.028437
   16.500000    1.266350    1.308792    1.124852   -0.032878   -0.002960    0.095816
   17.000000    1.311978    1.339703    1.333719   -0.066089    0.006930    0.028011
   17.500000    1.702042    1.329849    1.492133   -0.032635   -0.041927    0.069326
   18.000000    1.493766    1.246661    1.391837    0.032915    0.009436   -0.016959
   18.500000    1.585760    1.380289    1.351216   -0.003693    0.036175    0.046526
   19.000000    1.391303    1.391012    1.484594   -0.004172    0.008443   -0.049706
   19.500000    1.338467    1.453844    1.590276   -0.034307   -0.117652   -0.095254
   20.000000    1.118351    1.375521    1.475190   -0.036334    0.077704   -0.152910
   20.500000    1.157561    1.470877    1.472361   -0.035855    0.027895   -0.251075
   21.000000    1.075466    1.310912    1.268610   -0.100417    0.021665   -0.171313
   21.500000    1.016231    1.238744    1.163341   -0.017367    0.069672   -0.046222
   22.000000    1.074516    1.283167    1.238665   -0.000431    0.009431   -0.021780
   22.500000    1.036843    1.147050    1.124841    0.006403    0.017406   -0.017517
   23.000000    0.914929    0.966055    1.023856   -0.051818   -0.038876   -0.044486
   23.500000    0.959790    1.020880    1.082162   -0.025863   -0.082761   -0.106352
```

Every transition under 30 eV was moved up by the 1.005 eV that brings the gap to HSE06's, with its dipole kept, and ε₁ was found again. That takes the mean static permittivity from 1.98 to 1.91, with principal values from 1.87 to 1.95.

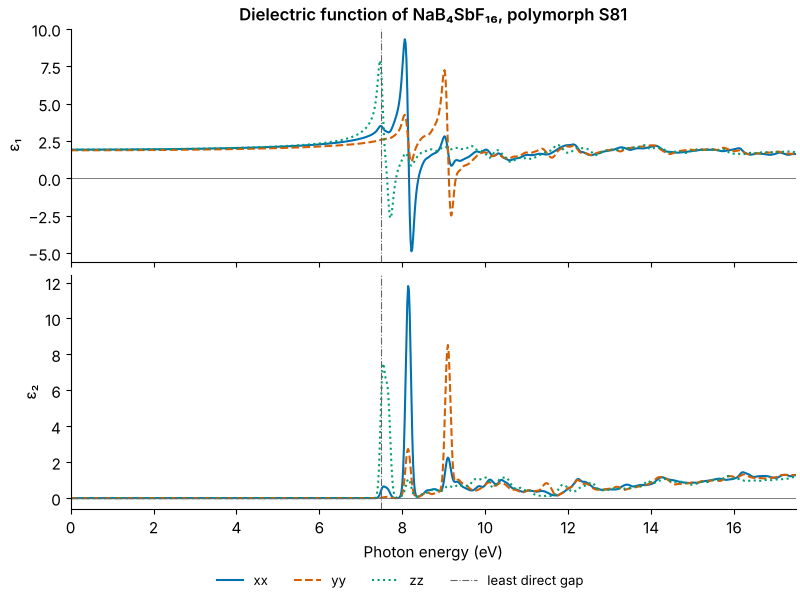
The real (top) and imaginary (bottom) diagonal parts of the dielectric tensor from independent transitions in r²SCAN+rVV10, moved up by 1.00 eV to HSE06's gap, smoothed by 0.05 eV.

The table gives the tensor that results, in the axes above, each value as a mean over 0.02 eV. The complex index is n + ik = √ε, the absorption coefficient is α = 4πk/λ, and the reflectance face on is |(√ε − 1)/(√ε + 1)|². In the table n, k and α are those of the mean of the tensor's diagonal, and R is the mean over its three principal polarisations.

| Energy (eV) | ε₁ xx | ε₁ yy | ε₁ zz | ε₁ xy | ε₁ xz | ε₁ yz | ε₂ xx | ε₂ yy | ε₂ zz | ε₂ xy | ε₂ xz | ε₂ yz | n | k | α (1/µm) | R (%) |
| --- | --- | --- | --- | --- | --- | --- | --- | --- | --- | --- | --- | --- | --- | --- | --- | --- |
| 0.0 | 1.93 | 1.88 | 1.93 | -0.03 | 0.01 | -0.01 | 0.00 | 0.00 | 0.00 | 0.00 | 0.00 | 0.00 | 1.383 | 0.000 | 0.00 | 2.6 |
| 0.5 | 1.93 | 1.88 | 1.93 | -0.03 | 0.01 | -0.01 | 0.00 | 0.00 | 0.00 | 0.00 | 0.00 | 0.00 | 1.384 | 0.000 | 0.00 | 2.6 |
| 1.0 | 1.93 | 1.89 | 1.93 | -0.03 | 0.01 | -0.01 | 0.00 | 0.00 | 0.00 | 0.00 | 0.00 | 0.00 | 1.385 | 0.000 | 0.00 | 2.6 |
| 1.5 | 1.94 | 1.89 | 1.94 | -0.03 | 0.01 | -0.01 | 0.00 | 0.00 | 0.00 | 0.00 | 0.00 | 0.00 | 1.387 | 0.000 | 0.00 | 2.6 |
| 2.0 | 1.95 | 1.90 | 1.95 | -0.03 | 0.01 | -0.01 | 0.00 | 0.00 | 0.00 | 0.00 | 0.00 | 0.00 | 1.391 | 0.000 | 0.00 | 2.7 |
| 2.5 | 1.96 | 1.91 | 1.97 | -0.03 | 0.01 | -0.01 | 0.00 | 0.00 | 0.00 | 0.00 | 0.00 | 0.00 | 1.396 | 0.000 | 0.00 | 2.7 |
| 3.0 | 1.98 | 1.93 | 1.99 | -0.03 | 0.01 | -0.02 | 0.00 | 0.00 | 0.00 | 0.00 | 0.00 | 0.00 | 1.402 | 0.000 | 0.00 | 2.8 |
| 3.5 | 2.01 | 1.95 | 2.01 | -0.03 | 0.01 | -0.02 | 0.00 | 0.00 | 0.00 | 0.00 | 0.00 | 0.00 | 1.410 | 0.000 | 0.00 | 2.9 |
| 4.0 | 2.04 | 1.97 | 2.04 | -0.04 | 0.01 | -0.02 | 0.00 | 0.00 | 0.00 | 0.00 | 0.00 | 0.00 | 1.420 | 0.000 | 0.00 | 3.0 |
| 4.5 | 2.07 | 2.00 | 2.09 | -0.04 | 0.01 | -0.02 | 0.00 | 0.00 | 0.00 | 0.00 | 0.00 | 0.00 | 1.433 | 0.000 | 0.00 | 3.2 |
| 5.0 | 2.12 | 2.03 | 2.14 | -0.05 | 0.01 | -0.02 | 0.00 | 0.00 | 0.00 | 0.00 | 0.00 | 0.00 | 1.449 | 0.000 | 0.00 | 3.4 |
| 5.5 | 2.19 | 2.08 | 2.22 | -0.06 | 0.00 | -0.03 | 0.00 | 0.00 | 0.00 | 0.00 | 0.00 | 0.00 | 1.471 | 0.000 | 0.00 | 3.6 |
| 6.0 | 2.28 | 2.14 | 2.34 | -0.07 | 0.00 | -0.04 | 0.00 | 0.00 | 0.00 | 0.00 | 0.00 | 0.00 | 1.501 | 0.000 | 0.00 | 4.0 |
| 6.5 | 2.42 | 2.22 | 2.55 | -0.10 | -0.02 | -0.05 | 0.00 | 0.00 | 0.00 | 0.00 | 0.00 | 0.00 | 1.548 | 0.000 | 0.00 | 4.6 |
| 6.6 | 2.46 | 2.24 | 2.62 | -0.11 | -0.02 | -0.06 | 0.00 | 0.00 | 0.00 | 0.00 | 0.00 | 0.00 | 1.561 | 0.000 | 0.00 | 4.8 |
| 6.7 | 2.50 | 2.26 | 2.69 | -0.12 | -0.03 | -0.06 | 0.00 | 0.00 | 0.00 | 0.00 | 0.00 | 0.00 | 1.576 | 0.000 | 0.00 | 5.0 |
| 6.8 | 2.55 | 2.29 | 2.79 | -0.13 | -0.04 | -0.07 | 0.00 | 0.00 | 0.00 | 0.00 | 0.00 | 0.00 | 1.594 | 0.000 | 0.00 | 5.2 |
| 6.9 | 2.60 | 2.31 | 2.91 | -0.14 | -0.06 | -0.08 | 0.00 | 0.00 | 0.00 | 0.00 | 0.00 | 0.00 | 1.615 | 0.000 | 0.00 | 5.5 |
| 7.0 | 2.67 | 2.34 | 3.07 | -0.16 | -0.08 | -0.09 | 0.00 | 0.00 | 0.00 | 0.00 | 0.00 | 0.00 | 1.641 | 0.000 | 0.00 | 5.9 |
| 7.1 | 2.75 | 2.38 | 3.29 | -0.17 | -0.12 | -0.10 | 0.00 | 0.00 | 0.00 | 0.00 | 0.00 | 0.00 | 1.675 | 0.000 | 0.00 | 6.3 |
| 7.2 | 2.85 | 2.42 | 3.63 | -0.19 | -0.18 | -0.12 | 0.00 | 0.00 | 0.00 | 0.00 | 0.00 | 0.00 | 1.722 | 0.000 | 0.00 | 7.0 |
| 7.3 | 2.99 | 2.46 | 4.22 | -0.22 | -0.30 | -0.15 | 0.00 | 0.00 | 0.00 | 0.00 | 0.00 | 0.00 | 1.796 | 0.000 | 0.00 | 8.0 |
| 7.4 | 3.21 | 2.52 | 5.63 | -0.26 | -0.62 | -0.22 | 0.00 | 0.00 | 0.00 | 0.00 | 0.00 | 0.00 | 1.946 | 0.000 | 0.00 | 9.9 |
| 7.5 | 4.08 | 2.63 | 14.98 | -0.29 | -2.89 | -0.57 | 0.52 | 0.03 | 8.57 | 0.04 | -1.94 | -0.32 | 2.746 | 0.553 | 42.06 | 18.0 |
| 7.6 | 3.43 | 2.69 | 4.06 | -0.37 | -0.03 | -0.38 | 0.24 | 0.04 | 3.13 | -0.01 | -0.59 | -0.24 | 1.867 | 0.304 | 23.42 | 10.9 |
| 7.7 | 2.94 | 2.65 | -4.96 | -0.52 | 2.11 | 0.33 | 0.18 | 0.04 | 2.96 | 0.05 | -0.67 | -0.28 | 0.804 | 0.660 | 51.54 | 28.3 |
| 7.8 | 3.71 | 2.84 | -0.57 | -0.67 | 1.19 | 0.00 | 0.00 | 0.00 | 0.00 | 0.00 | 0.00 | 0.00 | 1.412 | 0.000 | 0.00 | 39.2 |
| 7.9 | 4.57 | 3.09 | 0.71 | -1.00 | 1.10 | -0.16 | 0.00 | 0.00 | 0.00 | 0.00 | 0.00 | 0.00 | 1.671 | 0.000 | 0.03 | 8.7 |
| 8.0 | 6.56 | 3.63 | 1.22 | -1.91 | 1.51 | -0.45 | 0.01 | 0.01 | 0.06 | 0.00 | 0.00 | 0.01 | 1.950 | 0.007 | 0.54 | 9.6 |
| 8.1 | 12.93 | 5.04 | 2.01 | -4.74 | 3.25 | -1.26 | 9.17 | 2.91 | 0.89 | -4.98 | 2.37 | -1.31 | 2.702 | 0.800 | 65.69 | 16.7 |
| 8.2 | -11.59 | -0.18 | 0.22 | 6.36 | -3.50 | 1.81 | 5.43 | 0.91 | 0.66 | -2.09 | 1.75 | -0.70 | 0.571 | 2.044 | 169.85 | 29.6 |
| 8.3 | -1.54 | 1.92 | 1.19 | 2.01 | -0.84 | 0.65 | 0.08 | 0.11 | 0.15 | 0.02 | 0.01 | -0.09 | 0.728 | 0.078 | 6.56 | 34.8 |
| 8.4 | 0.28 | 2.47 | 1.65 | 1.33 | -0.42 | 0.43 | 0.05 | 0.08 | 0.08 | 0.03 | 0.00 | 0.00 | 1.212 | 0.029 | 2.48 | 34.3 |
| 8.5 | 1.05 | 2.82 | 1.74 | 1.01 | -0.17 | 0.32 | 0.20 | 0.21 | 0.28 | 0.02 | 0.00 | 0.05 | 1.371 | 0.083 | 7.19 | 4.5 |
| 8.6 | 1.33 | 2.90 | 1.84 | 1.03 | -0.06 | 0.36 | 0.57 | 0.35 | 0.26 | -0.07 | -0.02 | 0.01 | 1.429 | 0.138 | 12.00 | 4.7 |
| 8.7 | 1.72 | 3.12 | 2.05 | 0.97 | -0.04 | 0.26 | 0.51 | 0.16 | 0.44 | 0.02 | -0.05 | -0.02 | 1.520 | 0.122 | 10.73 | 4.8 |
| 8.8 | 1.76 | 3.61 | 1.78 | 1.06 | 0.07 | 0.32 | 0.52 | 0.34 | 0.51 | 0.23 | 0.07 | 0.02 | 1.551 | 0.148 | 13.20 | 5.1 |
| 8.9 | 1.96 | 4.40 | 1.97 | 1.21 | 0.21 | 0.44 | 0.38 | 0.36 | 0.35 | 0.08 | 0.07 | -0.12 | 1.671 | 0.109 | 9.84 | 6.3 |
| 9.0 | 2.88 | 7.57 | 2.20 | 2.57 | 0.44 | 1.01 | 0.31 | 0.27 | 0.35 | 0.11 | 0.10 | -0.04 | 2.054 | 0.075 | 6.88 | 10.0 |
| 9.1 | 1.72 | 2.11 | 2.04 | -0.37 | -0.15 | -0.04 | 2.80 | 11.44 | 0.65 | 5.00 | 0.93 | 1.79 | 1.910 | 1.299 | 119.79 | 17.7 |
| 9.2 | 0.68 | -2.57 | 1.90 | -2.35 | -0.51 | -0.78 | 0.79 | 0.57 | 0.56 | 0.04 | 0.16 | 0.07 | 0.567 | 0.566 | 52.74 | 31.6 |
| 9.3 | 1.37 | 0.50 | 2.12 | -1.02 | -0.14 | -0.31 | 1.04 | 1.05 | 0.73 | -0.44 | 0.24 | 0.00 | 1.217 | 0.387 | 36.45 | 12.7 |
| 9.4 | 1.11 | 0.57 | 1.91 | -0.23 | -0.34 | -0.32 | 0.67 | 0.93 | 0.67 | -0.03 | 0.10 | 0.22 | 1.142 | 0.330 | 31.46 | 5.3 |
| 9.5 | 1.27 | 0.95 | 2.02 | -0.36 | -0.16 | -0.31 | 0.60 | 0.87 | 0.77 | 0.02 | -0.01 | -0.01 | 1.227 | 0.304 | 29.24 | 4.2 |
| 9.6 | 1.40 | 0.96 | 2.13 | -0.34 | -0.14 | -0.31 | 0.48 | 0.55 | 0.59 | 0.01 | 0.06 | -0.14 | 1.244 | 0.217 | 21.12 | 3.1 |
| 9.7 | 1.70 | 1.28 | 2.32 | -0.35 | -0.12 | -0.23 | 0.38 | 0.42 | 0.95 | -0.03 | -0.13 | -0.23 | 1.346 | 0.217 | 21.33 | 3.3 |
| 9.8 | 1.93 | 1.60 | 1.86 | -0.33 | 0.21 | -0.14 | 0.49 | 0.39 | 0.85 | -0.13 | 0.10 | -0.19 | 1.357 | 0.214 | 21.22 | 3.2 |
| 9.9 | 1.67 | 1.72 | 1.81 | -0.21 | -0.30 | 0.03 | 0.62 | 0.52 | 1.10 | -0.28 | 0.24 | -0.18 | 1.346 | 0.277 | 27.81 | 3.9 |
| 10.0 | 1.99 | 1.73 | 1.79 | -0.17 | -0.29 | 0.04 | 0.61 | 0.68 | 1.19 | -0.23 | 0.23 | -0.42 | 1.387 | 0.299 | 30.25 | 4.7 |
| 10.1 | 1.83 | 1.64 | 1.29 | -0.10 | -0.26 | 0.34 | 1.08 | 0.92 | 0.88 | -0.37 | -0.01 | -0.24 | 1.312 | 0.365 | 37.39 | 4.7 |
| 10.2 | 1.45 | 1.42 | 1.82 | -0.01 | -0.30 | 0.37 | 0.82 | 0.67 | 0.63 | -0.34 | 0.02 | -0.03 | 1.281 | 0.276 | 28.55 | 3.4 |
| 10.3 | 1.66 | 1.63 | 1.96 | 0.21 | -0.45 | 0.37 | 0.70 | 0.75 | 0.93 | -0.34 | -0.11 | 0.15 | 1.354 | 0.293 | 30.55 | 4.3 |
| 10.4 | 1.32 | 1.38 | 1.60 | 0.24 | -0.17 | -0.01 | 1.13 | 0.90 | 1.18 | -0.32 | -0.34 | 0.17 | 1.269 | 0.420 | 44.26 | 4.9 |
| 10.5 | 1.40 | 1.35 | 1.47 | 0.18 | -0.22 | 0.04 | 0.89 | 0.80 | 1.19 | -0.16 | -0.35 | 0.13 | 1.247 | 0.384 | 40.83 | 4.2 |
| 10.6 | 1.20 | 1.35 | 1.10 | 0.32 | 0.19 | -0.07 | 0.64 | 0.48 | 0.77 | -0.10 | -0.18 | 0.09 | 1.137 | 0.276 | 29.70 | 2.8 |
| 10.7 | 1.33 | 1.51 | 1.18 | 0.28 | 0.11 | -0.16 | 0.50 | 0.55 | 0.42 | -0.06 | 0.00 | 0.03 | 1.176 | 0.209 | 22.70 | 1.9 |
| 10.8 | 1.30 | 1.47 | 1.43 | 0.24 | 0.07 | -0.02 | 0.43 | 0.36 | 0.45 | 0.04 | -0.02 | -0.07 | 1.196 | 0.173 | 18.98 | 1.5 |
| 10.9 | 1.47 | 1.61 | 1.17 | 0.10 | 0.08 | 0.00 | 0.32 | 0.28 | 0.45 | 0.14 | -0.07 | -0.06 | 1.199 | 0.147 | 16.27 | 1.4 |
| 11.0 | 1.62 | 1.79 | 1.49 | 0.11 | 0.17 | -0.08 | 0.43 | 0.56 | 0.55 | -0.07 | 0.16 | -0.33 | 1.293 | 0.198 | 22.11 | 2.6 |
| 11.1 | 1.51 | 1.66 | 1.21 | 0.15 | -0.09 | 0.16 | 0.41 | 0.42 | 0.40 | -0.02 | 0.07 | -0.17 | 1.220 | 0.168 | 18.94 | 1.8 |
| 11.2 | 1.53 | 1.80 | 1.41 | 0.01 | 0.05 | 0.19 | 0.32 | 0.38 | 0.17 | -0.04 | 0.02 | -0.11 | 1.262 | 0.115 | 13.01 | 1.7 |
| 11.3 | 1.73 | 1.91 | 1.56 | 0.17 | -0.06 | 0.22 | 0.37 | 0.46 | 0.15 | -0.12 | 0.01 | 0.00 | 1.322 | 0.125 | 14.26 | 2.3 |
| 11.4 | 1.68 | 1.97 | 1.71 | 0.23 | -0.01 | 0.15 | 0.45 | 0.83 | 0.09 | 0.07 | 0.01 | 0.06 | 1.347 | 0.170 | 19.64 | 2.9 |
| 11.5 | 1.62 | 1.57 | 1.80 | 0.11 | -0.01 | 0.01 | 0.28 | 0.96 | 0.14 | -0.07 | 0.01 | -0.07 | 1.301 | 0.177 | 20.59 | 2.7 |
| 11.6 | 1.69 | 1.28 | 1.88 | 0.24 | -0.03 | 0.19 | 0.18 | 0.67 | 0.10 | -0.09 | 0.00 | -0.02 | 1.278 | 0.124 | 14.53 | 2.3 |
| 11.7 | 1.83 | 1.65 | 2.25 | 0.23 | -0.04 | 0.22 | 0.15 | 0.09 | 0.07 | 0.06 | 0.03 | 0.03 | 1.382 | 0.037 | 4.37 | 2.7 |
| 11.8 | 2.11 | 2.00 | 2.15 | 0.34 | -0.10 | 0.17 | 0.23 | 0.26 | 0.43 | 0.13 | 0.00 | 0.15 | 1.448 | 0.105 | 12.56 | 3.6 |
| 11.9 | 2.19 | 2.13 | 1.73 | 0.39 | 0.09 | 0.11 | 0.29 | 0.30 | 0.68 | 0.12 | -0.10 | 0.17 | 1.427 | 0.148 | 17.87 | 3.7 |
| 12.0 | 2.20 | 2.10 | 1.64 | 0.32 | 0.18 | 0.04 | 0.56 | 0.64 | 0.63 | 0.34 | -0.02 | 0.17 | 1.424 | 0.215 | 26.12 | 4.0 |
| 12.1 | 2.32 | 2.24 | 1.83 | 0.39 | 0.06 | 0.05 | 0.64 | 0.53 | 0.33 | 0.42 | 0.09 | 0.09 | 1.469 | 0.170 | 20.86 | 4.2 |
| 12.2 | 2.28 | 2.12 | 2.10 | 0.08 | -0.05 | 0.07 | 1.14 | 1.11 | 0.41 | 0.95 | 0.18 | 0.23 | 1.502 | 0.296 | 36.56 | 6.1 |
| 12.3 | 1.63 | 1.52 | 2.00 | -0.76 | -0.19 | -0.09 | 0.91 | 0.84 | 0.61 | 0.45 | 0.02 | 0.14 | 1.343 | 0.294 | 36.65 | 5.7 |
| 12.4 | 1.70 | 1.77 | 1.97 | -0.48 | -0.07 | -0.03 | 1.00 | 0.86 | 0.65 | -0.01 | 0.03 | 0.08 | 1.379 | 0.304 | 38.15 | 4.5 |
| 12.5 | 1.58 | 1.63 | 1.87 | -0.21 | -0.02 | -0.02 | 0.75 | 0.69 | 0.88 | 0.04 | -0.14 | 0.25 | 1.333 | 0.291 | 36.83 | 3.7 |
| 12.6 | 1.55 | 1.57 | 1.50 | -0.30 | -0.04 | -0.18 | 0.53 | 0.51 | 1.00 | -0.14 | -0.14 | 0.28 | 1.270 | 0.268 | 34.22 | 3.1 |
| 12.7 | 1.64 | 1.75 | 1.62 | -0.09 | 0.04 | -0.19 | 0.63 | 0.49 | 0.46 | -0.12 | -0.10 | 0.06 | 1.308 | 0.202 | 25.99 | 2.6 |
| 12.8 | 1.74 | 1.77 | 1.71 | -0.05 | 0.05 | -0.15 | 0.45 | 0.45 | 0.42 | -0.01 | 0.00 | 0.01 | 1.330 | 0.166 | 21.51 | 2.5 |
| 12.9 | 1.82 | 1.87 | 1.85 | -0.06 | 0.02 | -0.12 | 0.51 | 0.52 | 0.43 | -0.05 | -0.01 | 0.00 | 1.371 | 0.177 | 23.19 | 3.0 |
| 13.0 | 1.87 | 1.92 | 1.97 | -0.04 | 0.02 | -0.06 | 0.49 | 0.51 | 0.51 | -0.04 | -0.03 | -0.07 | 1.396 | 0.179 | 23.57 | 3.3 |
| 13.1 | 1.92 | 1.96 | 1.97 | 0.01 | 0.06 | -0.01 | 0.47 | 0.58 | 0.49 | 0.00 | 0.01 | -0.05 | 1.408 | 0.181 | 24.10 | 3.4 |
| 13.2 | 2.03 | 1.88 | 1.90 | -0.02 | 0.01 | 0.03 | 0.50 | 0.69 | 0.49 | 0.06 | 0.02 | 0.05 | 1.406 | 0.200 | 26.74 | 3.5 |
| 13.3 | 2.08 | 1.82 | 1.93 | -0.01 | 0.00 | -0.03 | 0.65 | 0.43 | 0.53 | 0.02 | -0.01 | 0.03 | 1.408 | 0.190 | 25.61 | 3.5 |
| 13.4 | 2.01 | 2.03 | 1.99 | -0.02 | 0.05 | -0.10 | 0.72 | 0.46 | 0.51 | 0.04 | 0.03 | 0.01 | 1.432 | 0.195 | 26.53 | 3.8 |
| 13.5 | 1.85 | 2.00 | 2.09 | -0.09 | 0.06 | -0.04 | 0.66 | 0.53 | 0.56 | 0.07 | 0.01 | -0.02 | 1.422 | 0.205 | 28.07 | 3.8 |
| 13.6 | 2.01 | 2.10 | 2.04 | -0.07 | 0.03 | -0.02 | 0.65 | 0.59 | 0.63 | -0.02 | 0.11 | -0.01 | 1.447 | 0.216 | 29.72 | 4.1 |
| 13.7 | 2.04 | 2.11 | 2.12 | -0.01 | -0.06 | -0.01 | 0.72 | 0.63 | 0.64 | -0.02 | 0.10 | -0.01 | 1.464 | 0.226 | 31.42 | 4.4 |
| 13.8 | 1.97 | 2.15 | 2.18 | -0.04 | -0.02 | 0.01 | 0.76 | 0.70 | 0.66 | 0.00 | 0.01 | 0.04 | 1.469 | 0.240 | 33.50 | 4.5 |
| 13.9 | 2.07 | 2.18 | 2.13 | -0.04 | -0.02 | 0.04 | 0.72 | 0.73 | 1.05 | 0.00 | 0.00 | 0.01 | 1.486 | 0.281 | 39.53 | 5.1 |
| 14.0 | 2.11 | 2.21 | 1.95 | -0.04 | -0.04 | 0.01 | 0.76 | 0.85 | 0.81 | 0.00 | 0.06 | 0.10 | 1.472 | 0.275 | 38.98 | 4.8 |
| 14.1 | 2.22 | 2.19 | 2.08 | -0.07 | -0.08 | -0.06 | 0.90 | 1.04 | 0.85 | -0.03 | 0.00 | 0.09 | 1.503 | 0.310 | 44.27 | 5.5 |
| 14.2 | 2.06 | 1.95 | 1.99 | 0.03 | -0.06 | -0.05 | 1.17 | 1.27 | 1.02 | -0.16 | -0.08 | 0.15 | 1.467 | 0.393 | 56.54 | 6.0 |
| 14.3 | 1.84 | 1.86 | 2.02 | 0.08 | -0.01 | -0.08 | 1.19 | 1.19 | 1.05 | -0.10 | -0.05 | 0.12 | 1.437 | 0.398 | 57.65 | 5.8 |
| 14.4 | 1.80 | 1.74 | 1.80 | 0.08 | -0.01 | -0.16 | 1.04 | 1.11 | 1.08 | 0.04 | -0.01 | 0.03 | 1.389 | 0.387 | 56.50 | 5.2 |
| 14.5 | 1.78 | 1.65 | 1.79 | 0.00 | -0.01 | -0.12 | 1.05 | 0.81 | 0.93 | 0.05 | -0.07 | -0.08 | 1.361 | 0.341 | 50.10 | 4.3 |
| 14.6 | 1.72 | 1.81 | 1.79 | -0.03 | 0.10 | -0.07 | 0.97 | 0.74 | 0.89 | 0.01 | -0.08 | -0.11 | 1.368 | 0.317 | 46.86 | 4.2 |
| 14.7 | 1.72 | 1.82 | 1.79 | -0.02 | 0.07 | 0.00 | 0.89 | 0.81 | 0.91 | 0.00 | 0.06 | -0.08 | 1.370 | 0.316 | 47.15 | 4.2 |
| 14.8 | 1.76 | 1.88 | 1.72 | 0.02 | 0.04 | 0.00 | 0.86 | 0.81 | 0.94 | 0.03 | 0.03 | 0.00 | 1.373 | 0.317 | 47.59 | 4.2 |
| 14.9 | 1.78 | 1.91 | 1.72 | -0.01 | 0.01 | 0.01 | 0.83 | 0.82 | 0.71 | 0.02 | 0.06 | -0.01 | 1.373 | 0.286 | 43.22 | 3.9 |
| 15.0 | 1.87 | 1.89 | 1.88 | -0.01 | -0.06 | -0.06 | 0.87 | 0.96 | 0.77 | 0.00 | -0.01 | -0.05 | 1.406 | 0.308 | 46.77 | 4.4 |
| 15.1 | 1.84 | 1.91 | 1.92 | -0.01 | 0.02 | -0.05 | 0.81 | 0.78 | 0.77 | 0.03 | -0.02 | -0.03 | 1.403 | 0.280 | 42.89 | 4.1 |
| 15.2 | 1.90 | 2.00 | 1.88 | -0.08 | 0.10 | -0.03 | 0.92 | 0.99 | 0.94 | -0.07 | 0.02 | -0.08 | 1.427 | 0.332 | 51.21 | 4.9 |
| 15.3 | 1.93 | 1.93 | 1.88 | 0.02 | 0.02 | -0.02 | 0.99 | 0.89 | 0.95 | -0.06 | -0.04 | 0.00 | 1.422 | 0.331 | 51.36 | 4.8 |
| 15.4 | 1.94 | 2.00 | 1.99 | 0.07 | 0.01 | -0.04 | 0.96 | 0.91 | 0.88 | -0.02 | 0.02 | -0.03 | 1.442 | 0.318 | 49.70 | 4.9 |
| 15.5 | 1.92 | 1.93 | 1.97 | 0.07 | -0.01 | -0.04 | 1.00 | 0.99 | 0.96 | -0.03 | -0.01 | -0.07 | 1.435 | 0.343 | 53.92 | 5.1 |
| 15.6 | 1.91 | 1.84 | 1.87 | 0.10 | 0.13 | 0.01 | 1.06 | 0.99 | 1.01 | -0.01 | -0.02 | -0.06 | 1.416 | 0.361 | 57.02 | 5.1 |
| 15.7 | 1.83 | 2.07 | 1.93 | 0.03 | 0.15 | 0.07 | 1.04 | 0.94 | 1.05 | 0.03 | 0.07 | -0.06 | 1.437 | 0.351 | 55.90 | 5.2 |
| 15.8 | 1.81 | 2.01 | 1.88 | 0.08 | 0.05 | 0.05 | 0.99 | 1.18 | 1.21 | 0.02 | 0.06 | 0.03 | 1.434 | 0.393 | 62.95 | 5.6 |
| 15.9 | 1.86 | 1.90 | 1.60 | 0.05 | 0.12 | 0.03 | 1.10 | 1.25 | 1.26 | 0.02 | 0.03 | 0.05 | 1.403 | 0.429 | 69.13 | 5.9 |
| 16.0 | 1.99 | 1.82 | 1.69 | 0.08 | 0.08 | -0.02 | 1.11 | 1.17 | 1.09 | 0.08 | 0.17 | 0.01 | 1.410 | 0.397 | 64.46 | 5.5 |
| 16.1 | 2.02 | 1.92 | 1.70 | 0.02 | 0.08 | -0.04 | 1.13 | 1.11 | 1.06 | 0.15 | 0.10 | 0.00 | 1.425 | 0.386 | 63.05 | 5.5 |
| 16.2 | 1.85 | 1.86 | 1.61 | 0.01 | 0.04 | -0.05 | 1.60 | 1.30 | 1.05 | 0.07 | 0.23 | -0.05 | 1.412 | 0.466 | 76.57 | 6.4 |
| 16.3 | 1.73 | 1.60 | 1.72 | -0.06 | -0.02 | 0.01 | 1.41 | 1.27 | 0.91 | 0.02 | 0.25 | -0.04 | 1.369 | 0.436 | 71.98 | 5.7 |
| 16.4 | 1.54 | 1.65 | 1.70 | -0.03 | -0.10 | 0.04 | 1.23 | 1.15 | 0.98 | 0.05 | 0.13 | -0.05 | 1.343 | 0.416 | 69.22 | 5.2 |
| 16.5 | 1.66 | 1.67 | 1.71 | 0.02 | -0.06 | 0.02 | 1.13 | 1.10 | 1.00 | 0.05 | 0.12 | 0.00 | 1.355 | 0.396 | 66.29 | 5.0 |
| 16.6 | 1.67 | 1.69 | 1.72 | 0.02 | -0.04 | 0.05 | 1.24 | 1.13 | 0.96 | 0.08 | 0.14 | 0.01 | 1.364 | 0.407 | 68.50 | 5.2 |
| 16.7 | 1.67 | 1.67 | 1.77 | 0.02 | -0.06 | 0.03 | 1.21 | 1.06 | 0.98 | 0.06 | 0.13 | 0.04 | 1.364 | 0.396 | 67.11 | 5.1 |
| 16.8 | 1.60 | 1.73 | 1.77 | -0.04 | -0.12 | -0.01 | 1.25 | 1.09 | 1.03 | 0.10 | 0.11 | 0.04 | 1.368 | 0.411 | 70.05 | 5.4 |
| 16.9 | 1.56 | 1.71 | 1.72 | -0.03 | -0.09 | -0.02 | 1.13 | 1.08 | 0.95 | 0.05 | 0.05 | 0.02 | 1.348 | 0.390 | 66.77 | 4.9 |
| 17.0 | 1.61 | 1.78 | 1.80 | -0.04 | -0.09 | -0.02 | 1.11 | 1.14 | 1.03 | 0.02 | 0.06 | 0.01 | 1.373 | 0.398 | 68.52 | 5.2 |
| 17.1 | 1.79 | 1.81 | 1.76 | 0.02 | -0.07 | -0.01 | 1.17 | 1.29 | 1.03 | 0.10 | 0.11 | 0.05 | 1.399 | 0.415 | 71.97 | 5.6 |
| 17.2 | 1.66 | 1.70 | 1.78 | -0.04 | -0.16 | -0.10 | 1.27 | 1.26 | 1.06 | 0.07 | 0.07 | 0.03 | 1.380 | 0.434 | 75.65 | 5.8 |
| 17.3 | 1.53 | 1.62 | 1.78 | -0.12 | -0.12 | -0.07 | 1.29 | 1.30 | 1.08 | 0.06 | 0.04 | -0.07 | 1.358 | 0.451 | 79.01 | 5.9 |
| 17.4 | 1.65 | 1.65 | 1.83 | -0.11 | -0.07 | 0.03 | 1.22 | 1.29 | 1.20 | 0.02 | 0.02 | -0.04 | 1.382 | 0.447 | 78.76 | 5.9 |
| 17.5 | 1.60 | 1.66 | 1.73 | -0.11 | -0.08 | 0.01 | 1.28 | 1.31 | 1.13 | -0.02 | 0.08 | 0.00 | 1.368 | 0.453 | 80.41 | 5.9 |
| 18.0 | 1.58 | 1.49 | 1.77 | -0.07 | -0.07 | -0.11 | 1.31 | 1.30 | 1.31 | -0.06 | 0.03 | 0.01 | 1.358 | 0.480 | 87.63 | 6.3 |
| 18.5 | 1.47 | 1.30 | 1.57 | 0.04 | -0.13 | 0.07 | 1.71 | 1.35 | 1.48 | -0.03 | 0.07 | -0.05 | 1.330 | 0.569 | 106.68 | 7.6 |
| 19.0 | 1.16 | 1.31 | 1.40 | -0.04 | -0.09 | -0.01 | 1.51 | 1.27 | 1.42 | 0.04 | -0.02 | 0.02 | 1.264 | 0.554 | 106.71 | 7.0 |
| 19.5 | 0.91 | 1.38 | 1.28 | -0.04 | -0.17 | -0.03 | 1.57 | 1.37 | 1.37 | 0.00 | 0.06 | 0.03 | 1.236 | 0.581 | 114.79 | 7.7 |
| 20.0 | 0.86 | 1.29 | 1.24 | -0.09 | -0.19 | 0.00 | 1.40 | 1.39 | 1.49 | 0.00 | -0.04 | 0.01 | 1.214 | 0.587 | 118.93 | 7.7 |
| 20.5 | 0.85 | 1.11 | 1.05 | -0.02 | -0.16 | 0.09 | 1.32 | 1.40 | 1.59 | -0.02 | -0.11 | -0.10 | 1.174 | 0.612 | 127.10 | 8.1 |
| 21.0 | 0.84 | 1.08 | 0.92 | -0.06 | -0.11 | 0.03 | 1.12 | 1.40 | 1.47 | -0.04 | -0.14 | 0.08 | 1.136 | 0.584 | 124.32 | 7.4 |
| 21.5 | 0.69 | 0.85 | 0.82 | 0.00 | -0.01 | 0.01 | 1.17 | 1.46 | 1.44 | -0.05 | -0.25 | 0.03 | 1.085 | 0.626 | 136.39 | 8.4 |
| 22.0 | 0.76 | 0.79 | 0.76 | 0.00 | 0.02 | 0.04 | 1.07 | 1.31 | 1.25 | -0.11 | -0.16 | 0.02 | 1.050 | 0.577 | 128.77 | 7.4 |
| 22.5 | 0.72 | 0.65 | 0.69 | 0.07 | 0.08 | -0.08 | 1.01 | 1.24 | 1.15 | -0.02 | -0.04 | 0.07 | 1.003 | 0.566 | 129.00 | 7.5 |
| 23.0 | 0.67 | 0.59 | 0.67 | 0.05 | 0.06 | -0.01 | 1.06 | 1.27 | 1.24 | -0.01 | -0.02 | 0.01 | 0.999 | 0.596 | 138.85 | 8.2 |
| 23.5 | 0.57 | 0.53 | 0.49 | -0.05 | -0.02 | -0.06 | 1.03 | 1.15 | 1.12 | 0.01 | -0.02 | 0.02 | 0.934 | 0.589 | 140.19 | 8.6 |
| 24.0 | 0.58 | 0.54 | 0.51 | 0.00 | 0.00 | -0.04 | 0.93 | 0.98 | 1.04 | -0.05 | -0.04 | -0.04 | 0.913 | 0.539 | 131.18 | 7.6 |
| 24.5 | 0.44 | 0.47 | 0.47 | 0.07 | 0.01 | -0.05 | 0.96 | 1.02 | 1.09 | -0.03 | -0.10 | -0.08 | 0.889 | 0.576 | 143.14 | 8.9 |
| 25.0 | 0.45 | 0.39 | 0.30 | 0.03 | 0.07 | 0.04 | 0.77 | 0.94 | 0.90 | 0.01 | -0.02 | -0.05 | 0.817 | 0.533 | 134.95 | 8.9 |

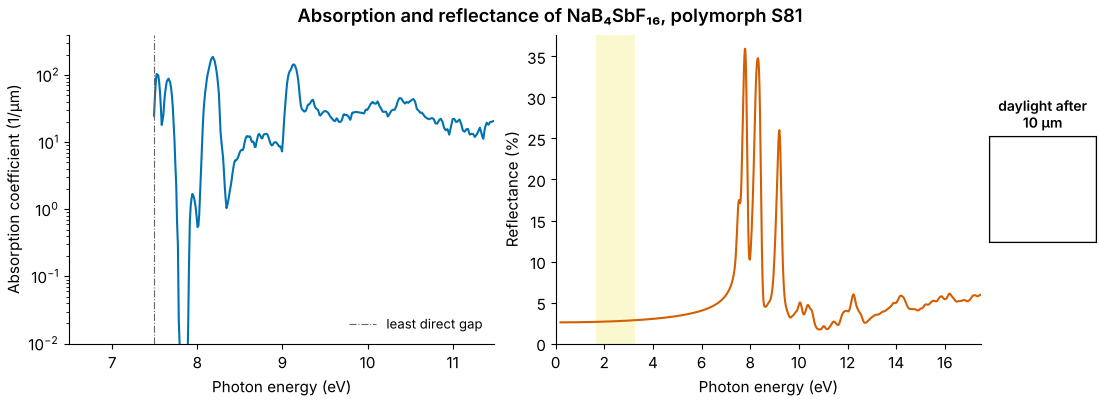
The absorption coefficient of the mean permittivity (left), and the reflectance face on as a mean over polarisations, smoothed by 0.05 eV (middle), moved up by 1.00 eV to HSE06's gap. Yellow marks the visible range. The square is the colour of daylight after 10 µm of the crystal, with no loss to reflection.

Daylight that has passed 10 µm of the crystal has the CIELAB coordinates L* 100, a* 0, b* 0, which is colourless. With no shift it has L* 100, a* 0, b* 0, which is colourless. Daylight and the eye are the CIE's standards, D65 and the observer of 1931.

These are the most prominent peaks of the mean ε₂ between bands below 17 eV, after smoothing by 0.1 eV. The shares are those of the transitions within 0.25 eV of each, by the shells on which they start and end.

| Energy (eV) | ε₂ | Largest shares |
| --- | --- | --- |
| 7.58 | 2.05 | F p → Sb p 44%, Sb s → Sb p 16% and F p → F p 13% |
| 8.14 | 3.04 | F p → Sb p 43%, F p → F p 15% and Sb s → Sb p 15% |
| 9.10 | 2.47 | F p → Sb p 44% and F p → F p 18% |
| 10.42 | 0.92 | F p → Sb p 56% and F p → F p 22% |
| 12.32 | 0.80 | F p → Sb p 37%, F p → F p 21% and F p → F s 14% |
| 14.28 | 1.08 | F p → B p 29%, F p → F p 28% and F p → F s 14% |

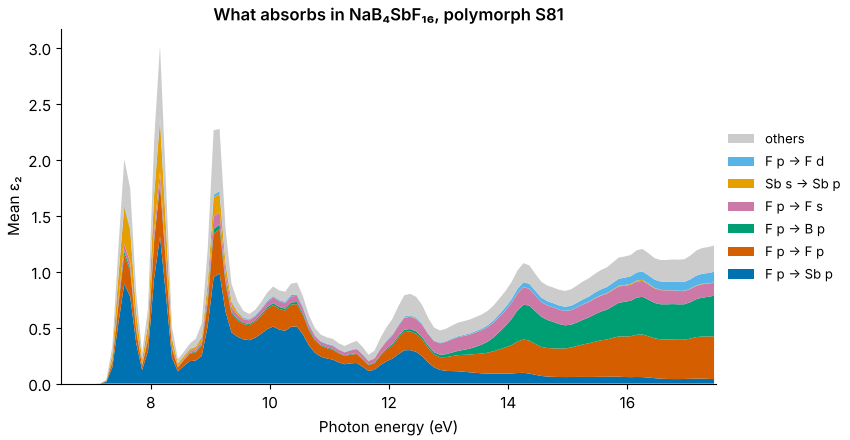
The mean ε₂, moved up by 1.00 eV to HSE06's gap, smoothed by 0.1 eV and split by the shells on which its transitions start and end. The shares are those at the coarser mesh's points, by the states' weights in the atoms' spheres.

#### Energy loss and films

A fast electron loses energy in proportion to −Im(1/ε), which peaks at a plasmon, where ε₁ passes through zero. A peak at which ε₁ stays far from zero comes from transitions between bands, and the main plasmon can lie above the range shown. Local fields, which are left out, move such peaks, and transitions above 30 eV count here only by their static part. The curve is highest near the end of its range, and isn't reliable there, since local fields can damp such a rise strongly and the calculated bands are running out.

A free-standing film of thickness d passes the share |(1 − r²) e^(iδ) / (1 − r² e^(2iδ))|² of the light, with r = (√ε − 1)/(√ε + 1) and δ = 2π √ε d/λ. The table gives it in %, for the mean permittivity.

| Wavelength (nm) | 50 nm | 200 nm | 1000 nm |
| --- | --- | --- | --- |
| 193 | 93.5 | 94.1 | 99.5 |
| 248 | 88.2 | 90.1 | 90.9 |
| 355 | 90.1 | 89.8 | 99.6 |
| 405 | 91.5 | 90.5 | 99.4 |
| 486 | 93.3 | 97.7 | 94.4 |
| 589 | 95.1 | 99.7 | 93.9 |
| 656 | 95.9 | 97.7 | 95.0 |
| 1064 | 98.3 | 90.1 | 91.0 |
| 1550 | 99.2 | 91.8 | 95.9 |
| 2500 | 99.7 | 95.7 | 98.8 |

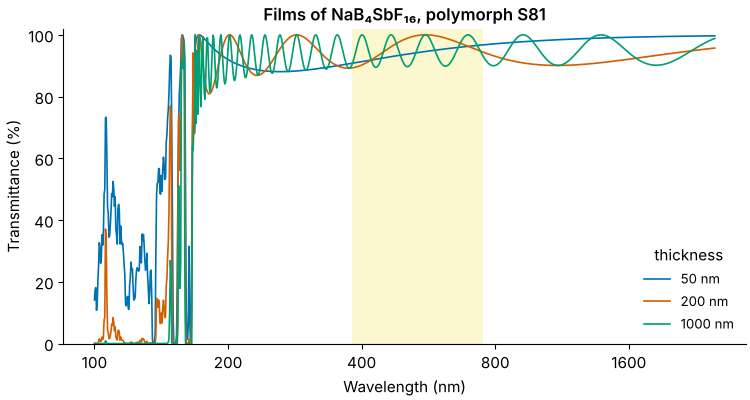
The transmittance of free-standing films of fine grains, with their interference fringes, moved up by 1.00 eV to HSE06's gap. Yellow marks the visible range.

#### Refractive index

Under the gap the principal indices are the roots of the tensor's eigenvalues, and the birefringence is the greatest less the least. The lattice's part, which lowers the index in the infrared, is left out.

| Wavelength (nm) | Least | Middle | Greatest | Mean | Birefringence |
| --- | --- | --- | --- | --- | --- |
| 193 | 1.469 | 1.559 | 1.587 | 1.538 | 0.119 |
| 248 | 1.417 | 1.460 | 1.470 | 1.449 | 0.053 |
| 355 | 1.389 | 1.415 | 1.425 | 1.410 | 0.037 |
| 405 | 1.383 | 1.408 | 1.418 | 1.403 | 0.034 |
| 486 | 1.378 | 1.401 | 1.410 | 1.396 | 0.032 |
| 589 | 1.375 | 1.396 | 1.405 | 1.392 | 0.031 |
| 656 | 1.373 | 1.394 | 1.403 | 1.390 | 0.030 |
| 1064 | 1.370 | 1.389 | 1.398 | 1.386 | 0.029 |
| 1550 | 1.368 | 1.388 | 1.397 | 1.384 | 0.028 |
| 2500 | 1.368 | 1.387 | 1.396 | 1.383 | 0.028 |
| 5000 | 1.368 | 1.386 | 1.395 | 1.383 | 0.028 |

The Abbe number is (n₅₈₉ − 1)/(n₄₈₆ − n₆₅₆) = 0.3919/0.00629 = 62. Infrared phonons and excitons, which are missing, would both lower it.

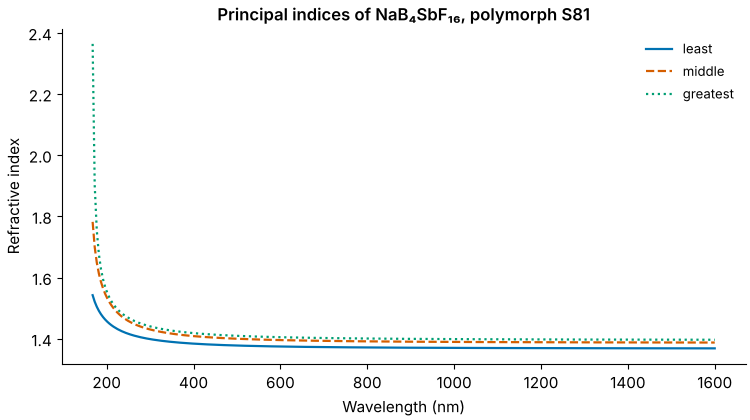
The three principal refractive indices where the crystal doesn't absorb by direct transitions, moved up by 1.00 eV to HSE06's gap. The lattice's part is left out.

Up to 5.62 eV the mean permittivity fits Sellmeier's form n² = 1.4856 + 0.4275 λ²/(λ² − 0.01871), with λ in µm, and misses by 3.2e-04 as a root mean square. From it come the group index, n − λ dn/dλ, and the dispersion of the group velocity, λ³/(2πc²) d²n/dλ². The lattice's part, which turns the dispersion negative in the infrared, is left out.

| Wavelength (nm) | Index | Group index | Dispersion (fs²/mm) |
| --- | --- | --- | --- |
| 248 | 1.449 | 1.635 | 376 |
| 355 | 1.410 | 1.472 | 143 |
| 405 | 1.403 | 1.447 | 111 |
| 486 | 1.396 | 1.425 | 82 |
| 589 | 1.392 | 1.410 | 62 |
| 656 | 1.390 | 1.405 | 54 |
| 1064 | 1.386 | 1.391 | 30 |
| 1550 | 1.384 | 1.387 | 20 |
| 2500 | 1.384 | 1.385 | 12 |

#### Excitons

The gap is indirect, so this is the exciton between the two band edges, and not the one that light makes directly. The band structure's run gave the edges' curvatures along x, y and z, as inverse masses in units of the free electron's: 0.063, 0.126, 0.084 for holes and 0.063, 0.063, 0.115 for electrons. Their means are 0.091 and 0.080, so the reduced mass is μ = 1/(0.091 + 0.080) = 5.837. With the electronic permittivity ε = 1.91, the hydrogen model binds an exciton by 13.606 eV × μ/ε² = 21705 meV, at a radius of 0.529 Å × ε/μ = 0.2 Å. That radius is under 8 Å, the least at which the model is trusted here, so the number only says that the exciton is tightly bound.

#### Error bars

Each value was found again from the coarser mesh's spectrum, and with the gap raised by its own error bar. Its error bar is the root of the sum of the two changes' squares. That covers the sampling of the Brillouin zone alone. The last column has each value with r²SCAN+rVV10's own gap, and so shows how much it hangs on the functional. Neither covers excitons, local fields or the lattice's motion.

|  | Finer mesh | Coarser mesh | Gap raised by its error bar | ± | With no shift |
| --- | --- | --- | --- | --- | --- |
| Mean electronic permittivity after the shift | 1.913 | 1.914 | 1.912 | 0.002 | 1.982 |
| Least principal permittivity | 1.870 | 1.872 | 1.870 | 0.002 | 1.931 |
| Greatest principal permittivity | 1.947 | 1.945 | 1.946 | 0.002 | 2.022 |
| Mean index at 589 nm | 1.3919 | 1.3925 | 1.3918 | 0.0006 | 1.4199 |
| Birefringence at 589 nm without local fields | 0.0305 | 0.0290 | 0.0305 | 0.0015 | 0.0366 |
| Abbe number | 62.3 | 62.1 | 62.3 | 0.2 | 47.7 |
| Energy at which absorption first reaches 1 per µm (eV) | 7.491 | 7.491 | 7.495 | 0.004 | 6.486 |
| Absorption 0.5 eV above the least direct gap (1/µm) | 0.78 | 1.30 | 0.78 | 0.53 | 0.70 |
| Absorption 1 eV above the least direct gap (1/µm) | 6.67 | 6.32 | 6.67 | 0.35 | 5.80 |
| Reflectance at 589 nm (%) | 2.69 | 2.69 | 2.68 | 0.01 | 3.01 |

The error bar of HSE06's gaps is the 0.0042 eV between its two meshes, and covers the mesh alone.

#### Limits

The shift rests on HSE06. Another hybrid can give another gap, which the error bars don't cover.

The exciton's radius is too small for the hydrogen model, so its binding is only a rough size.

Local fields differ between the axes, so they can change the birefringence by far more than its error bar here. A self-consistent response to a field includes them, and this spectrum doesn't.

```

mean index at 589 nm: 1.432, not 1.392 (3% more)
local fields are still left out, and the other values, tables and pictures keep the first bands
```

Further known sources of error: the limited number of empty bands.

## Carrier masses and polarons of NaB4SbF16 (S81)

The bands are VASP's, in r²SCAN, with a Hubbard U where the polymorph has one.

The values are those of state S81, which stands for the polymorph.

### The bands

The cell, in Å, is the one relaxed in r²SCAN+rVV10, with 44 atoms. Tensors below are in its Cartesian frame, directions in square brackets are the nearest short multiples of its vectors, within 8°, and k-points are fractions of its reciprocal vectors.

```
    7.5817     0.0068    -0.0494
    2.9853     7.5972     0.0105
    2.5598     2.0029     9.2508
```

The density was found in r²SCAN without spin–orbit coupling, in VASP, with plane waves to 500 eV on a 4×4×3 mesh. rVV10, which serves the forces, is left out.

VASP printed these iterations, with the energy, its change and the residuals:

```
       N       E                     dE             d eps       ncg     rms          rms(c)
DAV:   1    -0.346343491009E+03   -0.34634E+03   -0.78607E+00 16900   0.211E+01    0.294E+00
DAV:   2    -0.346151874487E+03    0.19162E+00   -0.65728E-01 18990   0.814E+00    0.111E+00
DAV:   3    -0.346155894479E+03   -0.40200E-02   -0.14883E-01 18890   0.271E+00    0.670E-01
DAV:   4    -0.346157809658E+03   -0.19152E-02   -0.14099E-02 18730   0.937E-01    0.328E-01
DAV:   5    -0.346157325384E+03    0.48427E-03   -0.48619E-03 17840   0.789E-01    0.108E-01
DAV:   6    -0.346157244286E+03    0.81097E-04   -0.82179E-04 15690   0.292E-01    0.365E-02
DAV:   7    -0.346157123523E+03    0.12076E-03   -0.61253E-05  7400   0.692E-02    0.232E-02
DAV:   8    -0.346157089452E+03    0.34072E-04   -0.21311E-05  7380   0.975E-02    0.323E-03
DAV:   9    -0.346157089103E+03    0.34919E-06   -0.15832E-05  6620   0.556E-02
   1 F= -.34615709E+03 E0= -.34615709E+03  d E =-.494972E-18
```

Transport needs the bands' slopes within a few kT of each edge, which a uniform mesh smooths over where a valley is narrow. So the levels were found on a 6×6×6 mesh. No band bends sharply enough near an edge to need a finer spacing there. The mesh has 112 distinct k-points. 18 valence and 4 conduction bands come within 1.2 eV of the edges, and BoltzTraP2 fitted each by a Fourier series that reaches 103 Å in real space.

These are the levels in eV that VASP returned at those k-points, beginning with the nearest to either edge. V1 is the highest valence level and C1 the lowest conduction level.

| k | V3 | V2 | V1 | C1 | C2 | C3 |
| --- | --- | --- | --- | --- | --- | --- |
| (0.5, 0, 0) | −2.7352 | −2.3191 | −2.2791 | 4.2468 | 4.2889 | 4.7613 |
| (0, 0, 0) | −2.7218 | −2.3913 | −2.3125 | 4.1992 | 4.3810 | 4.8189 |
| (0.167, 0.167, 0.167) | −2.7218 | −2.3720 | −2.3192 | 4.2017 | 4.3756 | 4.8138 |
| (0.167, 0, 0.167) | −2.7232 | −2.3636 | −2.3125 | 4.2024 | 4.3731 | 4.7948 |
| (0, 0.167, 0) | −2.7273 | −2.3801 | −2.3164 | 4.2027 | 4.3772 | 4.8043 |
| (0.333, 0, −0.167) | −2.7302 | −2.3302 | −2.2830 | 4.2450 | 4.2892 | 4.7887 |
| (0.5, 0, 0.167) | −2.7344 | −2.3181 | −2.2830 | 4.2296 | 4.3124 | 4.7620 |
| (0.333, −0.167, −0.167) | −2.7387 | −2.3264 | −2.2839 | 4.2484 | 4.2933 | 4.7743 |
| (0, 0, 0.167) | −2.7205 | −2.3795 | −2.3122 | 4.2049 | 4.3618 | 4.8257 |
| (0.333, 0.167, 0.333) | −2.7220 | −2.3372 | −2.3168 | 4.2056 | 4.3619 | 4.7910 |
| (0.167, 0.333, 0.167) | −2.7292 | −2.3618 | −2.3286 | 4.2066 | 4.3716 | 4.8070 |
| (0.167, 0.167, 0) | −2.7210 | −2.3734 | −2.3151 | 4.2068 | 4.3599 | 4.8126 |
| (0.333, −0.167, −0.333) | −2.7383 | −2.3234 | −2.2868 | 4.2345 | 4.3111 | 4.7927 |
| (0.333, 0.333, 0.333) | −2.7214 | −2.3462 | −2.3287 | 4.2069 | 4.3636 | 4.8090 |
| (0.167, 0, 0) | −2.7246 | −2.3704 | −2.3044 | 4.2070 | 4.3640 | 4.7974 |
| (0.167, 0.167, 0.333) | −2.7204 | −2.3549 | −2.3215 | 4.2075 | 4.3549 | 4.8278 |
| (0.333, 0, 0) | −2.7309 | −2.3347 | −2.2876 | 4.2272 | 4.3215 | 4.7688 |
| (0, 0.167, 0.167) | −2.7286 | −2.3750 | −2.3117 | 4.2078 | 4.3658 | 4.8173 |
| (0.5, 0.167, 0) | −2.7287 | −2.3246 | −2.2878 | 4.2461 | 4.2881 | 4.7716 |
| (0.167, −0.167, 0.167) | −2.7319 | −2.3462 | −2.3139 | 4.2080 | 4.3655 | 4.7700 |
| (0.333, 0, 0.333) | −2.7286 | −2.3226 | −2.3076 | 4.2081 | 4.3558 | 4.7725 |
| (0.333, 0, −0.333) | −2.7286 | −2.3242 | −2.2884 | 4.2300 | 4.3051 | 4.8046 |
| (0.167, 0, 0.333) | −2.7213 | −2.3422 | −2.3188 | 4.2089 | 4.3475 | 4.8108 |
| (0, 0.167, −0.167) | −2.7243 | −2.3649 | −2.3191 | 4.2092 | 4.3538 | 4.8083 |
| (0, 0.333, 0) | −2.7374 | −2.3586 | −2.3247 | 4.2096 | 4.3690 | 4.7755 |
| (0.5, 0.5, 0.5) | −2.7210 | −2.3405 | −2.3291 | 4.2096 | 4.3567 | 4.8115 |
| (0.5, 0.333, 0.5) | −2.7232 | −2.3327 | −2.3210 | 4.2098 | 4.3546 | 4.8029 |
| (0.333, 0.167, 0.167) | −2.7226 | −2.3457 | −2.3089 | 4.2102 | 4.3548 | 4.7835 |
| (0.333, −0.167, 0) | −2.7364 | −2.3284 | −2.2902 | 4.2295 | 4.3204 | 4.7560 |
| (0.5, 0.167, 0.5) | −2.7288 | −2.3176 | −2.3064 | 4.2104 | 4.3495 | 4.7884 |
| (0.333, 0.5, 0.333) | −2.7265 | −2.3411 | −2.3299 | 4.2105 | 4.3601 | 4.8079 |
| (0.5, 0.167, 0.167) | −2.7300 | −2.3251 | −2.2906 | 4.2305 | 4.3154 | 4.7692 |
| (0.333, 0.167, 0.5) | −2.7206 | −2.3285 | −2.3159 | 4.2107 | 4.3392 | 4.8109 |
| (0.5, 0, 0.5) | −2.7324 | −2.3101 | −2.2996 | 4.2108 | 4.3465 | 4.7825 |
| (0.333, 0.333, 0.167) | −2.7208 | −2.3507 | −2.3242 | 4.2112 | 4.3514 | 4.8017 |
| (0.167, 0.333, 0) | −2.7265 | −2.3605 | −2.3268 | 4.2116 | 4.3531 | 4.7992 |
| (0.167, −0.167, 0) | −2.7353 | −2.3546 | −2.3044 | 4.2117 | 4.3617 | 4.7693 |
| (0.333, −0.167, 0.333) | −2.7333 | −2.3194 | −2.3070 | 4.2118 | 4.3517 | 4.7713 |
| (0.333, 0, 0.167) | −2.7299 | −2.3327 | −2.2980 | 4.2119 | 4.3528 | 4.7592 |
| (0.333, 0.333, 0.5) | −2.7206 | −2.3406 | −2.3249 | 4.2121 | 4.3450 | 4.8225 |
| (0.167, 0.5, 0.167) | −2.7369 | −2.3439 | −2.3307 | 4.2122 | 4.3642 | 4.7809 |
| (0.167, −0.167, −0.333) | −2.7357 | −2.3380 | −2.2924 | 4.2474 | 4.2947 | 4.8216 |
| (0.5, 0, 0.333) | −2.7331 | −2.3146 | −2.2924 | 4.2147 | 4.3381 | 4.7710 |
| (0.5, 0.167, −0.167) | −2.7273 | −2.3225 | −2.2924 | 4.2284 | 4.3083 | 4.7758 |
| (0.167, 0.333, 0.333) | −2.7303 | −2.3518 | −2.3257 | 4.2126 | 4.3578 | 4.8263 |
| (0.333, −0.333, 0.333) | −2.7317 | −2.3293 | −2.3171 | 4.2129 | 4.3544 | 4.7885 |
| (0.167, −0.333, 0.167) | −2.7381 | −2.3377 | −2.3219 | 4.2130 | 4.3607 | 4.7630 |
| (0, 0.5, 0) | −2.7418 | −2.3469 | −2.3296 | 4.2132 | 4.3645 | 4.7615 |
| (0.5, 0.333, −0.333) | −2.7217 | −2.3326 | −2.3182 | 4.2133 | 4.3382 | 4.8041 |
| (0.5, 0.167, −0.333) | −2.7275 | −2.3190 | −2.3019 | 4.2138 | 4.3352 | 4.7858 |
| (0.333, 0, 0.5) | −2.7279 | −2.3191 | −2.3021 | 4.2139 | 4.3351 | 4.7979 |
| (0.333, 0.5, 0.167) | −2.7245 | −2.3431 | −2.3276 | 4.2139 | 4.3459 | 4.7948 |
| (0.5, 0.5, 0.333) | −2.7201 | −2.3416 | −2.3248 | 4.2139 | 4.3433 | 4.8081 |
| (0.333, −0.167, 0.167) | −2.7338 | −2.3258 | −2.3007 | 4.2146 | 4.3469 | 4.7526 |
| (0, 0.333, 0.167) | −2.7421 | −2.3565 | −2.3180 | 4.2147 | 4.3621 | 4.7905 |
| (0.167, −0.167, −0.167) | −2.7372 | −2.3494 | −2.2947 | 4.2275 | 4.3294 | 4.7917 |
| (0.5, 0.333, 0.333) | −2.7233 | −2.3363 | −2.3150 | 4.2149 | 4.3463 | 4.7930 |
| (0.5, 0.167, 0.333) | −2.7302 | −2.3229 | −2.2986 | 4.2153 | 4.3439 | 4.7743 |
| (0.167, −0.167, 0.333) | −2.7307 | −2.3290 | −2.3176 | 4.2154 | 4.3424 | 4.7923 |
| (0.333, −0.333, 0.167) | −2.7295 | −2.3318 | −2.3145 | 4.2157 | 4.3434 | 4.7699 |
| (0, 0.333, −0.167) | −2.7349 | −2.3465 | −2.3258 | 4.2163 | 4.3492 | 4.7826 |
| (0.167, 0.5, 0) | −2.7342 | −2.3449 | −2.3265 | 4.2166 | 4.3501 | 4.7710 |
| (0.167, −0.333, 0) | −2.7394 | −2.3431 | −2.3143 | 4.2166 | 4.3546 | 4.7562 |
| (0.333, 0.5, 0.5) | −2.7272 | −2.3405 | −2.3221 | 4.2167 | 4.3473 | 4.8192 |
| (0.333, 0.167, −0.167) | −2.7206 | −2.3387 | −2.2973 | 4.2426 | 4.2850 | 4.8093 |
| (0.333, −0.167, 0.5) | −2.7355 | −2.3205 | −2.2977 | 4.2183 | 4.3377 | 4.7956 |
| (0.167, 0, −0.167) | −2.7235 | −2.3600 | −2.2978 | 4.2229 | 4.3249 | 4.8163 |
| (0.167, −0.333, −0.333) | −2.7475 | −2.3332 | −2.2984 | 4.2526 | 4.2992 | 4.8064 |
| (0.333, −0.333, −0.167) | −2.7327 | −2.3318 | −2.2985 | 4.2493 | 4.2933 | 4.7800 |
| (0, 0.5, 0.167) | −2.7445 | −2.3422 | −2.3251 | 4.2189 | 4.3535 | 4.7734 |
| (0.167, 0.5, 0.333) | −2.7412 | −2.3384 | −2.3244 | 4.2190 | 4.3534 | 4.8065 |
| (0.333, −0.333, 0.5) | −2.7346 | −2.3303 | −2.3082 | 4.2196 | 4.3441 | 4.8053 |
| (0.333, −0.333, −0.333) | −2.7349 | −2.3308 | −2.2997 | 4.2358 | 4.3157 | 4.7964 |
| (0.167, 0, −0.333) | −2.7211 | −2.3426 | −2.2998 | 4.2427 | 4.2875 | 4.8384 |
| (0.333, 0.167, 0) | −2.7218 | −2.3450 | −2.3003 | 4.2255 | 4.3188 | 4.7933 |
| (0.167, −0.333, 0.333) | −2.7413 | −2.3300 | −2.3172 | 4.2204 | 4.3456 | 4.7897 |
| (0, 0, 0.333) | −2.7179 | −2.3533 | −2.3148 | 4.2227 | 4.3178 | 4.8429 |
| (0.167, −0.167, 0.5) | −2.7324 | −2.3288 | −2.3028 | 4.2340 | 4.3089 | 4.8218 |
| (0.167, 0.167, −0.167) | −2.7192 | −2.3594 | −2.3113 | 4.2234 | 4.3182 | 4.8241 |
| (0.333, 0.167, −0.333) | −2.7200 | −2.3319 | −2.3035 | 4.2266 | 4.3041 | 4.8204 |
| (0.167, −0.333, −0.167) | −2.7441 | −2.3398 | −2.3037 | 4.2326 | 4.3272 | 4.7746 |
| (0.167, −0.333, 0.5) | −2.7463 | −2.3296 | −2.3041 | 4.2387 | 4.3165 | 4.8205 |
| (0, 0.167, 0.333) | −2.7268 | −2.3553 | −2.3093 | 4.2247 | 4.3260 | 4.8402 |
| (0.167, 0.167, 0.5) | −2.7185 | −2.3363 | −2.3231 | 4.2248 | 4.3129 | 4.8455 |
| (0.333, −0.333, 0) | −2.7300 | −2.3330 | −2.3051 | 4.2307 | 4.3161 | 4.7676 |
| (0.5, 0.333, 0) | −2.7210 | −2.3360 | −2.3057 | 4.2450 | 4.2861 | 4.7934 |
| (0.333, 0.333, 0) | −2.7197 | −2.3492 | −2.3167 | 4.2264 | 4.3147 | 4.8057 |
| (0.167, 0, 0.5) | −2.7200 | −2.3298 | −2.3145 | 4.2272 | 4.3071 | 4.8345 |
| (0.333, 0.333, −0.333) | −2.7193 | −2.3404 | −2.3164 | 4.2275 | 4.3088 | 4.8255 |
| (0.5, 0.333, −0.167) | −2.7205 | −2.3345 | −2.3101 | 4.2278 | 4.3072 | 4.7975 |
| (0, 0.167, −0.333) | −2.7227 | −2.3402 | −2.3222 | 4.2279 | 4.3125 | 4.8270 |
| (0.5, 0.333, 0.167) | −2.7223 | −2.3371 | −2.3081 | 4.2297 | 4.3145 | 4.7905 |
| (0.5, 0.5, 0.167) | −2.7189 | −2.3422 | −2.3180 | 4.2283 | 4.3103 | 4.8050 |
| (0.167, 0.333, −0.167) | −2.7252 | −2.3490 | −2.3219 | 4.2288 | 4.3154 | 4.8076 |
| (0.333, 0.5, 0) | −2.7231 | −2.3430 | −2.3189 | 4.2292 | 4.3131 | 4.7928 |
| (0.167, 0.333, 0.5) | −2.7287 | −2.3398 | −2.3216 | 4.2296 | 4.3201 | 4.8428 |
| (0, 0.333, 0.333) | −2.7442 | −2.3443 | −2.3107 | 4.2319 | 4.3295 | 4.8205 |
| (0.167, 0.5, −0.333) | −2.7394 | −2.3344 | −2.3108 | 4.2523 | 4.2967 | 4.8090 |
| (0, 0.5, 0.5) | −2.7540 | −2.3291 | −2.3113 | 4.2552 | 4.3006 | 4.8322 |
| (0, 0.333, 0.5) | −2.7417 | −2.3331 | −2.3115 | 4.2515 | 4.2971 | 4.8366 |
| (0.333, 0.5, −0.333) | −2.7260 | −2.3399 | −2.3141 | 4.2322 | 4.3144 | 4.8134 |
| (0.333, 0.333, −0.167) | −2.7188 | −2.3440 | −2.3128 | 4.2437 | 4.2846 | 4.8161 |
| (0.333, 0.5, −0.167) | −2.7237 | −2.3408 | −2.3128 | 4.2470 | 4.2888 | 4.8014 |
| (0.167, 0.5, −0.167) | −2.7354 | −2.3399 | −2.3169 | 4.2333 | 4.3198 | 4.7827 |
| (0.167, 0.5, 0.5) | −2.7422 | −2.3339 | −2.3141 | 4.2368 | 4.3220 | 4.8304 |
| (0.167, 0.167, −0.333) | −2.7176 | −2.3419 | −2.3144 | 4.2428 | 4.2849 | 4.8417 |
| (0, 0.333, −0.333) | −2.7371 | −2.3316 | −2.3212 | 4.2350 | 4.3158 | 4.8073 |
| (0.5, 0.5, 0) | −2.7183 | −2.3423 | −2.3150 | 4.2445 | 4.2848 | 4.8048 |
| (0, 0.5, 0.333) | −2.7506 | −2.3334 | −2.3160 | 4.2370 | 4.3246 | 4.8035 |
| (0, 0.167, 0.5) | −2.7239 | −2.3360 | −2.3165 | 4.2451 | 4.2894 | 4.8496 |
| (0.167, 0.333, −0.333) | −2.7260 | −2.3384 | −2.3194 | 4.2472 | 4.2896 | 4.8274 |
| (0, 0, 0.5) | −2.7165 | −2.3333 | −2.3235 | 4.2425 | 4.2852 | 4.8576 |

BoltzTraP2 returned −2.2791 eV for the valence band's top and 4.1992 eV for the conduction band's bottom. Their difference is a gap of 6.478 eV, against 6.458 eV in the run that relaxed the cell, which had rVV10 and other settings. A semilocal gap is too narrow, and a hybrid functional widens it by mixing in exact exchange. In separate runs in our DFT code, the dielectric-dependent hybrid of r²SCAN made this state's gap 4.174 eV wider than r²SCAN did, so for transport the two sides were moved that much further apart. That matters only for carriers that heat excites across it, and leaves the masses as they are.

A series can swing between its points, so 40 further k-points beside the edges were calculated and kept out of the fit:

| k | V1 calculated | V1 fitted | C1 calculated | C1 fitted |
| --- | --- | --- | --- | --- |
| (0.005, −0.012, −0.007) | −2.3125 | −2.3125 | 4.1993 | 4.1993 |
| (−0.026, −0.009, 0.019) | −2.3122 | −2.3122 | 4.1997 | 4.1996 |
| (−0.016, 0.032, −0.047) | −2.3129 | −2.3129 | 4.1997 | 4.1998 |
| (−0.068, 0.059, 0.038) | −2.3093 | −2.3094 | 4.2027 | 4.2027 |
| (0.005, −0.012, 0.159) | −2.3127 | −2.3128 | 4.2042 | 4.2043 |
| (−0.026, −0.009, 0.185) | −2.3109 | −2.3107 | 4.2083 | 4.2082 |
| (−0.016, 0.032, 0.12) | −2.3108 | −2.3110 | 4.2030 | 4.2030 |
| (−0.068, 0.059, 0.205) | −2.3046 | −2.3045 | 4.2151 | 4.2149 |
| (0.005, 0.155, −0.007) | −2.3162 | −2.3162 | 4.2022 | 4.2022 |
| (−0.026, 0.158, 0.019) | −2.3143 | −2.3143 | 4.2032 | 4.2032 |
| (−0.016, 0.199, −0.047) | −2.3185 | −2.3182 | 4.2047 | 4.2048 |
| (−0.068, 0.226, 0.038) | −2.3134 | −2.3132 | 4.2085 | 4.2085 |
| (0.171, −0.012, 0.159) | −2.3117 | −2.3117 | 4.2028 | 4.2028 |
| (0.14, −0.009, 0.185) | −2.3142 | −2.3143 | 4.2024 | 4.2024 |
| (0.15, 0.032, 0.12) | −2.3121 | −2.3119 | 4.2014 | 4.2015 |
| (0.099, 0.059, 0.205) | −2.3157 | −2.3156 | 4.2024 | 4.2024 |
| (0.171, 0.155, 0.159) | −2.3183 | −2.3183 | 4.2016 | 4.2016 |
| (0.14, 0.158, 0.185) | −2.3190 | −2.3189 | 4.2018 | 4.2018 |
| (0.15, 0.199, 0.12) | −2.3206 | −2.3205 | 4.2024 | 4.2024 |
| (0.099, 0.226, 0.205) | −2.3203 | −2.3202 | 4.2055 | 4.2054 |
| (0.338, −0.012, −0.007) | −2.2864 | −2.2864 | 4.2289 | 4.2291 |
| (0.307, −0.009, 0.019) | −2.2909 | −2.2909 | 4.2214 | 4.2210 |
| (0.317, 0.032, −0.047) | −2.2885 | −2.2885 | 4.2302 | 4.2310 |
| (0.265, 0.059, 0.038) | −2.2999 | −2.2998 | 4.2134 | 4.2130 |
| (0.338, −0.012, −0.174) | −2.2822 | −2.2823 | 4.2455 | 4.2453 |
| (0.307, −0.009, −0.148) | −2.2843 | −2.2844 | 4.2416 | 4.2426 |
| (0.317, 0.032, −0.214) | −2.2862 | −2.2861 | 4.2439 | 4.2432 |
| (0.265, 0.059, −0.129) | −2.2927 | −2.2927 | 4.2321 | 4.2334 |
| (0.338, −0.178, −0.174) | −2.2845 | −2.2845 | 4.2488 | 4.2486 |
| (0.307, −0.175, −0.148) | −2.2854 | −2.2855 | 4.2453 | 4.2461 |
| (0.317, −0.135, −0.214) | −2.2826 | −2.2826 | 4.2479 | 4.2472 |
| (0.265, −0.108, −0.129) | −2.2865 | −2.2864 | 4.2356 | 4.2369 |
| (−0.495, −0.012, −0.007) | −2.2791 | −2.2792 | 4.2466 | 4.2466 |
| (0.474, −0.009, 0.019) | −2.2796 | −2.2795 | 4.2446 | 4.2450 |
| (0.484, 0.032, −0.047) | −2.2798 | −2.2798 | 4.2456 | 4.2453 |
| (0.432, 0.059, 0.038) | −2.2837 | −2.2837 | 4.2366 | 4.2376 |
| (−0.495, −0.012, 0.159) | −2.2826 | −2.2826 | 4.2311 | 4.2312 |
| (0.474, −0.009, 0.185) | −2.2857 | −2.2856 | 4.2241 | 4.2238 |
| (0.484, 0.032, 0.12) | −2.2823 | −2.2822 | 4.2337 | 4.2344 |
| (0.432, 0.059, 0.205) | −2.2919 | −2.2918 | 4.2178 | 4.2175 |

Over all the bands, weighted by how near each level is to its edge, the root mean square miss is 0.3 meV. The series doesn't overshoot the calculated edges.

### Valleys and band edges

A valley is a minimum of a band's distance from the gap. Minima with a barrier of under 15 meV between them count as one valley, which is placed at a point of symmetry if it holds one, and its depth is that of its lowest point. These lie within 0.3 eV of their edge. Copies are those that symmetry makes, less any that are joined in that way, and more copies or bands hold more carriers at the same energy.

| Carriers | k | Depth (eV) | Copies | Bands |
| --- | --- | --- | --- | --- |
| holes | (0.5, 0, 0) | 0.000 | 1 | 1 |
| holes | (0.5, 0, 0.5) | 0.031 | 1 | 1 |
| electrons | (0, 0, 0) | 0.000 | 1 | 1 |
| electrons | (0.5, 0.5, 0) | 0.085 | 1 | 1 |

The highest valence band is 0.05 eV wide among the calculated points, and the lowest conduction band 0.06 eV.

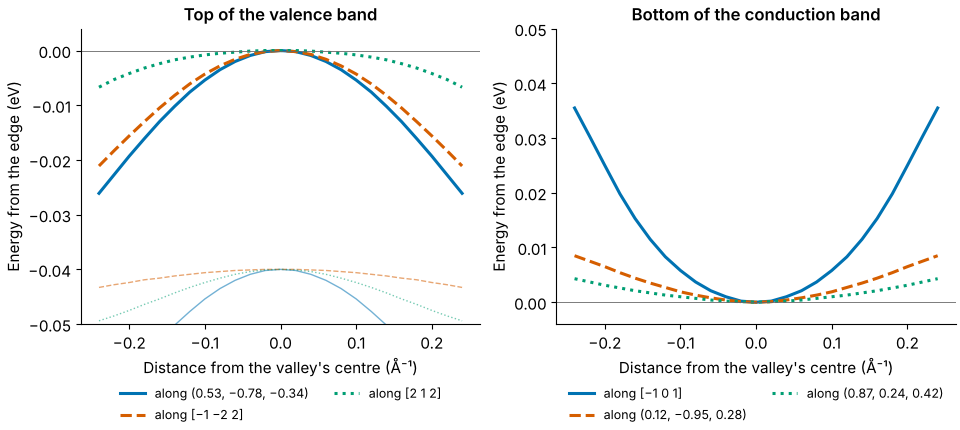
The interpolated bands of NaB4SbF16 (S81) near each edge, in r²SCAN, along the three principal axes of that side's conductivity. Thick lines are the band at the edge, and thin ones any of the next three that come into view. The two panels have their own scales.

The band at the holes' edge, in eV from that edge, through k = (0.5, 0, 0):

| Distance (Å⁻¹) | Along (0.53, −0.78, −0.34) | Along [−1 −2 2] | Along [2 1 2] |
| --- | --- | --- | --- |
| −0.24 | −0.0261 | −0.0211 | −0.0067 |
| −0.22 | −0.0227 | −0.0183 | −0.0053 |
| −0.20 | −0.0193 | −0.0156 | −0.0042 |
| −0.18 | −0.0161 | −0.0130 | −0.0032 |
| −0.16 | −0.0130 | −0.0105 | −0.0024 |
| −0.14 | −0.0102 | −0.0082 | −0.0017 |
| −0.12 | −0.0076 | −0.0061 | −0.0012 |
| −0.10 | −0.0054 | −0.0043 | −0.0008 |
| −0.08 | −0.0035 | −0.0028 | −0.0005 |
| −0.06 | −0.0020 | −0.0016 | −0.0003 |
| −0.04 | −0.0009 | −0.0007 | −0.0001 |
| −0.02 | −0.0002 | −0.0002 | 0.0000 |
| 0.00 | 0.0000 | 0.0000 | 0.0000 |
| 0.02 | −0.0002 | −0.0002 | 0.0000 |
| 0.04 | −0.0009 | −0.0007 | −0.0001 |
| 0.06 | −0.0020 | −0.0016 | −0.0003 |
| 0.08 | −0.0035 | −0.0028 | −0.0005 |
| 0.10 | −0.0054 | −0.0043 | −0.0008 |
| 0.12 | −0.0076 | −0.0061 | −0.0012 |
| 0.14 | −0.0102 | −0.0082 | −0.0017 |
| 0.16 | −0.0130 | −0.0105 | −0.0024 |
| 0.18 | −0.0161 | −0.0130 | −0.0032 |
| 0.20 | −0.0193 | −0.0156 | −0.0042 |
| 0.22 | −0.0227 | −0.0183 | −0.0053 |
| 0.24 | −0.0261 | −0.0211 | −0.0067 |

Its rise is its mean move away from the gap at ±0.04 Å⁻¹, and a parabola has m/mₑ = 3.81 eV Å² × k² over that rise. These masses are the fitted series' at this one point, and the next section's average over all the warm carriers.

| Along | Rise (meV) | Mass (mₑ) |
| --- | --- | --- |
| (0.53, −0.78, −0.34) | 0.90 | 6.8 |
| [−1 −2 2] | 0.70 | 8.7 |
| [2 1 2] | 0.10 | flat |

The band at the electrons' edge, in eV from that edge, through k = (0, 0, 0):

| Distance (Å⁻¹) | Along [−1 0 1] | Along (0.12, −0.95, 0.28) | Along (0.87, 0.24, 0.42) |
| --- | --- | --- | --- |
| −0.24 | 0.0355 | 0.0085 | 0.0043 |
| −0.22 | 0.0303 | 0.0075 | 0.0037 |
| −0.20 | 0.0250 | 0.0065 | 0.0031 |
| −0.18 | 0.0198 | 0.0054 | 0.0026 |
| −0.16 | 0.0153 | 0.0044 | 0.0021 |
| −0.14 | 0.0115 | 0.0035 | 0.0017 |
| −0.12 | 0.0083 | 0.0027 | 0.0013 |
| −0.10 | 0.0058 | 0.0019 | 0.0010 |
| −0.08 | 0.0037 | 0.0013 | 0.0007 |
| −0.06 | 0.0021 | 0.0008 | 0.0004 |
| −0.04 | 0.0010 | 0.0004 | 0.0002 |
| −0.02 | 0.0002 | 0.0001 | 0.0001 |
| 0.00 | 0.0000 | 0.0000 | 0.0000 |
| 0.02 | 0.0002 | 0.0001 | 0.0001 |
| 0.04 | 0.0010 | 0.0004 | 0.0002 |
| 0.06 | 0.0021 | 0.0008 | 0.0004 |
| 0.08 | 0.0037 | 0.0013 | 0.0007 |
| 0.10 | 0.0058 | 0.0019 | 0.0010 |
| 0.12 | 0.0083 | 0.0027 | 0.0013 |
| 0.14 | 0.0115 | 0.0035 | 0.0017 |
| 0.16 | 0.0153 | 0.0044 | 0.0021 |
| 0.18 | 0.0198 | 0.0054 | 0.0026 |
| 0.20 | 0.0250 | 0.0065 | 0.0031 |
| 0.22 | 0.0303 | 0.0075 | 0.0037 |
| 0.24 | 0.0355 | 0.0085 | 0.0043 |

Its rises and masses are found in the same way.

| Along | Rise (meV) | Mass (mₑ) |
| --- | --- | --- |
| [−1 0 1] | 1.00 | 6.1 |
| (0.12, −0.95, 0.28) | 0.40 | 15 |
| (0.87, 0.24, 0.42) | 0.20 | flat |

### Effective masses

The mass that counts for conduction averages over every valley and band that the carriers occupy. With one time τ between collisions, σ = ne²τ/m, so the calculated σ/τ and n give the tensor 1/m without any knowledge of τ.

For holes at 300 K, BoltzTraP2 returned these densities and conductivities, with σ/τ in 10¹⁶ S/(m s):

| Fermi level into the band (eV) | Holes per cm³ | xx | xy | xz | yy | yz | zz |
| --- | --- | --- | --- | --- | --- | --- | --- |
| −0.310 | 1.02×10¹⁶ | 0.0006 | −0.0001 | −0.0001 | 0.0007 | 0.0000 | 0.0006 |
| −0.290 | 2.20×10¹⁶ | 0.0013 | −0.0002 | −0.0002 | 0.0016 | 0.0000 | 0.0013 |
| −0.270 | 4.78×10¹⁶ | 0.0028 | −0.0005 | −0.0005 | 0.0035 | 0.0001 | 0.0029 |
| −0.250 | 1.04×10¹⁷ | 0.0061 | −0.0011 | −0.0010 | 0.0076 | 0.0002 | 0.0063 |
| −0.230 | 2.24×10¹⁷ | 0.0132 | −0.0024 | −0.0022 | 0.0164 | 0.0005 | 0.0137 |
| −0.210 | 4.86×10¹⁷ | 0.0287 | −0.0052 | −0.0048 | 0.0355 | 0.0010 | 0.0297 |
| −0.190 | 1.05×10¹⁸ | 0.0621 | −0.0113 | −0.0104 | 0.0769 | 0.0022 | 0.0644 |
| −0.170 | 2.28×10¹⁸ | 0.1345 | −0.0244 | −0.0226 | 0.1665 | 0.0048 | 0.1396 |
| −0.150 | 4.95×10¹⁸ | 0.2913 | −0.0528 | −0.0489 | 0.3605 | 0.0104 | 0.3023 |
| −0.130 | 1.07×10¹⁹ | 0.6301 | −0.1142 | −0.1055 | 0.7795 | 0.0224 | 0.6537 |
| −0.110 | 2.32×10¹⁹ | 1.3592 | −0.2465 | −0.2268 | 1.6805 | 0.0484 | 1.4097 |
| −0.090 | 4.99×10¹⁹ | 2.9156 | −0.5296 | −0.4825 | 3.5997 | 0.1038 | 3.0224 |

Between those rows, the 1.0×10¹⁷ holes per cm³ of a net doping of 10¹⁷ have this σ/τ, in the same unit:

```
    0.005892    -0.001068    -0.000990
   -0.001068     0.007294     0.000210
   -0.000990     0.000210     0.006114
```

Dividing by ne²/mₑ = 0.2818, also in that unit, gives 1/m in 1/mₑ:

```
    0.02091    -0.00379    -0.00351
   -0.00379     0.02589     0.00074
   -0.00351     0.00074     0.02170
```

Its principal masses are over 30 along (−0.53, 0.78, 0.34), over 30 along [−1 −2 2] and over 30 along [2 1 2]. The conductivity mass of grains side by side is their harmonic mean, 43.8 mₑ, which says only that the band is flat and its carriers are localised. The Fermi level lies 0.251 eV from the edge, inside the gap, where one parabolic band of free electrons would hold 1.53×10¹⁵ per cm³. The density-of-states mass is therefore (1.00×10¹⁷/1.53×10¹⁵)^(2/3) = 16.2 mₑ.

With four different tenths of the k-points left out of the fit, though never the two at the edges, the conductivity mass is 44.03, 44.08, 43.87 and 43.86. Its largest change, 0.28 mₑ, is taken as the error from the sampling.

For electrons at 300 K, BoltzTraP2 returned these densities and conductivities, with σ/τ in 10¹⁶ S/(m s):

| Fermi level into the band (eV) | Electrons per cm³ | xx | xy | xz | yy | yz | zz |
| --- | --- | --- | --- | --- | --- | --- | --- |
| −0.310 | 1.06×10¹⁶ | 0.0007 | −0.0003 | −0.0011 | 0.0002 | 0.0004 | 0.0021 |
| −0.290 | 2.29×10¹⁶ | 0.0014 | −0.0006 | −0.0025 | 0.0005 | 0.0010 | 0.0046 |
| −0.270 | 4.96×10¹⁶ | 0.0031 | −0.0012 | −0.0053 | 0.0010 | 0.0021 | 0.0101 |
| −0.250 | 1.08×10¹⁷ | 0.0067 | −0.0027 | −0.0116 | 0.0021 | 0.0045 | 0.0218 |
| −0.230 | 2.33×10¹⁷ | 0.0146 | −0.0058 | −0.0251 | 0.0046 | 0.0099 | 0.0472 |
| −0.210 | 5.05×10¹⁷ | 0.0316 | −0.0125 | −0.0544 | 0.0100 | 0.0214 | 0.1024 |
| −0.190 | 1.09×10¹⁸ | 0.0684 | −0.0272 | −0.1179 | 0.0217 | 0.0463 | 0.2219 |
| −0.170 | 2.37×10¹⁸ | 0.1482 | −0.0589 | −0.2553 | 0.0469 | 0.1003 | 0.4806 |
| −0.150 | 5.14×10¹⁸ | 0.3208 | −0.1274 | −0.5528 | 0.1016 | 0.2173 | 1.0406 |
| −0.130 | 1.11×10¹⁹ | 0.6935 | −0.2755 | −1.1953 | 0.2195 | 0.4697 | 2.2500 |
| −0.110 | 2.40×10¹⁹ | 1.4949 | −0.5938 | −2.5769 | 0.4725 | 1.0127 | 4.8504 |
| −0.090 | 5.16×10¹⁹ | 3.2012 | −1.2716 | −5.5203 | 1.0092 | 2.1697 | 10.3906 |

Between those rows, the 1.0×10¹⁷ electrons per cm³ of a net doping of 10¹⁷ have this σ/τ, in the same unit:

```
    0.006249    -0.002482    -0.010768
   -0.002482     0.001980     0.004232
   -0.010768     0.004232     0.020270
```

Dividing by ne²/mₑ = 0.2818, also in that unit, gives 1/m in 1/mₑ:

```
    0.02218    -0.00881    -0.03821
   -0.00881     0.00702     0.01502
   -0.03821     0.01502     0.07193
```

Its principal masses are 10 along [−1 0 1], over 30 along (−0.12, 0.95, −0.28) and over 30 along (0.87, 0.24, 0.42). The conductivity mass of grains side by side is their harmonic mean, 29.7 mₑ. The Fermi level lies 0.252 eV from the edge, inside the gap, where one parabolic band of free electrons would hold 1.47×10¹⁵ per cm³. The density-of-states mass is therefore (1.00×10¹⁷/1.47×10¹⁵)^(2/3) = 16.6 mₑ.

With four different tenths of the k-points left out of the fit, though never the two at the edges, the conductivity mass is 29.53, 30.59, 29.61 and 29.63. Its largest change, 0.93 mₑ, is taken as the error from the sampling. BoltzTraP2's four fits and sums, for both carriers, took 21 s on 4 CPUs (AMD EPYC).

Hotter carriers reach further from the edge, where a band is no longer a parabola and other valleys begin:

| Carriers | T (K) | Lightest | Middle | Heaviest | Conductivity mass | Density-of-states mass |
| --- | --- | --- | --- | --- | --- | --- |
| holes | 300 | over 30 | over 30 | over 30 | over 30 | 16.2 |
| holes | 600 | over 30 | over 30 | over 30 | over 30 | 12.9 |
| holes | 900 | over 30 | over 30 | over 30 | over 30 | 10.2 |
| electrons | 300 | 10.4 | over 30 | over 30 | 29.7 | 16.6 |
| electrons | 600 | 14.2 | over 30 | over 30 | over 30 | 11.5 |
| electrons | 900 | 17.6 | over 30 | over 30 | over 30 | 8.99 |

### Polarons

A carrier in a polar crystal polarises the ions round it, and drags that cloud along. The coupling comes from the gap between the electronic permittivity ε∞ and the static one ε₀, which were calculated with the infrared response:

```
    2.010    -0.044     0.000
   -0.044     1.927    -0.008
    0.000    -0.008     2.042
```

```
    8.606    -1.701     0.407
   -1.701     4.516    -0.134
    0.407    -0.134    14.365
```

For long waves along x, y and z the longitudinal modes are the zeros of ε(ω), and each contributes a part of 1/ε∞ − 1/ε₀, here divided by three for the mean over the directions. The strongest are:

| Wave along | Energy (meV) | Frequency (THz) | Part of 1/ε∞ − 1/ε₀ |
| --- | --- | --- | --- |
| z | 31.5 | 7.62 | 0.0394 |
| x | 31.5 | 7.62 | 0.0253 |
| x | 114.3 | 27.63 | 0.0131 |
| y | 160.0 | 38.70 | 0.0128 |
| z | 15.8 | 3.82 | 0.0104 |
| y | 30.5 | 7.37 | 0.0104 |
| z | 166.0 | 40.14 | 0.0095 |
| z | 113.0 | 27.31 | 0.0083 |
| x | 71.4 | 17.26 | 0.0080 |
| y | 26.9 | 6.51 | 0.0078 |
| x | 79.9 | 19.33 | 0.0071 |
| y | 18.9 | 4.56 | 0.0068 |
| x | 159.4 | 38.54 | 0.0067 |
| y | 164.9 | 39.88 | 0.0065 |
| z | 23.1 | 5.59 | 0.0064 |
| x | 92.6 | 22.40 | 0.0060 |
| z | 160.8 | 38.87 | 0.0058 |
| x | 23.0 | 5.55 | 0.0055 |
| y | 19.5 | 4.72 | 0.0054 |
| z | 14.9 | 3.61 | 0.0053 |
| z | 64.8 | 15.68 | 0.0051 |
| x | 65.2 | 15.76 | 0.0050 |
| x | 68.4 | 16.55 | 0.0048 |
| x | 154.4 | 37.34 | 0.0046 |
| y | 27.6 | 6.68 | 0.0045 |
| x | 83.2 | 20.11 | 0.0044 |
| z | 62.9 | 15.20 | 0.0042 |
| y | 22.6 | 5.46 | 0.0041 |
| y | 13.5 | 3.26 | 0.0040 |
| y | 14.2 | 3.43 | 0.0037 |

All of them add up to 0.3663. They are replaced by the one phonon that a slow carrier would absorb as often, which is 36.6 meV at 300 K.

The holes have a mass over 30, so they are localised already, and the models of a polaron and a hydrogen-like dopant don't apply to them.

For electrons, with their conductivity mass at 300 K, Fröhlich's coupling is α = (1/ε∞ − 1/ε₀) √(m Ry/ħω) = 0.3663 × √(29.7 × 13.606/0.0366) = 38.45. Feynman's model ties the carrier by a spring to a second particle that stands for the cloud, and chooses its two frequencies v and w, in units of ω, to make the energy least. At 0 K they are 207.33 and 1.01, which binds the polaron by 5850 meV. At 300 K the free energy is least for 210.49 and 1.08. The length √(ħ/mω) is 2.6 Å, so the radius is 2.6 × √(3v/(2(v² − w²))) = 0.22 Å. That is under 5 Å, no more than a few bonds, so the continuum fails: its binding isn't to be believed, and its mass and mobility aren't given. Such a carrier is likely to trap itself on one site and move by hopping.

| Carriers | T (K) | Phonon (meV) | α | v | w | Radius (Å) |
| --- | --- | --- | --- | --- | --- | --- |
| electrons | 300 | 36.6 | 38.45 | 210.49 | 1.08 | 0.22 |
| electrons | 600 | 40.1 | 36.76 | 194.27 | 1.40 | 0.22 |
| electrons | 900 | 40.8 | 36.42 | 192.50 | 2.01 | 0.22 |

The model takes one round, parabolic band, with its mass at 300 K in every row, and one phonon, and leaves out the short-range pull of the lattice, which can trap a carrier even where the radius is large.

### The undoped crystal, and its dopants

A band holds carriers as N = 2(m kT/2πħ²)^(3/2) levels at its edge would, with m the density-of-states mass above. Heat then excites nᵢ = √(N_c N_v) exp(−E_g/2kT) of each kind. The gap is 6.478 + 4.174 = 10.652 eV, with the correction from the dielectric-dependent hybrid of r²SCAN, and is kept at its value for atoms at rest. Hybrids differ in how much exact exchange they mix in, and so in the gap. In the calculation of this polymorph's optics, HSE06 widens it by 7.462 − 6.457 = 1.005 eV. That would multiply nᵢ at 300 K by exp((4.174 − 1.005) eV/2kT), which is about 4.2×10²⁶, and shows how uncertain nᵢ is.

| T (K) | N_c (per cm³) | N_v (per cm³) | E_g/2kT | nᵢ (per cm³) | Fermi level above the valence top (eV) |
| --- | --- | --- | --- | --- | --- |
| 300 | 1.70×10²¹ | 1.64×10²¹ | 206.02 | 5.59×10⁻⁶⁹ | 5.326 |
| 600 | 2.76×10²¹ | 3.28×10²¹ | 103.01 | 5.51×10⁻²⁴ | 5.331 |
| 900 | 3.51×10²¹ | 4.28×10²¹ | 68.67 | 5.80×10⁻⁹ | 5.334 |

A singly charged donor that kept the band's shape would hold one of its electrons as a hydrogen atom does. With the mean static permittivity of 9.163, it is bound by 13.606 eV × 29.7/9.163² = 4810 meV, at a radius of 0.529 Å × 9.163/29.7 = 0.16 Å. That is under 5 Å, too small for this picture, so the real level depends on the dopant and is likely to be deep.

### Limits

A mass's error bar is its largest change when a tenth of the k-points is left out of the fit. That covers the sampling alone, and not the functional or the model. Spin–orbit coupling is left out of S81, though heavy elements make up much of a band edge in the run that relaxed the cell, so that side's mass is uncertain. No Boltzmann mobility is given for holes. The holes' conductivity mass is over 3 electron masses, so they would go only about an atomic spacing between collisions, and band transport doesn't describe them. No Boltzmann mobility is given for electrons. The electrons' conductivity mass is over 3 electron masses, so they would go only about an atomic spacing between collisions, and band transport doesn't describe them. Whether the crystal can be doped is a question for its defects.

## The gap against temperature of NaB4SbF16 in polymorph S81

Structure: S81 (P-1), 44 atoms

Atoms move even at 0 K, and that moves the band edges. The shift is found here by freezing the motion. In a supercell every phonon is given its root mean square amplitude at a temperature, with a random sign, and DFT gives the levels of that one arrangement. Each pattern of signs is calculated forward and reversed, which cancels every term that is odd in the displacements, and several patterns show how much is left of the cross terms between modes. The same signs serve at every temperature. Freezing the atoms is sound between levels that lie far more than a phonon's energy apart, and is rough for closer ones.

The levels are from VASP with r²SCAN+rVV10 at a cutoff of 500 eV. The density is summed at the one wave vector (¼, ¼, ¼) of the supercell, which can split degenerate levels a little, and the wave vectors of the band edges are added with no weight. The weighted point alone sets the Fermi level, so the occupations that VASP prints at the others mean nothing, and the edges are found by counting bands. Only differences from the same supercell at rest are used. A single edge's shift is measured from the cell's mean electrostatic potential, and only the gap's is free of that reference.

### The supercells and their phonons

A displaced supercell samples only the phonons whose waves fit it, so it should be wide in every direction. Among the multiples of the cell of its size, the roundest was taken, and a smaller one to show how much the size matters.

| Supercell | Atoms | Rows, in the cell's vectors | Lengths (Å) | Volume (Å³) |
| --- | --- | --- | --- | --- |
| Main | 132 | 0 1 −1; −1 −1 0; −1 1 1 | 10.81, 13.02, 13.52 | 1599 |
| Small | 44 | 1 0 0; 0 1 0; 0 0 1 | 7.58, 8.16, 9.81 | 533 |

The phonons come from PET-MAD, a potential learned from r²SCAN, which is the one meant here unless another is named, by displacements of 0.02 Å at DFT's lattice. Its atoms were first relaxed, and moved by at most 0.053 Å. The modes are then laid on DFT's own positions. The main supercell has 393 modes besides the translations, all real. Their frequencies in THz are:

```
0.91 0.91 0.91 1.15 1.15 1.29 1.29 1.33 1.33 1.34 1.42 1.42 1.43 1.43 1.44 1.47
1.55 1.55 1.62 1.67 1.72 1.72 1.74 1.74 1.79 1.82 1.84 1.84 1.89 1.89 1.93 1.95
1.95 1.98 2.10 2.10 2.11 2.16 2.16 2.17 2.18 2.18 2.20 2.22 2.22 2.30 2.30 2.38
2.38 2.38 2.49 2.51 2.51 2.51 2.53 2.58 2.58 2.65 2.65 2.65 2.69 2.69 2.69 2.73
2.81 2.81 2.83 2.85 2.85 2.85 2.88 2.88 2.91 2.93 2.95 2.95 2.99 2.99 3.08 3.08
3.12 3.16 3.20 3.20 3.29 3.29 3.32 3.32 3.32 3.34 3.38 3.41 3.42 3.42 3.51 3.51
3.54 3.54 3.62 3.68 3.68 3.71 3.71 3.72 3.86 3.92 3.92 3.95 3.99 3.99 4.05 4.14
4.14 4.20 4.20 4.23 4.28 4.32 4.37 4.37 4.50 4.54 4.54 4.62 4.72 4.75 4.75 4.89
4.89 4.95 4.95 4.95 5.02 5.14 5.14 5.14 5.18 5.18 5.29 5.33 5.33 5.46 5.48 5.48
5.65 5.65 5.67 5.78 5.78 5.82 5.93 5.93 5.93 6.00 6.07 6.07 6.10 6.14 6.14 6.22
6.26 6.30 6.30 6.34 6.40 6.40 6.56 6.56 6.67 6.67 6.89 7.08 7.12 7.12 7.46 7.72
7.72 7.83 7.92 7.92 8.08 8.08 8.13 8.21 8.22 8.22 8.32 8.33 8.33 9.93 9.97 9.97
10.11 10.11 10.14 10.17 10.17 10.17 10.22 10.22 10.23 10.54 10.54 10.55 10.62 10.62 10.64 10.69
10.72 10.72 10.77 10.77 10.82 11.38 11.47 11.47 11.57 11.70 11.70 11.72 11.72 11.79 11.82 11.83
11.83 13.56 13.56 13.60 13.70 13.70 13.76 13.80 13.80 13.86 13.86 13.96 13.96 14.21 14.28 14.28
14.31 14.34 14.34 14.56 14.65 14.69 14.69 14.84 14.84 14.86 14.88 14.88 14.88 15.00 15.00 15.00
15.04 15.06 15.06 15.10 15.10 15.20 15.20 15.23 15.23 15.25 15.26 15.31 15.37 15.37 15.39 15.40
15.40 15.55 15.61 15.61 15.61 15.75 15.75 15.86 15.86 15.91 15.97 15.97 16.00 16.06 16.06 16.11
16.14 16.25 16.25 16.82 16.85 16.85 17.09 17.09 17.11 18.76 18.97 18.97 19.02 19.20 19.20 20.16
20.20 20.20 20.20 20.29 20.29 21.61 21.61 21.61 21.65 22.01 22.01 22.15 22.20 22.20 22.28 22.31
22.31 24.51 24.55 24.55 24.62 24.65 24.65 25.63 25.68 25.68 25.72 25.83 25.83 26.14 26.21 26.21
26.50 26.95 26.95 29.22 29.22 29.23 29.26 29.26 29.27 30.75 30.75 30.77 31.06 31.19 31.19 31.70
31.93 31.93 31.93 32.09 32.09 34.80 34.90 34.90 35.01 35.14 35.17 35.17 35.32 35.32 35.59 35.72
35.72 36.17 36.36 36.36 36.43 36.82 36.82 36.91 36.99 36.99 37.03 37.19 37.19 37.39 37.39 37.68
38.12 38.42 38.42 38.63 38.64 38.64 39.45 39.61 39.61
```

A mode of angular frequency ω has the mean square amplitude σ² = (ħ/2ω) coth(ħω/2kT), in coordinates weighted by the square root of the mass. Summed over the modes, that gives each element's root mean square displacement along one axis, in pm:

| T (K) | B | F | Na | Sb |
| --- | --- | --- | --- | --- |
| 0 | 6.0 | 7.4 | 6.9 | 3.9 |
| 75 | 7.1 | 9.3 | 7.7 | 5.5 |
| 150 | 8.9 | 12.1 | 9.4 | 7.3 |
| 300 | 11.8 | 16.6 | 12.7 | 10.2 |
| 600 | 16.2 | 23.3 | 17.7 | 14.4 |

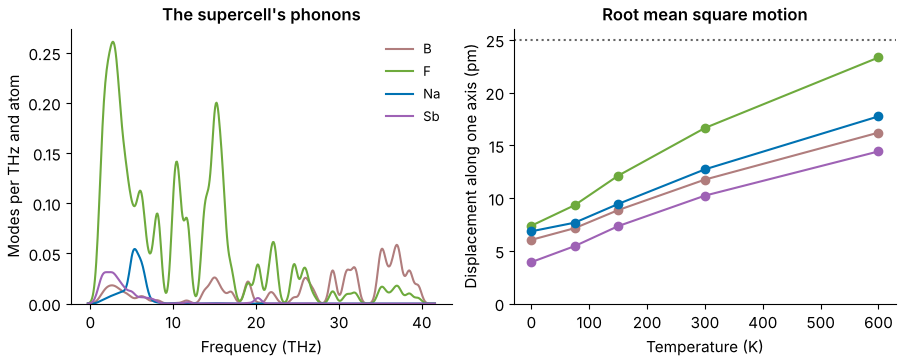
The phonons from which the supercell of 132 atoms is displaced, divided among the elements by their shares of each mode's kinetic energy (left), and each element's harmonic motion (right). Temperatures at which any element passes the dotted line aren't used.

Harmonic motion is taken as a guide only up to 25 pm, and the supercells are displaced as at 0, 300 and 600 K.

### The main supercell, of 132 atoms

At rest its 876 electrons fill 438 bands. VASP's settings, its cycles and its levels round the gap were:

```
ENCUT = 500
EDIFF = 3.96e-05
NBANDS = 557
ISMEAR = 0
SIGMA = 0.02
METAGGA = R2SCAN
LUSE_VDW = True
BPARAM = 11.95
CPARAM = 0.0093
ISYM = -1
```

```
       N       E                     dE             d eps       ncg     rms          rms(c)
DAV:   1    -0.100896901255E+04   -0.10090E+04   -0.24868E+01  6480   0.197E+01    0.475E+00
DAV:   2    -0.100850754963E+04    0.46146E+00   -0.22993E+00  6470   0.872E+00    0.204E+00
DAV:   3    -0.100851176061E+04   -0.42110E-02   -0.65045E-01  6660   0.327E+00    0.112E+00
DAV:   4    -0.100851862951E+04   -0.68689E-02   -0.60237E-02  6470   0.135E+00    0.584E-01
DAV:   5    -0.100851802625E+04    0.60327E-03   -0.18506E-02  6650   0.795E-01    0.184E-01
DAV:   6    -0.100851773244E+04    0.29380E-03   -0.25282E-03  6370   0.293E-01    0.858E-02
DAV:   7    -0.100851746604E+04    0.26640E-03   -0.44262E-04  4270   0.887E-02    0.161E-02
DAV:   8    -0.100851743293E+04    0.33112E-04   -0.34151E-05  2670   0.721E-02    0.862E-03
DAV:   9    -0.100851742188E+04    0.11052E-04   -0.17404E-05  2670   0.498E-02    0.302E-03
DAV:  10    -0.100851742102E+04    0.85388E-06   -0.15766E-05  2670   0.424E-02    0.316E-03
DAV:  11    -0.100851742602E+04   -0.49928E-05   -0.12778E-05  2610   0.380E-02    0.261E-03
DAV:  12    -0.100851743125E+04   -0.52379E-05   -0.11228E-05  2600   0.349E-02
   1 F= -.10085174E+04 E0= -.10085174E+04  d E =-.417781E-15
```

```
 k-point     2 :       0.0000   -0.5000   -0.5000
  band No.  band energies     occupation
    433      -2.3504      2.00000
    434      -2.3504      2.00000
    435      -2.3232      2.00000
    436      -2.3232      2.00000
    437      -2.3170      2.00000
    438      -2.2761      2.00000
    439       4.1923      0.00000
    440       4.1923      0.00000
    441       4.2270      0.00000
    442       4.2698      0.00000
    443       4.3402      0.00000
    444       4.3402      0.00000
 k-point     3 :       0.0000    0.0000    0.0000
  band No.  band energies     occupation
    433      -2.3913      2.00000
    434      -2.3286      2.00000
    435      -2.3286      2.00000
    436      -2.3095      2.00000
    437      -2.2971      2.00000
    438      -2.2971      2.00000
    439       4.1786      0.00000
    440       4.2157      0.00000
    441       4.2158      0.00000
    442       4.2975      0.00000
    443       4.2975      0.00000
    444       4.3639      0.00000
```

In the supercell's zone the valence edge lies at (0, −0.5, −0.5), and the conduction edge at Γ. The gap at rest is 4.1786 − (−2.2761) = 6.4547 eV, the energy is −1008.5174 eV, and the root mean square force 0.015 eV/Å.

Vibrations mix levels that are closer than a phonon's energy, which here reaches 164 meV. So each edge is followed as the mean of a group of levels, cut off at the widest spacing that starts within 100 meV of the edge and ends beyond 35 meV. That is the mean of 6 levels within 0.074 eV for the valence edge, at −2.3234 eV, and the mean of 3 levels within 0.037 eV for the conduction edge, at 4.2034 eV. Their separation at rest is 6.5267 eV, and its change is taken as the gap's shift.

#### Main supercell at 0 K

Pattern 1, forward: 12 cycles, energy −1003.2680 eV, root mean square force 0.999 eV/Å.

```
 k-point     2 :       0.0000   -0.5000   -0.5000
  band No.  band energies     occupation
    433      -2.3089      2.00000
    434      -2.2764      2.00000
    435      -2.2302      2.00000
    436      -2.0740      2.00000
    437      -1.9018      2.00000
    438      -1.8507      2.00000
    439       3.5056      0.00000
    440       4.0112      0.00000
    441       4.0763      0.00000
    442       4.1247      0.00000
    443       4.2924      0.00000
    444       4.5514      0.00000
 k-point     3 :       0.0000    0.0000    0.0000
  band No.  band energies     occupation
    433      -2.2997      2.00000
    434      -2.2743      2.00000
    435      -2.2400      2.00000
    436      -2.0758      2.00000
    437      -1.9090      2.00000
    438      -1.8465      2.00000
    439       3.5059      0.00000
    440       4.0116      0.00000
    441       4.0722      0.00000
    442       4.1324      0.00000
    443       4.2911      0.00000
    444       4.5534      0.00000
```

Pattern 1, reversed: 12 cycles, energy −1003.2526 eV, root mean square force 1.049 eV/Å.

```
 k-point     2 :       0.0000   -0.5000   -0.5000
  band No.  band energies     occupation
    433      -2.5947      2.00000
    434      -2.5144      2.00000
    435      -2.2886      2.00000
    436      -2.2355      2.00000
    437      -2.1983      2.00000
    438      -1.6909      2.00000
    439       3.6692      0.00000
    440       3.8302      0.00000
    441       4.0441      0.00000
    442       4.2082      0.00000
    443       4.2620      0.00000
    444       4.3485      0.00000
 k-point     3 :       0.0000    0.0000    0.0000
  band No.  band energies     occupation
    433      -2.5950      2.00000
    434      -2.5140      2.00000
    435      -2.3032      2.00000
    436      -2.2275      2.00000
    437      -2.1970      2.00000
    438      -1.6915      2.00000
    439       3.6686      0.00000
    440       3.8314      0.00000
    441       4.0491      0.00000
    442       4.2066      0.00000
    443       4.2608      0.00000
    444       4.3494      0.00000
```

Pattern 2, forward: 12 cycles, energy −1003.2627 eV, root mean square force 0.998 eV/Å.

```
 k-point     2 :       0.0000   -0.5000   -0.5000
  band No.  band energies     occupation
    433      -2.4144      2.00000
    434      -2.3785      2.00000
    435      -2.3095      2.00000
    436      -2.2890      2.00000
    437      -2.0585      2.00000
    438      -1.8520      2.00000
    439       3.8486      0.00000
    440       3.9348      0.00000
    441       4.2045      0.00000
    442       4.2590      0.00000
    443       4.3848      0.00000
    444       4.4435      0.00000
 k-point     3 :       0.0000    0.0000    0.0000
  band No.  band energies     occupation
    433      -2.4213      2.00000
    434      -2.3765      2.00000
    435      -2.3088      2.00000
    436      -2.2908      2.00000
    437      -2.0607      2.00000
    438      -1.8518      2.00000
    439       3.8491      0.00000
    440       3.9354      0.00000
    441       4.2096      0.00000
    442       4.2592      0.00000
    443       4.3856      0.00000
    444       4.4407      0.00000
```

Pattern 2, reversed: 12 cycles, energy −1003.3002 eV, root mean square force 0.987 eV/Å.

```
 k-point     2 :       0.0000   -0.5000   -0.5000
  band No.  band energies     occupation
    433      -2.3729      2.00000
    434      -2.2926      2.00000
    435      -2.1425      2.00000
    436      -2.0920      2.00000
    437      -2.0572      2.00000
    438      -1.9514      2.00000
    439       3.7046      0.00000
    440       4.0275      0.00000
    441       4.1617      0.00000
    442       4.1676      0.00000
    443       4.4348      0.00000
    444       4.5718      0.00000
 k-point     3 :       0.0000    0.0000    0.0000
  band No.  band energies     occupation
    433      -2.3733      2.00000
    434      -2.2946      2.00000
    435      -2.1432      2.00000
    436      -2.1042      2.00000
    437      -2.0501      2.00000
    438      -1.9531      2.00000
    439       3.7050      0.00000
    440       4.0279      0.00000
    441       4.1622      0.00000
    442       4.1677      0.00000
    443       4.4443      0.00000
    444       4.5565      0.00000
```

Pattern 3, forward: 12 cycles, energy −1003.2975 eV, root mean square force 0.962 eV/Å.

```
 k-point     2 :       0.0000   -0.5000   -0.5000
  band No.  band energies     occupation
    433      -2.2927      2.00000
    434      -2.2379      2.00000
    435      -2.1881      2.00000
    436      -2.1425      2.00000
    437      -2.0217      2.00000
    438      -1.8380      2.00000
    439       4.0428      0.00000
    440       4.0758      0.00000
    441       4.3264      0.00000
    442       4.3447      0.00000
    443       4.4012      0.00000
    444       4.5466      0.00000
 k-point     3 :       0.0000    0.0000    0.0000
  band No.  band energies     occupation
    433      -2.2928      2.00000
    434      -2.2486      2.00000
    435      -2.1809      2.00000
    436      -2.1479      2.00000
    437      -2.0216      2.00000
    438      -1.8399      2.00000
    439       4.0389      0.00000
    440       4.0806      0.00000
    441       4.3307      0.00000
    442       4.3413      0.00000
    443       4.4043      0.00000
    444       4.5470      0.00000
```

Pattern 3, reversed: 12 cycles, energy −1003.3073 eV, root mean square force 1.011 eV/Å.

```
 k-point     2 :       0.0000   -0.5000   -0.5000
  band No.  band energies     occupation
    433      -2.4165      2.00000
    434      -2.3674      2.00000
    435      -2.2957      2.00000
    436      -2.2611      2.00000
    437      -2.1433      2.00000
    438      -2.0710      2.00000
    439       3.8226      0.00000
    440       3.8545      0.00000
    441       4.0392      0.00000
    442       4.0775      0.00000
    443       4.3195      0.00000
    444       4.4225      0.00000
 k-point     3 :       0.0000    0.0000    0.0000
  band No.  band energies     occupation
    433      -2.4101      2.00000
    434      -2.3628      2.00000
    435      -2.3108      2.00000
    436      -2.2535      2.00000
    437      -2.1483      2.00000
    438      -2.0705      2.00000
    439       3.8257      0.00000
    440       3.8529      0.00000
    441       4.0396      0.00000
    442       4.0795      0.00000
    443       4.3238      0.00000
    444       4.4231      0.00000
```

| Pattern | Separation, forward (eV) | Reversed (eV) | Their mean (eV) | Less that at rest (meV) | Valence edge's shift (meV) | Conduction edge's shift (meV) |
| --- | --- | --- | --- | --- | --- | --- |
| 1 | 5.9702 | 6.1034 | 6.0368 | −489.9 | +143.0 | −346.9 |
| 2 | 6.2150 | 6.1165 | 6.1657 | −361.0 | +139.2 | −221.8 |
| 3 | 6.2702 | 6.1652 | 6.2177 | −309.0 | +133.7 | −175.3 |

The mean shift of the gap is −386.7 meV, with a standard error of 53.8 meV over the 3 patterns.

#### Main supercell at 300 K

Pattern 1, forward: 12 cycles, energy −1000.0434 eV, root mean square force 1.056 eV/Å.

```
 k-point     2 :       0.0000   -0.5000   -0.5000
  band No.  band energies     occupation
    433      -2.1831      2.00000
    434      -2.1593      2.00000
    435      -2.0783      2.00000
    436      -1.9194      2.00000
    437      -1.8338      2.00000
    438      -1.7346      2.00000
    439       3.3342      0.00000
    440       3.8216      0.00000
    441       4.0156      0.00000
    442       4.1757      0.00000
    443       4.3114      0.00000
    444       4.5218      0.00000
 k-point     3 :       0.0000    0.0000    0.0000
  band No.  band energies     occupation
    433      -2.1752      2.00000
    434      -2.1619      2.00000
    435      -2.0829      2.00000
    436      -1.9210      2.00000
    437      -1.8399      2.00000
    438      -1.7308      2.00000
    439       3.3344      0.00000
    440       3.8219      0.00000
    441       4.0114      0.00000
    442       4.1877      0.00000
    443       4.3066      0.00000
    444       4.5231      0.00000
```

Pattern 1, reversed: 12 cycles, energy −1000.2018 eV, root mean square force 1.072 eV/Å.

```
 k-point     2 :       0.0000   -0.5000   -0.5000
  band No.  band energies     occupation
    433      -2.4924      2.00000
    434      -2.4824      2.00000
    435      -2.2743      2.00000
    436      -2.2151      2.00000
    437      -2.1105      2.00000
    438      -1.7209      2.00000
    439       3.5440      0.00000
    440       3.7994      0.00000
    441       4.0146      0.00000
    442       4.1167      0.00000
    443       4.2219      0.00000
    444       4.2340      0.00000
 k-point     3 :       0.0000    0.0000    0.0000
  band No.  band energies     occupation
    433      -2.4904      2.00000
    434      -2.4771      2.00000
    435      -2.2910      2.00000
    436      -2.2059      2.00000
    437      -2.1077      2.00000
    438      -1.7206      2.00000
    439       3.5435      0.00000
    440       3.8004      0.00000
    441       4.0234      0.00000
    442       4.1106      0.00000
    443       4.2199      0.00000
    444       4.2370      0.00000
```

Pattern 2, forward: 12 cycles, energy −1000.4099 eV, root mean square force 1.051 eV/Å.

```
 k-point     2 :       0.0000   -0.5000   -0.5000
  band No.  band energies     occupation
    433      -2.3156      2.00000
    434      -2.2988      2.00000
    435      -2.2124      2.00000
    436      -2.1792      2.00000
    437      -2.0662      2.00000
    438      -1.5326      2.00000
    439       3.9727      0.00000
    440       4.0313      0.00000
    441       4.0580      0.00000
    442       4.1092      0.00000
    443       4.3718      0.00000
    444       4.4600      0.00000
 k-point     3 :       0.0000    0.0000    0.0000
  band No.  band energies     occupation
    433      -2.3276      2.00000
    434      -2.2955      2.00000
    435      -2.2155      2.00000
    436      -2.1777      2.00000
    437      -2.0670      2.00000
    438      -1.5329      2.00000
    439       3.9750      0.00000
    440       4.0281      0.00000
    441       4.0614      0.00000
    442       4.1116      0.00000
    443       4.3720      0.00000
    444       4.4585      0.00000
```

Pattern 2, reversed: 12 cycles, energy −999.9259 eV, root mean square force 1.046 eV/Å.

```
 k-point     2 :       0.0000   -0.5000   -0.5000
  band No.  band energies     occupation
    433      -2.1833      2.00000
    434      -2.1576      2.00000
    435      -2.0561      2.00000
    436      -1.9390      2.00000
    437      -1.8375      2.00000
    438      -1.5668      2.00000
    439       3.9331      0.00000
    440       4.0754      0.00000
    441       4.0995      0.00000
    442       4.3604      0.00000
    443       4.5149      0.00000
    444       4.6129      0.00000
 k-point     3 :       0.0000    0.0000    0.0000
  band No.  band energies     occupation
    433      -2.1802      2.00000
    434      -2.1590      2.00000
    435      -2.0615      2.00000
    436      -1.9383      2.00000
    437      -1.8410      2.00000
    438      -1.5688      2.00000
    439       3.9336      0.00000
    440       4.0760      0.00000
    441       4.0995      0.00000
    442       4.3601      0.00000
    443       4.5158      0.00000
    444       4.6227      0.00000
```

Pattern 3, forward: 12 cycles, energy −1000.0776 eV, root mean square force 1.034 eV/Å.

```
 k-point     2 :       0.0000   -0.5000   -0.5000
  band No.  band energies     occupation
    433      -2.2219      2.00000
    434      -2.1565      2.00000
    435      -2.1412      2.00000
    436      -2.0022      2.00000
    437      -1.9163      2.00000
    438      -1.6920      2.00000
    439       4.0228      0.00000
    440       4.0937      0.00000
    441       4.1645      0.00000
    442       4.2532      0.00000
    443       4.3418      0.00000
    444       4.5463      0.00000
 k-point     3 :       0.0000    0.0000    0.0000
  band No.  band energies     occupation
    433      -2.2286      2.00000
    434      -2.1579      2.00000
    435      -2.1406      2.00000
    436      -2.0055      2.00000
    437      -1.9166      2.00000
    438      -1.6937      2.00000
    439       4.0254      0.00000
    440       4.0897      0.00000
    441       4.1672      0.00000
    442       4.2540      0.00000
    443       4.3440      0.00000
    444       4.5430      0.00000
```

Pattern 3, reversed: 12 cycles, energy −1000.3489 eV, root mean square force 1.023 eV/Å.

```
 k-point     2 :       0.0000   -0.5000   -0.5000
  band No.  band energies     occupation
    433      -2.2998      2.00000
    434      -2.2705      2.00000
    435      -2.2203      2.00000
    436      -2.1204      2.00000
    437      -2.0813      2.00000
    438      -2.0076      2.00000
    439       3.6991      0.00000
    440       3.8168      0.00000
    441       3.9527      0.00000
    442       4.0700      0.00000
    443       4.0978      0.00000
    444       4.3790      0.00000
 k-point     3 :       0.0000    0.0000    0.0000
  band No.  band energies     occupation
    433      -2.2929      2.00000
    434      -2.2709      2.00000
    435      -2.2207      2.00000
    436      -2.1184      2.00000
    437      -2.0776      2.00000
    438      -2.0134      2.00000
    439       3.7014      0.00000
    440       3.8157      0.00000
    441       3.9565      0.00000
    442       4.0707      0.00000
    443       4.0972      0.00000
    444       4.3781      0.00000
```

| Pattern | Separation, forward (eV) | Reversed (eV) | Their mean (eV) | Less that at rest (meV) | Valence edge's shift (meV) | Conduction edge's shift (meV) |
| --- | --- | --- | --- | --- | --- | --- |
| 1 | 5.7073 | 6.0050 | 5.8562 | −670.6 | +223.0 | −447.5 |
| 2 | 6.1223 | 5.9931 | 6.0577 | −469.1 | +294.6 | −174.4 |
| 3 | 6.1158 | 5.9912 | 6.0535 | −473.3 | +229.2 | −244.0 |

The mean shift of the gap is −537.6 meV, with a standard error of 66.5 meV over the 3 patterns.

#### Main supercell at 600 K

Pattern 1, forward: 12 cycles, energy −993.0449 eV, root mean square force 1.293 eV/Å.

```
 k-point     2 :       0.0000   -0.5000   -0.5000
  band No.  band energies     occupation
    433      -1.9181      2.00000
    434      -1.8991      2.00000
    435      -1.7922      2.00000
    436      -1.7184      2.00000
    437      -1.7104      2.00000
    438      -1.5457      2.00000
    439       3.1342      0.00000
    440       3.6745      0.00000
    441       3.9145      0.00000
    442       4.1251      0.00000
    443       4.2911      0.00000
    444       4.5280      0.00000
 k-point     3 :       0.0000    0.0000    0.0000
  band No.  band energies     occupation
    433      -1.9191      2.00000
    434      -1.8974      2.00000
    435      -1.7908      2.00000
    436      -1.7301      2.00000
    437      -1.7048      2.00000
    438      -1.5437      2.00000
    439       3.1344      0.00000
    440       3.6748      0.00000
    441       3.9105      0.00000
    442       4.1367      0.00000
    443       4.2867      0.00000
    444       4.5274      0.00000
```

Pattern 1, reversed: 12 cycles, energy −993.4784 eV, root mean square force 1.277 eV/Å.

```
 k-point     2 :       0.0000   -0.5000   -0.5000
  band No.  band energies     occupation
    433      -2.2821      2.00000
    434      -2.2355      2.00000
    435      -2.1918      2.00000
    436      -2.1348      2.00000
    437      -1.9686      2.00000
    438      -1.6456      2.00000
    439       3.4096      0.00000
    440       3.7300      0.00000
    441       3.9090      0.00000
    442       4.0150      0.00000
    443       4.0856      0.00000
    444       4.1408      0.00000
 k-point     3 :       0.0000    0.0000    0.0000
  band No.  band energies     occupation
    433      -2.2802      2.00000
    434      -2.2417      2.00000
    435      -2.2067      2.00000
    436      -2.1262      2.00000
    437      -1.9662      2.00000
    438      -1.6450      2.00000
    439       3.4091      0.00000
    440       3.7310      0.00000
    441       3.9165      0.00000
    442       4.0103      0.00000
    443       4.0846      0.00000
    444       4.1421      0.00000
```

Pattern 2, forward: 12 cycles, energy −993.8448 eV, root mean square force 1.322 eV/Å.

```
 k-point     2 :       0.0000   -0.5000   -0.5000
  band No.  band energies     occupation
    433      -2.1019      2.00000
    434      -2.0209      2.00000
    435      -1.9871      2.00000
    436      -1.9739      2.00000
    437      -1.8976      2.00000
    438      -1.1167      2.00000
    439       3.8264      0.00000
    440       3.8934      0.00000
    441       3.9524      0.00000
    442       4.1576      0.00000
    443       4.3539      0.00000
    444       4.4161      0.00000
 k-point     3 :       0.0000    0.0000    0.0000
  band No.  band energies     occupation
    433      -2.1051      2.00000
    434      -2.0185      2.00000
    435      -1.9865      2.00000
    436      -1.9737      2.00000
    437      -1.8984      2.00000
    438      -1.1172      2.00000
    439       3.8280      0.00000
    440       3.8929      0.00000
    441       3.9535      0.00000
    442       4.1597      0.00000
    443       4.3565      0.00000
    444       4.4134      0.00000
```

Pattern 2, reversed: 12 cycles, energy −992.6065 eV, root mean square force 1.298 eV/Å.

```
 k-point     2 :       0.0000   -0.5000   -0.5000
  band No.  band energies     occupation
    433      -2.0349      2.00000
    434      -1.9230      2.00000
    435      -1.7855      2.00000
    436      -1.6981      2.00000
    437      -1.6593      2.00000
    438      -1.0770      2.00000
    439       3.9611      0.00000
    440       4.1236      0.00000
    441       4.1480      0.00000
    442       4.4254      0.00000
    443       4.4471      0.00000
    444       4.6872      0.00000
 k-point     3 :       0.0000    0.0000    0.0000
  band No.  band energies     occupation
    433      -2.0361      2.00000
    434      -1.9186      2.00000
    435      -1.7935      2.00000
    436      -1.6934      2.00000
    437      -1.6652      2.00000
    438      -1.0790      2.00000
    439       3.9609      0.00000
    440       4.1312      0.00000
    441       4.1413      0.00000
    442       4.4324      0.00000
    443       4.4401      0.00000
    444       4.6917      0.00000
```

Pattern 3, forward: 12 cycles, energy −993.3259 eV, root mean square force 1.281 eV/Å.

```
 k-point     2 :       0.0000   -0.5000   -0.5000
  band No.  band energies     occupation
    433      -2.1738      2.00000
    434      -2.0205      2.00000
    435      -1.9987      2.00000
    436      -1.8334      2.00000
    437      -1.7653      2.00000
    438      -1.5371      2.00000
    439       3.6860      0.00000
    440       4.0246      0.00000
    441       4.1304      0.00000
    442       4.2253      0.00000
    443       4.2588      0.00000
    444       4.3938      0.00000
 k-point     3 :       0.0000    0.0000    0.0000
  band No.  band energies     occupation
    433      -2.1775      2.00000
    434      -2.0255      2.00000
    435      -1.9952      2.00000
    436      -1.8385      2.00000
    437      -1.7648      2.00000
    438      -1.5387      2.00000
    439       3.6874      0.00000
    440       4.0206      0.00000
    441       4.1343      0.00000
    442       4.2245      0.00000
    443       4.2619      0.00000
    444       4.3874      0.00000
```

Pattern 3, reversed: 12 cycles, energy −993.4137 eV, root mean square force 1.259 eV/Å.

```
 k-point     2 :       0.0000   -0.5000   -0.5000
  band No.  band energies     occupation
    433      -2.0929      2.00000
    434      -2.0238      2.00000
    435      -1.9696      2.00000
    436      -1.9282      2.00000
    437      -1.8311      2.00000
    438      -1.4356      2.00000
    439       3.5667      0.00000
    440       3.7262      0.00000
    441       3.7907      0.00000
    442       3.8796      0.00000
    443       4.0613      0.00000
    444       4.1346      0.00000
 k-point     3 :       0.0000    0.0000    0.0000
  band No.  band energies     occupation
    433      -2.0890      2.00000
    434      -2.0236      2.00000
    435      -1.9732      2.00000
    436      -1.9268      2.00000
    437      -1.8313      2.00000
    438      -1.4358      2.00000
    439       3.5689      0.00000
    440       3.7283      0.00000
    441       3.7892      0.00000
    442       3.8809      0.00000
    443       4.0620      0.00000
    444       4.1337      0.00000
```

| Pattern | Separation, forward (eV) | Reversed (eV) | Their mean (eV) | Less that at rest (meV) | Valence edge's shift (meV) | Conduction edge's shift (meV) |
| --- | --- | --- | --- | --- | --- | --- |
| 1 | 5.3372 | 5.7619 | 5.5496 | −977.2 | +403.2 | −574.0 |
| 2 | 5.7412 | 5.7741 | 5.7576 | −769.1 | +550.4 | −218.7 |
| 3 | 5.8356 | 5.5757 | 5.7056 | −821.1 | +439.2 | −381.9 |

The mean shift of the gap is −855.8 meV, with a standard error of 62.5 meV over the 3 patterns.

### The small supercell, of 44 atoms

At rest its 292 electrons fill 146 bands. VASP's settings, its cycles and its levels round the gap were:

```
ENCUT = 500
EDIFF = 1.3199999999999999e-05
NBANDS = 186
ISMEAR = 0
SIGMA = 0.02
METAGGA = R2SCAN
LUSE_VDW = True
BPARAM = 11.95
CPARAM = 0.0093
ISYM = -1
```

```
       N       E                     dE             d eps       ncg     rms          rms(c)
DAV:   1    -0.336186069899E+03   -0.33619E+03   -0.70990E+00  1815   0.223E+01    0.222E+00
DAV:   2    -0.336120152301E+03    0.65918E-01   -0.40749E-01  2160   0.548E+00    0.111E+00
DAV:   3    -0.336120673435E+03   -0.52113E-03   -0.10960E-01  2220   0.293E+00    0.565E-01
DAV:   4    -0.336121301338E+03   -0.62790E-03   -0.90992E-03  2325   0.724E-01    0.346E-01
DAV:   5    -0.336121170296E+03    0.13104E-03   -0.15948E-03  2055   0.424E-01    0.103E-01
DAV:   6    -0.336120970002E+03    0.20029E-03   -0.77351E-04  2340   0.279E-01    0.309E-02
DAV:   7    -0.336120877146E+03    0.92856E-04   -0.31363E-05  1065   0.408E-02    0.861E-03
DAV:   8    -0.336120883561E+03   -0.64150E-05   -0.11616E-05   990   0.446E-02    0.328E-03
DAV:   9    -0.336120891702E+03   -0.81410E-05   -0.63867E-06   840   0.299E-02    0.131E-03
DAV:  10    -0.336120896565E+03   -0.48636E-05   -0.34907E-06   900   0.329E-02    0.101E-03
DAV:  11    -0.336120899304E+03   -0.27384E-05   -0.24513E-06   765   0.197E-02    0.952E-04
DAV:  12    -0.336120899872E+03   -0.56851E-06   -0.18300E-06   855   0.241E-02
   1 F= -.33612090E+03 E0= -.33612090E+03  d E =-.511358E-12
```

```
 k-point     2 :      -0.5000    0.0000    0.0000
  band No.  band energies     occupation
    141      -2.9547      2.00000
    142      -2.9447      2.00000
    143      -2.7625      2.00000
    144      -2.7341      2.00000
    145      -2.3183      2.00000
    146      -2.2774      1.99971
    147       4.2261      0.00000
    148       4.2687      0.00000
    149       4.7351      0.00000
    150       4.8343      0.00000
    151       5.7976      0.00000
    152       5.8210      0.00000
 k-point     3 :       0.0000    0.0000    0.0000
  band No.  band energies     occupation
    141      -2.9511      2.00000
    142      -2.9341      2.00000
    143      -2.7794      2.00000
    144      -2.7207      2.00000
    145      -2.3926      2.00000
    146      -2.3108      2.00000
    147       4.1777      0.00000
    148       4.3630      0.00000
    149       4.7968      0.00000
    150       4.8797      0.00000
    151       5.7828      0.00000
    152       5.8069      0.00000
```

In the supercell's zone the valence edge lies at (−0.5, 0, 0), and the conduction edge at Γ. The gap at rest is 4.1777 − (−2.2774) = 6.4551 eV, the energy is −336.1209 eV, and the root mean square force 0.015 eV/Å.

Vibrations mix levels that are closer than a phonon's energy, which here reaches 163 meV. So each edge is followed as the mean of a group of levels, cut off at the widest spacing that starts within 100 meV of the edge and ends beyond 35 meV. That is the mean of 2 levels within 0.041 eV for the valence edge, at −2.2978 eV, and one level for the conduction edge, at 4.1777 eV. Their separation at rest is 6.4756 eV, and its change is taken as the gap's shift.

#### Small supercell at 300 K

Pattern 1, forward: 12 cycles, energy −333.7527 eV, root mean square force 0.966 eV/Å.

```
 k-point     2 :      -0.5000    0.0000    0.0000
  band No.  band energies     occupation
    141      -2.5531      2.00000
    142      -2.5146      2.00000
    143      -2.3559      2.00000
    144      -2.3350      2.00000
    145      -2.0854      2.00000
    146      -1.9676      2.00000
    147       4.0068      0.00000
    148       4.2248      0.00000
    149       4.4899      0.00000
    150       5.0082      0.00000
    151       5.6490      0.00000
    152       6.3387      0.00000
 k-point     3 :       0.0000    0.0000    0.0000
  band No.  band energies     occupation
    141      -2.5973      2.00000
    142      -2.4702      2.00000
    143      -2.3958      2.00000
    144      -2.3506      2.00000
    145      -2.0798      2.00000
    146      -2.0112      2.00000
    147       4.0471      0.00000
    148       4.1897      0.00000
    149       4.5686      0.00000
    150       5.0527      0.00000
    151       5.6394      0.00000
    152       6.3354      0.00000
```

Pattern 1, reversed: 12 cycles, energy −333.2882 eV, root mean square force 1.052 eV/Å.

```
 k-point     2 :      -0.5000    0.0000    0.0000
  band No.  band energies     occupation
    141      -2.7061      2.00000
    142      -2.6608      2.00000
    143      -2.6036      2.00000
    144      -2.5522      2.00000
    145      -2.3589      2.00000
    146      -1.9278      2.00000
    147       4.0871      0.00000
    148       4.2752      0.00000
    149       4.3688      0.00000
    150       5.3390      0.00000
    151       5.4655      0.00000
    152       6.0982      0.00000
 k-point     3 :       0.0000    0.0000    0.0000
  band No.  band energies     occupation
    141      -2.7084      2.00000
    142      -2.6788      2.00000
    143      -2.6022      2.00000
    144      -2.5455      2.00000
    145      -2.4066      2.00000
    146      -1.9610      2.00000
    147       4.1080      0.00000
    148       4.2823      0.00000
    149       4.4262      0.00000
    150       5.3607      0.00000
    151       5.5590      0.00000
    152       6.0699      0.00000
```

Pattern 2, forward: 12 cycles, energy −333.2590 eV, root mean square force 0.993 eV/Å.

```
 k-point     2 :      -0.5000    0.0000    0.0000
  band No.  band energies     occupation
    141      -2.7216      2.00000
    142      -2.6448      2.00000
    143      -2.4450      2.00000
    144      -2.2005      2.00000
    145      -2.0626      2.00000
    146      -1.7724      2.00000
    147       4.2363      0.00000
    148       4.3872      0.00000
    149       4.6684      0.00000
    150       5.0794      0.00000
    151       5.5800      0.00000
    152       6.2694      0.00000
 k-point     3 :       0.0000    0.0000    0.0000
  band No.  band energies     occupation
    141      -2.6948      2.00000
    142      -2.6341      2.00000
    143      -2.4516      2.00000
    144      -2.1774      2.00000
    145      -2.1246      2.00000
    146      -1.8204      2.00000
    147       4.2739      0.00000
    148       4.4233      0.00000
    149       4.7019      0.00000
    150       5.1055      0.00000
    151       5.5644      0.00000
    152       6.2453      0.00000
```

Pattern 2, reversed: 12 cycles, energy −333.3869 eV, root mean square force 1.144 eV/Å.

```
 k-point     2 :      -0.5000    0.0000    0.0000
  band No.  band energies     occupation
    141      -2.8402      2.00000
    142      -2.7973      2.00000
    143      -2.7090      2.00000
    144      -2.6504      2.00000
    145      -2.3676      2.00000
    146      -2.2363      2.00000
    147       3.8420      0.00000
    148       4.0451      0.00000
    149       4.7422      0.00000
    150       5.0509      0.00000
    151       5.0566      0.00000
    152       6.1971      0.00000
 k-point     3 :       0.0000    0.0000    0.0000
  band No.  band energies     occupation
    141      -2.8470      2.00000
    142      -2.7895      2.00000
    143      -2.7100      2.00000
    144      -2.6792      2.00000
    145      -2.4620      2.00000
    146      -2.2708      2.00000
    147       3.8453      0.00000
    148       4.0449      0.00000
    149       4.8840      0.00000
    150       5.0536      0.00000
    151       5.0887      0.00000
    152       6.1946      0.00000
```

| Pattern | Separation, forward (eV) | Reversed (eV) | Their mean (eV) | Less that at rest (meV) | Valence edge's shift (meV) | Conduction edge's shift (meV) |
| --- | --- | --- | --- | --- | --- | --- |
| 1 | 6.0736 | 6.2513 | 6.1625 | −313.1 | +212.9 | −100.1 |
| 2 | 6.1914 | 6.1472 | 6.1693 | −306.2 | +188.1 | −118.1 |

The mean shift of the gap is −309.6 meV, with a standard error of 3.4 meV over the 2 patterns.

### Wider groups of levels

Displacements also make the edge's levels repel those a little further out. That narrows the gap in the real crystal too, but a supercell holds only a few of those levels, and one that happens to lie close can push far too hard. In a flat band the outermost level is also just that of the site which the displacements favour most. The mean of a wider group, cut off at the widest spacing between 0.15 and 0.35 eV from the edge, has none of these effects among its own levels, real or not, though it keeps those with deeper ones, and may take in other bands that move differently. Its difference from the edge's own shift is counted as an error. In the main supercell the wide groups have 6 and 6 of the valence and conduction levels, whose means lie 6.5849 eV apart at rest. In the small supercell the wide groups have 2 and 2 of the valence and conduction levels, whose means lie 6.5682 eV apart at rest.

| Supercell | T (K) | Pattern | Separation, forward (eV) | Reversed (eV) | Their mean less that at rest (meV) |
| --- | --- | --- | --- | --- | --- |
| Main | 0 | 1 | 6.2014 | 6.3147 | −326.8 |
| Main | 0 | 2 | 6.3969 | 6.3287 | −222.1 |
| Main | 0 | 3 | 6.4106 | 6.3499 | −204.6 |
| Main | 300 | 1 | 6.0156 | 6.2051 | −474.6 |
| Main | 300 | 2 | 6.2686 | 6.2247 | −338.3 |
| Main | 300 | 3 | 6.2589 | 6.1699 | −370.5 |
| Main | 600 | 1 | 5.7091 | 5.9587 | −751.0 |
| Main | 600 | 2 | 5.9503 | 5.9959 | −611.8 |
| Main | 600 | 3 | 6.0075 | 5.7407 | −710.8 |
| Small | 300 | 1 | 6.1449 | 6.3385 | −326.5 |
| Small | 300 | 2 | 6.2661 | 6.2470 | −311.6 |

### The amplitudes against DFT's forces

The displaced supercells also test the amplitudes. DFT's forces F do the work W = −F·u against the displacements u, which for harmonic motion is twice the energy E above rest. So 2E − W/2 is the quadratic part of DFT's energy, which should equal the potential's harmonic energy, and W/2 − E is the quartic part.

| T (K) | Pattern | Potential's harmonic energy (eV) | E, mean of the pair (eV) | W, mean of the pair (eV) | Quadratic part (eV) | Quartic part (eV) |
| --- | --- | --- | --- | --- | --- | --- |
| 0 | 1 | 5.239 | 5.257 | 10.588 | 5.220 | 0.037 |
| 0 | 2 | 5.239 | 5.236 | 10.540 | 5.202 | 0.034 |
| 0 | 3 | 5.239 | 5.215 | 10.494 | 5.183 | 0.032 |
| 300 | 1 | 7.475 | 8.395 | 18.445 | 7.567 | 0.828 |
| 300 | 2 | 7.475 | 8.350 | 18.542 | 7.428 | 0.921 |
| 300 | 3 | 7.475 | 8.304 | 18.330 | 7.443 | 0.861 |
| 600 | 1 | 11.588 | 15.256 | 36.876 | 12.073 | 3.182 |
| 600 | 2 | 11.588 | 15.292 | 37.645 | 11.761 | 3.531 |
| 600 | 3 | 11.588 | 15.148 | 37.139 | 11.726 | 3.422 |

The mean work over twice the potential's mean harmonic energy is r = 1.006 at 0 K, r = 1.233 at 300 K and r = 1.606 at 600 K. A ratio above 1, from either part, means that DFT's own amplitudes would be smaller. Their squares, and with them the shift, go as 1/√r at 0 K and nearer to 1/r when warm.

### Polar waves longer than the supercell

A periodic supercell holds no wave longer than itself, and so misses the long-range field of those longitudinal optical phonons, which binds a free electron and a free hole. That part is added by Fröhlich's model, to lowest order, over a sphere of wave vectors with the volume of the supercell's zone. Its radius is q = (6π²/1599)^(1/3) = 0.3333 Å⁻¹. A phonon of energy ħω and strength s moves an edge of mass m into the gap by s (e²k/π) [(n + 1) arctan(q/k) + (n/2) ln|(q − k)/(q + k)|], where k = √(2mω/ħ), n is its Bose occupation and e² = 14.400 eV Å. The second term, for absorption, works against the first, so this part need not grow on warming. Its singularity at q = k is rounded off over a tenth of k.

The phonons and strengths are the poles of the inverse of the direction-averaged permittivity, from this structure's Born charges, modes at Γ and electronic permittivity, ε∞ = 1.993. Those three are taken from the calculation of the permittivity and Born charges, by perturbation theory and finite displacements. The strengths add up to 0.3926, which is 1/ε∞ less the inverse of the static permittivity. The bands' curvatures are second differences of VASP's r²SCAN levels in the relaxed structure, at each edge and 0.05 Å⁻¹ to either side of it:

| Inverse mass (1/mₑ) | Along x | Along y | Along z |
| --- | --- | --- | --- |
| Holes | 0.063 | 0.126 | 0.084 |
| Electrons | 0.063 | 0.063 | 0.115 |

The masses are the inverses of these, and are capped at 50 electron masses. An inverse mass under 0.1 means that the level moves by under 1 meV over that step, or the wrong way, so it shows little more than that the band is flat there. The formula is averaged over 400 directions d, along each of which the inverse mass is the sum of d²/m over x, y and z.

| Phonon (meV) | Strength s | Hole at 0 K (meV) | Electron at 0 K (meV) | Hole at 300 K (meV) | Electron at 300 K (meV) | Hole at 600 K (meV) | Electron at 600 K (meV) |
| --- | --- | --- | --- | --- | --- | --- | --- |
| 6.34 | 0.0007 | 0.5 | 0.5 | 1.7 | 1.7 | 3.0 | 3.0 |
| 6.97 | 0.0013 | 1.0 | 1.1 | 3.0 | 3.0 | 5.3 | 5.2 |
| 7.00 | 0.0008 | 0.6 | 0.7 | 1.9 | 1.9 | 3.3 | 3.3 |
| 7.58 | 0.0003 | 0.2 | 0.2 | 0.6 | 0.6 | 1.1 | 1.1 |
| 8.89 | 0.0036 | 3.0 | 3.1 | 6.8 | 6.7 | 11.2 | 10.9 |
| 9.92 | 0.0010 | 0.8 | 0.8 | 1.6 | 1.6 | 2.7 | 2.5 |
| 10.58 | 0.0002 | 0.2 | 0.2 | 0.4 | 0.4 | 0.6 | 0.6 |
| 11.16 | 0.0069 | 6.1 | 6.4 | 11.0 | 10.6 | 16.9 | 15.9 |
| 11.53 | 0.0028 | 2.5 | 2.6 | 4.3 | 4.1 | 6.5 | 6.1 |
| 11.91 | 0.0005 | 0.4 | 0.5 | 0.7 | 0.7 | 1.1 | 1.0 |
| 12.26 | 0.0029 | 2.6 | 2.7 | 4.2 | 4.1 | 6.3 | 5.8 |
| 13.41 | 0.0055 | 5.1 | 5.3 | 7.6 | 7.2 | 10.8 | 9.7 |
| 14.56 | 0.0112 | 10.8 | 11.1 | 14.7 | 13.8 | 19.8 | 17.4 |
| 15.67 | 0.0110 | 10.8 | 11.2 | 13.7 | 12.8 | 17.6 | 15.0 |
| 16.43 | 0.0016 | 1.6 | 1.7 | 2.0 | 1.8 | 2.4 | 2.0 |
| 17.15 | 0.0004 | 0.4 | 0.5 | 0.5 | 0.5 | 0.6 | 0.5 |
| 18.56 | 0.0105 | 10.8 | 11.2 | 11.7 | 10.6 | 12.8 | 9.9 |
| 19.69 | 0.0077 | 8.0 | 8.2 | 8.1 | 7.3 | 8.3 | 6.0 |
| 20.72 | 0.0081 | 8.5 | 8.7 | 8.3 | 7.4 | 7.9 | 5.4 |
| 22.17 | 0.0022 | 2.4 | 2.4 | 2.2 | 1.9 | 1.9 | 1.1 |
| 22.91 | 0.0196 | 21.1 | 21.8 | 18.8 | 16.6 | 15.3 | 8.6 |
| 23.96 | 0.0033 | 3.6 | 3.7 | 3.1 | 2.7 | 2.3 | 1.1 |
| 25.76 | 0.0059 | 6.5 | 6.7 | 5.3 | 4.6 | 3.3 | 1.3 |
| 26.57 | 0.0046 | 5.2 | 5.3 | 4.1 | 3.6 | 2.4 | 0.8 |
| 29.30 | 0.0183 | 20.8 | 21.3 | 15.8 | 14.5 | 6.9 | 2.4 |
| 31.05 | 0.0786 | 90.6 | 92.9 | 67.7 | 64.2 | 25.9 | 11.9 |
| 33.18 | 0.0001 | 0.2 | 0.2 | 0.1 | 0.1 | 0.0 | 0.0 |
| 34.88 | 0.0039 | 4.6 | 4.7 | 3.5 | 3.5 | 1.2 | 1.0 |
| 41.01 | 0.0003 | 0.4 | 0.4 | 0.3 | 0.3 | 0.1 | 0.2 |
| 42.38 | 0.0003 | 0.4 | 0.4 | 0.3 | 0.3 | 0.2 | 0.2 |
| 43.97 | 0.0003 | 0.4 | 0.4 | 0.3 | 0.4 | 0.2 | 0.2 |
| 44.03 | 0.0004 | 0.5 | 0.5 | 0.4 | 0.4 | 0.2 | 0.2 |
| 47.85 | 0.0005 | 0.7 | 0.7 | 0.6 | 0.6 | 0.4 | 0.4 |
| 49.58 | 0.0050 | 6.3 | 6.4 | 5.6 | 5.8 | 3.6 | 4.0 |
| 55.89 | 0.0030 | 3.9 | 3.9 | 3.6 | 3.7 | 2.7 | 2.9 |
| 58.29 | 0.0048 | 6.2 | 6.3 | 5.8 | 6.0 | 4.5 | 4.9 |
| 59.49 | 0.0026 | 3.4 | 3.4 | 3.2 | 3.3 | 2.5 | 2.7 |
| 61.64 | 0.0001 | 0.2 | 0.2 | 0.2 | 0.2 | 0.1 | 0.1 |
| 62.11 | 0.0028 | 3.7 | 3.7 | 3.5 | 3.6 | 2.8 | 3.0 |
| 62.72 | 0.0061 | 7.9 | 8.0 | 7.5 | 7.7 | 6.2 | 6.6 |
| 63.35 | 0.0010 | 1.4 | 1.4 | 1.3 | 1.3 | 1.1 | 1.1 |
| 63.79 | 0.0050 | 6.5 | 6.6 | 6.1 | 6.3 | 5.1 | 5.4 |
| 64.68 | 0.0111 | 14.5 | 14.7 | 13.8 | 14.1 | 11.6 | 12.2 |
| 67.07 | 0.0013 | 1.7 | 1.7 | 1.6 | 1.7 | 1.4 | 1.5 |
| 67.63 | 0.0069 | 9.0 | 9.1 | 8.7 | 8.8 | 7.4 | 7.8 |
| 70.51 | 0.0072 | 9.5 | 9.7 | 9.2 | 9.4 | 8.1 | 8.4 |
| 78.73 | 0.0092 | 12.3 | 12.4 | 12.0 | 12.2 | 11.0 | 11.3 |
| 82.85 | 0.0050 | 6.7 | 6.8 | 6.6 | 6.7 | 6.1 | 6.3 |
| 91.12 | 0.0079 | 10.7 | 10.9 | 10.6 | 10.8 | 10.0 | 10.3 |
| 92.20 | 0.0067 | 9.1 | 9.2 | 9.0 | 9.1 | 8.5 | 8.7 |
| 102.84 | 0.0022 | 3.0 | 3.1 | 3.0 | 3.0 | 2.9 | 2.9 |
| 107.11 | 0.0024 | 3.4 | 3.4 | 3.4 | 3.4 | 3.2 | 3.3 |
| 112.20 | 0.0174 | 24.1 | 24.3 | 24.0 | 24.3 | 23.3 | 23.7 |
| 121.09 | 0.0045 | 6.3 | 6.3 | 6.2 | 6.3 | 6.1 | 6.2 |
| 131.47 | 0.0017 | 2.4 | 2.4 | 2.4 | 2.4 | 2.4 | 2.4 |
| 135.27 | 0.0080 | 11.3 | 11.4 | 11.3 | 11.4 | 11.1 | 11.2 |
| 146.56 | 0.0014 | 1.9 | 1.9 | 1.9 | 1.9 | 1.9 | 1.9 |
| 147.76 | 0.0038 | 5.4 | 5.5 | 5.4 | 5.5 | 5.4 | 5.4 |
| 151.93 | 0.0015 | 2.1 | 2.1 | 2.1 | 2.1 | 2.1 | 2.1 |
| 155.80 | 0.0085 | 12.0 | 12.1 | 12.0 | 12.1 | 11.9 | 12.0 |
| 160.22 | 0.0245 | 34.8 | 35.1 | 34.8 | 35.0 | 34.5 | 34.8 |
| 164.86 | 0.0153 | 21.8 | 22.0 | 21.8 | 22.0 | 21.7 | 21.9 |
| Sum | 0.3926 | 472.9 | 482.3 | 461.9 | 450.8 | 417.8 | 375.8 |

Both edges move into the gap, so its shift is minus their sum. A band isn't parabolic over the whole sphere, so the sum is repeated with every mass halved and doubled, and the larger change is its error bar.

| T (K) | Shift of the gap (meV) | With the masses halved | Doubled | Error bar |
| --- | --- | --- | --- | --- |
| 0 | −955.3 | −840.1 | −1045.9 | 115.2 |
| 300 | −912.8 | −954.5 | −843.2 | 69.6 |
| 600 | −793.5 | −1084.3 | −520.9 | 290.8 |

Fröhlich's coupling constant, the sum of s e²k/2ħω averaged over directions, is 25.09 for holes and 26.72 for electrons with these masses. The carriers' calculation uses its own bands' thermally averaged masses and one effective phonon, so its constants differ.

### Thermal expansion

The expansion hasn't been calculated up to these temperatures, so the shifts are at a fixed lattice.

### Error bars and the sum

The sampling error is the standard error over the patterns. The error from the choice of levels is the difference from the wide groups' mean shifts, of −251.2 meV at 0 K, −394.4 meV at 300 K and −691.2 meV at 600 K. The error from the size is the difference between the two supercells' wide groups at 300 K, |−394.4 − (−319.1)| = 75.4 meV, or that difference's standard error of 41.8 meV if it is more. It includes the smaller supercell's sampling noise and its coarser sum over the electrons' wave vectors, and tests no direction in which the two are equally long. At another temperature it is multiplied by the ratio of the wide groups' shifts, capped at 2. The error from the amplitudes is the shift times |1/√r − 1| at 0 K, and times |1/r − 1| above.

| T (K) | Sampling (meV) | Choice of levels (meV) | Supercell's size, by the wider groups (meV) | Amplitudes (meV) | In quadrature (meV) | DFT's restoring work over the harmonic one |
| --- | --- | --- | --- | --- | --- | --- |
| 0 | 53.8 | 135.5 | 48.0 | 1.2 | 153.5 | 1.01 |
| 300 | 66.5 | 143.2 | 75.4 | 101.8 | 202.4 | 1.23 |
| 600 | 62.5 | 164.6 | 132.1 | 322.9 | 390.8 | 1.61 |

The parts add up as follows, and their bars in quadrature.

| T (K) | In the supercell (meV) | By longer polar waves (meV) | In all (meV) |
| --- | --- | --- | --- |
| 0 | −387 ± 153 | −955 ± 115 | −1342 ± 192 |
| 300 | −538 ± 202 | −913 ± 70 | −1451 ± 214 |
| 600, with strained bonds | −856 ± 391 | −794 ± 291 | −1650 ± 487 |

Between 0 and 300 K the slope is (−1451 − (−1342))/300 = −0.363 meV/K. The patterns' own slopes in the supercell are −0.602, −0.360 and −0.547 meV/K, with a standard error of 0.073. The errors from the levels, the size and the amplitudes change between those temperatures by 0.026, 0.091 and 0.335 meV/K, and all four in quadrature give ±0.356 meV/K.

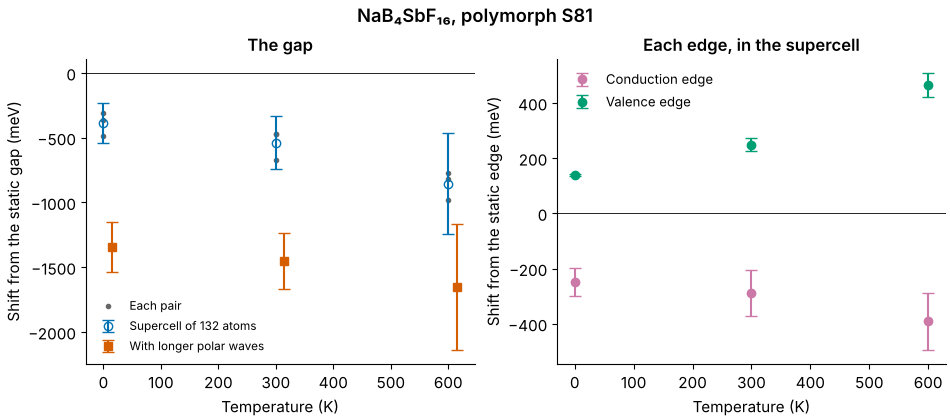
The gap's shift from its value with the atoms at rest, with its error bars (left), and each edge's shift in the main supercell, with its standard error (right). Points of one temperature are set a little apart. The harmonic points at 600 K have strained bonds.

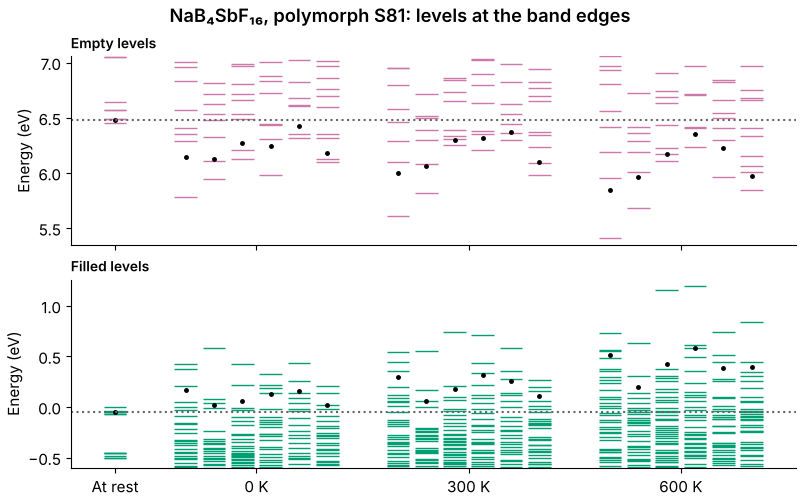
The levels at each band edge's wave vector in the main supercell, at rest and in each displaced arrangement that is used, measured from the highest filled level at rest. Black dots are the means that stand for the edges, and the dotted lines are those at rest.

### Limits

No bar covers the functional's error in the coupling. Self-trapping and spin–orbit coupling are left out. Each edge is followed at one wave vector, and another may pass it.

At 600 K DFT's restoring work is over 1.25 times the harmonic one. The amplitudes' error is then one-sided, towards a smaller shift. Rows where it is over 1.5 times are marked as strained. At 600 K the most shortened contact, F–F, closes from 3.14 to 2.03 Å.

Fröhlich's coupling constant is 25.1 for holes and 26.7 for electrons, from the masses at the very edges and summed over all polar phonons (thermally averaged masses and one effective phonon, as used for mobility, give other values). The longer polar waves are taken only to lowest order, which no bar covers.

The longer polar waves' part is for a free electron and a free hole, and would be smaller for a bound pair. Its bar is from halving and doubling the masses.

Thermal expansion is left out.

### Wall time and hardware

Phonons by finite displacements in PET-MAD, supercells of 132 and 44 atoms: 220 s of wall time on 16 virtual x86-64 CPUs (Intel(R) Xeon(R) Processor @ 2.80GHz), loading included

## Field gradients at the nuclei of NaB4SbF16, polymorph S81

A nucleus with a spin above 1/2 isn't spherical, so its energy depends on its direction in the gradient of the electric field at its site. That gradient is a traceless tensor, zero at a cubic site, and comes mostly from the atom's own p and d electrons close to the nucleus. It is therefore a sensitive mark of how a site is bonded. Its principal values are ordered so that |Vxx| ≤ |Vyy| ≤ |Vzz|, and it is described by Vzz and the asymmetry η = |Vxx − Vyy|/|Vzz|. The sign of Vzz means little where η is near 1.

VASP finds the tensor from the all-electron density that the PAW method rebuilds inside each atom. The structures are held as they were relaxed in r²SCAN+rVV10, and the dispersion term, which hardly touches the density, is left out here. Each run is made in r²SCAN and again in LAK, a meta-GGA of another design, and the difference is the error bar. Each functional has its own zero of total energy, so the two energies can't be compared. The bar shows how far a value hangs on the functional, and leaves out the error of the structure, vibrations and spin–orbit coupling. Like atoms' values are averaged. A gradient under 0.005×10²¹ V/m² is within the numerical noise, and gets no η or coupling.

The coupling C_Q = eQVzz/h sets the levels of H = h C_Q [3Iz² − I(I + 1) + η(Ix² − Iy²)]/(4I(2I − 1)), whose transitions in no magnetic field are the lines of quadrupole resonance. Nuclear constants, which are inputs: ¹¹B, spin 3/2, Q = 40.59 mb; ²³Na, spin 3/2, Q = 104 mb; ¹²¹Sb, spin 5/2, Q = -543 mb. The usual NMR nuclei of F have no quadrupole moment, so their gradients split no NMR line.

Polymorph S81 has the space group P-1 and 44 atoms in its cell.

For reference, BF3, NaBF4 and SbF3 are relaxed in the same way and put through the same calculation. They made up the lowest mixture of competing phases at 0 K in the learned potential of the structure search. DFT may favour another mixture, so a sample that split could hold other phases, with other spectra.

### NaB4SbF16, polymorph S81

Within 0.02 Å its space group is P-1, and its cell of 44 atoms has these vectors in Å, which fix x, y and z: a₁ = (7.5817, 0.0068, -0.0494); a₂ = (2.9853, 7.5972, 0.0105); a₃ = (2.5598, 2.0029, 9.2508). Each atom's number in VASP's tables for this cell (a supercell has its own), its site and its fractional coordinates are:

```
  1 B1    0.14604 0.25917 0.65153
  2 B2    0.25497 0.69797 0.94940
  3 B3    0.40290 0.19633 0.84838
  4 B2    0.74912 0.28533 0.05144
  5 B3    0.60205 0.78693 0.15236
  6 B4    0.74616 0.21521 0.49712
  7 B1    0.85779 0.72391 0.34948
  8 B4    0.25867 0.76770 0.50374
  9 F1    0.15695 0.84935 0.00435
 10 F2    0.29464 0.54229 0.04923
 11 F1    0.84729 0.13494 0.99518
 12 F3    0.23671 0.21062 0.95603
 13 F4    0.15404 0.08490 0.70510
 14 F5    0.33916 0.26675 0.70921
 15 F6    0.00159 0.38185 0.71507
 16 F7    0.20033 0.30586 0.50822
 17 F8    0.21754 0.26230 0.22922
 18 F2    0.70899 0.44191 0.95276
 19 F9    0.60301 0.31859 0.42036
 20 F10   0.60286 0.26441 0.16103
 21 F11   0.90271 0.30269 0.12697
 22 F12   0.51099 0.01515 0.85696
 23 F13   0.92893 0.15714 0.39807
 24 F4    0.85004 0.89825 0.29590
 25 F14   0.77949 0.30451 0.58326
 26 F15   0.71501 0.05386 0.58259
 27 F14   0.22478 0.67946 0.41702
 28 F7    0.80359 0.67739 0.49279
 29 F16   0.49662 0.68686 0.14531
 30 F5    0.66567 0.71593 0.29181
 31 F12   0.49397 0.96801 0.14427
 32 F3    0.76837 0.77288 0.04500
 33 F8    0.78718 0.72081 0.77165
 34 F15   0.29099 0.92868 0.41894
 35 F11   0.10225 0.68029 0.87354
 36 F13   0.07568 0.82616 0.60256
 37 F9    0.40114 0.66294 0.58088
 38 F6    0.00266 0.60120 0.28601
 39 F10   0.40188 0.71759 0.84005
 40 F16   0.50829 0.29665 0.85511
 41 Na1   0.34405 0.44797 0.28662
 42 Na1   0.65986 0.53516 0.71443
 43 Sb1   0.87268 0.89649 0.79836
 44 Sb1   0.13211 0.08677 0.20210
```

| Site | Atoms in the cell | Neighbours (within 1.2 times either atom's nearest, as they are or scaled by covalent radii, with no atom but hydrogen between; a cation among anions lists only those) |
| --- | --- | --- |
| B1 | 2 | 3 F at 1.34–1.35 Å; 1 F at 1.73 Å |
| B2 | 2 | 4 F at 1.35–1.59 Å |
| B3 | 2 | 4 F at 1.36–1.45 Å |
| B4 | 2 | 4 F at 1.36–1.48 Å |
| F1 | 2 | 1 B at 1.37 Å |
| F2 | 2 | 1 B at 1.35 Å; 1 Na at 2.31 Å |
| F3 | 2 | 1 B at 1.41 Å |
| F4 | 2 | 1 B at 1.35 Å |
| F5 | 2 | 2 B at 1.45–1.73 Å |
| F6 | 2 | 1 B at 1.34 Å; 1 Na at 2.43 Å |
| F7 | 2 | 1 B at 1.34 Å; 1 Na at 2.35 Å |
| F8 | 2 | 1 Sb at 1.88 Å; 1 Na at 2.32 Å |
| F9 | 2 | 1 B at 1.36 Å; 1 Na at 2.39 Å |
| F10 | 2 | 1 B at 1.36 Å; 1 Na at 2.30 Å |
| F11 | 2 | 1 B at 1.60 Å; 1 Sb at 2.08 Å |
| F12 | 2 | 1 B at 1.39 Å |
| F13 | 2 | 1 B at 1.48 Å; 1 Sb at 2.21 Å |
| F14 | 2 | 1 B at 1.38 Å; 1 Na at 2.36 Å |
| F15 | 2 | 1 B at 1.41 Å |
| F16 | 2 | 1 B at 1.36 Å; 1 Na at 2.52 Å |
| Na1 | 2 | 8 F at 2.30–2.52 Å |
| Sb1 | 2 | 3 F at 1.88–2.20 Å |

The main run is in r²SCAN, on a 4×3×3 mesh of k-points. Its settings, its last cycles and its gradients are:

```
ENCUT = 600
LASPH = True
EDIFF = 8.8e-06
ISMEAR = 0
SIGMA = 0.03
METAGGA = R2SCAN
LEFG = True

       N       E                     dE             d eps       ncg     rms          rms(c)
DAV:   7    -0.346485714353E+03    0.24347E-04   -0.87666E-05  9352   0.718E-02    0.214E-02
DAV:   8    -0.346485693169E+03    0.21184E-04   -0.16781E-05  5976   0.631E-02    0.511E-03
DAV:   9    -0.346485693520E+03   -0.35074E-06   -0.15390E-05  6064   0.444E-02
   1 F= -.34648569E+03 E0= -.34648569E+03  d E =-.141617E-25

Electric field gradients (V/A^2)
---------------------------------------------------------------------
 ion       V_xx      V_yy      V_zz      V_xy      V_xz      V_yz
---------------------------------------------------------------------
   1      18.470   -10.649    -7.821     3.266    10.475     0.303
   2      10.904    -6.928    -3.976     3.763     9.731     2.937
   3      -2.362    -3.372     5.734    -3.389     1.453    -0.495
   4      11.016    -7.066    -3.950     3.673     9.850     2.950
   5      -2.427    -3.408     5.835    -3.397     1.574    -0.579
   6      -0.011    -1.043     1.054    -1.319    -7.489     2.867
   7      18.324   -10.534    -7.790     3.259    10.419     0.309
   8       0.099    -1.117     1.018    -1.397    -7.441     3.010
   9     -63.805   109.756   -45.951   -18.775     6.354    84.518
  10     -73.477    36.523    36.954    -6.145    24.001  -112.512
  11     -63.880   108.150   -44.270   -18.988     6.057    86.142
  12       2.274   -85.023    82.749   -31.134  -114.182    16.088
  13     -39.103    99.420   -60.316    59.654   -11.742   -80.480
  14      41.403  -110.378    68.975    -0.916   110.734   -33.101
  15     -14.465    58.124   -43.659   -78.956   -34.809    84.329
  16     -56.258   -93.162   149.421     6.556   -29.174   -14.162
  17      22.112    44.283   -66.395   108.632    24.108    25.250
  18     -73.533    38.890    34.643    -5.732    23.389  -112.266
  19      45.936   -27.798   -18.137   -82.354    83.689   -59.383
  20      27.953   -79.442    51.489    -7.798  -110.993    14.739
  21      80.968   -14.288   -66.680   -36.833    92.849   -21.812
  22     -37.030   126.340   -89.310   -67.661    -7.285   -10.925
  23      -3.497   -39.913    43.410   -71.777  -106.559    92.608
  24     -39.279    99.376   -60.097    59.922   -12.065   -80.393
  25     -16.036    13.329     2.707    69.422    67.916    84.420
  26     -48.176    31.257    16.919    47.733   -16.326  -108.700
  27     -15.639    12.034     3.605    68.969    68.538    84.178
  28     -56.460   -92.922   149.382     6.377   -29.177   -13.873
  29      78.609    -3.818   -74.791   106.983     2.509    -0.485
  30      41.795  -110.462    68.667    -0.302   110.877   -33.462
  31     -37.007   126.406   -89.399   -67.648    -7.189   -10.319
  32       3.141   -85.266    82.124   -31.174  -114.074    16.139
  33      22.200    44.343   -66.544   108.582    23.807    25.057
  34     -47.093    31.612    15.481    48.962   -17.439  -107.939
  35      80.472   -14.685   -65.787   -36.350    93.665   -21.466
  36      -3.459   -39.728    43.187   -71.857  -106.373    92.683
  37      43.881   -26.280   -17.601   -82.822    83.337   -60.331
  38     -14.631    58.193   -43.562   -79.259   -35.120    84.109
  39      27.826   -78.939    51.113    -8.633  -111.120    15.879
  40      78.328    -3.415   -74.913   107.147     1.913    -0.523
  41       1.078     1.952    -3.029     1.513    -0.466    -3.646
  42       1.010     1.944    -2.954     1.531    -0.318    -3.778
  43      41.096  -323.739   282.643  -230.977   -72.716   -46.628
  44      41.405  -325.445   284.040  -229.511   -72.448   -44.690
```

For an error bar it is repeated in LAK, on a 4×3×3 mesh of k-points. Its settings, its last cycles and its gradients are:

```
ENCUT = 600
LASPH = True
EDIFF = 8.8e-06
ISMEAR = 0
SIGMA = 0.03
METAGGA = LAK
LEFG = True

       N       E                     dE             d eps       ncg     rms          rms(c)
DAV:   7    -0.175535520871E+03   -0.17884E-03   -0.38661E-04 12976   0.120E-01    0.222E-02
DAV:   8    -0.175535474477E+03    0.46394E-04   -0.26588E-05  7528   0.668E-02    0.114E-02
DAV:   9    -0.175535475299E+03   -0.82266E-06   -0.94647E-06  5696   0.449E-02
   1 F= -.17553548E+03 E0= -.17553548E+03  d E =-.497905E-28

Electric field gradients (V/A^2)
---------------------------------------------------------------------
 ion       V_xx      V_yy      V_zz      V_xy      V_xz      V_yz
---------------------------------------------------------------------
   1      18.854   -10.855    -7.999     3.352    10.693     0.306
   2      11.010    -6.966    -4.044     3.800     9.835     3.007
   3      -2.372    -3.390     5.762    -3.374     1.473    -0.506
   4      11.125    -7.106    -4.019     3.711     9.956     3.020
   5      -2.438    -3.427     5.865    -3.383     1.596    -0.591
   6      -0.011    -1.067     1.078    -1.325    -7.501     2.931
   7      18.700   -10.734    -7.966     3.345    10.633     0.313
   8       0.100    -1.142     1.042    -1.404    -7.453     3.074
   9     -63.333   108.638   -45.306   -18.633     5.333    83.113
  10     -72.990    36.656    36.334    -6.049    23.292  -111.071
  11     -63.410   107.046   -43.636   -18.840     5.050    84.715
  12       4.136   -82.374    78.238   -30.685  -111.748    17.285
  13     -39.930    98.878   -58.948    58.525   -11.367   -79.382
  14      38.506  -107.249    68.743    -1.175   107.791   -32.875
  15     -14.871    57.887   -43.016   -78.126   -34.891    83.332
  16     -55.948   -91.874   147.822     6.591   -29.018   -14.033
  17      20.733    41.764   -62.497   102.252    23.072    24.031
  18     -73.058    39.011    34.047    -5.628    22.678  -110.829
  19      45.475   -27.375   -18.101   -81.196    82.721   -58.602
  20      27.284   -78.265    50.980    -7.683  -109.895    14.487
  21      78.839   -14.849   -63.991   -33.514    89.483   -19.922
  22     -39.270   126.218   -86.948   -65.042    -6.017   -11.172
  23      -2.013   -38.389    40.402   -69.592  -103.041    88.901
  24     -40.089    98.818   -58.729    58.797   -11.693   -79.288
  25     -15.533    12.999     2.534    68.512    67.038    83.243
  26     -47.697    32.842    14.855    47.939   -18.795  -106.205
  27     -15.132    11.720     3.412    68.056    67.652    83.009
  28     -56.143   -91.643   147.786     6.409   -29.021   -13.744
  29      77.527    -3.699   -73.828   105.716     2.352    -0.665
  30      38.943  -107.351    68.408    -0.561   107.935   -33.229
  31     -39.273   126.284   -87.011   -65.038    -5.939   -10.571
  32       4.994   -82.622    77.628   -30.717  -111.667    17.327
  33      20.816    41.817   -62.633   102.187    22.789    23.855
  34     -46.632    33.191    13.442    49.147   -19.873  -105.470
  35      78.375   -15.272   -63.102   -33.040    90.312   -19.586
  36      -1.973   -38.196    40.169   -69.663  -102.857    88.966
  37      43.445   -25.879   -17.566   -81.653    82.365   -59.541
  38     -15.030    57.947   -42.917   -78.415   -35.194    83.114
  39      27.156   -77.763    50.608    -8.507  -110.012    15.605
  40      77.238    -3.291   -73.947   105.874     1.766    -0.704
  41       0.994     1.746    -2.741     1.344    -0.464    -3.384
  42       0.965     1.734    -2.699     1.365    -0.332    -3.503
  43      44.815  -325.120   280.305  -226.534   -70.733   -46.248
  44      45.171  -326.855   281.683  -225.020   -70.463   -44.175
```

At Sb1, atom 43 of the table, the tensor's principal values are 138.91, 304.13 and -443.04 V/Å². As 1 V/Å² is 10²⁰ V/m², Vzz = -44.304×10²¹ V/m², and η = |13.891 − (30.413)|/44.304 = 0.37. Its coupling is C_Q = eQVzz/h = 0.02418 × (-543) × (-44.304) = 581.699 MHz.

| Site | Atoms | Vzz (10²¹ V/m²) | η |
| --- | --- | --- | --- |
| B1 | 2 | +2.236 ± 0.046 | 0.07 ± <0.01 |
| B2 | 2 | +1.672 ± 0.017 | 0.13 ± 0.01 |
| B3 | 2 | -0.635 ± <0.001 | 0.95 ± 0.01 |
| B4 | 2 | +0.897 ± 0.005 | 0.59 ± 0.01 |
| F1 | 2 | +14.791 ± 0.182 | 0.22 ± 0.01 |
| F2 | 2 | +15.110 ± 0.177 | 0.17 ± <0.01 |
| F3 | 2 | +16.733 ± 0.431 | 0.20 ± 0.01 |
| F4 | 2 | +15.168 ± 0.170 | 0.28 ± 0.01 |
| F5 | 2 | +16.916 ± 0.421 | 0.42 ± <0.01 |
| F6 | 2 | +15.061 ± 0.135 | 0.23 ± 0.01 |
| F7 | 2 | +15.434 ± 0.161 | 0.22 ± <0.01 |
| F8 | 2 | +14.803 ± 0.855 | 0.03 ± <0.01 |
| F9 | 2 | +15.873 ± 0.201 | 0.05 ± <0.01 |
| F10 | 2 | +15.250 ± 0.170 | 0.08 ± <0.01 |
| F11 | 2 | +13.776 ± 0.553 | 0.62 ± <0.01 |
| F12 | 2 | +15.099 ± 0.194 | 0.23 ± 0.02 |
| F13 | 2 | +18.896 ± 0.685 | 0.06 ± <0.01 |
| F14 | 2 | +14.946 ± 0.204 | 0.03 ± <0.01 |
| F15 | 2 | +14.399 ± 0.145 | 0.33 ± 0.03 |
| F16 | 2 | +15.210 ± 0.189 | 0.03 ± <0.01 |
| Na1 | 2 | -0.501 ± 0.040 | 0.84 ± 0.01 |
| Sb1 | 2 | -44.304 ± 0.330 | 0.37 ± <0.01 |

| Site | Nucleus | C_Q (MHz) | Lines with no applied or hyperfine field (MHz) |
| --- | --- | --- | --- |
| B1 | ¹¹B | +2.19 ± 0.05 | 1.10 |
| B2 | ¹¹B | +1.64 ± 0.02 | 0.82 |
| B3 | ¹¹B | -0.623 ± <0.001 | 0.356 |
| B4 | ¹¹B | +0.880 ± 0.005 | 0.465 |
| Na1 | ²³Na | -1.26 ± 0.10 | 0.70 |
| Sb1 | ¹²¹Sb | +581.7 ± 4.3 | 99.6, 170.0 |

### BF3, a competing phase

Within 0.02 Å its space group is P21/c, and its cell of 32 atoms has these vectors in Å, which fix x, y and z: a₁ = (-4.4314, 0.0000, -0.0082); a₂ = (2.0417, 0.0000, -6.6634); a₃ = (0.0000, -13.5165, 0.0000). Each atom's number in VASP's tables for this cell (a supercell has its own), its site and its fractional coordinates are:

```
  1 B1    0.64550 0.22451 0.13496
  2 B1    0.35450 0.27549 0.63496
  3 B2    0.00161 0.25611 0.88404
  4 B2    0.00161 0.75611 0.61595
  5 B2    0.99839 0.24389 0.38405
  6 B1    0.64550 0.72451 0.36504
  7 B2    0.99839 0.74389 0.11596
  8 B1    0.35450 0.77549 0.86504
  9 F1    0.76361 0.67316 0.28298
 10 F2    0.43592 0.82285 0.36100
 11 F2    0.56408 0.67715 0.86100
 12 F3    0.74290 0.67412 0.45052
 13 F1    0.23639 0.82684 0.78298
 14 F4    0.79133 0.09650 0.84809
 15 F4    0.20867 0.40350 0.34809
 16 F5    0.26410 0.74050 0.57752
 17 F5    0.73590 0.75950 0.07752
 18 F1    0.76361 0.17316 0.21702
 19 F6    0.94505 0.93150 0.61958
 20 F3    0.74290 0.17412 0.04948
 21 F3    0.25710 0.82588 0.95052
 22 F4    0.20867 0.90350 0.15191
 23 F2    0.56408 0.17715 0.63900
 24 F6    0.05495 0.06850 0.38042
 25 F3    0.25710 0.32588 0.54948
 26 F2    0.43592 0.32285 0.13900
 27 F6    0.05495 0.56850 0.11958
 28 F1    0.23639 0.32684 0.71702
 29 F5    0.73590 0.25950 0.42248
 30 F6    0.94505 0.43150 0.88042
 31 F4    0.79133 0.59650 0.65191
 32 F5    0.26410 0.24050 0.92248
```

| Site | Atoms in the cell | Neighbours (within 1.2 times either atom's nearest, as they are or scaled by covalent radii, with no atom but hydrogen between; a cation among anions lists only those) |
| --- | --- | --- |
| B1 | 4 | 3 F at 1.31–1.32 Å |
| B2 | 4 | 3 F at 1.31–1.32 Å |
| F1 | 4 | 1 B at 1.32 Å |
| F2 | 4 | 1 B at 1.31 Å |
| F3 | 4 | 1 B at 1.32 Å |
| F4 | 4 | 1 B at 1.32 Å |
| F5 | 4 | 1 B at 1.31 Å |
| F6 | 4 | 1 B at 1.32 Å |

The main run is in r²SCAN, on a 6×4×2 mesh of k-points. Its settings, its last cycles and its gradients are:

```
ENCUT = 600
LASPH = True
EDIFF = 6.4e-06
ISMEAR = 0
SIGMA = 0.03
METAGGA = R2SCAN
LEFG = True

       N       E                     dE             d eps       ncg     rms          rms(c)
DAV:   5    -0.228938452688E+03   -0.15529E-03   -0.67943E-04 10384   0.162E-01    0.413E-02
DAV:   6    -0.228938461233E+03   -0.85458E-05   -0.11913E-04 11112   0.834E-02    0.968E-03
DAV:   7    -0.228938465714E+03   -0.44807E-05   -0.54924E-06  5128   0.187E-02
   1 F= -.22893847E+03 E0= -.22893847E+03  d E =-.607149E-21

Electric field gradients (V/A^2)
---------------------------------------------------------------------
 ion       V_xx      V_yy      V_zz      V_xy      V_xz      V_yz
---------------------------------------------------------------------
   1      -4.596   -12.593    17.189    -0.050    18.499    -0.766
   2      -4.596   -12.593    17.189     0.050    18.499     0.766
   3      -7.857    19.743   -11.887   -15.573     3.072    -6.142
   4      -7.857    19.743   -11.887    15.573     3.072     6.142
   5      -7.857    19.743   -11.887    15.573     3.072     6.142
   6      -4.596   -12.593    17.189     0.050    18.499     0.766
   7      -7.857    19.743   -11.887   -15.573     3.072    -6.142
   8      -4.596   -12.593    17.189    -0.050    18.499    -0.766
   9     -38.145    74.431   -36.286  -103.214     1.550    52.848
  10      97.405  -109.953    12.548     9.870   -71.788    -4.831
  11      97.405  -109.953    12.548    -9.870   -71.788     4.831
  12     -51.111    89.236   -38.126    95.646     9.253   -51.539
  13     -38.145    74.431   -36.286   103.214     1.550   -52.848
  14     -44.929   -17.773    62.702    13.816   103.414    61.125
  15     -44.929   -17.773    62.702   -13.816   103.414   -61.125
  16     111.829    -5.009  -106.820   -60.739   -12.718    19.669
  17     111.829    -5.009  -106.820    60.739   -12.718   -19.669
  18     -38.145    74.431   -36.286   103.214     1.550   -52.848
  19     -48.587   -49.401    97.988    23.825   -90.971    21.002
  20     -51.111    89.236   -38.126   -95.646     9.253    51.539
  21     -51.111    89.236   -38.126   -95.646     9.253    51.539
  22     -44.929   -17.773    62.702    13.816   103.414    61.125
  23      97.405  -109.953    12.548     9.870   -71.788    -4.831
  24     -48.587   -49.401    97.988    23.825   -90.971    21.002
  25     -51.111    89.236   -38.126    95.646     9.253   -51.539
  26      97.405  -109.953    12.548    -9.870   -71.788     4.831
  27     -48.587   -49.401    97.988   -23.825   -90.971   -21.002
  28     -38.145    74.431   -36.286  -103.214     1.550    52.848
  29     111.829    -5.009  -106.820   -60.739   -12.718    19.669
  30     -48.587   -49.401    97.988   -23.825   -90.971   -21.002
  31     -44.929   -17.773    62.702   -13.816   103.414   -61.125
  32     111.829    -5.009  -106.820    60.739   -12.718   -19.669
```

For an error bar it is repeated in LAK, on a 6×4×2 mesh of k-points. Its settings, its last cycles and its gradients are:

```
ENCUT = 600
LASPH = True
EDIFF = 6.4e-06
ISMEAR = 0
SIGMA = 0.03
METAGGA = LAK
LEFG = True

       N       E                     dE             d eps       ncg     rms          rms(c)
DAV:   6    -0.185508326631E+03    0.94796E-04   -0.70118E-04 11048   0.274E-01    0.259E-02
DAV:   7    -0.185508357144E+03   -0.30512E-04   -0.50533E-05  8216   0.525E-02    0.108E-02
DAV:   8    -0.185508361932E+03   -0.47889E-05   -0.54460E-06  5672   0.288E-02
   1 F= -.18550836E+03 E0= -.18550836E+03  d E =-.863744E-35

Electric field gradients (V/A^2)
---------------------------------------------------------------------
 ion       V_xx      V_yy      V_zz      V_xy      V_xz      V_yz
---------------------------------------------------------------------
   1      -4.678   -12.848    17.526    -0.052    18.862    -0.781
   2      -4.678   -12.848    17.526     0.052    18.862     0.781
   3      -8.014    20.134   -12.119   -15.878     3.134    -6.263
   4      -8.014    20.134   -12.119    15.878     3.134     6.263
   5      -8.014    20.134   -12.119    15.878     3.134     6.263
   6      -4.678   -12.848    17.526     0.052    18.862     0.781
   7      -8.014    20.134   -12.119   -15.878     3.134    -6.263
   8      -4.678   -12.848    17.526    -0.052    18.862    -0.781
   9     -37.378    73.539   -36.160  -101.824     0.979    52.379
  10      96.613  -108.240    11.627     9.749   -71.626    -4.897
  11      96.613  -108.240    11.627    -9.749   -71.626     4.897
  12     -50.226    88.372   -38.146    94.340     8.595   -51.128
  13     -37.378    73.539   -36.160   101.824     0.979   -52.379
  14     -44.171   -17.928    62.099    14.207   101.903    60.656
  15     -44.171   -17.928    62.099   -14.207   101.903   -60.656
  16     111.016    -5.707  -105.309   -60.614   -12.718    19.236
  17     111.016    -5.707  -105.309    60.614   -12.718   -19.236
  18     -37.378    73.539   -36.160   101.824     0.979   -52.379
  19     -47.930   -49.045    96.975    23.134   -90.328    20.541
  20     -50.226    88.372   -38.146   -94.340     8.595    51.128
  21     -50.226    88.372   -38.146   -94.340     8.595    51.128
  22     -44.171   -17.928    62.099    14.207   101.903    60.656
  23      96.613  -108.240    11.627     9.749   -71.626    -4.897
  24     -47.930   -49.045    96.975    23.134   -90.328    20.541
  25     -50.226    88.372   -38.146    94.340     8.595   -51.128
  26      96.613  -108.240    11.627    -9.749   -71.626     4.897
  27     -47.930   -49.045    96.975   -23.134   -90.328   -20.541
  28     -37.378    73.539   -36.160  -101.824     0.979    52.379
  29     111.016    -5.707  -105.309   -60.614   -12.718    19.236
  30     -47.930   -49.045    96.975   -23.134   -90.328   -20.541
  31     -44.171   -17.928    62.099   -14.207   101.903   -60.656
  32     111.016    -5.707  -105.309    60.614   -12.718   -19.236
```

At B2, atom 3 of the table, the tensor's principal values are -13.03, -14.91 and 27.93 V/Å². As 1 V/Å² is 10²⁰ V/m², Vzz = 2.793×10²¹ V/m², and η = |-1.303 − (-1.491)|/2.793 = 0.07. Its coupling is C_Q = eQVzz/h = 0.02418 × (40.59) × (2.793) = 2.742 MHz.

| Site | Atoms | Vzz (10²¹ V/m²) | η |
| --- | --- | --- | --- |
| B1 | 4 | +2.778 ± 0.055 | 0.10 ± <0.01 |
| B2 | 4 | +2.793 ± 0.055 | 0.07 ± <0.01 |
| F1 | 4 | +14.679 ± 0.164 | 0.52 ± 0.01 |
| F2 | 4 | +13.885 ± 0.096 | 0.59 ± 0.01 |
| F3 | 4 | +14.732 ± 0.152 | 0.55 ± 0.01 |
| F4 | 4 | +14.709 ± 0.154 | 0.53 ± 0.01 |
| F5 | 4 | +13.922 ± 0.090 | 0.59 ± 0.01 |
| F6 | 4 | +14.192 ± 0.121 | 0.52 ± 0.01 |

| Site | Nucleus | C_Q (MHz) | Lines with no applied or hyperfine field (MHz) |
| --- | --- | --- | --- |
| B1 | ¹¹B | +2.73 ± 0.05 | 1.37 |
| B2 | ¹¹B | +2.74 ± 0.05 | 1.37 |

### NaBF4, a competing phase

Within 0.02 Å its space group is Cmcm, and its cell of 12 atoms has these vectors in Å, which fix x, y and z: a₁ = (3.3425, -2.9963, 0.0000); a₂ = (3.3425, 2.9963, 0.0000); a₃ = (0.0000, 0.0000, 6.6857). Each atom's number in VASP's tables for this cell (a supercell has its own), its site and its fractional coordinates are:

```
  1 B1    0.64704 0.35296 0.75000
  2 B1    0.35296 0.64704 0.25000
  3 F1    0.78448 0.21552 0.91965
  4 F1    0.21552 0.78448 0.41965
  5 F1    0.78448 0.21552 0.58035
  6 F1    0.21552 0.78448 0.08035
  7 F2    0.65926 0.68093 0.25000
  8 F2    0.34074 0.31907 0.75000
  9 F2    0.31907 0.34074 0.25000
 10 F2    0.68093 0.65926 0.75000
 11 Na1   0.14448 0.85552 0.75000
 12 Na1   0.85552 0.14448 0.25000
```

| Site | Atoms in the cell | Neighbours (within 1.2 times either atom's nearest, as they are or scaled by covalent radii, with no atom but hydrogen between; a cation among anions lists only those) |
| --- | --- | --- |
| B1 | 2 | 4 F at 1.40 Å |
| F1 | 4 | 1 B at 1.40 Å; 2 Na at 2.25–2.44 Å |
| F2 | 4 | 1 B at 1.40 Å; 2 Na at 2.35–2.47 Å |
| Na1 | 2 | 8 F at 2.25–2.47 Å |

The main run is in r²SCAN, on a 5×5×4 mesh of k-points. Its settings, its last cycles and its gradients are:

```
ENCUT = 600
LASPH = True
EDIFF = 2.4e-06
ISMEAR = 0
SIGMA = 0.03
METAGGA = R2SCAN
LEFG = True

       N       E                     dE             d eps       ncg     rms          rms(c)
DAV:   7    -0.847768384427E+02    0.17244E-04   -0.34595E-06  3056   0.243E-02    0.376E-03
DAV:   8    -0.847768284194E+02    0.10023E-04   -0.17511E-06  2336   0.141E-02    0.135E-03
DAV:   9    -0.847768262812E+02    0.21383E-05   -0.58274E-07  2264   0.132E-02
   1 F= -.84776826E+02 E0= -.84776826E+02  d E =-.392119E-29

Electric field gradients (V/A^2)
---------------------------------------------------------------------
 ion       V_xx      V_yy      V_zz      V_xy      V_xz      V_yz
---------------------------------------------------------------------
   1      -0.452     0.111     0.341     0.000     0.000     0.000
   2      -0.452     0.111     0.341    -0.000    -0.000     0.000
   3     -82.143     6.203    75.940     0.000    -0.000  -103.053
   4     -82.143     6.203    75.940    -0.000     0.000   103.053
   5     -82.143     6.203    75.940    -0.000     0.000   103.053
   6     -82.143     6.203    75.940     0.000     0.000  -103.053
   7      75.880     8.563   -84.443   -94.971    -0.000     0.000
   8      75.880     8.563   -84.443   -94.971     0.000    -0.000
   9      75.880     8.563   -84.443    94.971     0.000    -0.000
  10      75.880     8.563   -84.443    94.971     0.000    -0.000
  11       1.845     2.657    -4.502     0.000    -0.000     0.000
  12       1.845     2.657    -4.502     0.000    -0.000    -0.000
```

For an error bar it is repeated in LAK, on a 5×5×4 mesh of k-points. Its settings, its last cycles and its gradients are:

```
ENCUT = 600
LASPH = True
EDIFF = 2.4e-06
ISMEAR = 0
SIGMA = 0.03
METAGGA = LAK
LEFG = True

       N       E                     dE             d eps       ncg     rms          rms(c)
DAV:   9    -0.650636500180E+02    0.55478E-05   -0.20387E-06  2248   0.142E-02    0.141E-03
DAV:  10    -0.650636473084E+02    0.27096E-05   -0.51572E-07  2160   0.923E-03    0.699E-04
DAV:  11    -0.650636469044E+02    0.40399E-06   -0.16284E-07  2112   0.528E-03
   1 F= -.65063647E+02 E0= -.65063647E+02  d E =-.340029E-25

Electric field gradients (V/A^2)
---------------------------------------------------------------------
 ion       V_xx      V_yy      V_zz      V_xy      V_xz      V_yz
---------------------------------------------------------------------
   1      -0.456     0.114     0.342     0.000     0.000     0.000
   2      -0.456     0.114     0.342     0.000    -0.000     0.000
   3     -80.740     6.202    74.539     0.000    -0.000  -101.819
   4     -80.740     6.202    74.539    -0.000     0.000   101.819
   5     -80.740     6.202    74.539    -0.000     0.000   101.819
   6     -80.740     6.202    74.539    -0.000    -0.000  -101.819
   7      74.589     8.367   -82.956   -93.820    -0.000     0.000
   8      74.589     8.367   -82.956   -93.820     0.000     0.000
   9      74.589     8.367   -82.956    93.820     0.000    -0.000
  10      74.589     8.367   -82.956    93.820     0.000    -0.000
  11       1.565     2.711    -4.277    -0.000    -0.000    -0.000
  12       1.565     2.711    -4.277     0.000    -0.000    -0.000
```

At Na1, atom 11 of the table, the tensor's principal values are 1.84, 2.66 and -4.50 V/Å². As 1 V/Å² is 10²⁰ V/m², Vzz = -0.450×10²¹ V/m², and η = |0.184 − (0.266)|/0.450 = 0.18. Its coupling is C_Q = eQVzz/h = 0.02418 × (104) × (-0.450) = -1.132 MHz.

| Site | Atoms | Vzz (10²¹ V/m²) | η |
| --- | --- | --- | --- |
| B1 | 2 | -0.045 ± <0.001 | 0.51 ± 0.01 |
| F1 | 4 | +14.986 ± 0.209 | 0.10 ± <0.01 |
| F2 | 4 | +14.298 ± 0.201 | 0.18 ± <0.01 |
| Na1 | 2 | -0.450 ± 0.022 | 0.18 ± 0.09 |

| Site | Nucleus | C_Q (MHz) | Lines with no applied or hyperfine field (MHz) |
| --- | --- | --- | --- |
| B1 | ¹¹B | -0.044 ± <0.001 | 0.023 |
| Na1 | ²³Na | -1.13 ± 0.06 | 0.57 |

### SbF3, a competing phase

Within 0.02 Å its space group is Ama2, and its cell of 8 atoms has these vectors in Å, which fix x, y and z: a₁ = (0.0000, 3.6491, 2.3654); a₂ = (0.0000, -3.6491, 2.3654); a₃ = (7.1926, 0.0000, 0.0000). Each atom's number in VASP's tables for this cell (a supercell has its own), its site and its fractional coordinates are:

```
  1 F1    0.60574 0.68271 0.75000
  2 F1    0.68271 0.60574 0.25000
  3 F2    0.42541 0.01417 0.07090
  4 F2    0.01417 0.42541 0.92910
  5 F2    0.42541 0.01417 0.42910
  6 F2    0.01417 0.42541 0.57090
  7 Sb1   0.21060 0.79978 0.75000
  8 Sb1   0.79978 0.21060 0.25000
```

| Site | Atoms in the cell | Neighbours (within 1.2 times either atom's nearest, as they are or scaled by covalent radii, with no atom but hydrogen between; a cation among anions lists only those) |
| --- | --- | --- |
| F1 | 2 | 1 Sb at 1.98 Å |
| F2 | 4 | 1 Sb at 1.98 Å |
| Sb1 | 2 | 3 F at 1.98–1.98 Å |

The main run is in r²SCAN, on a 6×6×3 mesh of k-points. Its settings, its last cycles and its gradients are:

```
ENCUT = 600
LASPH = True
EDIFF = 1.6e-06
ISMEAR = 0
SIGMA = 0.03
METAGGA = R2SCAN
LEFG = True

       N       E                     dE             d eps       ncg     rms          rms(c)
DAV:   6    -0.898755037041E+02    0.48135E-04   -0.17139E-04  4480   0.343E-01    0.234E-02
DAV:   7    -0.898754944757E+02    0.92284E-05   -0.16620E-05  3048   0.600E-02    0.294E-03
DAV:   8    -0.898754957719E+02   -0.12962E-05   -0.35544E-06  2184   0.394E-02
   1 F= -.89875496E+02 E0= -.89875496E+02  d E =-.394970E-27

Electric field gradients (V/A^2)
---------------------------------------------------------------------
 ion       V_xx      V_yy      V_zz      V_xy      V_xz      V_yz
---------------------------------------------------------------------
   1     -67.676    99.668   -31.992    -0.000    -0.000    69.674
   2     -67.676    99.668   -31.992     0.000     0.000   -69.674
   3      30.261   -43.962    13.701    35.295    91.817    46.635
   4      30.261   -43.962    13.701    35.295   -91.817   -46.635
   5      30.261   -43.962    13.701   -35.295   -91.817    46.635
   6      30.261   -43.962    13.701   -35.295    91.817   -46.635
   7     180.915  -168.871   -12.044     0.000     0.000   246.772
   8     180.915  -168.871   -12.044    -0.000    -0.000  -246.772
```

For an error bar it is repeated in LAK, on a 6×6×3 mesh of k-points. Its settings, its last cycles and its gradients are:

```
ENCUT = 600
LASPH = True
EDIFF = 1.6e-06
ISMEAR = 0
SIGMA = 0.03
METAGGA = LAK
LEFG = True

       N       E                     dE             d eps       ncg     rms          rms(c)
DAV:   9     0.285889035481E+02    0.22915E-04   -0.54993E-06  2288   0.772E-02    0.892E-04
DAV:  10     0.285889068919E+02    0.33438E-05   -0.28388E-06  1784   0.407E-02    0.803E-04
DAV:  11     0.285889076122E+02    0.72032E-06   -0.86089E-07  1504   0.345E-02
   1 F= 0.28588908E+02 E0= 0.28588908E+02  d E =-.274868E-31

Electric field gradients (V/A^2)
---------------------------------------------------------------------
 ion       V_xx      V_yy      V_zz      V_xy      V_xz      V_yz
---------------------------------------------------------------------
   1     -61.539    92.830   -31.292    -0.000    -0.000    63.799
   2     -61.539    92.830   -31.292     0.000     0.000   -63.799
   3      26.358   -39.786    13.428    33.124    85.462    43.963
   4      26.358   -39.786    13.428    33.124   -85.462   -43.963
   5      26.358   -39.786    13.428   -33.124   -85.462    43.963
   6      26.358   -39.786    13.428   -33.124    85.462   -43.963
   7     183.658  -171.905   -11.753     0.000     0.000   250.767
   8     183.658  -171.905   -11.753    -0.000    -0.000  -250.767
```

At Sb1, atom 7 of the table, the tensor's principal values are 168.47, 180.91 and -349.39 V/Å². As 1 V/Å² is 10²⁰ V/m², Vzz = -34.939×10²¹ V/m², and η = |16.847 − (18.091)|/34.939 = 0.04. Its coupling is C_Q = eQVzz/h = 0.02418 × (-543) × (-34.939) = 458.736 MHz.

| Site | Atoms | Vzz (10²¹ V/m²) | η |
| --- | --- | --- | --- |
| F1 | 2 | +12.969 ± 0.992 | 0.04 ± 0.02 |
| F2 | 4 | +13.293 ± 0.931 | 0.16 ± <0.01 |
| Sb1 | 2 | -34.939 ± 0.568 | 0.04 ± <0.01 |

| Site | Nucleus | C_Q (MHz) | Lines with no applied or hyperfine field (MHz) |
| --- | --- | --- | --- |
| Sb1 | ¹²¹Sb | +458.7 ± 7.5 | 68.9, 137.6 |

### Mössbauer parameters from our DFT code

A Mössbauer spectrum senses three things at a nucleus. The electrons' density there moves the centre of the lines, which is the isomer shift. An electric field gradient splits them through the nucleus's quadrupole moment, and a magnetic field splits them through its magnetic moment.

The VASP runs don't give the electrons' total density at a nucleus, so a second plane-wave program, our DFT code, was given the same cell and atomic positions for S81 and SbF3. It was set to use r²SCAN and HSE06, a cutoff of 500 eV, Gaussian smearing and no spin–orbit coupling, with the atoms held still. Its PAW datasets are its own defaults, not VASP's. It was given no Hubbard U.

Our DFT code returns values at every nucleus. Those at Sb, which this study treats as a Mössbauer element, are listed below, rounded and with the atoms numbered as in VASP's tables. The column 'density' is the electrons' density at the nucleus in e/Å³. The last six columns are the Cartesian components of the electric field gradient in 10²¹ V/m².

```
S81, r²SCAN, 3×3×2 k-points, smearing of 0.03 eV
warnings on these values: gradients_without_spin_orbit
atom site       density       xx       yy       zz       xy       xz       yz
  43 Sb1    1349380.206    3.854  -32.988   29.135  -23.752   -7.603   -4.838
  44 Sb1    1349379.872    3.880  -33.160   29.281  -23.603   -7.578   -4.644

S81, HSE06, 3×3×2 k-points, smearing of 0.03 eV
warnings on these values: gradients_without_spin_orbit
atom site       density       xx       yy       zz       xy       xz       yz
  43 Sb1    1348128.769    4.203  -34.822   30.619  -25.347   -7.856   -5.257
  44 Sb1    1348128.450    4.236  -35.010   30.774  -25.193   -7.826   -5.055
```

```
SbF3, r²SCAN, 5×5×3 k-points, smearing of 0.03 eV
warnings on these values: gradients_without_spin_orbit
atom site       density       xx       yy       zz       xy       xz       yz
   7 Sb1    1349352.826   18.301  -16.961   -1.340    0.000    0.000   24.995
   8 Sb1    1349352.826   18.301  -16.961   -1.340    0.000    0.000  -24.995

SbF3, HSE06, 5×5×3 k-points, smearing of 0.03 eV
warnings on these values: gradients_without_spin_orbit
atom site       density       xx       yy       zz       xy       xz       yz
   7 Sb1    1348101.235   19.256  -17.926   -1.330    0.000    0.000   26.393
   8 Sb1    1348101.235   19.256  -17.926   -1.330    0.000    0.000  -26.393
```

The warning gradients_without_spin_orbit means that spin–orbit coupling, which was left out, can change the field gradients at and near heavy atoms.

Where a site has several atoms, its value is their mean. Where r²SCAN gives a and HSE06 gives b, the result is (a + b)/2 ± |a − b|/2. That ± shows how much the choice of functional matters. It leaves out any error that both runs share, such as from the structure or from the atoms' vibrations.

The isomer shift between two sites of one isotope is δ = α Δρ, where Δρ is the difference between the electrons' densities at their nuclei. The factor α depends on how the nucleus's size changes when it is excited, and can have either sign. These runs don't give α, so no shift is stated in mm/s, and whether a spectrometer would resolve two sites is left open. The ratios between one element's differences in density are still those between its differences in isomer shift. A measured line also moves with the atoms' vibrations (the second-order Doppler shift), which isn't included.

Nearly all of the density at a nucleus comes from the innermost shells, which bonding hardly changes, and its total depends on the functional. So a difference is only taken within one functional, from a calculated site that serves as the element's zero. The zero for Sb is Sb1 of SbF3. There r²SCAN's total minus HSE06's is 1349352.826 − 1348101.235 = +1251.591 e/Å³.

| Phase | Site | Atoms | r²SCAN | HSE06 | Density difference Δρ (e/Å³) |
| --- | --- | --- | --- | --- | --- |
| S81 | Sb1 | 2 | 1349380.039 − 1349352.826 = +27.213 | 1348128.610 − 1348101.235 = +27.375 | +27.29 ± 0.08 |
| SbF3 | Sb1 | 2 | 1349352.826 − 1349352.826 = +0.000 | 1348101.235 − 1348101.235 = +0.000 | 0 (by definition) |

The field gradient sets the quadrupole splitting, and our DFT code's is a second program's value to set beside VASP's. Each atom's tensor above is diagonalised by itself, and the site's eigenvalues are named so that |Vzz| ≥ |Vyy| ≥ |Vxx|. The asymmetry is η = (Vxx − Vyy)/Vzz. The eigenvalues are in 10²¹ V/m².

| Phase | Site | Functional | Vxx | Vyy | Vzz | η |
| --- | --- | --- | --- | --- | --- | --- |
| S81 | Sb1 | r²SCAN | +14.035 | +31.375 | -45.409 | (14.035 − 31.375)/(-45.409) = 0.382 |
| S81 | Sb1 | HSE06 | +15.234 | +32.907 | -48.141 | (15.234 − 32.907)/(-48.141) = 0.367 |
| SbF3 | Sb1 | r²SCAN | +17.036 | +18.301 | -35.337 | (17.036 − 18.301)/(-35.337) = 0.036 |
| SbF3 | Sb1 | HSE06 | +18.039 | +19.256 | -37.295 | (18.039 − 19.256)/(-37.295) = 0.033 |

Taken together, the runs give these gradients.

| Phase | Site | Atoms | Vzz (10²¹ V/m²) | η |
| --- | --- | --- | --- | --- |
| S81 | Sb1 | 2 | -46.77 ± 1.37 | 0.37 ± 0.01 |
| SbF3 | Sb1 | 2 | -36.32 ± 0.98 | 0.03 ± <0.01 |

The DFT code runs printed above had no spin, so they give no magnetic field at a nucleus.

### Pictures

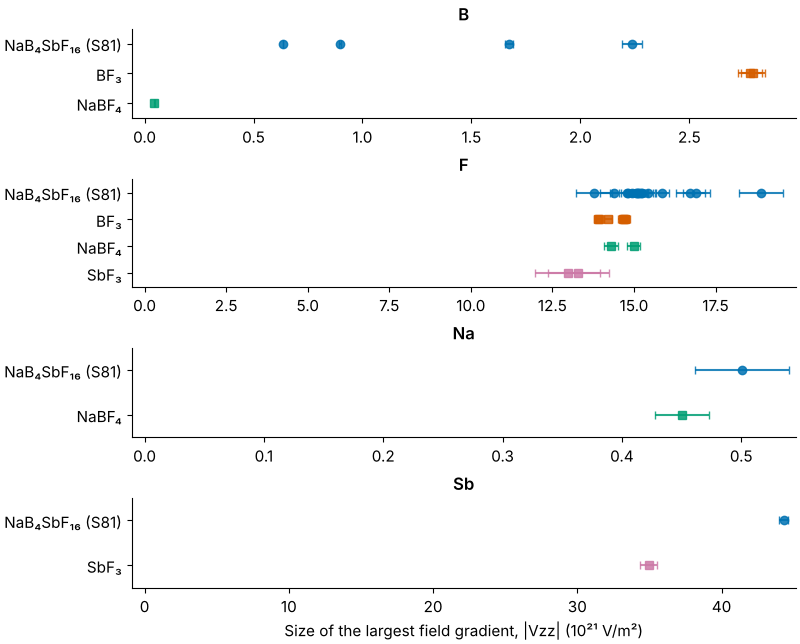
The size of the largest principal field gradient, |Vzz|, at each site of NaB4SbF16 (S81), as circles, and of its competing phases, as squares, in VASP's r²SCAN. A bar is the change to LAK. Each element has its own scale.

Each is the whole time from the start to the converged result. Like runs can differ several times over from one machine to another.

```
Our DFT code, r²SCAN, densities at the nuclei, NaB4SbF16 (S81), 44 atoms, 500 eV, 3×3×2 k-points: 0.32 min on 16 virtual CPU cores (Intel(R) Xeon(R) Processor @ 2.30GHz)
Our DFT code, HSE06, densities at the nuclei, NaB4SbF16 (S81), 44 atoms, 500 eV, 3×3×2 k-points: 5.5 min on 16 virtual CPU cores (Intel(R) Xeon(R) Processor @ 2.30GHz)
Our DFT code, r²SCAN, densities at the nuclei, SbF3, 8 atoms, 500 eV, 5×5×3 k-points: 0.10 min on 16 virtual CPU cores (Intel(R) Xeon(R) Processor @ 2.30GHz)
Our DFT code, HSE06, densities at the nuclei, SbF3, 8 atoms, 500 eV, 5×5×3 k-points: 0.33 min on 16 virtual CPU cores (Intel(R) Xeon(R) Processor @ 2.30GHz)
```

Further known sources of error: the PAW files or their frozen cores.

## Core-level photoemission of NaB4SbF16, polymorph S81

A core electron's binding energy is the cost of taking it out, and has two parts. The first is the depth of its level in the ground state, which follows the electrostatic potential at the atom. The second is the energy that the other electrons gain as they screen the hole. The second's change between crystals can outweigh the first's, so both are calculated. What the hole adds to the depth is E(hole) − E(ground) + the level in that supercell + the images' correction, or in a metal less the Fermi level in place of that correction. Softer PAW files move the zero of all levels, so a supercell's level differs from that in the crystal's own cell.

The depths come from the crystal's own cell, in r²SCAN at a cutoff of 500 eV, on the structure that r²SCAN+rVV10 relaxed. They are repeated in LAK, a meta-GGA of another design, for an error bar. A level includes exchange and correlation, and feels the potential over its own shell, so its shifts differ from shell to shell, and from those of the electrostatic potential at the core. The holes are made one at a time in supercells, in the same functional at 450 eV with the atoms held, and with softer PAW files for the atoms that only screen. They are made on sites that are picked to differ in depth and in neighbours, and each other site takes the screening of the one that is most like it in both.

Every energy with a hole holds a constant of that atom's PAW file, so the sums below aren't binding energies, and only their differences between crystals or sites have meaning. Each crystal's energies are counted from its own valence top, or from its Fermi level if it has no gap. A spectrometer counts from the Fermi level, whose place in a gap depends on the sample, so a measurement would shift all of one insulator's lines together, and their spacings are the safer test. Spin–orbit partners, multiplets and satellites aren't calculated.

Polymorph S81 has the space group P-1 and 44 atoms in its cell.

For reference, BF3, NaBF4 and SbF3 are relaxed in the same way and put through the same calculation. They made up the lowest mixture of competing phases at 0 K in the learned potential of the structure search. DFT may favour another mixture, so a sample that split could hold other phases, with other spectra.

### NaB4SbF16, polymorph S81

Within 0.02 Å its space group is P-1, and its cell of 44 atoms has these vectors in Å, which fix x, y and z: a₁ = (7.5817, 0.0068, -0.0494); a₂ = (2.9853, 7.5972, 0.0105); a₃ = (2.5598, 2.0029, 9.2508). Each atom's number in VASP's tables for this cell (a supercell has its own), its site and its fractional coordinates are:

(This output is printed above, under “Field gradients at the nuclei of NaB4SbF16, polymorph S81”.)

(This table is printed above, under “Field gradients at the nuclei of NaB4SbF16, polymorph S81”.)

The ground state in r²SCAN, on a 4×3×3 mesh, where the highest filled level is at -2.2784 and the lowest empty one at 4.1998 eV. Its core levels, by atom, are:

```
       N       E                     dE             d eps       ncg     rms          rms(c)
DAV:  10    -0.346153784520E+03    0.31271E-05   -0.76105E-06  5456   0.528E-02
   1 F= -.34615378E+03 E0= -.34615378E+03  d E =-.231091E-11

the core state eigenenergies are
   1-  1s   -182.1422
   2-  1s   -181.6544
   3-  1s   -182.3859
   4-  1s   -181.6568
   5-  1s   -182.3833
   6-  1s   -182.1106
   7-  1s   -182.1323
   8-  1s   -182.0976
   9-  1s   -669.0831
  10-  1s   -668.8951
  11-  1s   -669.0834
  12-  1s   -670.1207
  13-  1s   -669.5974
  14-  1s   -670.3465
  15-  1s   -669.3943
  16-  1s   -669.4612
  17-  1s   -669.2923
  18-  1s   -668.8929
  19-  1s   -669.2252
  20-  1s   -668.9483
  21-  1s   -670.0992
  22-  1s   -669.8007
  23-  1s   -670.0945
  24-  1s   -669.5784
  25-  1s   -669.3796
  26-  1s   -669.7071
  27-  1s   -669.3725
  28-  1s   -669.4517
  29-  1s   -669.3951
  30-  1s   -670.3541
  31-  1s   -669.7964
  32-  1s   -670.1109
  33-  1s   -669.2886
  34-  1s   -669.6789
  35-  1s   -670.0934
  36-  1s   -670.0917
  37-  1s   -669.2184
  38-  1s   -669.3738
  39-  1s   -668.9416
  40-  1s   -669.4005
  41-  1s  -1044.8588  2s    -54.0361
  42-  1s  -1044.8581  2s    -54.0354
  43-  1s -30415.8564  2s  -4651.2184  2p  -4181.5452  3s   -920.1064  3p   -765.7957
       3d   -530.4445  4s   -153.1322  4p   -105.3814
  44-  1s -30415.8669  2s  -4651.2286  2p  -4181.5554  3s   -920.1164  3p   -765.8057
       3d   -530.4545  4s   -153.1416  4p   -105.3908
```

The ground state in LAK, on a 4×3×3 mesh, where the highest filled level is at -2.1955 and the lowest empty one at 4.4127 eV. Its core levels, by atom, are:

```
       N       E                     dE             d eps       ncg     rms          rms(c)
DAV:  10    -0.175487119808E+03    0.16272E-05   -0.38968E-06  5472   0.228E-02
   1 F= -.17548712E+03 E0= -.17548712E+03  d E =-.484003E-15

the core state eigenenergies are
   1-  1s   -182.0330
   2-  1s   -181.5680
   3-  1s   -182.3217
   4-  1s   -181.5701
   5-  1s   -182.3188
   6-  1s   -182.0423
   7-  1s   -182.0238
   8-  1s   -182.0294
   9-  1s   -670.1173
  10-  1s   -669.9107
  11-  1s   -670.1183
  12-  1s   -671.1039
  13-  1s   -670.6282
  14-  1s   -671.3307
  15-  1s   -670.4221
  16-  1s   -670.4852
  17-  1s   -670.2096
  18-  1s   -669.9084
  19-  1s   -670.2416
  20-  1s   -669.9703
  21-  1s   -671.0354
  22-  1s   -670.7871
  23-  1s   -671.0743
  24-  1s   -670.6097
  25-  1s   -670.4082
  26-  1s   -670.6745
  27-  1s   -670.4003
  28-  1s   -670.4755
  29-  1s   -670.4201
  30-  1s   -671.3380
  31-  1s   -670.7823
  32-  1s   -671.0942
  33-  1s   -670.2065
  34-  1s   -670.6458
  35-  1s   -671.0302
  36-  1s   -671.0716
  37-  1s   -670.2353
  38-  1s   -670.4017
  39-  1s   -669.9626
  40-  1s   -670.4257
  41-  1s  -1046.4310  2s    -55.6202
  42-  1s  -1046.4307  2s    -55.6198
  43-  1s -30438.6441  2s  -4663.8018  2p  -4195.2573  3s   -924.9860  3p   -770.7970
       3d   -535.9864  4s   -155.3550  4p   -107.5031
  44-  1s -30438.6543  2s  -4663.8117  2p  -4195.2672  3s   -924.9957  3p   -770.8067
       3d   -535.9961  4s   -155.3642  4p   -107.5122
```

A level's depth is the highest filled level less its own energy:

| Site | Shell | Depth in r²SCAN (eV) | Depth in LAK (eV) |
| --- | --- | --- | --- |
| B1 | 1s | 179.859 | 179.833 |
| B2 | 1s | 179.377 | 179.374 |
| B3 | 1s | 180.106 | 180.125 |
| B4 | 1s | 179.826 | 179.840 |
| F1 | 1s | 666.805 | 667.922 |
| F2 | 1s | 666.616 | 667.714 |
| F3 | 1s | 667.837 | 668.904 |
| F4 | 1s | 667.309 | 668.423 |
| F5 | 1s | 668.072 | 669.139 |
| F6 | 1s | 667.106 | 668.216 |
| F7 | 1s | 667.178 | 668.285 |
| F8 | 1s | 667.012 | 668.013 |
| F9 | 1s | 666.943 | 668.043 |
| F10 | 1s | 666.667 | 667.771 |
| F11 | 1s | 667.818 | 668.837 |
| F12 | 1s | 667.520 | 668.589 |
| F13 | 1s | 667.815 | 668.877 |
| F14 | 1s | 667.098 | 668.209 |
| F15 | 1s | 667.415 | 668.465 |
| F16 | 1s | 667.119 | 668.227 |
| Na1 | 1s | 1042.580 | 1044.235 |
| Sb1 | 3d | 528.171 | 533.796 |

Its holes are made in a supercell of 88 atoms, in which a hole's images lie at least 8.9 Å away. The electron leaves the cell, whose charge a uniform background cancels.

The charge's images are screened by the electrons' permittivity, which r²SCAN gives, for independent particles and at zero frequency, as:

```
  frequency dependent      REAL DIELECTRIC FUNCTION (independent particle, no local field effects) density-density
     E(ev)        X           Y           Z
  ------------------------------------------------
    0.000000    2.061497    2.009660    2.066303
```

Only the diagonal is shown and used.

With it, Ewald's sum for a point charge in this supercell gives 0.955 eV, which the images have taken off the hole's energy and is added back.

The hole in B2 gave nothing, since the electrons didn't settle.

A hole in B3's 1s shell, on a 2×2×2 mesh. The settings with the hole are below, and then the last cycles without it and with it.

```
ENCUT = 450
LREAL = Auto
NBANDS = 274
ISMEAR = 0
SIGMA = 0.03
METAGGA = R2SCAN
ICORELEVEL = 2
CLNT = 1
CLN = 1
CLL = 0
CLZ = 1
NELECT = 520.0

       N       E                     dE             d eps       ncg     rms          rms(c)
DAV:   7    -0.690650694936E+03    0.12365E-03   -0.93311E-04  4335   0.123E-01    0.313E-02
DAV:   8    -0.690650718280E+03   -0.23344E-04   -0.15727E-04  3060   0.372E-02
   1 F= -.69065072E+03 E0= -.69065072E+03  d E =-.120826E-24
the core state eigenenergies are
   1-  1s   -182.8197

       N       E                     dE             d eps       ncg     rms          rms(c)
DAV:  16    -0.706267729134E+03    0.11663E-03   -0.88259E-04  4620   0.114E-01    0.393E-02
DAV:  17    -0.706267728437E+03    0.69720E-06   -0.14832E-04  3285   0.396E-02
   1 F= -.70626773E+03 E0= -.70626773E+03  d E =-.189661E-25
```

VASP's list of core levels for the supercell without the hole has it at -182.8197 eV. So the hole adds (-706.268) − (-690.651) + (-182.820) + 0.955 = -197.482 eV to the level's depth.

A hole in B4's 1s shell, on a 2×2×2 mesh. The settings with the hole are below, and then the last cycles without it and with it.

```
ENCUT = 450
LREAL = Auto
NBANDS = 274
ISMEAR = 0
SIGMA = 0.03
METAGGA = R2SCAN
ICORELEVEL = 2
CLNT = 1
CLN = 1
CLL = 0
CLZ = 1
NELECT = 520.0

       N       E                     dE             d eps       ncg     rms          rms(c)
DAV:   7    -0.690651451396E+03    0.10515E-03   -0.92348E-04  4335   0.123E-01    0.316E-02
DAV:   8    -0.690651474892E+03   -0.23496E-04   -0.15960E-04  3045   0.376E-02
   1 F= -.69065147E+03 E0= -.69065147E+03  d E =-.110537E-24
the core state eigenenergies are
   1-  1s   -182.5358

       N       E                     dE             d eps       ncg     rms          rms(c)
DAV:  15    -0.706510501151E+03    0.17856E-03   -0.32963E-04  3975   0.634E-02    0.567E-02
DAV:  16    -0.706510439280E+03    0.61871E-04   -0.87658E-04  4665   0.109E-01
   1 F= -.70651044E+03 E0= -.70651044E+03  d E =-.457622E-13
```

VASP's list of core levels for the supercell without the hole has it at -182.5358 eV. So the hole adds (-706.510) − (-690.651) + (-182.536) + 0.955 = -197.440 eV to the level's depth.

A hole in F1's 1s shell, on a 2×2×2 mesh. The settings with the hole are below, and then the last cycles without it and with it.

```
ENCUT = 450
LREAL = Auto
NBANDS = 274
ISMEAR = 0
SIGMA = 0.03
METAGGA = R2SCAN
ICORELEVEL = 2
CLNT = 2
CLN = 1
CLL = 0
CLZ = 1
NELECT = 520.0

       N       E                     dE             d eps       ncg     rms          rms(c)
DAV:   7    -0.690719722992E+03    0.84872E-04   -0.93587E-04  4440   0.127E-01    0.302E-02
DAV:   8    -0.690719759321E+03   -0.36329E-04   -0.15342E-04  3015   0.380E-02
   1 F= -.69071976E+03 E0= -.69071976E+03  d E =-.557654E-25
the core state eigenenergies are
  17-  1s   -669.6867

       N       E                     dE             d eps       ncg     rms          rms(c)
DAV:  14    -0.865836116375E+03    0.16279E-03   -0.20408E-04  3450   0.683E-02    0.214E-02
DAV:  15    -0.865836099606E+03    0.16770E-04   -0.11020E-04  2805   0.583E-02
   1 F= -.86583610E+03 E0= -.86583610E+03  d E =-.133814E-16
```

VASP's list of core levels for the supercell without the hole has it at -669.6867 eV. So the hole adds (-865.836) − (-690.720) + (-669.687) + 0.955 = -843.848 eV to the level's depth.

A hole in F2's 1s shell, on a 2×2×2 mesh. The settings with the hole are below, and then the last cycles without it and with it.

```
ENCUT = 450
LREAL = Auto
NBANDS = 274
ISMEAR = 0
SIGMA = 0.03
METAGGA = R2SCAN
ICORELEVEL = 2
CLNT = 2
CLN = 1
CLL = 0
CLZ = 1
NELECT = 520.0

       N       E                     dE             d eps       ncg     rms          rms(c)
DAV:   7    -0.690722600085E+03    0.10783E-03   -0.95266E-04  4440   0.129E-01    0.295E-02
DAV:   8    -0.690722614811E+03   -0.14726E-04   -0.15344E-04  3015   0.371E-02
   1 F= -.69072261E+03 E0= -.69072261E+03  d E =-.839594E-25
the core state eigenenergies are
  17-  1s   -669.4832

       N       E                     dE             d eps       ncg     rms          rms(c)
DAV:  13    -0.865798360464E+03    0.27290E-03   -0.10325E-03  4800   0.173E-01    0.465E-02
DAV:  14    -0.865798323775E+03    0.36689E-04   -0.40368E-04  4380   0.639E-02
   1 F= -.86579832E+03 E0= -.86579832E+03  d E =-.148751E-27
```

VASP's list of core levels for the supercell without the hole has it at -669.4832 eV. So the hole adds (-865.798) − (-690.723) + (-669.483) + 0.955 = -843.604 eV to the level's depth.

A hole in F3's 1s shell, on a 2×2×2 mesh. The settings with the hole are below, and then the last cycles without it and with it.

```
ENCUT = 450
LREAL = Auto
NBANDS = 274
ISMEAR = 0
SIGMA = 0.03
METAGGA = R2SCAN
ICORELEVEL = 2
CLNT = 2
CLN = 1
CLL = 0
CLZ = 1
NELECT = 520.0

       N       E                     dE             d eps       ncg     rms          rms(c)
DAV:   7    -0.690696629429E+03    0.15301E-03   -0.88706E-04  5205   0.133E-01    0.288E-02
DAV:   8    -0.690696655809E+03   -0.26380E-04   -0.15761E-04  3030   0.352E-02
   1 F= -.69069666E+03 E0= -.69069666E+03  d E =-.965013E-25
the core state eigenenergies are
  17-  1s   -670.7447

       N       E                     dE             d eps       ncg     rms          rms(c)
DAV:  15    -0.865030951629E+03    0.11013E-03   -0.78247E-04  4515   0.127E-01    0.274E-02
DAV:  16    -0.865030934762E+03    0.16866E-04   -0.14493E-04  3285   0.396E-02
   1 F= -.86503093E+03 E0= -.86503093E+03  d E =-.120360E-22
```

VASP's list of core levels for the supercell without the hole has it at -670.7447 eV. So the hole adds (-865.031) − (-690.697) + (-670.745) + 0.955 = -844.124 eV to the level's depth.

A hole in F4's 1s shell, on a 2×2×2 mesh. The settings with the hole are below, and then the last cycles without it and with it.

```
ENCUT = 450
LREAL = Auto
NBANDS = 274
ISMEAR = 0
SIGMA = 0.03
METAGGA = R2SCAN
ICORELEVEL = 2
CLNT = 2
CLN = 1
CLL = 0
CLZ = 1
NELECT = 520.0

       N       E                     dE             d eps       ncg     rms          rms(c)
DAV:   7    -0.690725268316E+03    0.92875E-04   -0.86689E-04  4560   0.120E-01    0.288E-02
DAV:   8    -0.690725306935E+03   -0.38619E-04   -0.13935E-04  3015   0.351E-02
   1 F= -.69072531E+03 E0= -.69072531E+03  d E =-.234633E-25
the core state eigenenergies are
  17-  1s   -670.2139

       N       E                     dE             d eps       ncg     rms          rms(c)
DAV:  14    -0.865242217129E+03    0.90225E-04   -0.46652E-04  4680   0.869E-02    0.226E-02
DAV:  15    -0.865242235821E+03   -0.18692E-04   -0.90161E-05  2700   0.348E-02
   1 F= -.86524224E+03 E0= -.86524224E+03  d E =-.145429E-15
```

VASP's list of core levels for the supercell without the hole has it at -670.2139 eV. So the hole adds (-865.242) − (-690.725) + (-670.214) + 0.955 = -843.776 eV to the level's depth.

A hole in F5's 1s shell, on a 2×2×2 mesh. The settings with the hole are below, and then the last cycles without it and with it.

```
ENCUT = 450
LREAL = Auto
NBANDS = 274
ISMEAR = 0
SIGMA = 0.03
METAGGA = R2SCAN
ICORELEVEL = 2
CLNT = 2
CLN = 1
CLL = 0
CLZ = 1
NELECT = 520.0

       N       E                     dE             d eps       ncg     rms          rms(c)
DAV:   7    -0.690692845416E+03    0.89142E-04   -0.83090E-04  4425   0.121E-01    0.296E-02
DAV:   8    -0.690692858257E+03   -0.12841E-04   -0.12192E-04  3000   0.369E-02
   1 F= -.69069286E+03 E0= -.69069286E+03  d E =-.125080E-25
the core state eigenenergies are
  17-  1s   -670.9821

       N       E                     dE             d eps       ncg     rms          rms(c)
DAV:  14    -0.864641708659E+03    0.25623E-03   -0.47978E-04  4575   0.119E-01    0.421E-02
DAV:  15    -0.864641663551E+03    0.45108E-04   -0.28176E-04  4095   0.594E-02
   1 F= -.86464166E+03 E0= -.86464166E+03  d E =-.180340E-15
```

VASP's list of core levels for the supercell without the hole has it at -670.9821 eV. So the hole adds (-864.642) − (-690.693) + (-670.982) + 0.955 = -843.976 eV to the level's depth.

A hole in F7's 1s shell, on a 2×2×2 mesh. The settings with the hole are below, and then the last cycles without it and with it.

```
ENCUT = 450
LREAL = Auto
NBANDS = 274
ISMEAR = 0
SIGMA = 0.03
METAGGA = R2SCAN
ICORELEVEL = 2
CLNT = 2
CLN = 1
CLL = 0
CLZ = 1
NELECT = 520.0

       N       E                     dE             d eps       ncg     rms          rms(c)
DAV:   7    -0.690723627905E+03    0.13560E-03   -0.88840E-04  4440   0.124E-01    0.284E-02
DAV:   8    -0.690723654823E+03   -0.26918E-04   -0.14017E-04  3000   0.352E-02
   1 F= -.69072365E+03 E0= -.69072365E+03  d E =-.295658E-25
the core state eigenenergies are
  17-  1s   -670.0641

       N       E                     dE             d eps       ncg     rms          rms(c)
DAV:  13    -0.865152367078E+03    0.13843E-03   -0.86724E-04  4560   0.146E-01    0.383E-02
DAV:  14    -0.865152334374E+03    0.32705E-04   -0.27266E-04  3150   0.649E-02
   1 F= -.86515233E+03 E0= -.86515233E+03  d E =-.349349E-13
```

VASP's list of core levels for the supercell without the hole has it at -670.0641 eV. So the hole adds (-865.152) − (-690.724) + (-670.064) + 0.955 = -843.538 eV to the level's depth.

A hole in F8's 1s shell, on a 2×2×2 mesh. The settings with the hole are below, and then the last cycles without it and with it.

```
ENCUT = 450
LREAL = Auto
NBANDS = 274
ISMEAR = 0
SIGMA = 0.03
METAGGA = R2SCAN
ICORELEVEL = 2
CLNT = 2
CLN = 1
CLL = 0
CLZ = 1
NELECT = 520.0

       N       E                     dE             d eps       ncg     rms          rms(c)
DAV:   7    -0.690700161788E+03    0.82929E-04   -0.10343E-03  5370   0.143E-01    0.317E-02
DAV:   8    -0.690700168577E+03   -0.67888E-05   -0.15138E-04  3015   0.413E-02
   1 F= -.69070017E+03 E0= -.69070017E+03  d E =-.301305E-24
the core state eigenenergies are
  17-  1s   -669.8704

       N       E                     dE             d eps       ncg     rms          rms(c)
DAV:  14    -0.866481057712E+03    0.91414E-04   -0.57013E-04  4920   0.103E-01    0.716E-02
DAV:  15    -0.866480970137E+03    0.87575E-04   -0.67053E-04  4590   0.116E-01
   1 F= -.86648097E+03 E0= -.86648097E+03  d E =-.246247E-37
```

VASP's list of core levels for the supercell without the hole has it at -669.8704 eV. So the hole adds (-866.481) − (-690.700) + (-669.870) + 0.955 = -844.696 eV to the level's depth.

A hole in F11's 1s shell, on a 2×2×2 mesh. The settings with the hole are below, and then the last cycles without it and with it.

```
ENCUT = 450
LREAL = Auto
NBANDS = 274
ISMEAR = 0
SIGMA = 0.03
METAGGA = R2SCAN
ICORELEVEL = 2
CLNT = 2
CLN = 1
CLL = 0
CLZ = 1
NELECT = 520.0

       N       E                     dE             d eps       ncg     rms          rms(c)
DAV:   7    -0.690686479068E+03    0.10179E-03   -0.87399E-04  4455   0.122E-01    0.294E-02
DAV:   8    -0.690686526117E+03   -0.47049E-04   -0.14308E-04  3015   0.356E-02
   1 F= -.69068653E+03 E0= -.69068653E+03  d E =-.677937E-25
the core state eigenenergies are
  17-  1s   -670.7036

       N       E                     dE             d eps       ncg     rms          rms(c)
DAV:  14    -0.865578855953E+03    0.21736E-03   -0.59846E-04  4785   0.133E-01    0.304E-02
DAV:  15    -0.865578821575E+03    0.34378E-04   -0.24461E-04  3855   0.809E-02
   1 F= -.86557882E+03 E0= -.86557882E+03  d E =-.507594E-16
```

VASP's list of core levels for the supercell without the hole has it at -670.7036 eV. So the hole adds (-865.579) − (-690.687) + (-670.704) + 0.955 = -844.641 eV to the level's depth.

A hole in Na1's 1s shell, on a 2×2×2 mesh. The settings with the hole are below, and then the last cycles without it and with it.

```
ENCUT = 450
LREAL = Auto
NBANDS = 277
ISMEAR = 0
SIGMA = 0.03
NELECT = 526.0
METAGGA = R2SCAN
ICORELEVEL = 2
CLNT = 3
CLN = 1
CLL = 0
CLZ = 1

       N       E                     dE             d eps       ncg     rms          rms(c)
DAV:   7    -0.690600679333E+03    0.13678E-03   -0.95130E-04  4320   0.125E-01    0.314E-02
DAV:   8    -0.690600711994E+03   -0.32661E-04   -0.16856E-04  3105   0.381E-02
   1 F= -.69060071E+03 E0= -.69060071E+03  d E =-.585628E-17
the core state eigenenergies are
  81-  1s  -1045.1211  2s    -54.2935

       N       E                     dE             d eps       ncg     rms          rms(c)
DAV:  13    -0.873328871024E+03    0.15066E-03   -0.12210E-03  4920   0.142E-01    0.460E-02
DAV:  14    -0.873328915562E+03   -0.44538E-04   -0.70807E-04  4455   0.842E-02
   1 F= -.87332892E+03 E0= -.87332892E+03  d E =-.771170E-50
```

VASP's list of core levels for the supercell without the hole has it at -1045.1211 eV. So the hole adds (-873.329) − (-690.601) + (-1045.121) + 0.955 = -1226.894 eV to the level's depth.

A hole in Sb1's 3d shell, on a 2×2×2 mesh. The settings with the hole are below, and then the last cycles without it and with it.

```
ENCUT = 450
LREAL = Auto
NBANDS = 279
ISMEAR = 0
SIGMA = 0.03
NELECT = 530.0
METAGGA = R2SCAN
ICORELEVEL = 2
CLNT = 4
CLN = 3
CLL = 2
CLZ = 1

       N       E                     dE             d eps       ncg     rms          rms(c)
DAV:   7    -0.690626587474E+03    0.94376E-04   -0.59018E-04  3952   0.106E-01    0.208E-02
DAV:   8    -0.690626591946E+03   -0.44725E-05   -0.77834E-05  2432   0.516E-02
   1 F= -.69062659E+03 E0= -.69062659E+03  d E =-.397546E-30
the core state eigenenergies are
  85-  1s -30416.2275  2s  -4651.5901  2p  -4181.9168  3s   -920.4798  3p   -766.1691
       3d   -530.8177  4s   -153.5081  4p   -105.7577

       N       E                     dE             d eps       ncg     rms          rms(c)
DAV:  13    -0.965812071826E+03    0.96420E-04   -0.68918E-04  4848   0.167E-01    0.397E-02
DAV:  14    -0.965812061673E+03    0.10153E-04   -0.12446E-04  2616   0.633E-02
   1 F= -.96581206E+03 E0= -.96581206E+03  d E =-.107421E-23
```

VASP's list of core levels for the supercell without the hole has it at -530.8177 eV. So the hole adds (-965.812) − (-690.627) + (-530.818) + 0.955 = -805.048 eV to the level's depth.

| Site | Depth (eV) | Hole taken from | What it adds (eV) | Sum (eV) |
| --- | --- | --- | --- | --- |
| B1 | 179.859 | B4 | -197.440 | -17.581 |
| B2 | 179.377 | B4 | -197.440 | -18.063 |
| B3 | 180.106 | B3 | -197.482 | -17.375 |
| B4 | 179.826 | B4 | -197.440 | -17.614 |
| F1 | 666.805 | F1 | -843.848 | -177.043 |
| F2 | 666.616 | F2 | -843.604 | -176.988 |
| F3 | 667.837 | F3 | -844.124 | -176.287 |
| F4 | 667.309 | F4 | -843.776 | -176.466 |
| F5 | 668.072 | F5 | -843.976 | -175.904 |
| F6 | 667.106 | F7 | -843.538 | -176.432 |
| F7 | 667.178 | F7 | -843.538 | -176.360 |
| F8 | 667.012 | F8 | -844.696 | -177.684 |
| F9 | 666.943 | F7 | -843.538 | -176.594 |
| F10 | 666.667 | F2 | -843.604 | -176.937 |
| F11 | 667.818 | F11 | -844.641 | -176.823 |
| F12 | 667.520 | F4 | -843.776 | -176.256 |
| F13 | 667.815 | F11 | -844.641 | -176.826 |
| F14 | 667.098 | F7 | -843.538 | -176.440 |
| F15 | 667.415 | F4 | -843.776 | -176.361 |
| F16 | 667.119 | F7 | -843.538 | -176.418 |
| Na1 | 1042.580 | Na1 | -1226.894 | -184.314 |
| Sb1 | 528.171 | Sb1 | -805.048 | -276.877 |

### BF3, a competing phase

Within 0.02 Å its space group is P21/c, and its cell of 32 atoms has these vectors in Å, which fix x, y and z: a₁ = (-4.4314, 0.0000, -0.0082); a₂ = (2.0417, 0.0000, -6.6634); a₃ = (0.0000, -13.5165, 0.0000). Each atom's number in VASP's tables for this cell (a supercell has its own), its site and its fractional coordinates are:

(This output is printed above, under “Field gradients at the nuclei of NaB4SbF16, polymorph S81”.)

(This table is printed above, under “Field gradients at the nuclei of NaB4SbF16, polymorph S81”.)

The ground state in r²SCAN, on a 6×4×2 mesh, where the highest filled level is at -4.4132 and the lowest empty one at 5.0557 eV. Its core levels, by atom, are:

```
       N       E                     dE             d eps       ncg     rms          rms(c)
DAV:   8    -0.228907602198E+03   -0.12110E-05   -0.30282E-06  4776   0.137E-02
   1 F= -.22890760E+03 E0= -.22890760E+03  d E =-.283930E-23

the core state eigenenergies are
   1-  1s   -183.2009
   2-  1s   -183.2009
   3-  1s   -183.1553
   4-  1s   -183.1553
   5-  1s   -183.1552
   6-  1s   -183.2009
   7-  1s   -183.1552
   8-  1s   -183.2009
   9-  1s   -671.1798
  10-  1s   -670.9187
  11-  1s   -670.9187
  12-  1s   -671.1395
  13-  1s   -671.1798
  14-  1s   -671.1060
  15-  1s   -671.1060
  16-  1s   -670.9041
  17-  1s   -670.9041
  18-  1s   -671.1798
  19-  1s   -671.0914
  20-  1s   -671.1395
  21-  1s   -671.1395
  22-  1s   -671.1060
  23-  1s   -670.9187
  24-  1s   -671.0914
  25-  1s   -671.1395
  26-  1s   -670.9187
  27-  1s   -671.0914
  28-  1s   -671.1798
  29-  1s   -670.9041
  30-  1s   -671.0914
  31-  1s   -671.1060
  32-  1s   -670.9041
```

The ground state in LAK, on a 6×4×2 mesh, where the highest filled level is at -4.4480 and the lowest empty one at 4.7170 eV. Its core levels, by atom, are:

```
       N       E                     dE             d eps       ncg     rms          rms(c)
DAV:   9    -0.185615021412E+03   -0.61795E-05   -0.58744E-06  4616   0.152E-02
   1 F= -.18561502E+03 E0= -.18561502E+03  d E =-.319411E-13

the core state eigenenergies are
   1-  1s   -183.0542
   2-  1s   -183.0542
   3-  1s   -183.0078
   4-  1s   -183.0078
   5-  1s   -183.0078
   6-  1s   -183.0542
   7-  1s   -183.0078
   8-  1s   -183.0542
   9-  1s   -672.2236
  10-  1s   -671.9520
  11-  1s   -671.9520
  12-  1s   -672.1839
  13-  1s   -672.2236
  14-  1s   -672.1480
  15-  1s   -672.1480
  16-  1s   -671.9384
  17-  1s   -671.9384
  18-  1s   -672.2236
  19-  1s   -672.1298
  20-  1s   -672.1839
  21-  1s   -672.1839
  22-  1s   -672.1480
  23-  1s   -671.9520
  24-  1s   -672.1298
  25-  1s   -672.1839
  26-  1s   -671.9520
  27-  1s   -672.1298
  28-  1s   -672.2236
  29-  1s   -671.9384
  30-  1s   -672.1298
  31-  1s   -672.1480
  32-  1s   -671.9384
```

A level's depth is the highest filled level less its own energy:

| Site | Shell | Depth in r²SCAN (eV) | Depth in LAK (eV) |
| --- | --- | --- | --- |
| B1 | 1s | 178.788 | 178.606 |
| B2 | 1s | 178.742 | 178.560 |
| F1 | 1s | 666.767 | 667.776 |
| F2 | 1s | 666.505 | 667.504 |
| F3 | 1s | 666.726 | 667.736 |
| F4 | 1s | 666.693 | 667.700 |
| F5 | 1s | 666.491 | 667.490 |
| F6 | 1s | 666.678 | 667.682 |

Its holes are made in a supercell of 96 atoms, in which a hole's images lie at least 9.3 Å away. The electron leaves the cell, whose charge a uniform background cancels.

The charge's images are screened by the electrons' permittivity, which r²SCAN gives, for independent particles and at zero frequency, as:

```
  frequency dependent      REAL DIELECTRIC FUNCTION (independent particle, no local field effects) density-density
     E(ev)        X           Y           Z          XY          YZ          ZX
  --------------------------------------------------------------------------------------------------------------
    0.000000    1.787160    1.761316    1.765518    0.000000    0.000000   -0.033024
```

With it, Ewald's sum for a point charge in this supercell gives 1.033 eV, which the images have taken off the hole's energy and is added back.

A hole in B2's 1s shell, on a 2×2×2 mesh. The settings with the hole are below, and then the last cycles without it and with it.

```
ENCUT = 450
LREAL = Auto
NBANDS = 303
ISMEAR = 0
SIGMA = 0.03
METAGGA = R2SCAN
ICORELEVEL = 2
CLNT = 1
CLN = 1
CLL = 0
CLZ = 1
NELECT = 576.0

       N       E                     dE             d eps       ncg     rms          rms(c)
DAV:   7    -0.681509911501E+03   -0.10699E-03   -0.33673E-05  3210   0.153E-02    0.175E-02
DAV:   8    -0.681509889437E+03    0.22064E-04   -0.20880E-05  3240   0.125E-02
   1 F= -.68150989E+03 E0= -.68150989E+03  d E =-.526878E-11
the core state eigenenergies are
   1-  1s   -183.8549

       N       E                     dE             d eps       ncg     rms          rms(c)
DAV:  13    -0.695482032666E+03    0.32089E-03   -0.10178E-03  5775   0.175E-01    0.488E-02
DAV:  14    -0.695481967870E+03    0.64795E-04   -0.44661E-04  5175   0.659E-02
   1 F= -.69548197E+03 E0= -.69548197E+03  d E =-.273534E-11
```

VASP's list of core levels for the supercell without the hole has it at -183.8549 eV. So the hole adds (-695.482) − (-681.510) + (-183.855) + 1.033 = -196.794 eV to the level's depth.

A hole in F1's 1s shell, on a 2×2×2 mesh. The settings with the hole are below, and then the last cycles without it and with it.

```
ENCUT = 450
LREAL = Auto
NBANDS = 303
ISMEAR = 0
SIGMA = 0.03
METAGGA = R2SCAN
ICORELEVEL = 2
CLNT = 2
CLN = 1
CLL = 0
CLZ = 1
NELECT = 576.0

       N       E                     dE             d eps       ncg     rms          rms(c)
DAV:   7    -0.681567157773E+03   -0.11088E-03   -0.43234E-05  3225   0.188E-02    0.173E-02
DAV:   8    -0.681567149773E+03    0.80000E-05   -0.15509E-05  3240   0.128E-02
   1 F= -.68156715E+03 E0= -.68156715E+03  d E =-.103261E-10
the core state eigenenergies are
  25-  1s   -672.0515

       N       E                     dE             d eps       ncg     rms          rms(c)
DAV:  14    -0.853916884779E+03    0.22946E-03   -0.61399E-04  5400   0.102E-01    0.277E-02
DAV:  15    -0.853916801950E+03    0.82829E-04   -0.20405E-04  4425   0.654E-02
   1 F= -.85391680E+03 E0= -.85391680E+03  d E =-.726139E-41
```

VASP's list of core levels for the supercell without the hole has it at -672.0515 eV. So the hole adds (-853.917) − (-681.567) + (-672.052) + 1.033 = -843.368 eV to the level's depth.

A hole in F5's 1s shell, on a 2×2×2 mesh. The settings with the hole are below, and then the last cycles without it and with it.

```
ENCUT = 450
LREAL = Auto
NBANDS = 303
ISMEAR = 0
SIGMA = 0.03
METAGGA = R2SCAN
ICORELEVEL = 2
CLNT = 2
CLN = 1
CLL = 0
CLZ = 1
NELECT = 576.0

       N       E                     dE             d eps       ncg     rms          rms(c)
DAV:   7    -0.681573364369E+03   -0.11170E-03   -0.41467E-05  3225   0.182E-02    0.171E-02
DAV:   8    -0.681573357627E+03    0.67423E-05   -0.16846E-05  3240   0.133E-02
   1 F= -.68157336E+03 E0= -.68157336E+03  d E =-.279369E-11
the core state eigenenergies are
  25-  1s   -671.7709

       N       E                     dE             d eps       ncg     rms          rms(c)
DAV:  13    -0.854136540766E+03    0.52884E-03   -0.13095E-03  5715   0.160E-01    0.510E-02
DAV:  14    -0.854136509496E+03    0.31270E-04   -0.53166E-04  5550   0.799E-02
   1 F= -.85413651E+03 E0= -.85413651E+03  d E =-.151603E-32
```

VASP's list of core levels for the supercell without the hole has it at -671.7709 eV. So the hole adds (-854.137) − (-681.573) + (-671.771) + 1.033 = -843.301 eV to the level's depth.

| Site | Depth (eV) | Hole taken from | What it adds (eV) | Sum (eV) |
| --- | --- | --- | --- | --- |
| B1 | 178.788 | B2 | -196.794 | -18.006 |
| B2 | 178.742 | B2 | -196.794 | -18.052 |
| F1 | 666.767 | F1 | -843.368 | -176.601 |
| F2 | 666.505 | F5 | -843.301 | -176.795 |
| F3 | 666.726 | F1 | -843.368 | -176.642 |
| F4 | 666.693 | F1 | -843.368 | -176.675 |
| F5 | 666.491 | F5 | -843.301 | -176.810 |
| F6 | 666.678 | F1 | -843.368 | -176.690 |

### NaBF4, a competing phase

Within 0.02 Å its space group is Cmcm, and its cell of 12 atoms has these vectors in Å, which fix x, y and z: a₁ = (3.3425, -2.9963, 0.0000); a₂ = (3.3425, 2.9963, 0.0000); a₃ = (0.0000, 0.0000, 6.6857). Each atom's number in VASP's tables for this cell (a supercell has its own), its site and its fractional coordinates are:

(This output is printed above, under “Field gradients at the nuclei of NaB4SbF16, polymorph S81”.)

(This table is printed above, under “Field gradients at the nuclei of NaB4SbF16, polymorph S81”.)

The ground state in r²SCAN, on a 5×5×4 mesh, where the highest filled level is at -2.8821 and the lowest empty one at 6.4543 eV. Its core levels, by atom, are:

```
       N       E                     dE             d eps       ncg     rms          rms(c)
DAV:   9    -0.846702318446E+02   -0.39587E-06   -0.40642E-07  2096   0.851E-03
   1 F= -.84670232E+02 E0= -.84670232E+02  d E =-.273360E-13

the core state eigenenergies are
   1-  1s   -181.7353
   2-  1s   -181.7353
   3-  1s   -669.2842
   4-  1s   -669.2842
   5-  1s   -669.2842
   6-  1s   -669.2842
   7-  1s   -669.2988
   8-  1s   -669.2988
   9-  1s   -669.2988
  10-  1s   -669.2988
  11-  1s  -1045.0879  2s    -54.2744
  12-  1s  -1045.0879  2s    -54.2744
```

The ground state in LAK, on a 5×5×4 mesh, where the highest filled level is at -2.9289 and the lowest empty one at 6.0730 eV. Its core levels, by atom, are:

```
       N       E                     dE             d eps       ncg     rms          rms(c)
DAV:   8    -0.650199918555E+02    0.11968E-05   -0.84810E-06  3072   0.247E-02
   1 F= -.65019992E+02 E0= -.65019992E+02  d E =-.436883E-29

the core state eigenenergies are
   1-  1s   -181.7197
   2-  1s   -181.7197
   3-  1s   -670.3373
   4-  1s   -670.3373
   5-  1s   -670.3373
   6-  1s   -670.3373
   7-  1s   -670.3559
   8-  1s   -670.3559
   9-  1s   -670.3559
  10-  1s   -670.3559
  11-  1s  -1046.7334  2s    -55.9060
  12-  1s  -1046.7334  2s    -55.9060
```

A level's depth is the highest filled level less its own energy:

| Site | Shell | Depth in r²SCAN (eV) | Depth in LAK (eV) |
| --- | --- | --- | --- |
| B1 | 1s | 178.853 | 178.791 |
| F1 | 1s | 666.402 | 667.408 |
| F2 | 1s | 666.417 | 667.427 |
| Na1 | 1s | 1042.206 | 1043.804 |

Its holes are made in a supercell of 48 atoms, in which a hole's images lie at least 9.0 Å away. The electron leaves the cell, whose charge a uniform background cancels.

The charge's images are screened by the electrons' permittivity, which r²SCAN gives, for independent particles and at zero frequency, as:

```
  frequency dependent      REAL DIELECTRIC FUNCTION (independent particle, no local field effects) density-density
     E(ev)        X           Y           Z          XY          YZ          ZX
  --------------------------------------------------------------------------------------------------------------
    0.000000    1.752064    1.766216    1.750410    0.000000    0.000000    0.000000
```

With it, Ewald's sum for a point charge in this supercell gives 1.458 eV, which the images have taken off the hole's energy and is added back.

A hole in B1's 1s shell, on a 3×3×3 mesh. The settings with the hole are below, and then the last cycles without it and with it.

```
ENCUT = 450
LREAL = Auto
NBANDS = 136
ISMEAR = 0
SIGMA = 0.03
METAGGA = R2SCAN
ICORELEVEL = 2
CLNT = 1
CLN = 1
CLL = 0
CLZ = 1
NELECT = 256.0

       N       E                     dE             d eps       ncg     rms          rms(c)
DAV:   6    -0.338516836131E+03    0.24300E-03   -0.81544E-04  2304   0.843E-02    0.420E-02
DAV:   7    -0.338516790497E+03    0.45634E-04   -0.15378E-04  1368   0.449E-02
   1 F= -.33851679E+03 E0= -.33851679E+03  d E =-.709898E-16
the core state eigenenergies are
   1-  1s   -182.2640

       N       E                     dE             d eps       ncg     rms          rms(c)
DAV:  11    -0.354763089720E+03    0.39187E-03   -0.78491E-04  1952   0.121E-01    0.278E-02
DAV:  12    -0.354763132110E+03   -0.42391E-04   -0.22204E-04  1600   0.452E-02
   1 F= -.35476313E+03 E0= -.35476313E+03  d E =-.754323E-32
```

VASP's list of core levels for the supercell without the hole has it at -182.2640 eV. So the hole adds (-354.763) − (-338.517) + (-182.264) + 1.458 = -197.052 eV to the level's depth.

A hole in F1's 1s shell, on a 3×3×3 mesh. The settings with the hole are below, and then the last cycles without it and with it.

```
ENCUT = 450
LREAL = Auto
NBANDS = 136
ISMEAR = 0
SIGMA = 0.03
METAGGA = R2SCAN
ICORELEVEL = 2
CLNT = 2
CLN = 1
CLL = 0
CLZ = 1
NELECT = 256.0

       N       E                     dE             d eps       ncg     rms          rms(c)
DAV:   6    -0.338558320227E+03    0.28472E-03   -0.58905E-04  2584   0.822E-02    0.444E-02
DAV:   7    -0.338558289978E+03    0.30249E-04   -0.11002E-04  1600   0.548E-02
   1 F= -.33855829E+03 E0= -.33855829E+03  d E =-.434225E-16
the core state eigenenergies are
   9-  1s   -669.9895

       N       E                     dE             d eps       ncg     rms          rms(c)
DAV:  12    -0.513444942933E+03    0.65407E-04   -0.31944E-04  2528   0.842E-02    0.174E-02
DAV:  13    -0.513444924828E+03    0.18105E-04   -0.10308E-04  1832   0.554E-02
   1 F= -.51344492E+03 E0= -.51344492E+03  d E =-.105370E-29
```

VASP's list of core levels for the supercell without the hole has it at -669.9895 eV. So the hole adds (-513.445) − (-338.558) + (-669.990) + 1.458 = -843.418 eV to the level's depth.

A hole in Na1's 1s shell, on a 3×3×3 mesh. The settings with the hole are below, and then the last cycles without it and with it.

```
ENCUT = 450
LREAL = Auto
NBANDS = 139
ISMEAR = 0
SIGMA = 0.03
NELECT = 262.0
METAGGA = R2SCAN
ICORELEVEL = 2
CLNT = 3
CLN = 1
CLL = 0
CLZ = 1

       N       E                     dE             d eps       ncg     rms          rms(c)
DAV:   7    -0.338458382497E+03    0.70893E-04   -0.18419E-04  1996   0.506E-02    0.972E-03
DAV:   8    -0.338458403834E+03   -0.21337E-04   -0.12589E-05  1240   0.153E-02
   1 F= -.33845840E+03 E0= -.33845840E+03  d E =-.708889E-19
the core state eigenenergies are
  41-  1s  -1045.5058  2s    -54.6872

       N       E                     dE             d eps       ncg     rms          rms(c)
DAV:   9    -0.521185819644E+03    0.10182E-03   -0.39845E-03  2400   0.232E-01    0.623E-02
DAV:  10    -0.521185841468E+03   -0.21824E-04   -0.12514E-04  1704   0.517E-02
   1 F= -.52118584E+03 E0= -.52118584E+03  d E =-.178664E-15
```

VASP's list of core levels for the supercell without the hole has it at -1045.5058 eV. So the hole adds (-521.186) − (-338.458) + (-1045.506) + 1.458 = -1226.775 eV to the level's depth.

| Site | Depth (eV) | Hole taken from | What it adds (eV) | Sum (eV) |
| --- | --- | --- | --- | --- |
| B1 | 178.853 | B1 | -197.052 | -18.199 |
| F1 | 666.402 | F1 | -843.418 | -177.016 |
| F2 | 666.417 | F1 | -843.418 | -177.002 |
| Na1 | 1042.206 | Na1 | -1226.775 | -184.570 |

### SbF3, a competing phase

Within 0.02 Å its space group is Ama2, and its cell of 8 atoms has these vectors in Å, which fix x, y and z: a₁ = (0.0000, 3.6491, 2.3654); a₂ = (0.0000, -3.6491, 2.3654); a₃ = (7.1926, 0.0000, 0.0000). Each atom's number in VASP's tables for this cell (a supercell has its own), its site and its fractional coordinates are:

```
  1 F1    0.60574 0.68271 0.75000
  2 F1    0.68271 0.60574 0.25000
  3 F2    0.42541 0.01417 0.07090
  4 F2    0.01417 0.42541 0.92910
  5 F2    0.42541 0.01417 0.42910
  6 F2    0.01417 0.42541 0.57090
  7 Sb1   0.21060 0.79978 0.75000
  8 Sb1   0.79978 0.21060 0.25000
```

(This table is printed above, under “Field gradients at the nuclei of NaB4SbF16, polymorph S81”.)

The ground state in r²SCAN, on a 6×6×3 mesh, where the highest filled level is at 0.4376 and the lowest empty one at 5.5293 eV. Its core levels, by atom, are:

```
       N       E                     dE             d eps       ncg     rms          rms(c)
DAV:  10    -0.898920281917E+02   -0.25262E-06   -0.87503E-07  1456   0.313E-02
   1 F= -.89892028E+02 E0= -.89892028E+02  d E =-.469035E-28

the core state eigenenergies are
   1-  1s   -667.8847
   2-  1s   -667.8847
   3-  1s   -667.7301
   4-  1s   -667.7301
   5-  1s   -667.7301
   6-  1s   -667.7301
   7-  1s -30413.6142  2s  -4648.9807  2p  -4179.3062  3s   -917.8837  3p   -763.5729
       3d   -528.2205  4s   -150.9316  4p   -103.1820
   8-  1s -30413.6142  2s  -4648.9807  2p  -4179.3062  3s   -917.8837  3p   -763.5729
       3d   -528.2205  4s   -150.9316  4p   -103.1820
```

The ground state in LAK, on a 6×6×3 mesh, where the highest filled level is at 0.6285 and the lowest empty one at 5.7451 eV. Its core levels, by atom, are:

```
       N       E                     dE             d eps       ncg     rms          rms(c)
DAV:   9     0.284977513134E+02    0.71731E-06   -0.12355E-06  1480   0.366E-02
   1 F= 0.28497751E+02 E0= 0.28497751E+02  d E =-.276535E-18

the core state eigenenergies are
   1-  1s   -668.7434
   2-  1s   -668.7434
   3-  1s   -668.5879
   4-  1s   -668.5879
   5-  1s   -668.5879
   6-  1s   -668.5879
   7-  1s -30436.3167  2s  -4661.4794  2p  -4192.9333  3s   -922.6829  3p   -768.4939
       3d   -533.6817  4s   -153.0866  4p   -105.2360
   8-  1s -30436.3167  2s  -4661.4794  2p  -4192.9333  3s   -922.6829  3p   -768.4939
       3d   -533.6817  4s   -153.0866  4p   -105.2360
```

A level's depth is the highest filled level less its own energy:

| Site | Shell | Depth in r²SCAN (eV) | Depth in LAK (eV) |
| --- | --- | --- | --- |
| F1 | 1s | 668.322 | 669.372 |
| F2 | 1s | 668.168 | 669.216 |
| Sb1 | 3d | 528.658 | 534.310 |

Its holes are made in a supercell of 32 atoms, in which a hole's images lie at least 8.6 Å away. The electron leaves the cell, whose charge a uniform background cancels.

The charge's images are screened by the electrons' permittivity, which r²SCAN gives, for independent particles and at zero frequency, as:

```
  frequency dependent      REAL DIELECTRIC FUNCTION (independent particle, no local field effects) density-density
     E(ev)        X           Y           Z
  ------------------------------------------------
    0.000000    3.126537    2.865973    2.950478
```

Only the diagonal is shown and used.

With it, Ewald's sum for a point charge in this supercell gives 0.881 eV, which the images have taken off the hole's energy and is added back.

A hole in F1's 1s shell, on a 3×3×3 mesh. The settings with the hole are below, and then the last cycles without it and with it.

```
ENCUT = 450
LREAL = Auto
NBANDS = 112
ISMEAR = 0
SIGMA = 0.03
METAGGA = R2SCAN
ICORELEVEL = 2
CLNT = 1
CLN = 1
CLL = 0
CLZ = 1
NELECT = 208.0

       N       E                     dE             d eps       ncg     rms          rms(c)
DAV:   6    -0.360002645050E+03    0.94735E-04   -0.49340E-04  2376   0.936E-02    0.388E-02
DAV:   7    -0.360002665943E+03   -0.20893E-04   -0.11516E-04  1632   0.428E-02
   1 F= -.36000267E+03 E0= -.36000267E+03  d E =-.626980E-15
the core state eigenenergies are
   1-  1s   -667.6576

       N       E                     dE             d eps       ncg     rms          rms(c)
DAV:  12    -0.538626528813E+03   -0.46027E-04   -0.74030E-04  2424   0.148E-01    0.454E-02
DAV:  13    -0.538626505548E+03    0.23265E-04   -0.13886E-04  2056   0.601E-02
   1 F= -.53862651E+03 E0= -.53862651E+03  d E =-.114349E-27
```

VASP's list of core levels for the supercell without the hole has it at -667.6576 eV. So the hole adds (-538.627) − (-360.003) + (-667.658) + 0.881 = -845.400 eV to the level's depth.

A hole in F2's 1s shell, on a 3×3×3 mesh. The settings with the hole are below, and then the last cycles without it and with it.

```
ENCUT = 450
LREAL = Auto
NBANDS = 112
ISMEAR = 0
SIGMA = 0.03
METAGGA = R2SCAN
ICORELEVEL = 2
CLNT = 1
CLN = 1
CLL = 0
CLZ = 1
NELECT = 208.0

       N       E                     dE             d eps       ncg     rms          rms(c)
DAV:   6    -0.359999554330E+03    0.10069E-03   -0.54973E-04  3296   0.909E-02    0.379E-02
DAV:   7    -0.359999565573E+03   -0.11244E-04   -0.13549E-04  2392   0.593E-02
   1 F= -.35999957E+03 E0= -.35999957E+03  d E =-.586881E-15
the core state eigenenergies are
   1-  1s   -667.5148

       N       E                     dE             d eps       ncg     rms          rms(c)
DAV:  12    -0.538745509479E+03    0.40624E-04   -0.72170E-04  3320   0.166E-01    0.345E-02
DAV:  13    -0.538745516690E+03   -0.72103E-05   -0.21302E-04  2992   0.757E-02
   1 F= -.53874552E+03 E0= -.53874552E+03  d E =-.989473E-18
```

VASP's list of core levels for the supercell without the hole has it at -667.5148 eV. So the hole adds (-538.746) − (-360.000) + (-667.515) + 0.881 = -845.380 eV to the level's depth.

A hole in Sb1's 3d shell, on a 3×3×3 mesh. The settings with the hole are below, and then the last cycles without it and with it.

```
ENCUT = 450
LREAL = Auto
NBANDS = 117
ISMEAR = 0
SIGMA = 0.03
NELECT = 218.0
METAGGA = R2SCAN
ICORELEVEL = 2
CLNT = 2
CLN = 3
CLL = 2
CLZ = 1

       N       E                     dE             d eps       ncg     rms          rms(c)
DAV:   6    -0.359931081827E+03    0.14566E-03   -0.63240E-04  3297   0.126E-01    0.381E-02
DAV:   7    -0.359931081714E+03    0.11325E-06   -0.15924E-04  2007   0.606E-02
   1 F= -.35993108E+03 E0= -.35993108E+03  d E =-.137242E-24
the core state eigenenergies are
  25-  1s -30413.2473  2s  -4648.6147  2p  -4178.9401  3s   -917.5192  3p   -763.2084
       3d   -527.8558  4s   -150.5697  4p   -102.8205

       N       E                     dE             d eps       ncg     rms          rms(c)
DAV:  10    -0.638521489629E+03    0.43730E-04   -0.22520E-04  2848   0.755E-02    0.696E-02
DAV:  11    -0.638521469212E+03    0.20417E-04   -0.11057E-04  2057   0.111E-01
   1 F= -.63852147E+03 E0= -.63852147E+03  d E =-.179975E-19
```

VASP's list of core levels for the supercell without the hole has it at -527.8558 eV. So the hole adds (-638.521) − (-359.931) + (-527.856) + 0.881 = -805.565 eV to the level's depth.

| Site | Depth (eV) | Hole taken from | What it adds (eV) | Sum (eV) |
| --- | --- | --- | --- | --- |
| F1 | 668.322 | F1 | -845.400 | -177.078 |
| F2 | 668.168 | F2 | -845.380 | -177.212 |
| Sb1 | 528.658 | Sb1 | -805.565 | -276.907 |

### Shifts

The mean of B's sums in BF3, weighted by atoms, is -18.029 eV. So B1's line lies at -17.581 − (-18.029) = +0.45 eV from it. The column without the hole is the same difference of the depths alone, and the error bar is how much that changes in LAK.

| Element | Reference | Mean of its sums (eV) |
| --- | --- | --- |
| B | BF3 | -18.029 |
| F | BF3 | -176.702 |
| Na | NaBF4 | -184.570 |
| Sb | SbF3 | -276.907 |

| Line | Phase | Site | Atoms | Reference | Shift (eV) | That shell's level, without the hole (eV) | Own hole |
| --- | --- | --- | --- | --- | --- | --- | --- |
| B 1s | S81 | B1 | 2 | BF3 | +0.45 ± 0.16 | +1.09 | no |
| B 1s | S81 | B2 | 2 | BF3 | -0.03 ± 0.18 | +0.61 | no |
| B 1s | S81 | B3 | 2 | BF3 | +0.65 ± 0.20 | +1.34 | yes |
| B 1s | S81 | B4 | 2 | BF3 | +0.41 ± 0.20 | +1.06 | yes |
| B 1s | BF3 | B1 | 4 | BF3 | +0.02 ± <0.01 | +0.02 | no |
| B 1s | BF3 | B2 | 4 | BF3 | -0.02 ± <0.01 | -0.02 | yes |
| B 1s | NaBF4 | B1 | 2 | BF3 | -0.17 ± 0.12 | +0.09 | yes |
| F 1s | S81 | F1 | 2 | BF3 | -0.34 ± 0.11 | +0.16 | yes |
| F 1s | S81 | F2 | 2 | BF3 | -0.29 ± 0.09 | -0.03 | yes |
| F 1s | S81 | F3 | 2 | BF3 | +0.42 ± 0.06 | +1.19 | yes |
| F 1s | S81 | F4 | 2 | BF3 | +0.24 ± 0.11 | +0.67 | yes |
| F 1s | S81 | F5 | 2 | BF3 | +0.80 ± 0.06 | +1.43 | yes |
| F 1s | S81 | F6 | 2 | BF3 | +0.27 ± 0.11 | +0.46 | no |
| F 1s | S81 | F7 | 2 | BF3 | +0.34 ± 0.10 | +0.53 | yes |
| F 1s | S81 | F8 | 2 | BF3 | -0.98 ± <0.01 | +0.37 | yes |
| F 1s | S81 | F9 | 2 | BF3 | +0.11 ± 0.09 | +0.30 | no |
| F 1s | S81 | F10 | 2 | BF3 | -0.24 ± 0.10 | +0.02 | no |
| F 1s | S81 | F11 | 2 | BF3 | -0.12 ± 0.01 | +1.17 | yes |
| F 1s | S81 | F12 | 2 | BF3 | +0.45 ± 0.06 | +0.88 | no |
| F 1s | S81 | F13 | 2 | BF3 | -0.12 ± 0.06 | +1.17 | no |
| F 1s | S81 | F14 | 2 | BF3 | +0.26 ± 0.11 | +0.45 | no |
| F 1s | S81 | F15 | 2 | BF3 | +0.34 ± 0.05 | +0.77 | no |
| F 1s | S81 | F16 | 2 | BF3 | +0.28 ± 0.10 | +0.48 | no |
| F 1s | BF3 | F1 | 4 | BF3 | +0.10 ± <0.01 | +0.12 | yes |
| F 1s | BF3 | F2 | 4 | BF3 | -0.09 ± 0.01 | -0.14 | no |
| F 1s | BF3 | F3 | 4 | BF3 | +0.06 ± 0.01 | +0.08 | no |
| F 1s | BF3 | F4 | 4 | BF3 | +0.03 ± <0.01 | +0.05 | no |
| F 1s | BF3 | F5 | 4 | BF3 | -0.11 ± 0.01 | -0.15 | yes |
| F 1s | BF3 | F6 | 4 | BF3 | +0.01 ± <0.01 | +0.03 | no |
| F 1s | NaBF4 | F1 | 4 | BF3 | -0.31 ± <0.01 | -0.24 | yes |
| F 1s | NaBF4 | F2 | 4 | BF3 | -0.30 ± 0.01 | -0.23 | no |
| F 1s | SbF3 | F1 | 2 | BF3 | -0.38 ± 0.05 | +1.68 | yes |
| F 1s | SbF3 | F2 | 4 | BF3 | -0.51 ± 0.04 | +1.52 | yes |
| Na 1s | S81 | Na1 | 2 | NaBF4 | +0.26 ± 0.06 | +0.37 | yes |
| Sb 3d | S81 | Sb1 | 2 | SbF3 | +0.03 ± 0.03 | -0.49 | yes |

The spacing of two elements' lines needs no valence top, and no correction for images while both holes stay compact, so its change from a competing phase is the surer mark. Its error bar is how much the same change, taken from the depths alone, differs in LAK.

| Lines | Phase | Competing phase | Difference of the mean sums (eV) | The same in the competing phase (eV) | Change (eV) |
| --- | --- | --- | --- | --- | --- |
| F 1s − B 1s | S81 | BF3 | -158.956 | -158.673 | -0.28 ± 0.11 |
| F 1s − B 1s | S81 | NaBF4 | -158.956 | -158.810 | -0.15 ± 0.01 |
| Na 1s − B 1s | S81 | NaBF4 | -166.656 | -166.370 | -0.29 ± 0.01 |
| Na 1s − F 1s | S81 | NaBF4 | -7.700 | -7.561 | -0.14 ± 0.02 |
| Sb 3d − F 1s | S81 | SbF3 | -100.263 | -99.740 | -0.52 ± 0.06 |

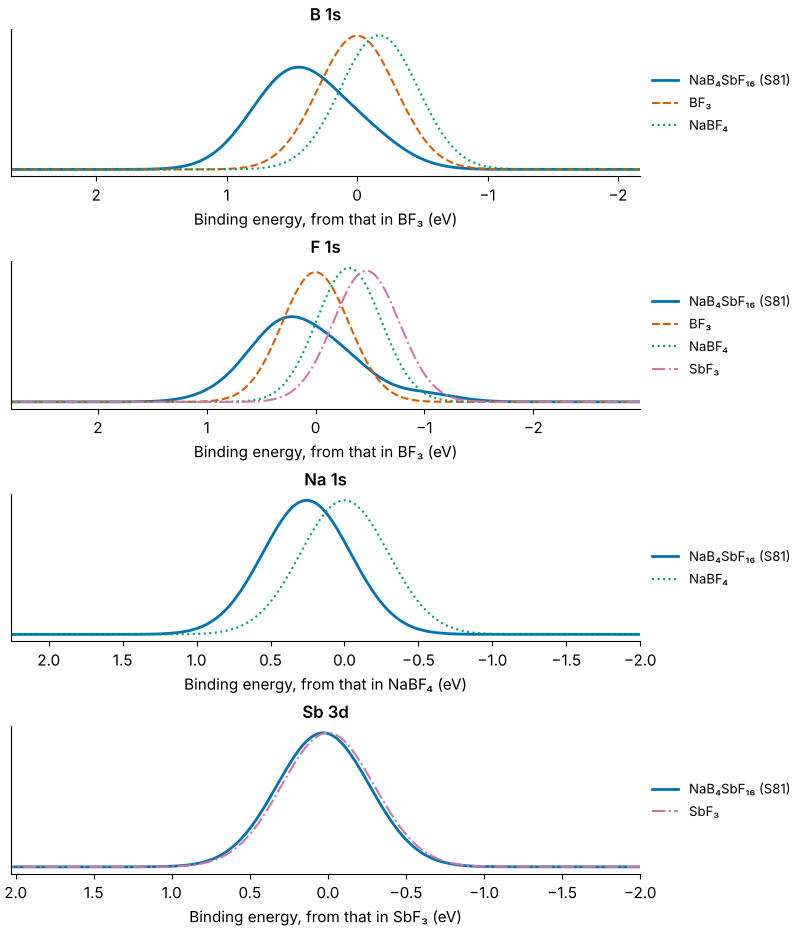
The core-level photoemission lines of NaB4SbF16 (S81) and of its competing phases, with a core hole, in r²SCAN. Each crystal's energies are counted from its own valence top, or Fermi level if it has no gap, so unless both are metals, an offset between two crystals' lines includes the difference between those zeros. Each panel's zero is the mean line of the phase that its axis names. Lines are drawn 0.7 eV wide, without spin–orbit partners or satellites.

Each is the whole time from the start to the converged result. Like runs can differ several times over from one machine to another.

```
```

Further known sources of error: a numerical error that none of the above covers.

## Valence photoemission of NaB4SbF16, polymorph S81

An X-ray ejects a valence electron from close to a nucleus, where its orbital is much as in the free atom. So the spectrum is the density of filled states, with each element's s, p, d and f parts weighted by that atomic shell's cross-section: I(E) = Σ (σ/s) × D(E), with s the share that is explained below. The weights fall at different rates as the photons harden, so two photon energies tell the orbitals apart.

The states are from r²SCAN, at a cutoff of 500 eV, on the structure that r²SCAN+rVV10 relaxed, and are repeated in LAK, a meta-GGA of another design, for an error bar. Their energies are Kohn–Sham levels, which put localised bands at too small a binding energy. Spin–orbit splitting, satellites, lifetimes and the angle of emission are left out. Spectra are broadened to 0.6 eV at half height.

A cross-section is for a whole electron, while D(E) counts only the part of each state that lies inside the atoms' spheres. So each cross-section is divided by the share of the free atom's orbital that lies inside the same sphere. That is rough where the share is small, as for a cation's empty outer shells.

Nothing bound by more than 34 eV is shown.

Polymorph S81 has the space group P-1 and 44 atoms in its cell.

For reference, BF3, NaBF4 and SbF3 are relaxed in the same way and put through the same calculation. They made up the lowest mixture of competing phases at 0 K in the learned potential of the structure search. DFT may favour another mixture, so a sample that split could hold other phases, with other spectra.

The cross-sections are calculated for free atoms in their ground configurations, in the Hartree–Fock–Slater model, without relativity. For each electron of a shell l they are σ = (4π²αω/3)[l R(l − 1)² + (l + 1) R(l + 1)²]/(2l + 1), with R the radial dipole integral to the continuum. Each orbital is given the cross-section of the element's outermost shell of that kind. Where the filled s or p shell beneath is in the valence too, states within 6 eV of that deep band's peak are given the deep shell's cross-section instead. A d or f part with no such shell in the valence is mostly the neighbours' tails, and gets no weight.

| Shell | Level in the free atom (eV) | Barns per electron at 1.5 keV | Barns per electron at 6 keV | Radius set for the sphere (Å) | Share inside it |
| --- | --- | --- | --- | --- | --- |
| B 2s | -12.6 | 146 | 2.13 | 0.85 | 0.422 |
| B 2p | -6.7 | 2.68 | 0.00998 | 0.85 | 0.358 |
| F 2s | -35.9 | 1400 | 29.8 | 0.85 | 0.908 |
| F 2p | -17.0 | 126 | 0.679 | 0.85 | 0.846 |
| Na 3p | -3.0 | 5.25 | 0.0344 | 1.45 | 0.0663 |
| Na 2p | -36.3 | 423 | 2.74 | 1.45 | 0.999 |
| Sb 5s | -14.9 | 737 | 50.7 | 1.39 | 0.737 |
| Sb 5p | -7.3 | 516 | 23.3 | 1.39 | 0.503 |
| Sb 4d | -43.0 | 4230 | 58.2 | 1.39 | 0.998 |
| Na 3s | -5.1 | 85.5 | 2.13 | 1.45 | 0.228 |

### NaB4SbF16, polymorph S81

In r²SCAN, on a 4×4×3 mesh, the highest filled level is at -2.2794 eV. The settings and the last cycles are below, and then, as a sample of VASP's projections, those of the highest filled band at the first k-point. The atoms are 8 B, 32 F, 2 Na, 2 Sb, in that order.

```
ENCUT = 500
ISMEAR = 0
SIGMA = 0.03
METAGGA = R2SCAN
LORBIT = 1
RWIGS = 0.85 0.85 1.45 1.39

       N       E                     dE             d eps       ncg     rms          rms(c)
DAV:   7    -0.346157125946E+03    0.10593E-03   -0.88876E-05  8816   0.788E-02    0.143E-02
DAV:   8    -0.346157090434E+03    0.35511E-04   -0.20353E-05  7672   0.898E-02
   1 F= -.34615709E+03 E0= -.34615709E+03  d E =-.318229E-16

band   146 # energy   -2.31281339 # occ.  2.00000000
ion      s     py     pz     px    dxy    dyz    dz2    dxz  x2-y2  fy3x2   fxyz   fyz2    fz3   fxz2   fzx2    fx3    tot
    1  0.000  0.000  0.000  0.000  0.000  0.000  0.000  0.000  0.000  0.000  0.000  0.000  0.000  0.000  0.000  0.000  0.001
    2  0.000  0.000  0.000  0.000  0.000  0.000  0.000  0.000  0.000  0.000  0.000  0.000  0.000  0.000  0.000  0.000  0.001
    3  0.000  0.000  0.000  0.000  0.000  0.000  0.000  0.000  0.000  0.000  0.000  0.000  0.000  0.000  0.000  0.000  0.001
    4  0.000  0.000  0.000  0.000  0.000  0.000  0.000  0.000  0.000  0.000  0.000  0.000  0.000  0.000  0.000  0.000  0.001
    5  0.000  0.000  0.000  0.000  0.000  0.000  0.000  0.000  0.000  0.000  0.000  0.000  0.000  0.000  0.000  0.000  0.001
    6  0.000  0.000  0.000  0.000  0.000  0.000  0.000  0.000  0.000  0.000  0.000  0.000  0.000  0.000  0.000  0.000  0.001
    7  0.000  0.000  0.000  0.000  0.000  0.000  0.000  0.000  0.000  0.000  0.000  0.000  0.000  0.000  0.000  0.000  0.001
    8  0.000  0.000  0.000  0.000  0.000  0.000  0.000  0.000  0.000  0.000  0.000  0.000  0.000  0.000  0.000  0.000  0.002
    9  0.000  0.000  0.012  0.008  0.000  0.000  0.000  0.000  0.000  0.000  0.000  0.000  0.000  0.000  0.000  0.000  0.021
   10  0.000  0.000  0.004  0.002  0.000  0.000  0.000  0.000  0.000  0.000  0.000  0.000  0.000  0.000  0.000  0.000  0.007
   11  0.000  0.000  0.013  0.010  0.000  0.000  0.000  0.000  0.000  0.000  0.000  0.000  0.000  0.000  0.000  0.000  0.023
   12  0.000  0.001  0.012  0.001  0.000  0.000  0.000  0.000  0.000  0.000  0.000  0.000  0.000  0.000  0.000  0.000  0.014
   13  0.000  0.000  0.004  0.020  0.000  0.000  0.000  0.000  0.000  0.000  0.000  0.000  0.000  0.000  0.000  0.000  0.025
   14  0.000  0.005  0.000  0.000  0.000  0.000  0.000  0.000  0.000  0.000  0.000  0.000  0.000  0.000  0.000  0.000  0.006
   15  0.000  0.002  0.000  0.001  0.000  0.000  0.000  0.000  0.000  0.000  0.000  0.000  0.000  0.000  0.000  0.000  0.003
   16  0.000  0.001  0.000  0.000  0.000  0.000  0.000  0.000  0.000  0.000  0.000  0.000  0.000  0.000  0.000  0.000  0.001
   17  0.000  0.031  0.000  0.006  0.000  0.000  0.000  0.000  0.000  0.000  0.000  0.000  0.000  0.000  0.000  0.000  0.038
   18  0.000  0.000  0.004  0.001  0.000  0.000  0.000  0.000  0.000  0.000  0.000  0.000  0.000  0.000  0.000  0.000  0.006
   19  0.000  0.003  0.003  0.001  0.000  0.000  0.000  0.000  0.000  0.000  0.000  0.000  0.000  0.000  0.000  0.000  0.008
   20  0.000  0.000  0.000  0.000  0.000  0.000  0.000  0.000  0.000  0.000  0.000  0.000  0.000  0.000  0.000  0.000  0.000
   21  0.000  0.021  0.006  0.008  0.000  0.000  0.000  0.000  0.000  0.000  0.000  0.000  0.000  0.000  0.000  0.000  0.034
   22  0.000  0.000  0.000  0.027  0.000  0.000  0.000  0.000  0.000  0.000  0.000  0.000  0.000  0.000  0.000  0.000  0.028
   23  0.000  0.009  0.006  0.000  0.000  0.000  0.000  0.000  0.000  0.000  0.000  0.000  0.000  0.000  0.000  0.000  0.015
   24  0.000  0.000  0.004  0.016  0.000  0.000  0.000  0.000  0.000  0.000  0.000  0.000  0.000  0.000  0.000  0.000  0.020
   25  0.000  0.000  0.005  0.000  0.000  0.000  0.000  0.000  0.000  0.000  0.000  0.000  0.000  0.000  0.000  0.000  0.006
   26  0.000  0.000  0.022  0.015  0.000  0.000  0.000  0.000  0.000  0.000  0.000  0.000  0.000  0.000  0.000  0.000  0.038
   27  0.000  0.000  0.006  0.000  0.000  0.000  0.000  0.000  0.000  0.000  0.000  0.000  0.000  0.000  0.000  0.000  0.007
   28  0.000  0.001  0.000  0.000  0.000  0.000  0.000  0.000  0.000  0.000  0.000  0.000  0.000  0.000  0.000  0.000  0.001
   29  0.000  0.000  0.001  0.000  0.000  0.000  0.000  0.000  0.000  0.000  0.000  0.000  0.000  0.000  0.000  0.000  0.002
   30  0.000  0.004  0.001  0.000  0.000  0.000  0.000  0.000  0.000  0.000  0.000  0.000  0.000  0.000  0.000  0.000  0.006
   31  0.000  0.000  0.000  0.021  0.000  0.000  0.000  0.000  0.000  0.000  0.000  0.000  0.000  0.000  0.000  0.000  0.021
   32  0.000  0.003  0.014  0.001  0.000  0.000  0.000  0.000  0.000  0.000  0.000  0.000  0.000  0.000  0.000  0.000  0.018
   33  0.000  0.039  0.000  0.008  0.000  0.000  0.000  0.000  0.000  0.000  0.000  0.000  0.000  0.000  0.000  0.000  0.047
   34  0.000  0.000  0.018  0.011  0.000  0.000  0.000  0.000  0.000  0.000  0.000  0.000  0.000  0.000  0.000  0.000  0.029
   35  0.000  0.029  0.006  0.009  0.000  0.000  0.000  0.000  0.000  0.000  0.000  0.000  0.000  0.000  0.000  0.000  0.044
   36  0.001  0.011  0.008  0.000  0.000  0.000  0.000  0.000  0.000  0.000  0.000  0.000  0.000  0.000  0.000  0.000  0.019
   37  0.000  0.002  0.003  0.001  0.000  0.000  0.000  0.000  0.000  0.000  0.000  0.000  0.000  0.000  0.000  0.000  0.007
   38  0.000  0.002  0.000  0.001  0.000  0.000  0.000  0.000  0.000  0.000  0.000  0.000  0.000  0.000  0.000  0.000  0.003
   39  0.000  0.000  0.000  0.000  0.000  0.000  0.000  0.000  0.000  0.000  0.000  0.000  0.000  0.000  0.000  0.000  0.000
   40  0.000  0.000  0.002  0.000  0.000  0.000  0.000  0.000  0.000  0.000  0.000  0.000  0.000  0.000  0.000  0.000  0.002
   41  0.000  0.000  0.000  0.000  0.000  0.000  0.000  0.000  0.000  0.000  0.000  0.000  0.000  0.000  0.000  0.000  0.001
   42  0.000  0.000  0.000  0.000  0.000  0.000  0.000  0.000  0.000  0.000  0.000  0.000  0.000  0.000  0.000  0.000  0.001
   43  0.128  0.042  0.001  0.005  0.000  0.000  0.000  0.000  0.000  0.001  0.000  0.000  0.000  0.000  0.000  0.000  0.177
   44  0.100  0.033  0.000  0.004  0.000  0.000  0.000  0.000  0.000  0.001  0.000  0.000  0.000  0.000  0.000  0.000  0.140
tot    0.233  0.244  0.160  0.179  0.003  0.001  0.001  0.001  0.001  0.001  0.001  0.000  0.000  0.000  0.000  0.000  0.826
```

In LAK, on a 4×4×3 mesh, the highest filled level is at -2.1948 eV. The settings and the last cycles are below, and then, as a sample of VASP's projections, those of the highest filled band at the first k-point. The atoms are 8 B, 32 F, 2 Na, 2 Sb, in that order.

```
ENCUT = 500
ISMEAR = 0
SIGMA = 0.03
METAGGA = LAK
LORBIT = 1
RWIGS = 0.85 0.85 1.45 1.39

       N       E                     dE             d eps       ncg     rms          rms(c)
DAV:   9    -0.175489792711E+03   -0.48981E-04   -0.37006E-05  7680   0.936E-02    0.443E-03
DAV:  10    -0.175489798409E+03   -0.56983E-05   -0.27975E-05  7512   0.112E-01
   1 F= -.17548980E+03 E0= -.17548980E+03  d E =-.645966E-17

band   146 # energy   -2.22444226 # occ.  2.00000000
ion      s     py     pz     px    dxy    dyz    dz2    dxz  x2-y2  fy3x2   fxyz   fyz2    fz3   fxz2   fzx2    fx3    tot
    1  0.000  0.000  0.000  0.000  0.000  0.000  0.000  0.000  0.000  0.000  0.000  0.000  0.000  0.000  0.000  0.000  0.001
    2  0.000  0.000  0.000  0.000  0.000  0.000  0.000  0.000  0.000  0.000  0.000  0.000  0.000  0.000  0.000  0.000  0.001
    3  0.000  0.000  0.000  0.000  0.000  0.000  0.000  0.000  0.000  0.000  0.000  0.000  0.000  0.000  0.000  0.000  0.001
    4  0.000  0.000  0.000  0.000  0.000  0.000  0.000  0.000  0.000  0.000  0.000  0.000  0.000  0.000  0.000  0.000  0.001
    5  0.000  0.000  0.000  0.000  0.000  0.000  0.000  0.000  0.000  0.000  0.000  0.000  0.000  0.000  0.000  0.000  0.001
    6  0.000  0.000  0.000  0.000  0.000  0.000  0.000  0.000  0.000  0.000  0.000  0.000  0.000  0.000  0.000  0.000  0.002
    7  0.000  0.000  0.000  0.000  0.000  0.000  0.000  0.000  0.000  0.000  0.000  0.000  0.000  0.000  0.000  0.000  0.001
    8  0.000  0.000  0.000  0.000  0.000  0.000  0.000  0.000  0.000  0.000  0.000  0.000  0.000  0.000  0.000  0.000  0.002
    9  0.000  0.000  0.011  0.008  0.000  0.000  0.000  0.000  0.000  0.000  0.000  0.000  0.000  0.000  0.000  0.000  0.019
   10  0.000  0.000  0.004  0.002  0.000  0.000  0.000  0.000  0.000  0.000  0.000  0.000  0.000  0.000  0.000  0.000  0.006
   11  0.000  0.000  0.012  0.009  0.000  0.000  0.000  0.000  0.000  0.000  0.000  0.000  0.000  0.000  0.000  0.000  0.021
   12  0.000  0.002  0.012  0.001  0.000  0.000  0.000  0.000  0.000  0.000  0.000  0.000  0.000  0.000  0.000  0.000  0.014
   13  0.000  0.000  0.004  0.018  0.000  0.000  0.000  0.000  0.000  0.000  0.000  0.000  0.000  0.000  0.000  0.000  0.022
   14  0.000  0.004  0.000  0.000  0.000  0.000  0.000  0.000  0.000  0.000  0.000  0.000  0.000  0.000  0.000  0.000  0.005
   15  0.000  0.002  0.000  0.000  0.000  0.000  0.000  0.000  0.000  0.000  0.000  0.000  0.000  0.000  0.000  0.000  0.002
   16  0.000  0.001  0.000  0.000  0.000  0.000  0.000  0.000  0.000  0.000  0.000  0.000  0.000  0.000  0.000  0.000  0.001
   17  0.000  0.032  0.000  0.007  0.000  0.000  0.000  0.000  0.000  0.000  0.000  0.000  0.000  0.000  0.000  0.000  0.039
   18  0.000  0.000  0.004  0.001  0.000  0.000  0.000  0.000  0.000  0.000  0.000  0.000  0.000  0.000  0.000  0.000  0.006
   19  0.000  0.002  0.003  0.001  0.000  0.000  0.000  0.000  0.000  0.000  0.000  0.000  0.000  0.000  0.000  0.000  0.007
   20  0.000  0.000  0.000  0.000  0.000  0.000  0.000  0.000  0.000  0.000  0.000  0.000  0.000  0.000  0.000  0.000  0.000
   21  0.000  0.022  0.005  0.007  0.000  0.000  0.000  0.000  0.000  0.000  0.000  0.000  0.000  0.000  0.000  0.000  0.035
   22  0.000  0.000  0.000  0.025  0.000  0.000  0.000  0.000  0.000  0.000  0.000  0.000  0.000  0.000  0.000  0.000  0.026
   23  0.000  0.008  0.006  0.000  0.000  0.000  0.000  0.000  0.000  0.000  0.000  0.000  0.000  0.000  0.000  0.000  0.015
   24  0.000  0.000  0.003  0.015  0.000  0.000  0.000  0.000  0.000  0.000  0.000  0.000  0.000  0.000  0.000  0.000  0.019
   25  0.000  0.000  0.005  0.000  0.000  0.000  0.000  0.000  0.000  0.000  0.000  0.000  0.000  0.000  0.000  0.000  0.006
   26  0.000  0.000  0.022  0.014  0.000  0.000  0.000  0.000  0.000  0.000  0.000  0.000  0.000  0.000  0.000  0.000  0.036
   27  0.000  0.000  0.006  0.000  0.000  0.000  0.000  0.000  0.000  0.000  0.000  0.000  0.000  0.000  0.000  0.000  0.006
   28  0.000  0.001  0.000  0.000  0.000  0.000  0.000  0.000  0.000  0.000  0.000  0.000  0.000  0.000  0.000  0.000  0.001
   29  0.000  0.000  0.001  0.001  0.000  0.000  0.000  0.000  0.000  0.000  0.000  0.000  0.000  0.000  0.000  0.000  0.002
   30  0.000  0.004  0.001  0.000  0.000  0.000  0.000  0.000  0.000  0.000  0.000  0.000  0.000  0.000  0.000  0.000  0.005
   31  0.000  0.000  0.000  0.020  0.000  0.000  0.000  0.000  0.000  0.000  0.000  0.000  0.000  0.000  0.000  0.000  0.021
   32  0.000  0.003  0.014  0.001  0.000  0.000  0.000  0.000  0.000  0.000  0.000  0.000  0.000  0.000  0.000  0.000  0.017
   33  0.000  0.039  0.000  0.009  0.000  0.000  0.000  0.000  0.000  0.000  0.000  0.000  0.000  0.000  0.000  0.000  0.048
   34  0.000  0.000  0.018  0.011  0.000  0.000  0.000  0.000  0.000  0.000  0.000  0.000  0.000  0.000  0.000  0.000  0.029
   35  0.000  0.029  0.005  0.009  0.000  0.000  0.000  0.000  0.000  0.000  0.000  0.000  0.000  0.000  0.000  0.000  0.043
   36  0.001  0.010  0.008  0.000  0.000  0.000  0.000  0.000  0.000  0.000  0.000  0.000  0.000  0.000  0.000  0.000  0.018
   37  0.000  0.002  0.003  0.001  0.000  0.000  0.000  0.000  0.000  0.000  0.000  0.000  0.000  0.000  0.000  0.000  0.006
   38  0.000  0.002  0.000  0.000  0.000  0.000  0.000  0.000  0.000  0.000  0.000  0.000  0.000  0.000  0.000  0.000  0.002
   39  0.000  0.000  0.000  0.000  0.000  0.000  0.000  0.000  0.000  0.000  0.000  0.000  0.000  0.000  0.000  0.000  0.000
   40  0.000  0.000  0.001  0.000  0.000  0.000  0.000  0.000  0.000  0.000  0.000  0.000  0.000  0.000  0.000  0.000  0.002
   41  0.000  0.000  0.000  0.000  0.000  0.000  0.000  0.000  0.000  0.000  0.000  0.000  0.000  0.000  0.000  0.000  0.001
   42  0.000  0.000  0.000  0.000  0.000  0.000  0.000  0.000  0.000  0.000  0.000  0.000  0.000  0.000  0.000  0.000  0.001
   43  0.133  0.043  0.001  0.005  0.000  0.000  0.000  0.000  0.000  0.001  0.000  0.000  0.000  0.000  0.000  0.000  0.183
   44  0.109  0.035  0.000  0.004  0.000  0.000  0.000  0.000  0.000  0.001  0.000  0.000  0.000  0.000  0.000  0.000  0.150
tot    0.246  0.243  0.153  0.170  0.003  0.001  0.001  0.001  0.001  0.001  0.001  0.000  0.000  0.000  0.000  0.000  0.823
```

The filled states of r²SCAN, per eV and atom, summed from VASP's projections with a Gaussian of standard deviation 0.15 eV, and the two spectra in barns per eV and atom, are below. Rows with next to no filled states are left out.

| Binding energy (eV) | B s | B p | B d | F s | F p | Na p | Sb s | Sb p | Sb d | At 1.5 keV | At 6 keV |
| --- | --- | --- | --- | --- | --- | --- | --- | --- | --- | --- | --- |
| -0.4 | 0.000 | 0.000 | 0.000 | 0.000 | 0.002 | 0.000 | 0.001 | 0.000 | 0.000 | 11.9 | 0.587 |
| -0.2 | 0.000 | 0.000 | 0.000 | 0.000 | 0.032 | 0.000 | 0.014 | 0.005 | 0.000 | 34.8 | 1.7 |
| 0.0 | 0.000 | 0.001 | 0.001 | 0.001 | 0.118 | 0.000 | 0.049 | 0.019 | 0.000 | 57.4 | 2.68 |
| 0.2 | 0.000 | 0.001 | 0.000 | 0.001 | 0.114 | 0.000 | 0.030 | 0.012 | 0.000 | 60.1 | 2.35 |
| 0.4 | 0.000 | 0.000 | 0.000 | 0.000 | 0.226 | 0.000 | 0.004 | 0.001 | 0.000 | 56.8 | 1.27 |
| 0.6 | 0.000 | 0.000 | 0.001 | 0.000 | 0.404 | 0.000 | 0.001 | 0.000 | 0.000 | 71 | 0.697 |
| 0.8 | 0.000 | 0.001 | 0.002 | 0.000 | 0.634 | 0.000 | 0.001 | 0.001 | 0.000 | 103 | 0.736 |
| 1.0 | 0.000 | 0.001 | 0.004 | 0.000 | 0.967 | 0.000 | 0.002 | 0.002 | 0.001 | 139 | 0.988 |
| 1.2 | 0.000 | 0.002 | 0.006 | 0.001 | 1.097 | 0.001 | 0.003 | 0.002 | 0.001 | 164 | 1.18 |
| 1.4 | 0.000 | 0.003 | 0.009 | 0.001 | 1.120 | 0.001 | 0.002 | 0.002 | 0.001 | 172 | 1.24 |
| 1.6 | 0.000 | 0.004 | 0.012 | 0.001 | 1.064 | 0.001 | 0.002 | 0.002 | 0.002 | 166 | 1.19 |
| 1.8 | 0.000 | 0.004 | 0.012 | 0.001 | 0.941 | 0.001 | 0.001 | 0.002 | 0.002 | 150 | 1.08 |
| 2.0 | 0.000 | 0.004 | 0.011 | 0.001 | 0.771 | 0.001 | 0.001 | 0.002 | 0.002 | 129 | 0.941 |
| 2.2 | 0.000 | 0.004 | 0.010 | 0.001 | 0.632 | 0.001 | 0.001 | 0.002 | 0.001 | 110 | 0.814 |
| 2.4 | 0.000 | 0.004 | 0.009 | 0.001 | 0.572 | 0.001 | 0.000 | 0.002 | 0.002 | 97.9 | 0.75 |
| 2.6 | 0.000 | 0.004 | 0.007 | 0.001 | 0.487 | 0.001 | 0.000 | 0.003 | 0.002 | 94.2 | 0.807 |
| 2.8 | 0.000 | 0.005 | 0.007 | 0.002 | 0.530 | 0.001 | 0.000 | 0.007 | 0.002 | 99.6 | 1.01 |
| 3.0 | 0.001 | 0.006 | 0.007 | 0.003 | 0.562 | 0.001 | 0.001 | 0.013 | 0.003 | 103 | 1.23 |
| 3.2 | 0.001 | 0.007 | 0.005 | 0.004 | 0.445 | 0.001 | 0.001 | 0.017 | 0.003 | 91.9 | 1.25 |
| 3.4 | 0.000 | 0.005 | 0.002 | 0.003 | 0.254 | 0.000 | 0.000 | 0.013 | 0.002 | 65.8 | 0.978 |
| 3.6 | 0.000 | 0.004 | 0.001 | 0.002 | 0.102 | 0.000 | 0.000 | 0.005 | 0.001 | 41.4 | 0.621 |
| 3.8 | 0.001 | 0.010 | 0.001 | 0.003 | 0.132 | 0.000 | 0.000 | 0.001 | 0.000 | 32.7 | 0.473 |
| 4.0 | 0.001 | 0.013 | 0.001 | 0.004 | 0.147 | 0.000 | 0.002 | 0.001 | 0.000 | 39.9 | 0.668 |
| 4.2 | 0.001 | 0.025 | 0.001 | 0.007 | 0.190 | 0.000 | 0.010 | 0.002 | 0.001 | 58.6 | 1.09 |
| 4.4 | 0.002 | 0.051 | 0.001 | 0.013 | 0.332 | 0.001 | 0.012 | 0.002 | 0.001 | 80.4 | 1.39 |
| 4.6 | 0.002 | 0.064 | 0.001 | 0.015 | 0.391 | 0.001 | 0.005 | 0.002 | 0.001 | 99 | 1.47 |
| 4.8 | 0.003 | 0.087 | 0.002 | 0.019 | 0.525 | 0.002 | 0.004 | 0.002 | 0.001 | 115 | 1.52 |
| 5.0 | 0.005 | 0.096 | 0.002 | 0.021 | 0.597 | 0.002 | 0.004 | 0.004 | 0.002 | 119 | 1.53 |
| 5.2 | 0.006 | 0.069 | 0.001 | 0.016 | 0.438 | 0.001 | 0.003 | 0.004 | 0.001 | 105 | 1.37 |
| 5.4 | 0.010 | 0.047 | 0.001 | 0.013 | 0.321 | 0.001 | 0.002 | 0.003 | 0.000 | 85.1 | 1.16 |
| 5.6 | 0.016 | 0.032 | 0.001 | 0.012 | 0.257 | 0.001 | 0.002 | 0.004 | 0.000 | 70 | 1.04 |
| 5.8 | 0.016 | 0.018 | 0.001 | 0.010 | 0.179 | 0.000 | 0.004 | 0.003 | 0.000 | 61.2 | 1.04 |
| 6.0 | 0.021 | 0.007 | 0.000 | 0.011 | 0.135 | 0.000 | 0.006 | 0.002 | 0.000 | 59.9 | 1.11 |
| 6.2 | 0.031 | 0.006 | 0.000 | 0.015 | 0.175 | 0.000 | 0.005 | 0.003 | 0.001 | 61.7 | 1.14 |
| 6.4 | 0.027 | 0.006 | 0.000 | 0.013 | 0.150 | 0.000 | 0.003 | 0.002 | 0.001 | 58.2 | 1.07 |
| 6.6 | 0.019 | 0.005 | 0.000 | 0.009 | 0.115 | 0.000 | 0.004 | 0.003 | 0.001 | 50.8 | 0.974 |
| 6.8 | 0.022 | 0.006 | 0.000 | 0.009 | 0.131 | 0.000 | 0.005 | 0.004 | 0.001 | 40.7 | 0.811 |
| 7.0 | 0.008 | 0.002 | 0.000 | 0.003 | 0.045 | 0.000 | 0.002 | 0.001 | 0.000 | 26.6 | 0.531 |
| 7.2 | 0.003 | 0.001 | 0.000 | 0.001 | 0.015 | 0.000 | 0.000 | 0.000 | 0.000 | 21 | 0.397 |
| 7.4 | 0.018 | 0.004 | 0.000 | 0.007 | 0.089 | 0.000 | 0.002 | 0.001 | 0.000 | 28.9 | 0.547 |
| 7.6 | 0.025 | 0.006 | 0.000 | 0.009 | 0.126 | 0.000 | 0.003 | 0.001 | 0.000 | 36.2 | 0.849 |
| 7.8 | 0.008 | 0.002 | 0.000 | 0.003 | 0.044 | 0.000 | 0.008 | 0.001 | 0.000 | 40.8 | 1.46 |
| 8.0 | 0.006 | 0.003 | 0.000 | 0.004 | 0.060 | 0.000 | 0.038 | 0.001 | 0.000 | 51 | 2.37 |
| 8.2 | 0.009 | 0.003 | 0.000 | 0.006 | 0.081 | 0.000 | 0.051 | 0.001 | 0.000 | 52.5 | 2.6 |
| 8.4 | 0.004 | 0.001 | 0.000 | 0.002 | 0.031 | 0.000 | 0.019 | 0.000 | 0.000 | 34 | 1.7 |
| 8.6 | 0.000 | 0.000 | 0.000 | 0.000 | 0.003 | 0.000 | 0.002 | 0.000 | 0.000 | 12.9 | 0.645 |
| 19.0 | 0.000 | 0.000 | 0.000 | 0.000 | 0.000 | 0.026 | 0.000 | 0.000 | 0.000 | 57.3 | 0.388 |
| 19.2 | 0.000 | 0.000 | 0.000 | 0.002 | 0.000 | 0.327 | 0.000 | 0.000 | 0.000 | 138 | 0.938 |
| 19.4 | 0.000 | 0.000 | 0.000 | 0.004 | 0.001 | 0.707 | 0.000 | 0.000 | 0.000 | 181 | 1.23 |
| 19.6 | 0.000 | 0.000 | 0.000 | 0.001 | 0.000 | 0.261 | 0.000 | 0.000 | 0.000 | 128 | 0.867 |
| 19.8 | 0.000 | 0.000 | 0.000 | 0.000 | 0.000 | 0.017 | 0.000 | 0.000 | 0.000 | 48.9 | 0.331 |
| 21.4 | 0.000 | 0.000 | 0.000 | 0.001 | 0.000 | 0.000 | 0.000 | 0.000 | 0.000 | 39.3 | 0.817 |
| 21.6 | 0.000 | 0.000 | 0.000 | 0.038 | 0.000 | 0.000 | 0.001 | 0.001 | 0.002 | 130 | 2.71 |
| 21.8 | 0.000 | 0.001 | 0.000 | 0.173 | 0.001 | 0.001 | 0.002 | 0.004 | 0.011 | 269 | 5.63 |
| 22.0 | 0.000 | 0.005 | 0.001 | 0.208 | 0.002 | 0.001 | 0.002 | 0.003 | 0.008 | 429 | 9.02 |
| 22.2 | 0.000 | 0.020 | 0.004 | 0.384 | 0.006 | 0.001 | 0.000 | 0.000 | 0.001 | 655 | 13.8 |
| 22.4 | 0.001 | 0.028 | 0.006 | 0.591 | 0.009 | 0.002 | 0.000 | 0.000 | 0.001 | 968 | 20.5 |
| 22.6 | 0.003 | 0.040 | 0.008 | 0.919 | 0.013 | 0.002 | 0.001 | 0.001 | 0.003 | 1250 | 26.4 |
| 22.8 | 0.003 | 0.044 | 0.009 | 0.968 | 0.014 | 0.002 | 0.001 | 0.001 | 0.001 | 1280 | 27.1 |
| 23.0 | 0.003 | 0.026 | 0.006 | 0.678 | 0.009 | 0.001 | 0.002 | 0.001 | 0.001 | 1010 | 21.4 |
| 23.2 | 0.003 | 0.011 | 0.003 | 0.361 | 0.004 | 0.000 | 0.001 | 0.000 | 0.000 | 621 | 13.2 |
| 23.4 | 0.002 | 0.002 | 0.001 | 0.092 | 0.001 | 0.000 | 0.000 | 0.000 | 0.000 | 354 | 7.5 |
| 23.6 | 0.011 | 0.000 | 0.000 | 0.144 | 0.004 | 0.000 | 0.000 | 0.000 | 0.001 | 328 | 6.93 |
| 23.8 | 0.028 | 0.001 | 0.001 | 0.348 | 0.009 | 0.000 | 0.001 | 0.001 | 0.001 | 418 | 8.81 |
| 24.0 | 0.025 | 0.001 | 0.001 | 0.303 | 0.008 | 0.000 | 0.001 | 0.000 | 0.001 | 420 | 8.86 |
| 24.2 | 0.015 | 0.000 | 0.000 | 0.184 | 0.004 | 0.000 | 0.000 | 0.000 | 0.000 | 330 | 6.97 |
| 24.4 | 0.011 | 0.000 | 0.000 | 0.129 | 0.003 | 0.000 | 0.000 | 0.000 | 0.000 | 256 | 5.4 |
| 24.6 | 0.015 | 0.000 | 0.000 | 0.179 | 0.004 | 0.000 | 0.000 | 0.000 | 0.000 | 204 | 4.3 |
| 24.8 | 0.005 | 0.000 | 0.000 | 0.065 | 0.002 | 0.000 | 0.000 | 0.000 | 0.000 | 123 | 2.6 |
| 25.0 | 0.000 | 0.000 | 0.000 | 0.004 | 0.000 | 0.000 | 0.000 | 0.000 | 0.000 | 45.2 | 0.952 |
| 27.4 | 0.000 | 0.000 | 0.000 | 0.000 | 0.000 | 0.000 | 0.000 | 0.000 | 0.001 | 147 | 2.02 |
| 27.6 | 0.000 | 0.000 | 0.000 | 0.000 | 0.000 | 0.000 | 0.000 | 0.000 | 0.038 | 642 | 8.85 |
| 27.8 | 0.000 | 0.000 | 0.000 | 0.001 | 0.000 | 0.000 | 0.000 | 0.000 | 0.344 | 1660 | 22.9 |
| 28.0 | 0.000 | 0.000 | 0.000 | 0.006 | 0.001 | 0.000 | 0.000 | 0.000 | 0.828 | 2590 | 35.7 |
| 28.2 | 0.000 | 0.000 | 0.000 | 0.011 | 0.001 | 0.000 | 0.000 | 0.000 | 0.783 | 2450 | 33.9 |
| 28.4 | 0.000 | 0.000 | 0.000 | 0.004 | 0.001 | 0.000 | 0.000 | 0.000 | 0.215 | 1390 | 19.2 |
| 28.6 | 0.000 | 0.000 | 0.000 | 0.000 | 0.000 | 0.000 | 0.000 | 0.000 | 0.012 | 458 | 6.33 |

The peaks at 1.5 keV are below. A peak's place in LAK is the energy that has the same share of the electrons above it.

| Phase | Binding energy (eV) | In LAK (eV) | Height (b/eV per atom) | Made of |
| --- | --- | --- | --- | --- |
| S81 | 1.4 ± 0.1 | 1.5 | 172 | F p 93% |
| S81 | 4.9 ± 0.1 | 5.0 | 119 | F p 64%, F s 24% |
| S81 | 8.1 ± <0.1 | 8.1 | 54.2 | Sb s 63%, F p 17%, F s 13% |
| S81 | 19.4 ± 0.2 | 19.6 | 181 | Na p 98% |
| S81 | 22.7 ± 0.7 | 23.4 | 1300 | F s 99% |
| S81 | 23.9 ± 0.7 | 24.6 | 435 | F s 97% |
| S81 | 28.1 ± 0.3 | 28.4 | 2680 | Sb d 100% |

### BF3, a competing phase

In r²SCAN, on a 7×4×2 mesh, the highest filled level is at -4.4117 eV. The settings and the last cycles are below, and then, as a sample of VASP's projections, those of the highest filled band at the first k-point. The atoms are 8 B, 24 F, in that order.

```
ENCUT = 500
ISMEAR = 0
SIGMA = 0.03
METAGGA = R2SCAN
LORBIT = 1
RWIGS = 0.85 0.85

       N       E                     dE             d eps       ncg     rms          rms(c)
DAV:   5    -0.228910166688E+03    0.23279E-03   -0.14213E-03 10920   0.218E-01    0.337E-02
DAV:   6    -0.228910180819E+03   -0.14131E-04   -0.15509E-04  7784   0.799E-02
   1 F= -.22891018E+03 E0= -.22891018E+03  d E =-.131310E-24

band    96 # energy   -4.57540311 # occ.  2.00000000
ion      s     py     pz     px    dxy    dyz    dz2    dxz  x2-y2    tot
    1  0.000  0.000  0.000  0.000  0.000  0.000  0.000  0.000  0.000  0.000
    2  0.000  0.000  0.000  0.000  0.000  0.000  0.000  0.000  0.000  0.000
    3  0.000  0.000  0.000  0.000  0.000  0.000  0.000  0.000  0.000  0.000
    4  0.000  0.000  0.000  0.000  0.000  0.000  0.000  0.000  0.000  0.000
    5  0.000  0.000  0.000  0.000  0.000  0.000  0.000  0.000  0.000  0.000
    6  0.000  0.000  0.000  0.000  0.000  0.000  0.000  0.000  0.000  0.000
    7  0.000  0.000  0.000  0.000  0.000  0.000  0.000  0.000  0.000  0.000
    8  0.000  0.000  0.000  0.000  0.000  0.000  0.000  0.000  0.000  0.000
    9  0.000  0.004  0.001  0.010  0.000  0.000  0.000  0.000  0.000  0.014
   10  0.000  0.032  0.001  0.001  0.000  0.000  0.000  0.000  0.000  0.035
   11  0.000  0.032  0.001  0.001  0.000  0.000  0.000  0.000  0.000  0.035
   12  0.000  0.004  0.005  0.017  0.000  0.000  0.000  0.000  0.000  0.026
   13  0.000  0.004  0.001  0.010  0.000  0.000  0.000  0.000  0.000  0.014
   14  0.000  0.003  0.014  0.026  0.000  0.000  0.000  0.000  0.000  0.043
   15  0.000  0.003  0.014  0.026  0.000  0.000  0.000  0.000  0.000  0.043
   16  0.000  0.002  0.044  0.000  0.000  0.000  0.000  0.000  0.000  0.047
   17  0.000  0.002  0.044  0.000  0.000  0.000  0.000  0.000  0.000  0.047
   18  0.000  0.004  0.001  0.010  0.000  0.000  0.000  0.000  0.000  0.014
   19  0.000  0.014  0.005  0.021  0.000  0.000  0.000  0.000  0.000  0.040
   20  0.000  0.004  0.005  0.017  0.000  0.000  0.000  0.000  0.000  0.026
   21  0.000  0.004  0.005  0.017  0.000  0.000  0.000  0.000  0.000  0.026
   22  0.000  0.003  0.014  0.026  0.000  0.000  0.000  0.000  0.000  0.043
   23  0.000  0.032  0.001  0.001  0.000  0.000  0.000  0.000  0.000  0.035
   24  0.000  0.014  0.005  0.021  0.000  0.000  0.000  0.000  0.000  0.040
   25  0.000  0.004  0.005  0.017  0.000  0.000  0.000  0.000  0.000  0.026
   26  0.000  0.032  0.001  0.001  0.000  0.000  0.000  0.000  0.000  0.035
   27  0.000  0.014  0.005  0.021  0.000  0.000  0.000  0.000  0.000  0.040
   28  0.000  0.004  0.001  0.010  0.000  0.000  0.000  0.000  0.000  0.014
   29  0.000  0.002  0.044  0.000  0.000  0.000  0.000  0.000  0.000  0.047
   30  0.000  0.014  0.005  0.021  0.000  0.000  0.000  0.000  0.000  0.040
   31  0.000  0.003  0.014  0.026  0.000  0.000  0.000  0.000  0.000  0.043
   32  0.000  0.002  0.044  0.000  0.000  0.000  0.000  0.000  0.000  0.047
tot    0.000  0.241  0.279  0.300  0.000  0.000  0.000  0.000  0.000  0.821
```

In LAK, on a 7×4×2 mesh, the highest filled level is at -4.4467 eV. The settings and the last cycles are below, and then, as a sample of VASP's projections, those of the highest filled band at the first k-point. The atoms are 8 B, 24 F, in that order.

```
ENCUT = 500
ISMEAR = 0
SIGMA = 0.03
METAGGA = LAK
LORBIT = 1
RWIGS = 0.85 0.85

       N       E                     dE             d eps       ncg     rms          rms(c)
DAV:   7    -0.185617157323E+03   -0.12251E-03   -0.45621E-05  6136   0.429E-02    0.764E-03
DAV:   8    -0.185617131269E+03    0.26055E-04   -0.12790E-05  4960   0.385E-02
   1 F= -.18561713E+03 E0= -.18561713E+03  d E =-.151538E-12

band    96 # energy   -4.61573844 # occ.  2.00000000
ion      s     py     pz     px    dxy    dyz    dz2    dxz  x2-y2    tot
    1  0.000  0.000  0.000  0.000  0.000  0.000  0.000  0.000  0.000  0.000
    2  0.000  0.000  0.000  0.000  0.000  0.000  0.000  0.000  0.000  0.000
    3  0.000  0.000  0.000  0.000  0.000  0.000  0.000  0.000  0.000  0.000
    4  0.000  0.000  0.000  0.000  0.000  0.000  0.000  0.000  0.000  0.000
    5  0.000  0.000  0.000  0.000  0.000  0.000  0.000  0.000  0.000  0.000
    6  0.000  0.000  0.000  0.000  0.000  0.000  0.000  0.000  0.000  0.000
    7  0.000  0.000  0.000  0.000  0.000  0.000  0.000  0.000  0.000  0.000
    8  0.000  0.000  0.000  0.000  0.000  0.000  0.000  0.000  0.000  0.000
    9  0.000  0.012  0.006  0.029  0.000  0.000  0.000  0.000  0.000  0.048
   10  0.000  0.066  0.000  0.000  0.000  0.000  0.000  0.000  0.000  0.066
   11  0.000  0.066  0.000  0.000  0.000  0.000  0.000  0.000  0.000  0.066
   12  0.000  0.010  0.008  0.033  0.000  0.000  0.000  0.000  0.000  0.051
   13  0.000  0.012  0.006  0.029  0.000  0.000  0.000  0.000  0.000  0.048
   14  0.000  0.000  0.001  0.003  0.000  0.000  0.000  0.000  0.000  0.004
   15  0.000  0.000  0.001  0.003  0.000  0.000  0.000  0.000  0.000  0.004
   16  0.000  0.010  0.007  0.003  0.000  0.000  0.000  0.000  0.000  0.020
   17  0.000  0.010  0.007  0.003  0.000  0.000  0.000  0.000  0.000  0.020
   18  0.000  0.012  0.006  0.029  0.000  0.000  0.000  0.000  0.000  0.048
   19  0.000  0.011  0.000  0.004  0.000  0.000  0.000  0.000  0.000  0.015
   20  0.000  0.010  0.008  0.033  0.000  0.000  0.000  0.000  0.000  0.051
   21  0.000  0.010  0.008  0.033  0.000  0.000  0.000  0.000  0.000  0.051
   22  0.000  0.000  0.001  0.003  0.000  0.000  0.000  0.000  0.000  0.004
   23  0.000  0.066  0.000  0.000  0.000  0.000  0.000  0.000  0.000  0.066
   24  0.000  0.011  0.000  0.004  0.000  0.000  0.000  0.000  0.000  0.015
   25  0.000  0.010  0.008  0.033  0.000  0.000  0.000  0.000  0.000  0.051
   26  0.000  0.066  0.000  0.000  0.000  0.000  0.000  0.000  0.000  0.066
   27  0.000  0.011  0.000  0.004  0.000  0.000  0.000  0.000  0.000  0.015
   28  0.000  0.012  0.006  0.029  0.000  0.000  0.000  0.000  0.000  0.048
   29  0.000  0.010  0.007  0.003  0.000  0.000  0.000  0.000  0.000  0.020
   30  0.000  0.011  0.000  0.004  0.000  0.000  0.000  0.000  0.000  0.015
   31  0.000  0.000  0.001  0.003  0.000  0.000  0.000  0.000  0.000  0.004
   32  0.000  0.010  0.007  0.003  0.000  0.000  0.000  0.000  0.000  0.020
tot    0.000  0.443  0.091  0.287  0.001  0.000  0.000  0.000  0.000  0.823
```

The filled states of r²SCAN, per eV and atom, summed from VASP's projections with a Gaussian of standard deviation 0.15 eV, and the two spectra in barns per eV and atom, are below. Rows with next to no filled states are left out.

| Binding energy (eV) | B s | B p | B d | F s | F p | F d | At 1.5 keV | At 6 keV |
| --- | --- | --- | --- | --- | --- | --- | --- | --- |
| -0.4 | 0.000 | 0.000 | 0.000 | 0.000 | 0.003 | 0.000 | 9.56 | 0.0517 |
| -0.2 | 0.000 | 0.000 | 0.000 | 0.000 | 0.093 | 0.000 | 35.6 | 0.193 |
| 0.0 | 0.000 | 0.000 | 0.000 | 0.000 | 0.600 | 0.000 | 75.9 | 0.411 |
| 0.2 | 0.000 | 0.000 | 0.000 | 0.000 | 0.949 | 0.000 | 96.2 | 0.52 |
| 0.4 | 0.000 | 0.000 | 0.001 | 0.000 | 0.402 | 0.000 | 90.5 | 0.49 |
| 0.6 | 0.000 | 0.001 | 0.006 | 0.000 | 0.423 | 0.000 | 111 | 0.6 |
| 0.8 | 0.000 | 0.003 | 0.021 | 0.000 | 1.287 | 0.000 | 172 | 0.936 |
| 1.0 | 0.000 | 0.007 | 0.032 | 0.001 | 1.752 | 0.000 | 221 | 1.21 |
| 1.2 | 0.000 | 0.008 | 0.034 | 0.001 | 1.616 | 0.000 | 220 | 1.21 |
| 1.4 | 0.000 | 0.008 | 0.026 | 0.001 | 1.201 | 0.000 | 181 | 1 |
| 1.6 | 0.000 | 0.007 | 0.020 | 0.001 | 0.886 | 0.000 | 129 | 0.719 |
| 1.8 | 0.000 | 0.004 | 0.011 | 0.000 | 0.487 | 0.000 | 76.9 | 0.429 |
| 2.0 | 0.000 | 0.001 | 0.003 | 0.000 | 0.114 | 0.000 | 35.6 | 0.202 |
| 2.2 | 0.000 | 0.002 | 0.000 | 0.000 | 0.023 | 0.000 | 19.1 | 0.122 |
| 2.4 | 0.001 | 0.013 | 0.000 | 0.001 | 0.123 | 0.001 | 27.8 | 0.2 |
| 2.6 | 0.002 | 0.033 | 0.000 | 0.004 | 0.299 | 0.002 | 49.2 | 0.366 |
| 2.8 | 0.002 | 0.052 | 0.001 | 0.007 | 0.450 | 0.002 | 66.5 | 0.506 |
| 3.0 | 0.002 | 0.056 | 0.001 | 0.008 | 0.470 | 0.002 | 64.4 | 0.498 |
| 3.2 | 0.001 | 0.027 | 0.000 | 0.004 | 0.223 | 0.001 | 42.5 | 0.334 |
| 3.4 | 0.000 | 0.004 | 0.000 | 0.001 | 0.035 | 0.000 | 21.9 | 0.186 |
| 3.6 | 0.000 | 0.003 | 0.000 | 0.001 | 0.017 | 0.000 | 26.6 | 0.279 |
| 3.8 | 0.003 | 0.036 | 0.000 | 0.010 | 0.193 | 0.001 | 67.7 | 0.736 |
| 4.0 | 0.009 | 0.116 | 0.002 | 0.032 | 0.622 | 0.004 | 130 | 1.4 |
| 4.2 | 0.011 | 0.170 | 0.003 | 0.043 | 0.903 | 0.006 | 174 | 1.85 |
| 4.4 | 0.008 | 0.181 | 0.003 | 0.040 | 0.946 | 0.006 | 168 | 1.75 |
| 4.6 | 0.004 | 0.102 | 0.002 | 0.021 | 0.529 | 0.003 | 119 | 1.24 |
| 4.8 | 0.009 | 0.020 | 0.001 | 0.007 | 0.138 | 0.001 | 76.3 | 0.861 |
| 5.0 | 0.034 | 0.005 | 0.001 | 0.015 | 0.165 | 0.001 | 77.2 | 0.997 |
| 5.2 | 0.069 | 0.008 | 0.002 | 0.030 | 0.317 | 0.002 | 107 | 1.45 |
| 5.4 | 0.086 | 0.009 | 0.002 | 0.038 | 0.382 | 0.002 | 128 | 1.75 |
| 5.6 | 0.085 | 0.008 | 0.002 | 0.038 | 0.369 | 0.002 | 118 | 1.63 |
| 5.8 | 0.047 | 0.004 | 0.001 | 0.021 | 0.198 | 0.001 | 77.6 | 1.08 |
| 6.0 | 0.008 | 0.001 | 0.000 | 0.004 | 0.033 | 0.000 | 33.5 | 0.466 |
| 6.2 | 0.000 | 0.000 | 0.000 | 0.000 | 0.001 | 0.000 | 8.82 | 0.123 |
| 21.8 | 0.000 | 0.002 | 0.000 | 0.021 | 0.001 | 0.000 | 340 | 7.2 |
| 22.0 | 0.000 | 0.032 | 0.005 | 0.419 | 0.010 | 0.000 | 1050 | 22.2 |
| 22.2 | 0.002 | 0.127 | 0.022 | 1.714 | 0.041 | 0.002 | 1800 | 38.1 |
| 22.4 | 0.001 | 0.114 | 0.020 | 1.557 | 0.036 | 0.001 | 1730 | 36.8 |
| 22.6 | 0.000 | 0.022 | 0.004 | 0.309 | 0.007 | 0.000 | 963 | 20.4 |
| 22.8 | 0.002 | 0.001 | 0.000 | 0.026 | 0.001 | 0.000 | 442 | 9.34 |
| 23.0 | 0.022 | 0.000 | 0.002 | 0.207 | 0.008 | 0.000 | 526 | 11.1 |
| 23.2 | 0.077 | 0.000 | 0.007 | 0.725 | 0.026 | 0.000 | 825 | 17.3 |
| 23.4 | 0.076 | 0.001 | 0.006 | 0.716 | 0.025 | 0.000 | 820 | 17.2 |
| 23.6 | 0.022 | 0.000 | 0.002 | 0.209 | 0.007 | 0.000 | 479 | 10.1 |
| 23.8 | 0.002 | 0.000 | 0.000 | 0.016 | 0.001 | 0.000 | 164 | 3.44 |

The peaks at 1.5 keV are below. A peak's place in LAK is the energy that has the same share of the electrons above it.

| Phase | Binding energy (eV) | In LAK (eV) | Height (b/eV per atom) | Made of |
| --- | --- | --- | --- | --- |
| BF3 | 1.1 ± <0.1 | 1.1 | 227 | F p 100% |
| BF3 | 2.9 ± <0.1 | 2.9 | 68.5 | F p 85%, F s 14% |
| BF3 | 4.3 ± 0.1 | 4.4 | 178 | F p 66%, F s 31% |
| BF3 | 5.4 ± 0.1 | 5.5 | 128 | F s 41%, F p 39%, B s 20% |
| BF3 | 22.3 ± 0.7 | 23.0 | 1900 | F s 100% |
| BF3 | 23.3 ± 0.6 | 23.9 | 878 | F s 97% |

### NaBF4, a competing phase

In r²SCAN, on a 6×6×4 mesh, the highest filled level is at -2.8551 eV. The settings and the last cycles are below, and then, as a sample of VASP's projections, those of the highest filled band at the first k-point. The atoms are 2 B, 8 F, 2 Na, in that order.

```
ENCUT = 500
ISMEAR = 0
SIGMA = 0.03
METAGGA = R2SCAN
LORBIT = 1
RWIGS = 0.85 0.85 1.45

       N       E                     dE             d eps       ncg     rms          rms(c)
DAV:   6    -0.846714032596E+02    0.54947E-04   -0.68954E-05  4832   0.971E-02    0.547E-03
DAV:   7    -0.846713912979E+02    0.11962E-04   -0.73113E-06  3120   0.278E-02
   1 F= -.84671391E+02 E0= -.84671391E+02  d E =-.181503E-31

band    38 # energy   -3.14502622 # occ.  2.00000000
ion      s     py     pz     px    dxy    dyz    dz2    dxz  x2-y2    tot
    1  0.000  0.000  0.000  0.001  0.001  0.000  0.000  0.000  0.000  0.002
    2  0.000  0.000  0.000  0.001  0.001  0.000  0.000  0.000  0.000  0.002
    3  0.000  0.000  0.000  0.107  0.000  0.000  0.000  0.000  0.000  0.107
    4  0.000  0.000  0.000  0.107  0.000  0.000  0.000  0.000  0.000  0.107
    5  0.000  0.000  0.000  0.107  0.000  0.000  0.000  0.000  0.000  0.107
    6  0.000  0.000  0.000  0.107  0.000  0.000  0.000  0.000  0.000  0.107
    7  0.000  0.090  0.000  0.007  0.000  0.000  0.000  0.000  0.000  0.097
    8  0.000  0.090  0.000  0.007  0.000  0.000  0.000  0.000  0.000  0.097
    9  0.000  0.090  0.000  0.007  0.000  0.000  0.000  0.000  0.000  0.097
   10  0.000  0.090  0.000  0.007  0.000  0.000  0.000  0.000  0.000  0.097
   11  0.000  0.000  0.000  0.002  0.000  0.000  0.000  0.000  0.000  0.002
   12  0.000  0.000  0.000  0.002  0.000  0.000  0.000  0.000  0.000  0.002
tot    0.000  0.360  0.000  0.463  0.002  0.000  0.000  0.000  0.000  0.826
```

In LAK, on a 6×6×4 mesh, the highest filled level is at -2.9015 eV. The settings and the last cycles are below, and then, as a sample of VASP's projections, those of the highest filled band at the first k-point. The atoms are 2 B, 8 F, 2 Na, in that order.

```
ENCUT = 500
ISMEAR = 0
SIGMA = 0.03
METAGGA = LAK
LORBIT = 1
RWIGS = 0.85 0.85 1.45

       N       E                     dE             d eps       ncg     rms          rms(c)
DAV:   7    -0.650209317713E+02    0.14211E-04   -0.35931E-05  3984   0.626E-02    0.104E-02
DAV:   8    -0.650209317416E+02    0.29680E-07   -0.20570E-05  3376   0.320E-02
   1 F= -.65020932E+02 E0= -.65020932E+02  d E =-.837096E-22

band    38 # energy   -3.19595165 # occ.  2.00000000
ion      s     py     pz     px    dxy    dyz    dz2    dxz  x2-y2    tot
    1  0.000  0.000  0.000  0.001  0.001  0.000  0.000  0.000  0.000  0.002
    2  0.000  0.000  0.000  0.001  0.001  0.000  0.000  0.000  0.000  0.002
    3  0.000  0.000  0.000  0.108  0.000  0.000  0.000  0.000  0.000  0.108
    4  0.000  0.000  0.000  0.108  0.000  0.000  0.000  0.000  0.000  0.108
    5  0.000  0.000  0.000  0.108  0.000  0.000  0.000  0.000  0.000  0.108
    6  0.000  0.000  0.000  0.108  0.000  0.000  0.000  0.000  0.000  0.108
    7  0.000  0.089  0.000  0.007  0.000  0.000  0.000  0.000  0.000  0.097
    8  0.000  0.089  0.000  0.007  0.000  0.000  0.000  0.000  0.000  0.097
    9  0.000  0.089  0.000  0.007  0.000  0.000  0.000  0.000  0.000  0.097
   10  0.000  0.089  0.000  0.007  0.000  0.000  0.000  0.000  0.000  0.097
   11  0.000  0.000  0.000  0.003  0.000  0.000  0.000  0.000  0.000  0.003
   12  0.000  0.000  0.000  0.003  0.000  0.000  0.000  0.000  0.000  0.003
tot    0.000  0.358  0.000  0.464  0.002  0.000  0.000  0.000  0.000  0.825
```

The filled states of r²SCAN, per eV and atom, summed from VASP's projections with a Gaussian of standard deviation 0.15 eV, and the two spectra in barns per eV and atom, are below. Rows with next to no filled states are left out.

| Binding energy (eV) | B s | B p | B d | F s | F p | F d | Na s | Na p | Na d | At 1.5 keV | At 6 keV |
| --- | --- | --- | --- | --- | --- | --- | --- | --- | --- | --- | --- |
| -0.4 | 0.000 | 0.000 | 0.000 | 0.000 | 0.002 | 0.000 | 0.000 | 0.000 | 0.000 | 7.38 | 0.0401 |
| -0.2 | 0.000 | 0.000 | 0.000 | 0.000 | 0.062 | 0.000 | 0.000 | 0.000 | 0.000 | 31.7 | 0.173 |
| 0.0 | 0.000 | 0.000 | 0.000 | 0.000 | 0.463 | 0.000 | 0.000 | 0.001 | 0.001 | 84.5 | 0.461 |
| 0.2 | 0.000 | 0.000 | 0.001 | 0.000 | 1.165 | 0.000 | 0.001 | 0.002 | 0.003 | 145 | 0.796 |
| 0.4 | 0.000 | 0.001 | 0.001 | 0.000 | 1.460 | 0.000 | 0.002 | 0.004 | 0.007 | 168 | 0.923 |
| 0.6 | 0.000 | 0.001 | 0.002 | 0.000 | 0.850 | 0.000 | 0.001 | 0.003 | 0.005 | 145 | 0.802 |
| 0.8 | 0.000 | 0.003 | 0.009 | 0.000 | 0.653 | 0.000 | 0.000 | 0.004 | 0.004 | 124 | 0.69 |
| 1.0 | 0.000 | 0.006 | 0.016 | 0.001 | 0.924 | 0.000 | 0.001 | 0.006 | 0.005 | 124 | 0.695 |
| 1.2 | 0.000 | 0.005 | 0.014 | 0.001 | 0.798 | 0.000 | 0.001 | 0.005 | 0.004 | 125 | 0.712 |
| 1.4 | 0.000 | 0.005 | 0.013 | 0.001 | 0.787 | 0.001 | 0.002 | 0.005 | 0.003 | 127 | 0.736 |
| 1.6 | 0.000 | 0.006 | 0.015 | 0.001 | 0.934 | 0.001 | 0.004 | 0.007 | 0.004 | 131 | 0.77 |
| 1.8 | 0.000 | 0.004 | 0.014 | 0.001 | 0.870 | 0.001 | 0.005 | 0.008 | 0.004 | 125 | 0.743 |
| 2.0 | 0.000 | 0.002 | 0.010 | 0.001 | 0.704 | 0.001 | 0.006 | 0.008 | 0.004 | 102 | 0.618 |
| 2.2 | 0.000 | 0.001 | 0.006 | 0.001 | 0.449 | 0.000 | 0.006 | 0.006 | 0.002 | 68.7 | 0.423 |
| 2.4 | 0.000 | 0.000 | 0.002 | 0.000 | 0.161 | 0.000 | 0.003 | 0.002 | 0.001 | 35.1 | 0.221 |
| 2.6 | 0.000 | 0.000 | 0.000 | 0.000 | 0.026 | 0.000 | 0.001 | 0.000 | 0.000 | 12.7 | 0.0825 |
| 2.8 | 0.000 | 0.000 | 0.000 | 0.000 | 0.001 | 0.000 | 0.000 | 0.000 | 0.000 | 3.07 | 0.0207 |
| 3.4 | 0.000 | 0.001 | 0.000 | 0.000 | 0.008 | 0.000 | 0.000 | 0.000 | 0.000 | 10.3 | 0.0968 |
| 3.6 | 0.000 | 0.015 | 0.000 | 0.003 | 0.089 | 0.001 | 0.000 | 0.000 | 0.000 | 34.9 | 0.329 |
| 3.8 | 0.000 | 0.064 | 0.001 | 0.012 | 0.377 | 0.003 | 0.000 | 0.002 | 0.001 | 78 | 0.734 |
| 4.0 | 0.001 | 0.118 | 0.002 | 0.022 | 0.696 | 0.005 | 0.002 | 0.003 | 0.004 | 122 | 1.15 |
| 4.2 | 0.001 | 0.133 | 0.002 | 0.024 | 0.788 | 0.005 | 0.004 | 0.006 | 0.005 | 143 | 1.35 |
| 4.4 | 0.001 | 0.135 | 0.002 | 0.025 | 0.807 | 0.005 | 0.005 | 0.009 | 0.005 | 130 | 1.22 |
| 4.6 | 0.000 | 0.067 | 0.001 | 0.012 | 0.401 | 0.002 | 0.003 | 0.005 | 0.002 | 83.4 | 0.784 |
| 4.8 | 0.000 | 0.010 | 0.000 | 0.002 | 0.058 | 0.000 | 0.000 | 0.001 | 0.000 | 34.8 | 0.328 |
| 5.0 | 0.000 | 0.000 | 0.000 | 0.000 | 0.002 | 0.000 | 0.000 | 0.000 | 0.000 | 10.2 | 0.104 |
| 5.2 | 0.000 | 0.000 | 0.000 | 0.000 | 0.001 | 0.000 | 0.000 | 0.000 | 0.000 | 11.9 | 0.162 |
| 5.4 | 0.009 | 0.000 | 0.000 | 0.004 | 0.035 | 0.000 | 0.000 | 0.000 | 0.000 | 41.5 | 0.582 |
| 5.6 | 0.062 | 0.000 | 0.000 | 0.028 | 0.252 | 0.002 | 0.001 | 0.003 | 0.001 | 91.8 | 1.29 |
| 5.8 | 0.109 | 0.001 | 0.000 | 0.048 | 0.446 | 0.003 | 0.003 | 0.004 | 0.003 | 117 | 1.63 |
| 6.0 | 0.053 | 0.000 | 0.000 | 0.022 | 0.215 | 0.002 | 0.002 | 0.002 | 0.001 | 85.6 | 1.2 |
| 6.2 | 0.007 | 0.000 | 0.000 | 0.003 | 0.028 | 0.000 | 0.000 | 0.000 | 0.000 | 36.3 | 0.506 |
| 6.4 | 0.000 | 0.000 | 0.000 | 0.000 | 0.001 | 0.000 | 0.000 | 0.000 | 0.000 | 8.87 | 0.124 |
| 18.6 | 0.000 | 0.000 | 0.000 | 0.000 | 0.000 | 0.000 | 0.000 | 0.025 | 0.000 | 131 | 0.907 |
| 18.8 | 0.000 | 0.000 | 0.000 | 0.005 | 0.001 | 0.000 | 0.000 | 0.583 | 0.000 | 396 | 2.73 |
| 19.0 | 0.000 | 0.001 | 0.000 | 0.019 | 0.002 | 0.000 | 0.000 | 2.377 | 0.000 | 648 | 4.46 |
| 19.2 | 0.000 | 0.001 | 0.000 | 0.012 | 0.002 | 0.000 | 0.000 | 1.697 | 0.000 | 575 | 3.95 |
| 19.4 | 0.000 | 0.000 | 0.000 | 0.001 | 0.000 | 0.000 | 0.000 | 0.212 | 0.000 | 277 | 1.89 |
| 19.6 | 0.000 | 0.000 | 0.000 | 0.000 | 0.000 | 0.000 | 0.000 | 0.005 | 0.000 | 72.2 | 0.493 |
| 21.2 | 0.000 | 0.000 | 0.000 | 0.000 | 0.000 | 0.000 | 0.000 | 0.000 | 0.000 | 87.2 | 1.85 |
| 21.4 | 0.000 | 0.002 | 0.000 | 0.040 | 0.000 | 0.000 | 0.000 | 0.000 | 0.000 | 435 | 9.21 |
| 21.6 | 0.000 | 0.024 | 0.005 | 0.610 | 0.007 | 0.000 | 0.000 | 0.005 | 0.001 | 1200 | 25.5 |
| 21.8 | 0.000 | 0.075 | 0.017 | 1.875 | 0.023 | 0.001 | 0.001 | 0.018 | 0.003 | 1860 | 39.5 |
| 22.0 | 0.000 | 0.052 | 0.011 | 1.298 | 0.016 | 0.001 | 0.001 | 0.016 | 0.001 | 1620 | 34.3 |
| 22.2 | 0.000 | 0.009 | 0.002 | 0.216 | 0.003 | 0.000 | 0.000 | 0.003 | 0.000 | 796 | 16.8 |
| 22.4 | 0.000 | 0.000 | 0.000 | 0.008 | 0.000 | 0.000 | 0.000 | 0.000 | 0.000 | 222 | 4.7 |
| 22.8 | 0.000 | 0.000 | 0.000 | 0.004 | 0.000 | 0.000 | 0.000 | 0.000 | 0.000 | 96.3 | 2.03 |
| 23.0 | 0.009 | 0.000 | 0.000 | 0.102 | 0.003 | 0.000 | 0.000 | 0.001 | 0.000 | 307 | 6.45 |
| 23.2 | 0.045 | 0.000 | 0.000 | 0.507 | 0.015 | 0.001 | 0.000 | 0.003 | 0.001 | 557 | 11.7 |
| 23.4 | 0.046 | 0.000 | 0.000 | 0.513 | 0.015 | 0.001 | 0.001 | 0.003 | 0.000 | 560 | 11.8 |
| 23.6 | 0.010 | 0.000 | 0.000 | 0.107 | 0.003 | 0.000 | 0.000 | 0.001 | 0.000 | 312 | 6.56 |
| 23.8 | 0.000 | 0.000 | 0.000 | 0.005 | 0.000 | 0.000 | 0.000 | 0.000 | 0.000 | 96.2 | 2.02 |

The peaks at 1.5 keV are below. A peak's place in LAK is the energy that has the same share of the electrons above it.

| Phase | Binding energy (eV) | In LAK (eV) | Height (b/eV per atom) | Made of |
| --- | --- | --- | --- | --- |
| NaBF4 | 0.4 ± <0.1 | 0.4 | 168 | F p 99% |
| NaBF4 | 4.2 ± <0.1 | 4.2 | 143 | F p 74%, F s 24% |
| NaBF4 | 5.8 ± 0.1 | 5.9 | 117 | F s 41%, F p 37%, B s 21% |
| NaBF4 | 19.1 ± 0.1 | 19.2 | 659 | Na p 97% |
| NaBF4 | 21.9 ± 0.6 | 22.5 | 1870 | F s 100% |
| NaBF4 | 23.3 ± 0.6 | 23.9 | 601 | F s 98% |

### SbF3, a competing phase

In r²SCAN, on a 7×7×4 mesh, the highest filled level is at 0.4170 eV. The settings and the last cycles are below, and then, as a sample of VASP's projections, those of the highest filled band at the first k-point. The atoms are 6 F, 2 Sb, in that order.

```
ENCUT = 500
ISMEAR = 0
SIGMA = 0.03
METAGGA = R2SCAN
LORBIT = 1
RWIGS = 0.85 1.39

       N       E                     dE             d eps       ncg     rms          rms(c)
DAV:   7    -0.898927955705E+02    0.20201E-04   -0.63778E-06  2840   0.846E-02    0.270E-03
DAV:   8    -0.898927966721E+02   -0.11016E-05   -0.43657E-06  2816   0.106E-01
   1 F= -.89892797E+02 E0= -.89892797E+02  d E =-.100537E-27

band    36 # energy   -0.02924087 # occ.  2.00000000
ion      s     py     pz     px    dxy    dyz    dz2    dxz  x2-y2  fy3x2   fxyz   fyz2    fz3   fxz2   fzx2    fx3    tot
    1  0.003  0.014  0.024  0.000  0.000  0.000  0.000  0.000  0.000  0.000  0.000  0.000  0.000  0.000  0.000  0.000  0.041
    2  0.003  0.014  0.024  0.000  0.000  0.000  0.000  0.000  0.000  0.000  0.000  0.000  0.000  0.000  0.000  0.000  0.041
    3  0.000  0.006  0.010  0.066  0.000  0.000  0.000  0.000  0.000  0.000  0.000  0.000  0.000  0.000  0.000  0.000  0.082
    4  0.000  0.006  0.010  0.066  0.000  0.000  0.000  0.000  0.000  0.000  0.000  0.000  0.000  0.000  0.000  0.000  0.082
    5  0.000  0.006  0.010  0.066  0.000  0.000  0.000  0.000  0.000  0.000  0.000  0.000  0.000  0.000  0.000  0.000  0.082
    6  0.000  0.006  0.010  0.066  0.000  0.000  0.000  0.000  0.000  0.000  0.000  0.000  0.000  0.000  0.000  0.000  0.082
    7  0.111  0.036  0.035  0.000  0.000  0.000  0.000  0.000  0.001  0.000  0.000  0.001  0.000  0.000  0.000  0.000  0.187
    8  0.111  0.036  0.035  0.000  0.000  0.000  0.000  0.000  0.001  0.000  0.000  0.001  0.000  0.000  0.000  0.000  0.187
tot    0.229  0.126  0.159  0.263  0.000  0.000  0.001  0.000  0.004  0.000  0.000  0.003  0.000  0.000  0.001  0.000  0.785
```

In LAK, on a 7×7×4 mesh, the highest filled level is at 0.6068 eV. The settings and the last cycles are below, and then, as a sample of VASP's projections, those of the highest filled band at the first k-point. The atoms are 6 F, 2 Sb, in that order.

```
ENCUT = 500
ISMEAR = 0
SIGMA = 0.03
METAGGA = LAK
LORBIT = 1
RWIGS = 0.85 1.39

       N       E                     dE             d eps       ncg     rms          rms(c)
DAV:   8     0.284970923819E+02   -0.12765E-04   -0.42265E-06  2792   0.720E-02    0.155E-03
DAV:   9     0.284970845587E+02   -0.78232E-05   -0.32634E-06  2712   0.749E-02
   1 F= 0.28497085E+02 E0= 0.28497085E+02  d E =-.196286E-31

band    36 # energy    0.13908575 # occ.  2.00000000
ion      s     py     pz     px    dxy    dyz    dz2    dxz  x2-y2  fy3x2   fxyz   fyz2    fz3   fxz2   fzx2    fx3    tot
    1  0.003  0.013  0.022  0.000  0.000  0.000  0.000  0.000  0.000  0.000  0.000  0.000  0.000  0.000  0.000  0.000  0.037
    2  0.003  0.013  0.022  0.000  0.000  0.000  0.000  0.000  0.000  0.000  0.000  0.000  0.000  0.000  0.000  0.000  0.037
    3  0.000  0.006  0.010  0.065  0.000  0.000  0.000  0.000  0.000  0.000  0.000  0.000  0.000  0.000  0.000  0.000  0.081
    4  0.000  0.006  0.010  0.065  0.000  0.000  0.000  0.000  0.000  0.000  0.000  0.000  0.000  0.000  0.000  0.000  0.081
    5  0.000  0.006  0.010  0.065  0.000  0.000  0.000  0.000  0.000  0.000  0.000  0.000  0.000  0.000  0.000  0.000  0.081
    6  0.000  0.006  0.010  0.065  0.000  0.000  0.000  0.000  0.000  0.000  0.000  0.000  0.000  0.000  0.000  0.000  0.081
    7  0.116  0.036  0.035  0.000  0.000  0.000  0.000  0.000  0.001  0.000  0.000  0.001  0.000  0.000  0.000  0.000  0.191
    8  0.116  0.036  0.035  0.000  0.000  0.000  0.000  0.000  0.001  0.000  0.000  0.001  0.000  0.000  0.000  0.000  0.191
tot    0.237  0.123  0.152  0.260  0.000  0.000  0.001  0.000  0.003  0.000  0.000  0.003  0.000  0.000  0.001  0.000  0.781
```

The filled states of r²SCAN, per eV and atom, summed from VASP's projections with a Gaussian of standard deviation 0.15 eV, and the two spectra in barns per eV and atom, are below. Rows with next to no filled states are left out.

| Binding energy (eV) | F s | F p | Sb s | Sb p | Sb d | Sb f | At 1.5 keV | At 6 keV |
| --- | --- | --- | --- | --- | --- | --- | --- | --- |
| -0.4 | 0.000 | 0.000 | 0.000 | 0.000 | 0.000 | 0.000 | 6.12 | 0.309 |
| -0.2 | 0.000 | 0.008 | 0.004 | 0.003 | 0.000 | 0.000 | 25 | 1.26 |
| 0.0 | 0.000 | 0.045 | 0.025 | 0.017 | 0.000 | 0.000 | 68.4 | 3.43 |
| 0.2 | 0.001 | 0.120 | 0.066 | 0.039 | 0.001 | 0.001 | 134 | 6.7 |
| 0.4 | 0.003 | 0.219 | 0.118 | 0.061 | 0.002 | 0.002 | 193 | 9.61 |
| 0.6 | 0.004 | 0.245 | 0.130 | 0.061 | 0.003 | 0.003 | 205 | 10.2 |
| 0.8 | 0.003 | 0.170 | 0.088 | 0.038 | 0.002 | 0.002 | 167 | 8.24 |
| 1.0 | 0.002 | 0.113 | 0.054 | 0.023 | 0.001 | 0.001 | 113 | 5.51 |
| 1.2 | 0.002 | 0.072 | 0.031 | 0.013 | 0.001 | 0.001 | 69.5 | 3.35 |
| 1.4 | 0.001 | 0.051 | 0.018 | 0.007 | 0.000 | 0.001 | 43.5 | 1.98 |
| 1.6 | 0.001 | 0.046 | 0.012 | 0.004 | 0.000 | 0.001 | 36.2 | 1.22 |
| 1.8 | 0.000 | 0.121 | 0.005 | 0.002 | 0.000 | 0.001 | 57.7 | 0.968 |
| 2.0 | 0.001 | 0.592 | 0.003 | 0.004 | 0.002 | 0.003 | 115 | 1.22 |
| 2.2 | 0.001 | 1.211 | 0.005 | 0.007 | 0.004 | 0.007 | 184 | 1.76 |
| 2.4 | 0.002 | 1.343 | 0.007 | 0.009 | 0.006 | 0.010 | 232 | 2.24 |
| 2.6 | 0.002 | 1.410 | 0.007 | 0.011 | 0.008 | 0.013 | 253 | 2.52 |
| 2.8 | 0.002 | 1.356 | 0.006 | 0.012 | 0.011 | 0.013 | 252 | 2.6 |
| 3.0 | 0.002 | 1.087 | 0.006 | 0.011 | 0.012 | 0.011 | 231 | 2.54 |
| 3.2 | 0.002 | 0.770 | 0.005 | 0.011 | 0.012 | 0.009 | 218 | 2.6 |
| 3.4 | 0.003 | 0.872 | 0.004 | 0.016 | 0.018 | 0.011 | 235 | 3.09 |
| 3.6 | 0.005 | 0.971 | 0.007 | 0.028 | 0.022 | 0.011 | 260 | 3.87 |
| 3.8 | 0.007 | 0.891 | 0.014 | 0.041 | 0.021 | 0.008 | 258 | 4.42 |
| 4.0 | 0.007 | 0.599 | 0.016 | 0.039 | 0.015 | 0.005 | 225 | 4.42 |
| 4.2 | 0.005 | 0.402 | 0.015 | 0.038 | 0.013 | 0.004 | 188 | 4.09 |
| 4.4 | 0.004 | 0.332 | 0.012 | 0.038 | 0.012 | 0.003 | 165 | 3.79 |
| 4.6 | 0.003 | 0.319 | 0.008 | 0.042 | 0.012 | 0.003 | 158 | 3.71 |
| 4.8 | 0.003 | 0.321 | 0.006 | 0.050 | 0.011 | 0.003 | 167 | 4.05 |
| 5.0 | 0.003 | 0.377 | 0.007 | 0.068 | 0.011 | 0.004 | 192 | 4.85 |
| 5.2 | 0.004 | 0.517 | 0.008 | 0.103 | 0.014 | 0.005 | 208 | 5.38 |
| 5.4 | 0.003 | 0.421 | 0.004 | 0.088 | 0.010 | 0.004 | 175 | 4.6 |
| 5.6 | 0.001 | 0.180 | 0.001 | 0.040 | 0.004 | 0.002 | 105 | 2.77 |
| 5.8 | 0.000 | 0.043 | 0.000 | 0.010 | 0.001 | 0.000 | 43.3 | 1.16 |
| 6.0 | 0.000 | 0.003 | 0.000 | 0.001 | 0.000 | 0.000 | 12.5 | 0.35 |
| 6.2 | 0.000 | 0.001 | 0.001 | 0.000 | 0.000 | 0.000 | 3.58 | 0.134 |
| 6.4 | 0.000 | 0.002 | 0.001 | 0.000 | 0.000 | 0.000 | 3.76 | 0.189 |
| 6.6 | 0.001 | 0.005 | 0.004 | 0.000 | 0.000 | 0.000 | 7.92 | 0.412 |
| 6.8 | 0.001 | 0.011 | 0.010 | 0.001 | 0.000 | 0.000 | 15.1 | 0.791 |
| 7.0 | 0.002 | 0.016 | 0.014 | 0.002 | 0.000 | 0.000 | 26.2 | 1.39 |
| 7.2 | 0.003 | 0.028 | 0.027 | 0.003 | 0.000 | 0.000 | 44.7 | 2.4 |
| 7.4 | 0.005 | 0.045 | 0.046 | 0.003 | 0.000 | 0.000 | 73.8 | 4 |
| 7.6 | 0.009 | 0.075 | 0.081 | 0.005 | 0.001 | 0.001 | 110 | 6.02 |
| 7.8 | 0.012 | 0.103 | 0.113 | 0.006 | 0.001 | 0.001 | 140 | 7.66 |
| 8.0 | 0.011 | 0.102 | 0.114 | 0.006 | 0.001 | 0.001 | 151 | 8.34 |
| 8.2 | 0.010 | 0.091 | 0.104 | 0.005 | 0.001 | 0.000 | 156 | 8.67 |
| 8.4 | 0.012 | 0.113 | 0.132 | 0.005 | 0.001 | 0.000 | 162 | 9.08 |
| 8.6 | 0.012 | 0.113 | 0.134 | 0.005 | 0.001 | 0.000 | 151 | 8.53 |
| 8.8 | 0.007 | 0.071 | 0.086 | 0.003 | 0.000 | 0.000 | 115 | 6.53 |
| 9.0 | 0.004 | 0.041 | 0.051 | 0.002 | 0.000 | 0.000 | 72.3 | 4.15 |
| 9.2 | 0.002 | 0.022 | 0.027 | 0.001 | 0.000 | 0.000 | 38.8 | 2.25 |
| 9.4 | 0.000 | 0.006 | 0.008 | 0.000 | 0.000 | 0.000 | 16.6 | 0.968 |
| 9.6 | 0.000 | 0.001 | 0.001 | 0.000 | 0.000 | 0.000 | 5.02 | 0.294 |
| 22.2 | 0.021 | 0.000 | 0.000 | 0.000 | 0.001 | 0.000 | 255 | 5.2 |
| 22.4 | 0.270 | 0.001 | 0.000 | 0.003 | 0.016 | 0.002 | 806 | 16.5 |
| 22.6 | 1.024 | 0.002 | 0.000 | 0.012 | 0.057 | 0.006 | 1570 | 32.1 |
| 22.8 | 1.475 | 0.003 | 0.001 | 0.021 | 0.077 | 0.008 | 1940 | 39.9 |
| 23.0 | 0.972 | 0.002 | 0.001 | 0.016 | 0.046 | 0.005 | 1610 | 33.2 |
| 23.2 | 0.334 | 0.001 | 0.003 | 0.006 | 0.011 | 0.002 | 1090 | 23.1 |
| 23.4 | 0.533 | 0.003 | 0.018 | 0.010 | 0.003 | 0.002 | 941 | 20.8 |
| 23.6 | 0.790 | 0.005 | 0.031 | 0.014 | 0.003 | 0.003 | 931 | 20.9 |
| 23.8 | 0.445 | 0.003 | 0.019 | 0.008 | 0.001 | 0.001 | 679 | 15.3 |
| 24.0 | 0.092 | 0.001 | 0.004 | 0.002 | 0.000 | 0.000 | 314 | 7.12 |
| 24.2 | 0.006 | 0.000 | 0.000 | 0.000 | 0.000 | 0.000 | 89.4 | 2.03 |
| 28.0 | 0.000 | 0.000 | 0.000 | 0.000 | 0.023 | 0.000 | 1540 | 21.2 |
| 28.2 | 0.001 | 0.000 | 0.000 | 0.000 | 0.578 | 0.000 | 5500 | 75.9 |
| 28.4 | 0.010 | 0.002 | 0.000 | 0.000 | 3.166 | 0.000 | 11600 | 159 |
| 28.6 | 0.049 | 0.007 | 0.000 | 0.001 | 4.857 | 0.000 | 14600 | 202 |
| 28.8 | 0.060 | 0.008 | 0.000 | 0.001 | 2.971 | 0.001 | 11300 | 156 |
| 29.0 | 0.015 | 0.002 | 0.000 | 0.000 | 0.574 | 0.000 | 5330 | 73.7 |
| 29.2 | 0.001 | 0.000 | 0.000 | 0.000 | 0.023 | 0.000 | 1500 | 20.7 |

The peaks at 1.5 keV are below. A peak's place in LAK is the energy that has the same share of the electrons above it.

| Phase | Binding energy (eV) | In LAK (eV) | Height (b/eV per atom) | Made of |
| --- | --- | --- | --- | --- |
| SbF3 | 0.5 ± <0.1 | 0.5 | 207 | Sb s 52%, Sb p 26%, F p 15% |
| SbF3 | 2.7 ± 0.1 | 2.8 | 255 | F p 77%, Sb d 15% |
| SbF3 | 3.7 ± 0.1 | 3.8 | 263 | F p 49%, Sb d 32%, Sb p 12% |
| SbF3 | 5.2 ± 0.1 | 5.3 | 208 | Sb p 41%, F p 30%, Sb d 23% |
| SbF3 | 8.4 ± <0.1 | 8.4 | 162 | Sb s 75%, F s 10% |
| SbF3 | 22.8 ± 0.8 | 23.6 | 1940 | F s 87%, Sb d 12% |
| SbF3 | 28.6 ± 0.3 | 28.9 | 14600 | Sb d 100% |

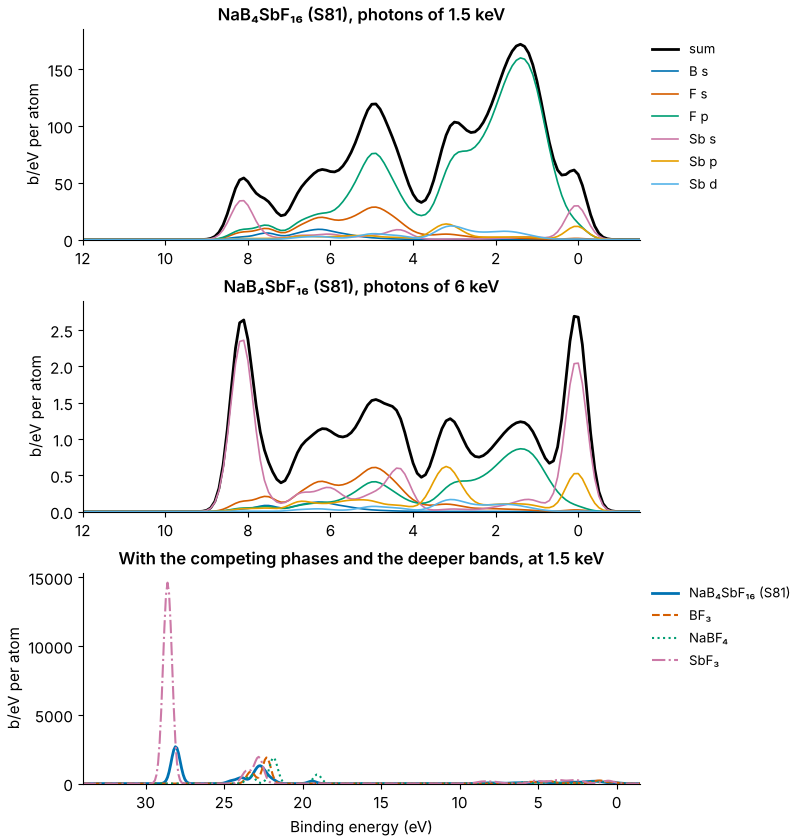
The valence photoemission of NaB4SbF16 (S81) in r²SCAN without spin–orbit coupling, by orbital at two photon energies, and beside its competing phases. Each crystal's energies are counted from its own valence top, or Fermi level if it has no gap, and lines are drawn 0.6 eV wide. The first two panels are scaled to the upper band, so a deeper peak may run off them.

Each is the whole time from the start to the converged result. Like runs can differ several times over from one machine to another.

```
```

## X-ray absorption at the K edges of NaB4SbF16, polymorph S81

At a K edge an X-ray lifts a 1s electron into the empty states that have p character at the same atom. The edge's place follows the atom's charge, and its shape the neighbours' arrangement, so it is a fingerprint of the site that needs no long-range order. An electron-loss spectrum at small angles has the same shape.

The hole pulls those states down, so it is put in. For each absorbing site a supercell is converged in r²SCAN at a cutoff of 450 eV, with the atoms held and one electron taken from that atom's 1s shell. With that density held, many more bands are found on a mesh at least as fine, and VASP sums the dipole transitions into the imaginary permittivity ε₂. It prints that multiplied by the factor CH_AMPLIFICATION, and the cross-section is σ = ωε₂V/c, with V the supercell's volume.

A transition's energy is the cost of making the hole, plus the empty level's own energy, which in a metal is counted from the Fermi level. That holds a constant of the absorber's PAW file, so only differences between crystals have meaning. The absorbing atom can have a fuller PAW file than the others, with its hole or without, so one supercell's energy and count of electrons can differ from one absorbing element to the next. The holes are made on sites that are picked to differ in the ground state's core levels and in neighbours, and each stands for the sites that are most like it in both. Quadrupole transitions, spin–orbit coupling, vibrations, multiplets and the hole's lifetime are left out.

Polymorph S81 has the space group P-1 and 44 atoms in its cell.

For reference, BF3, NaBF4 and SbF3 are relaxed in the same way and put through the same calculation. They made up the lowest mixture of competing phases at 0 K in the learned potential of the structure search. DFT may favour another mixture, so a sample that split could hold other phases, with other spectra.

### NaB4SbF16, polymorph S81

Within 0.02 Å its space group is P-1, and its cell of 44 atoms has these vectors in Å, which fix x, y and z: a₁ = (7.5817, 0.0068, -0.0494); a₂ = (2.9853, 7.5972, 0.0105); a₃ = (2.5598, 2.0029, 9.2508). Each atom's number in VASP's tables for this cell (a supercell has its own), its site and its fractional coordinates are:

(This output is printed above, under “Field gradients at the nuclei of NaB4SbF16, polymorph S81”.)

(This table is printed above, under “Field gradients at the nuclei of NaB4SbF16, polymorph S81”.)

Its holes are made in a supercell of 88 atoms, in which a hole's images lie at least 8.9 Å away. The electron leaves the cell, whose charge a uniform background cancels.

With this electronic permittivity, from r²SCAN for independent particles, the images' energy is 0.955 eV.

```
  frequency dependent      REAL DIELECTRIC FUNCTION (independent particle, no local field effects) density-density
     E(ev)        X           Y           Z
  ------------------------------------------------
    0.000000    2.061497    2.009660    2.066303
```

Only the diagonal is shown and used.

The K edge of B2 gave nothing, since the electrons didn't settle.

A hole in B3's 1s shell, on a 2×2×2 mesh. The settings with the hole are below, and then the last cycles without it and with it.

(This output is printed above, under “Core-level photoemission of NaB4SbF16, polymorph S81”.)

The transitions use 900 bands on a 3×3×2 mesh, and are amplified 1000 times. These are VASP's rows round the strongest, with the energy in eV on its own scale and ε₂ along xx, yy and zz, cut of the off-diagonal columns, which aren't used:

```
    188.700969340176      0.075251755964      0.305810384147      0.203844272684
    188.723146718273      0.102453995816      0.247676353258      0.111733581615
    188.745324096370      0.431292095241      0.740542299776      0.050790232906
    188.767501474467      1.816490347640      2.989453926939      0.042307855315
    188.789678852564      5.385303770772      8.779000332867      0.089707087349
    188.811856230661     10.936662144279     17.701280163053      0.172805792194
    188.834033608758     15.182080296393     24.407320844495      0.232890510859
    188.856210986855     14.395653419115     22.995929999935      0.215024492466
    188.878388364952      9.316703995716     14.794309940665      0.135757665440
    188.900565743049      4.112212166873      6.494068860109      0.058568445237
    188.922743121146      1.236829027876      1.943398903746      0.017252542616
    188.944920499243      0.253281284599      0.396156739412      0.003467121685
    188.967097877340      0.035286097100      0.054963383677      0.000474932682
```

In the strongest row the mean of xx, yy and zz is 13.3, so before any further broadening σ = 188.8 eV × (13.3/1000) × 1066 Å³/(ħc = 1973.3 eV Å) = 135 Mb, as 1 Å² is 100 Mb. The table's scale differs from the bands' by a constant, and on theirs that row is at 6.07 eV.

With the PAW file's arbitrary constant, the hole changes the energy by (-706.268) − (-690.651) = -15.617 eV, and the lowest empty level is at 2.940 eV. So on the scale with that constant, which isn't the photon's energy, the transitions begin at -12.677 eV. This site stands for B3.

A hole in B4's 1s shell, on a 2×2×2 mesh. The settings with the hole are below, and then the last cycles without it and with it.

(This output is printed above, under “Core-level photoemission of NaB4SbF16, polymorph S81”.)

The transitions use 900 bands on a 3×3×2 mesh, and are amplified 1000 times. These are VASP's rows round the strongest, with the energy in eV on its own scale and ε₂ along xx, yy and zz, cut of the off-diagonal columns, which aren't used:

```
    188.932561250307      0.016579570025      0.001644608069      0.010626612266
    188.954687303513      0.137756801725      0.013619895518      0.088242751066
    188.976813356718      0.789562017729      0.078226473801      0.505057433072
    188.998939409924      3.130546904776      0.311256025321      1.998719498140
    189.021065463129      8.633598654511      0.862867965813      5.498564040893
    189.043191516335     16.657631295704      1.676491230720     10.576106174753
    189.065317569540     22.603775034594      2.294745944866     14.298795459776
    189.087443622746     21.653851949281      2.220246559393     13.642154751414
    189.109569675951     14.664647971496      1.519513376397      9.199986299775
    189.131695729157      7.011103929309      0.734027450717      4.380632353330
    189.153821782362      2.357402487973      0.249172840025      1.467553843764
    189.175947835568      0.554517449992      0.059101358732      0.344132095597
    189.198073888773      0.090723585751      0.009737064932      0.056161475867
```

In the strongest row the mean of xx, yy and zz is 13.1, so before any further broadening σ = 189.1 eV × (13.1/1000) × 1066 Å³/(ħc = 1973.3 eV Å) = 133 Mb, as 1 Å² is 100 Mb. The table's scale differs from the bands' by a constant, and on theirs that row is at 6.31 eV.

With the PAW file's arbitrary constant, the hole changes the energy by (-706.510) − (-690.651) = -15.859 eV, and the lowest empty level is at 2.574 eV. So on the scale with that constant, which isn't the photon's energy, the transitions begin at -13.285 eV. This site stands for B1, B2, B4.

A hole in F1's 1s shell, on a 2×2×2 mesh. The settings with the hole are below, and then the last cycles without it and with it.

(This output is printed above, under “Core-level photoemission of NaB4SbF16, polymorph S81”.)

The transitions use 900 bands on a 3×3×2 mesh, and are amplified 20000 times. These are VASP's rows round the strongest, with the energy in eV on its own scale and ε₂ along xx, yy and zz, cut of the off-diagonal columns, which aren't used:

```
    670.898860441541      0.264206350872      0.386695851802      0.256920561880
    670.922878064454      0.212292136805      0.302616749425      0.201355308879
    670.946895687367      0.438650022082      0.206930641043      0.186281376959
    670.970913310280      1.447568043111      0.300609326333      0.391212615256
    670.994930933193      3.554644670319      0.669324745882      0.877723197480
    671.018948556107      5.955035758914      1.181248377754      1.409976639092
    671.042966179020      6.957036537924      1.520224454408      1.585351990377
    671.066983801933      5.944813272000      1.444832626421      1.294081506028
    671.091001424846      4.031233215632      1.061312068117      0.842751704903
    671.115019047759      2.444832917328      0.735455709104      0.561820103376
    671.139036670672      1.519930263338      0.673179121135      0.488803076710
    671.163054293585      1.131715201480      0.789667106542      0.481895491456
    671.187071916498      1.086902023632      0.961741871988      0.486149079314
```

In the strongest row the mean of xx, yy and zz is 3.35, so before any further broadening σ = 671.0 eV × (3.35/20000) × 1066 Å³/(ħc = 1973.3 eV Å) = 6.08 Mb, as 1 Å² is 100 Mb. The table's scale differs from the bands' by a constant, and on theirs that row is at 7.66 eV.

With the PAW file's arbitrary constant, the hole changes the energy by (-865.836) − (-690.720) = -175.116 eV, and the lowest empty level is at 3.437 eV. So on the scale with that constant, which isn't the photon's energy, the transitions begin at -171.679 eV. This site stands for F1.

A hole in F2's 1s shell, on a 2×2×2 mesh. The settings with the hole are below, and then the last cycles without it and with it.

(This output is printed above, under “Core-level photoemission of NaB4SbF16, polymorph S81”.)

The transitions use 900 bands on a 3×3×2 mesh, and are amplified 20000 times. These are VASP's rows round the strongest, with the energy in eV on its own scale and ε₂ along xx, yy and zz, cut of the off-diagonal columns, which aren't used:

```
    670.820255341875      0.653001195061      0.428518468190      0.288065348876
    670.844325679675      0.852518027169      0.481523156940      0.257317124548
    670.868396017476      1.229325055730      0.611667365903      0.237089340164
    670.892466355276      1.829372884904      0.778295977577      0.242996656503
    670.916536693076      2.980204306444      1.014624605046      0.324177483126
    670.940607030877      4.619030233537      1.322628296884      0.506083003635
    670.964677368677      5.577242434732      1.455885083498      0.660092392350
    670.988747706478      4.918183976499      1.230900598357      0.660156861132
    671.012818044278      3.326858758770      0.840330615837      0.595151616137
    671.036888382078      1.974018826901      0.536857972109      0.593286285162
    671.060958719879      1.255632683160      0.356562011875      0.627734141860
    671.085029057679      1.016957946522      0.257946133144      0.639217193338
    671.109099395480      0.938217335997      0.236560197618      0.613916698603
```

In the strongest row the mean of xx, yy and zz is 2.56, so before any further broadening σ = 671.0 eV × (2.56/20000) × 1066 Å³/(ħc = 1973.3 eV Å) = 4.65 Mb, as 1 Å² is 100 Mb. The table's scale differs from the bands' by a constant, and on theirs that row is at 7.58 eV.

With the PAW file's arbitrary constant, the hole changes the energy by (-865.798) − (-690.723) = -175.076 eV, and the lowest empty level is at 3.711 eV. So on the scale with that constant, which isn't the photon's energy, the transitions begin at -171.365 eV. This site stands for F2, F10.

A hole in F3's 1s shell, on a 2×2×2 mesh. The settings with the hole are below, and then the last cycles without it and with it.

(This output is printed above, under “Core-level photoemission of NaB4SbF16, polymorph S81”.)

The transitions use 900 bands on a 3×3×2 mesh, and are amplified 20000 times. These are VASP's rows round the strongest, with the energy in eV on its own scale and ε₂ along xx, yy and zz, cut of the off-diagonal columns, which aren't used:

```
    669.739925401546      1.046294329720      0.000514131223      2.515093048087
    669.764012629981      1.234816575432      0.001337767452      2.970171811627
    669.788099858416      1.486191562120      0.003589181280      3.579778497209
    669.812187086852      1.901396207412      0.007559397732      4.585772053478
    669.836274315287      2.375921836115      0.012079364391      5.721793834795
    669.860361543723      2.749909634242      0.015348550155      6.600492521951
    669.884448772158      2.775110133764      0.015762208253      6.647062182999
    669.908536000593      2.234756883389      0.012594993737      5.352264766554
    669.932623229029      1.333286843777      0.007431096112      3.195813408202
    669.956710457464      0.561968777288      0.003105909570      1.348062761167
    669.980797685899      0.162019147388      0.000891090650      0.388826384131
    670.004884914335      0.031171449572      0.000171076536      0.074817412784
    670.028972142770      0.003927159468      0.000021544115      0.009425414613
```

In the strongest row the mean of xx, yy and zz is 3.15, so before any further broadening σ = 669.9 eV × (3.15/20000) × 1066 Å³/(ħc = 1973.3 eV Å) = 5.69 Mb, as 1 Å² is 100 Mb. The table's scale differs from the bands' by a constant, and on theirs that row is at 6.50 eV.

With the PAW file's arbitrary constant, the hole changes the energy by (-865.031) − (-690.697) = -174.334 eV, and the lowest empty level is at 2.095 eV. So on the scale with that constant, which isn't the photon's energy, the transitions begin at -172.240 eV. This site stands for F3.

A hole in F4's 1s shell, on a 2×2×2 mesh. The settings with the hole are below, and then the last cycles without it and with it.

(This output is printed above, under “Core-level photoemission of NaB4SbF16, polymorph S81”.)

The transitions use 900 bands on a 3×3×2 mesh, and are amplified 20000 times. These are VASP's rows round the strongest, with the energy in eV on its own scale and ε₂ along xx, yy and zz, cut of the off-diagonal columns, which aren't used:

```
    669.516644084547      0.008952617168      0.114807875617      0.103545647560
    669.540777276056      0.018877622876      0.272044992530      0.239910360514
    669.564910467564      0.027740255082      0.562899350670      0.469195351224
    669.589043659073      0.034561866368      1.264952997627      0.983670848555
    669.613176850582      0.045145363719      2.773249169774      2.066831105699
    669.637310042091      0.057090912326      4.833829237840      3.519055531972
    669.661443233599      0.057460867106      6.127899969231      4.387235442804
    669.685576425108      0.042102894276      5.464435560368      3.861346326588
    669.709709616617      0.021829245546      3.348209978735      2.342695208966
    669.733842808126      0.007866958309      1.379561682163      0.958492747049
    669.757975999635      0.001933227150      0.375250062662      0.259468368830
    669.782109191143      0.000317735273      0.066429595950      0.045786455759
    669.806242382652      0.000034342739      0.007575219766      0.005210161887
```

In the strongest row the mean of xx, yy and zz is 3.52, so before any further broadening σ = 669.7 eV × (3.52/20000) × 1066 Å³/(ħc = 1973.3 eV Å) = 6.38 Mb, as 1 Å² is 100 Mb. The table's scale differs from the bands' by a constant, and on theirs that row is at 6.28 eV.

With the PAW file's arbitrary constant, the hole changes the energy by (-865.242) − (-690.725) = -174.517 eV, and the lowest empty level is at 3.233 eV. So on the scale with that constant, which isn't the photon's energy, the transitions begin at -171.284 eV. This site stands for F4, F12, F15.

A hole in F5's 1s shell, on a 2×2×2 mesh. The settings with the hole are below, and then the last cycles without it and with it.

(This output is printed above, under “Core-level photoemission of NaB4SbF16, polymorph S81”.)

The transitions use 900 bands on a 3×3×2 mesh, and are amplified 20000 times. These are VASP's rows round the strongest, with the energy in eV on its own scale and ε₂ along xx, yy and zz, cut of the off-diagonal columns, which aren't used:

```
    670.804243236620      0.695020931826      0.009893544801      1.502655997274
    670.828402939618      1.250457232679      0.025413888448      2.789397101717
    670.852562642616      1.559320660491      0.064414794513      3.627793141761
    670.876722345614      1.674514589843      0.171878992402      4.189265615343
    670.900882048612      2.100653025849      0.391236395081      5.745430425288
    670.925041751610      2.778711186436      0.674397809558      8.147109045200
    670.949201454608      3.021545683698      0.914832344622      9.506158087636
    670.973361157606      2.721835118726      1.088652363751      9.286375933434
    670.997520860604      2.411032215781      1.184966196887      8.601676711137
    671.021680563602      2.210947997236      1.103419553008      7.680892594435
    671.045840266600      1.798380446568      0.834743718641      5.946495707739
    671.069999969598      1.124133432918      0.538917502598      3.665045251994
    671.094159672596      0.512850952732      0.365841416910      1.813205794104
```

In the strongest row the mean of xx, yy and zz is 4.48, so before any further broadening σ = 670.9 eV × (4.48/20000) × 1066 Å³/(ħc = 1973.3 eV Å) = 8.12 Mb, as 1 Å² is 100 Mb. The table's scale differs from the bands' by a constant, and on theirs that row is at 7.57 eV.

With the PAW file's arbitrary constant, the hole changes the energy by (-864.642) − (-690.693) = -173.949 eV, and the lowest empty level is at 3.512 eV. So on the scale with that constant, which isn't the photon's energy, the transitions begin at -170.437 eV. This site stands for F5.

A hole in F7's 1s shell, on a 2×2×2 mesh. The settings with the hole are below, and then the last cycles without it and with it.

(This output is printed above, under “Core-level photoemission of NaB4SbF16, polymorph S81”.)

The transitions use 900 bands on a 3×3×2 mesh, and are amplified 20000 times. These are VASP's rows round the strongest, with the energy in eV on its own scale and ε₂ along xx, yy and zz, cut of the off-diagonal columns, which aren't used:

```
    668.879913786199      1.005576115223      0.031075985942      1.281281050558
    668.904125192941      1.092295431794      0.042876820996      1.142133533157
    668.928336599683      1.307969723280      0.066184005893      0.738694662299
    668.952548006424      2.131587905752      0.104856544016      0.479086671603
    668.976759413166      3.547939366933      0.139797062332      0.516235391378
    669.000970819908      4.935649230223      0.150434356349      0.708876248673
    669.025182226649      5.552675932863      0.139257023029      0.857041678170
    669.049393633391      5.086118439145      0.117724167157      0.846257812659
    669.073605040133      3.781160061772      0.087631843580      0.671417129039
    669.097816446874      2.195998940501      0.051688862840      0.409750361869
    669.122027853616      0.934851677480      0.022035962701      0.180512023771
    669.146239260358      0.275088022668      0.006426644328      0.054376518055
    669.170450667099      0.053802683033      0.001243982433      0.010818947133
```

In the strongest row the mean of xx, yy and zz is 2.18, so before any further broadening σ = 669.0 eV × (2.18/20000) × 1066 Å³/(ħc = 1973.3 eV Å) = 3.95 Mb, as 1 Å² is 100 Mb. The table's scale differs from the bands' by a constant, and on theirs that row is at 5.64 eV.

With the PAW file's arbitrary constant, the hole changes the energy by (-865.152) − (-690.724) = -174.429 eV, and the lowest empty level is at 3.961 eV. So on the scale with that constant, which isn't the photon's energy, the transitions begin at -170.467 eV. This site stands for F6, F7, F9, F14, F16.

A hole in F8's 1s shell, on a 2×2×2 mesh. The settings with the hole are below, and then the last cycles without it and with it.

(This output is printed above, under “Core-level photoemission of NaB4SbF16, polymorph S81”.)

The transitions use 900 bands on a 3×3×2 mesh, and are amplified 20000 times. These are VASP's rows round the strongest, with the energy in eV on its own scale and ε₂ along xx, yy and zz, cut of the off-diagonal columns, which aren't used:

```
    665.160375241014      0.003401789765      0.007147292172      0.001214700878
    665.184100669525      0.035063928852      0.073669671598      0.012518763367
    665.207826098037      0.230402855665      0.484072074865      0.082248347998
    665.231551526549      0.965138557067      2.027709680476      0.344482335981
    665.255276955061      2.577308191747      5.414723930101      0.919773947496
    665.279002383573      4.387511567246      9.217688211457      1.565560933828
    665.302727812084      4.761521822495     10.003298079265      1.698767425176
    665.326453240596      3.294194407253      6.920544426969      1.175095922748
    665.350178669108      1.452879236526      3.052205988636      0.518191279589
    665.373904097620      0.408545158198      0.858213652487      0.145726161715
    665.397629526131      0.074109438480      0.154909822679      0.027024049423
    665.421354954643      0.018246949199      0.029743002617      0.013173978777
    665.445080383155      0.070786189724      0.087682974878      0.072740040340
```

In the strongest row the mean of xx, yy and zz is 5.49, so before any further broadening σ = 665.3 eV × (5.49/20000) × 1066 Å³/(ħc = 1973.3 eV Å) = 9.87 Mb, as 1 Å² is 100 Mb. The table's scale differs from the bands' by a constant, and on theirs that row is at 1.92 eV.

With the PAW file's arbitrary constant, the hole changes the energy by (-866.481) − (-690.700) = -175.781 eV, and the lowest empty level is at 1.911 eV. So on the scale with that constant, which isn't the photon's energy, the transitions begin at -173.869 eV. This site stands for F8.

A hole in F11's 1s shell, on a 2×2×2 mesh. The settings with the hole are below, and then the last cycles without it and with it.

(This output is printed above, under “Core-level photoemission of NaB4SbF16, polymorph S81”.)

The transitions use 900 bands on a 3×3×2 mesh, and are amplified 20000 times. These are VASP's rows round the strongest, with the energy in eV on its own scale and ε₂ along xx, yy and zz, cut of the off-diagonal columns, which aren't used:

```
    669.833522238344      1.796792482452      0.066796166292      0.307461545114
    669.857410932881      2.900688555582      0.103063853946      0.500027368615
    669.881299627419      3.861823439684      0.130860171003      0.676123162967
    669.905188321956      4.887283946503      0.155117500117      0.880705804442
    669.929077016493      6.641881228899      0.195228403105      1.233746914746
    669.952965711030      8.874758979603      0.242319690430      1.677980434532
    669.976854405567      9.803693366155      0.251531500397      1.868566083581
    670.000743100104      7.982388289712      0.195424633976      1.527345820785
    670.024631794641      4.496450946262      0.106582080399      0.862212408093
    670.048520489179      1.690011577427      0.039203276470      0.324503633732
    670.072409183716      0.415242278365      0.009490683096      0.079805270284
    670.096297878253      0.065950738144      0.001491228242      0.012683729817
    670.120186572790      0.006729155154      0.000150902190      0.001294862477
```

In the strongest row the mean of xx, yy and zz is 3.97, so before any further broadening σ = 670.0 eV × (3.97/20000) × 1066 Å³/(ħc = 1973.3 eV Å) = 7.19 Mb, as 1 Å² is 100 Mb. The table's scale differs from the bands' by a constant, and on theirs that row is at 6.59 eV.

With the PAW file's arbitrary constant, the hole changes the energy by (-865.579) − (-690.687) = -174.892 eV, and the lowest empty level is at 1.932 eV. So on the scale with that constant, which isn't the photon's energy, the transitions begin at -172.960 eV. This site stands for F11, F13.

A hole in Na1's 1s shell, on a 2×2×2 mesh. The settings with the hole are below, and then the last cycles without it and with it.

(This output is printed above, under “Core-level photoemission of NaB4SbF16, polymorph S81”.)

The transitions use 900 bands on a 3×3×2 mesh, and are amplified 40000 times. These are VASP's rows round the strongest, with the energy in eV on its own scale and ε₂ along xx, yy and zz, cut of the off-diagonal columns, which aren't used:

```
   1041.652595979378      0.209190889689      0.530277286497      0.424866831197
   1041.678559505417      0.194151571888      0.532436673314      0.456540938188
   1041.704523031456      0.201806974615      0.486495878582      0.468994502219
   1041.730486557495      0.274919826118      0.529950787812      0.513080484044
   1041.756450083534      0.420876304489      0.661527611358      0.568158382299
   1041.782413609573      0.603352377994      0.750825188036      0.585923642338
   1041.808377135612      0.736166640443      0.700108990615      0.516750479817
   1041.834340661652      0.706178136395      0.600514087261      0.365177532296
   1041.860304187691      0.538216714083      0.587123252724      0.217436588321
   1041.886267713730      0.347103224006      0.565243731211      0.128182222510
   1041.912231239769      0.185655928376      0.399331176209      0.071527866516
   1041.938194765808      0.102544035583      0.231045929784      0.033623751120
   1041.964158291847      0.142680920800      0.256571636729      0.025342525579
```

In the strongest row the mean of xx, yy and zz is 0.651, so before any further broadening σ = 1041.8 eV × (0.651/40000) × 1066 Å³/(ħc = 1973.3 eV Å) = 0.916 Mb, as 1 Å² is 100 Mb. The table's scale differs from the bands' by a constant, and on theirs that row is at 8.06 eV.

With the PAW file's arbitrary constant, the hole changes the energy by (-873.329) − (-690.601) = -182.728 eV, and the lowest empty level is at 3.858 eV. So on the scale with that constant, which isn't the photon's energy, the transitions begin at -178.870 eV. This site stands for Na1.

The K edge of Sb1 gave nothing, since it stopped with an error.

### BF3, a competing phase

Within 0.02 Å its space group is P21/c, and its cell of 32 atoms has these vectors in Å, which fix x, y and z: a₁ = (-4.4314, 0.0000, -0.0082); a₂ = (2.0417, 0.0000, -6.6634); a₃ = (0.0000, -13.5165, 0.0000). Each atom's number in VASP's tables for this cell (a supercell has its own), its site and its fractional coordinates are:

(This output is printed above, under “Field gradients at the nuclei of NaB4SbF16, polymorph S81”.)

(This table is printed above, under “Field gradients at the nuclei of NaB4SbF16, polymorph S81”.)

Its holes are made in a supercell of 96 atoms, in which a hole's images lie at least 9.3 Å away. The electron leaves the cell, whose charge a uniform background cancels.

With this electronic permittivity, from r²SCAN for independent particles, the images' energy is 1.033 eV.

(This output is printed above, under “Core-level photoemission of NaB4SbF16, polymorph S81”.)

A hole in B2's 1s shell, on a 2×2×2 mesh. The settings with the hole are below, and then the last cycles without it and with it.

(This output is printed above, under “Core-level photoemission of NaB4SbF16, polymorph S81”.)

The transitions use 960 bands on a 3×3×2 mesh, and are amplified 1000 times. These are VASP's rows round the strongest, with the energy in eV on its own scale and ε₂ along xx, yy and zz, cut of the off-diagonal columns, which aren't used:

```
    180.245235413792      0.010952627121      0.053409488528      0.001988927271
    180.267688352475      0.090143026031      0.439573947707      0.016369400739
    180.290141291158      0.495674706039      2.417109162396      0.090011386902
    180.312594229841      1.821009428777      8.879967884489      0.330683814056
    180.335047168524      4.469700884650     21.796027849736      0.811669547736
    180.357500107207      7.329858221465     35.743259926931      1.331056265093
    180.379953045890      8.030887692496     39.161726342821      1.458358980238
    180.402405984573      5.878715095132     28.666876704871      1.067538014483
    180.424858923256      2.875094829096     14.020058561950      0.522099356118
    180.447311861939      0.939448227694      4.581104443522      0.170597979696
    180.469764800622      0.205089990185      1.000095545356      0.037243076138
    180.492217739305      0.029913486188      0.145869247968      0.005432105032
    180.514670677989      0.002915013464      0.014214675967      0.000529348568
```

In the strongest row the mean of xx, yy and zz is 16.2, so before any further broadening σ = 180.4 eV × (16.2/1000) × 1198 Å³/(ħc = 1973.3 eV Å) = 178 Mb, as 1 Å² is 100 Mb. The table's scale differs from the bands' by a constant, and on theirs that row is at -2.38 eV.

With the PAW file's arbitrary constant, the hole changes the energy by (-695.482) − (-681.510) = -13.972 eV, and the lowest empty level is at -2.386 eV. So on the scale with that constant, which isn't the photon's energy, the transitions begin at -16.358 eV. This site stands for B1, B2.

A hole in F1's 1s shell, on a 2×2×2 mesh. The settings with the hole are below, and then the last cycles without it and with it.

(This output is printed above, under “Core-level photoemission of NaB4SbF16, polymorph S81”.)

The transitions use 960 bands on a 3×3×2 mesh, and are amplified 20000 times. These are VASP's rows round the strongest, with the energy in eV on its own scale and ε₂ along xx, yy and zz, cut of the off-diagonal columns, which aren't used:

```
    665.108672567785      0.000301330818      0.000004107960      0.001061646652
    665.132920520256      0.004515026440      0.000061557632      0.015908030002
    665.157168472726      0.042286750305      0.000576588463      0.148998010315
    665.181416425196      0.247559634608      0.003375845893      0.872321202754
    665.205664377666      0.905922385119      0.012354808136      3.192334536205
    665.229912330137      2.072248267793      0.028263770844      7.302647847956
    665.254160282607      2.963030162198      0.040417434001     10.442299777119
    665.278408235077      2.648363246545      0.036128969951      9.333821153659
    665.302656187548      1.479686641731      0.020188038566      5.215234299301
    665.326904140018      0.516792281357      0.007051600230      1.821556007646
    665.351152092488      0.112828676400      0.001539711519      0.397712017846
    665.375400044958      0.015398666432      0.000210160960      0.054281931518
    665.399647997429      0.001313740481      0.000017931987      0.004631321730
```

In the strongest row the mean of xx, yy and zz is 4.48, so before any further broadening σ = 665.3 eV × (4.48/20000) × 1198 Å³/(ħc = 1973.3 eV Å) = 9.05 Mb, as 1 Å² is 100 Mb. The table's scale differs from the bands' by a constant, and on theirs that row is at 1.87 eV.

With the PAW file's arbitrary constant, the hole changes the energy by (-853.917) − (-681.567) = -172.350 eV, and the lowest empty level is at 1.877 eV. So on the scale with that constant, which isn't the photon's energy, the transitions begin at -170.473 eV. This site stands for F1, F3, F4, F6.

A hole in F5's 1s shell, on a 2×2×2 mesh. The settings with the hole are below, and then the last cycles without it and with it.

(This output is printed above, under “Core-level photoemission of NaB4SbF16, polymorph S81”.)

The transitions use 960 bands on a 3×3×2 mesh, and are amplified 20000 times. These are VASP's rows round the strongest, with the energy in eV on its own scale and ε₂ along xx, yy and zz, cut of the off-diagonal columns, which aren't used:

```
    665.058183255343      0.000270603275      0.001227136707      0.000043690448
    665.082421855939      0.004006559054      0.018168918315      0.000646877677
    665.106660456535      0.037076555583      0.168133608719      0.005986144132
    665.130899057131      0.214445314296      0.972454626571      0.034622747110
    665.155137657726      0.775216666233      3.515390077155      0.125159909443
    665.179376258322      1.751535779775      7.942680155218      0.282786278223
    665.203614858918      2.473456693385     11.216310274670      0.399338159380
    665.227853459514      2.183127024934      9.899707337558      0.352462316859
    665.252092060109      1.204323359140      5.461150058968      0.194434793684
    665.276330660705      0.415237564699      1.882934829788      0.067038563461
    665.300569261301      0.089482805759      0.405766233790      0.014446573472
    665.324807861897      0.012052357198      0.054651988272      0.001945783196
    665.349046462492      0.001014597646      0.004600716657      0.000163799852
```

In the strongest row the mean of xx, yy and zz is 4.7, so before any further broadening σ = 665.2 eV × (4.7/20000) × 1198 Å³/(ħc = 1973.3 eV Å) = 9.48 Mb, as 1 Å² is 100 Mb. The table's scale differs from the bands' by a constant, and on theirs that row is at 1.82 eV.

With the PAW file's arbitrary constant, the hole changes the energy by (-854.137) − (-681.573) = -172.563 eV, and the lowest empty level is at 1.826 eV. So on the scale with that constant, which isn't the photon's energy, the transitions begin at -170.737 eV. This site stands for F2, F5.

### NaBF4, a competing phase

Within 0.02 Å its space group is Cmcm, and its cell of 12 atoms has these vectors in Å, which fix x, y and z: a₁ = (3.3425, -2.9963, 0.0000); a₂ = (3.3425, 2.9963, 0.0000); a₃ = (0.0000, 0.0000, 6.6857). Each atom's number in VASP's tables for this cell (a supercell has its own), its site and its fractional coordinates are:

(This output is printed above, under “Field gradients at the nuclei of NaB4SbF16, polymorph S81”.)

(This table is printed above, under “Field gradients at the nuclei of NaB4SbF16, polymorph S81”.)

Its holes are made in a supercell of 48 atoms, in which a hole's images lie at least 9.0 Å away. The electron leaves the cell, whose charge a uniform background cancels.

With this electronic permittivity, from r²SCAN for independent particles, the images' energy is 1.458 eV.

(This output is printed above, under “Core-level photoemission of NaB4SbF16, polymorph S81”.)

A hole in B1's 1s shell, on a 3×3×3 mesh. The settings with the hole are below, and then the last cycles without it and with it.

(This output is printed above, under “Core-level photoemission of NaB4SbF16, polymorph S81”.)

The transitions use 432 bands on a 4×4×4 mesh, and are amplified 1000 times. These are VASP's rows round the strongest, with the energy in eV on its own scale and ε₂ along xx, yy and zz, cut of the off-diagonal columns, which aren't used:

```
    188.450817033574      0.844103696811      0.431601697249     15.623247183172
    188.472312589247      1.002386855286      0.414054206635     38.340259950289
    188.493808144920      2.442908870242      0.361148459044     71.357389702272
    188.515303700593      8.705766834058      0.301838215015     94.900645180704
    188.536799256266     26.355533937354      0.257247201919     88.769445142265
    188.558294811938     57.907918080163      0.271215319147     58.135534428270
    188.579790367611     89.442436325686      0.596440651130     26.654880151510
    188.601285923284     96.423225408517      2.496192497338      8.607992912986
    188.622781478957     72.422787802005      9.986716190089      2.009030382445
    188.644277034630     37.915666796754     29.681681826006      0.385769001096
    188.665772590303     13.925288282278     62.514224101620      0.117922321692
    188.687268145976      3.722551796419     92.476899936238      0.098723968139
    188.708763701649      0.855199452457     95.862067484317      0.091265618307
```

In the strongest row the mean of xx, yy and zz is 38.9, so before any further broadening σ = 188.6 eV × (38.9/1000) × 536 Å³/(ħc = 1973.3 eV Å) = 199 Mb, as 1 Å² is 100 Mb. The table's scale differs from the bands' by a constant, and on theirs that row is at 5.82 eV.

With the PAW file's arbitrary constant, the hole changes the energy by (-354.763) − (-338.517) = -16.246 eV, and the lowest empty level is at 5.340 eV. So on the scale with that constant, which isn't the photon's energy, the transitions begin at -10.907 eV. This site stands for B1.

A hole in F1's 1s shell, on a 3×3×3 mesh. The settings with the hole are below, and then the last cycles without it and with it.

(This output is printed above, under “Core-level photoemission of NaB4SbF16, polymorph S81”.)

The transitions use 432 bands on a 4×4×4 mesh, and are amplified 20000 times. These are VASP's rows round the strongest, with the energy in eV on its own scale and ε₂ along xx, yy and zz, cut of the off-diagonal columns, which aren't used:

```
    671.411253955140      1.798914256623      0.705355349773      1.602754011066
    671.434930040454      1.198290906430      0.693355138218      1.248558006231
    671.458606125768      1.067056418162      0.897175435837      0.861240958751
    671.482282211082      1.849063244383      1.537194803707      0.948628555088
    671.505958296396      3.234198491376      2.337932746895      1.658360842066
    671.529634381710      4.488625273665      2.743102082644      2.699634713056
    671.553310467024      5.137377061594      2.665656143975      3.428668092802
    671.576986552338      5.033778071785      2.485463254679      3.298940878112
    671.600662637652      4.175568228193      2.423008933336      2.513723017525
    671.624338722967      2.930804156952      2.438158457411      1.957332735003
    671.648014808281      1.886906971780      2.500036324276      2.194431621896
    671.671690893595      1.314673434779      2.562606158210      2.917167026081
    671.695366978909      1.109495530220      2.578528559446      3.627942746921
```

In the strongest row the mean of xx, yy and zz is 3.74, so before any further broadening σ = 671.6 eV × (3.74/20000) × 536 Å³/(ħc = 1973.3 eV Å) = 3.41 Mb, as 1 Å² is 100 Mb. The table's scale differs from the bands' by a constant, and on theirs that row is at 8.17 eV.

With the PAW file's arbitrary constant, the hole changes the energy by (-513.445) − (-338.558) = -174.887 eV, and the lowest empty level is at 5.492 eV. So on the scale with that constant, which isn't the photon's energy, the transitions begin at -169.394 eV. This site stands for F1, F2.

A hole in Na1's 1s shell, on a 3×3×3 mesh. The settings with the hole are below, and then the last cycles without it and with it.

(This output is printed above, under “Core-level photoemission of NaB4SbF16, polymorph S81”.)

The transitions use 448 bands on a 4×4×4 mesh, and are amplified 40000 times. These are VASP's rows round the strongest, with the energy in eV on its own scale and ε₂ along xx, yy and zz, cut of the off-diagonal columns, which aren't used:

```
   1042.708132531623      0.988434787575      0.454887843284      0.539050907731
   1042.733915228239      0.708276999322      0.302395103189      0.509869555200
   1042.759697924855      0.501984359603      0.158802941028      0.521396452630
   1042.785480621471      0.367957626392      0.222001041541      0.699191361514
   1042.811263318087      0.475610760198      0.670460270692      1.106929616281
   1042.837046014703      0.853784269657      1.424024572977      1.577443753321
   1042.862828711319      1.088115625871      1.840060510190      1.757671011796
   1042.888611407935      0.843987050259      1.433199846345      1.464584563238
   1042.914394104551      0.391681121215      0.671632344119      0.947804350586
   1042.940176801167      0.109629448376      0.191078177573      0.506234972962
   1042.965959497783      0.027195086058      0.050519376076      0.219982491306
   1042.991742194399      0.046496068358      0.097565530138      0.111555573409
   1043.017524891015      0.129865959922      0.298184543250      0.178789072831
```

In the strongest row the mean of xx, yy and zz is 1.56, so before any further broadening σ = 1042.9 eV × (1.56/40000) × 536 Å³/(ħc = 1973.3 eV Å) = 1.11 Mb, as 1 Å² is 100 Mb. The table's scale differs from the bands' by a constant, and on theirs that row is at 9.12 eV.

With the PAW file's arbitrary constant, the hole changes the energy by (-521.186) − (-338.458) = -182.727 eV, and the lowest empty level is at 4.433 eV. So on the scale with that constant, which isn't the photon's energy, the transitions begin at -178.295 eV. This site stands for Na1.

### SbF3, a competing phase

Within 0.02 Å its space group is Ama2, and its cell of 8 atoms has these vectors in Å, which fix x, y and z: a₁ = (0.0000, 3.6491, 2.3654); a₂ = (0.0000, -3.6491, 2.3654); a₃ = (7.1926, 0.0000, 0.0000). Each atom's number in VASP's tables for this cell (a supercell has its own), its site and its fractional coordinates are:

```
  1 F1    0.60574 0.68271 0.75000
  2 F1    0.68271 0.60574 0.25000
  3 F2    0.42541 0.01417 0.07090
  4 F2    0.01417 0.42541 0.92910
  5 F2    0.42541 0.01417 0.42910
  6 F2    0.01417 0.42541 0.57090
  7 Sb1   0.21060 0.79978 0.75000
  8 Sb1   0.79978 0.21060 0.25000
```

(This table is printed above, under “Field gradients at the nuclei of NaB4SbF16, polymorph S81”.)

Its holes are made in a supercell of 32 atoms, in which a hole's images lie at least 8.6 Å away. The electron leaves the cell, whose charge a uniform background cancels.

With this electronic permittivity, from r²SCAN for independent particles, the images' energy is 0.881 eV.

```
  frequency dependent      REAL DIELECTRIC FUNCTION (independent particle, no local field effects) density-density
     E(ev)        X           Y           Z
  ------------------------------------------------
    0.000000    3.126537    2.865973    2.950478
```

Only the diagonal is shown and used.

A hole in F1's 1s shell, on a 3×3×3 mesh. The settings with the hole are below, and then the last cycles without it and with it.

(This output is printed above, under “Core-level photoemission of NaB4SbF16, polymorph S81”.)

The transitions use 400 bands on a 4×4×4 mesh, and are amplified 20000 times. These are VASP's rows round the strongest, with the energy in eV on its own scale and ε₂ along xx, yy and zz, cut of the off-diagonal columns, which aren't used:

```
    674.991877663893      0.448508544752      0.040932836607      0.007903997027
    675.014986827154      1.653055498059      0.037757428696      0.012940766717
    675.038095990415      4.384051679921      0.062950882198      0.025082975252
    675.061205153677      8.584049357104      0.098363305326      0.038200757826
    675.084314316938     12.813142800501      0.118011523204      0.044780541362
    675.107423480199     15.254420793745      0.115358414760      0.044360679288
    675.130532643460     15.393620985318      0.108658960940      0.041875628894
    675.153641806722     14.018195984299      0.122191300755      0.040477350851
    675.176750969983     11.949914733491      0.161410549606      0.039793388216
    675.199860133244      9.388521998309      0.199871513867      0.037736747909
    675.222969296505      6.395168985861      0.207726536367      0.034415717445
    675.246078459767      3.666853312141      0.206276839805      0.037959167699
    675.269187623028      1.977667546381      0.243644195676      0.057286664942
```

In the strongest row the mean of xx, yy and zz is 5.18, so before any further broadening σ = 675.1 eV × (5.18/20000) × 497 Å³/(ħc = 1973.3 eV Å) = 4.4 Mb, as 1 Å² is 100 Mb. The table's scale differs from the bands' by a constant, and on theirs that row is at 11.75 eV.

With the PAW file's arbitrary constant, the hole changes the energy by (-538.627) − (-360.003) = -178.624 eV, and the lowest empty level is at 4.883 eV. So on the scale with that constant, which isn't the photon's energy, the transitions begin at -173.741 eV. This site stands for F1.

A hole in F2's 1s shell, on a 3×3×3 mesh. The settings with the hole are below, and then the last cycles without it and with it.

(This output is printed above, under “Core-level photoemission of NaB4SbF16, polymorph S81”.)

The transitions use 400 bands on a 4×4×4 mesh, and are amplified 20000 times. These are VASP's rows round the strongest, with the energy in eV on its own scale and ε₂ along xx, yy and zz, cut of the off-diagonal columns, which aren't used:

```
    668.399240526691      0.377229086086      0.882407775163      1.926629282869
    668.422340096306      0.409778676258      0.931531248218      2.004943829936
    668.445439665922      0.460224081566      0.865786797772      1.828672496175
    668.468539235538      0.716694950366      0.987703148576      2.026884760473
    668.491638805153      1.235038095359      1.453192100781      2.910599032522
    668.514738374769      1.743216992594      1.982179817870      3.913021869845
    668.537837944385      1.871103298148      2.128391599958      4.157466684767
    668.560937514001      1.568862725114      1.794447655277      3.474555359221
    668.584037083616      1.091576334864      1.239966807776      2.383907933395
    668.607136653232      0.747932710879      0.783958232331      1.488649799269
    668.630236222848      0.797269359454      0.678039447918      1.242973802711
    668.653335792464      1.276464164627      0.970974161576      1.721115571189
    668.676435362079      1.828292912008      1.384965963322      2.410324275360
```

In the strongest row the mean of xx, yy and zz is 2.72, so before any further broadening σ = 668.5 eV × (2.72/20000) × 497 Å³/(ħc = 1973.3 eV Å) = 2.29 Mb, as 1 Å² is 100 Mb. The table's scale differs from the bands' by a constant, and on theirs that row is at 5.15 eV.

With the PAW file's arbitrary constant, the hole changes the energy by (-538.746) − (-360.000) = -178.746 eV, and the lowest empty level is at 4.991 eV. So on the scale with that constant, which isn't the photon's energy, the transitions begin at -173.755 eV. This site stands for F2.

A hole in Sb1's 1s shell, on a 3×3×3 mesh. The settings with the hole are below, and then the last cycles without it and with it.

```
ENCUT = 450
LREAL = Auto
NBANDS = 117
ISMEAR = 0
SIGMA = 0.03
NELECT = 218.0
METAGGA = R2SCAN
ICORELEVEL = 2
CLNT = 2
CLN = 1
CLL = 0
CLZ = 1

       N       E                     dE             d eps       ncg     rms          rms(c)
DAV:   6    -0.359931081827E+03    0.14566E-03   -0.63240E-04  3297   0.126E-01    0.381E-02
DAV:   7    -0.359931081714E+03    0.11325E-06   -0.15924E-04  2007   0.606E-02
   1 F= -.35993108E+03 E0= -.35993108E+03  d E =-.137242E-24
the core state eigenenergies are
  25-  1s -30413.2473  2s  -4648.6147  2p  -4178.9401  3s   -917.5192  3p   -763.2084
       3d   -527.8558  4s   -150.5697  4p   -102.8205

       N       E                     dE             d eps       ncg     rms          rms(c)
DAV:  10    -0.124268567969E+03   -0.73985E-04   -0.11201E-03  3341   0.210E-01    0.851E-02
DAV:  11    -0.124268546159E+03    0.21810E-04   -0.94675E-05  2033   0.840E-02
   1 F= -.12426855E+03 E0= -.12426855E+03  d E =-.304939E-30
```

The transitions use 400 bands on a 4×4×4 mesh, and are amplified 4e+07 times. These are VASP's rows round the strongest, with the energy in eV on its own scale and ε₂ along xx, yy and zz, cut of the off-diagonal columns, which aren't used:

```
  30301.912274911578      6.642571413963      4.554917123504      8.670469080662
  30301.937172338883     15.889652569863      8.520719806961     16.554804661703
  30301.962069766189     28.382019496680     11.317488955520     23.051682718438
  30301.986967193490     38.787547077091     11.957866974154     26.003896200693
  30302.011864620796     42.499022986994     12.296349697358     27.510551433469
  30302.036762048097     42.391680690930     13.883704087116     29.635843804486
  30302.061659475403     44.128036372749     15.132209233154     29.933492715179
  30302.086556902708     46.028267382348     14.182379561307     26.065061092484
  30302.111454330010     43.848039322156     12.144933991029     21.192103921430
  30302.136351757315     38.289688753174     10.837196709232     19.223917339289
  30302.161249184617     31.212695653934      9.973541632070     18.936425874545
  30302.186146611923     23.539116123346      8.274037342986     16.563791294763
  30302.211044039224     15.568619309388      5.474200515693     11.177650344888
```

In the strongest row the mean of xx, yy and zz is 29.7, so before any further broadening σ = 30302.1 eV × (29.7/4e+07) × 497 Å³/(ħc = 1973.3 eV Å) = 0.567 Mb, as 1 Å² is 100 Mb. The table's scale differs from the bands' by a constant, and on theirs that row is at 3.63 eV.

With the PAW file's arbitrary constant, the hole changes the energy by (-124.269) − (-359.931) = 235.663 eV, and the lowest empty level is at 3.515 eV. So on the scale with that constant, which isn't the photon's energy, the transitions begin at 239.177 eV. This site stands for Sb1.

### The spectra

Each is the mean over directions and sites, broadened by a Gaussian of 0.7 eV and a Lorentzian of 0.4 eV. Energies are counted from where the reference's curve first reaches half its greatest height. Two crystals' maxima need not be the same features. So the reference's whole curve is moved, in steps of 0.01 eV up to 4 either way, and scaled, until it fits the other best by least squares, leaving out the last 4 eV. The misfit is the root mean square of what is left, as a share of the curve's own, and the shift is given only where that is under 15%. Transitions are kept up to 20 eV above the lowest empty level, or until bands run out, so an edge with weak low states ends soon after its main peak. A charged cell's images would raise a tightly bound final state by their energy and lower a free one by as much, so they aren't corrected for. The error bar is the largest of the difference between two crystals' image energies, the fit's own uncertainty, taken as half the range of shifts whose misfit is within a tenth of the best, and the spectra's step of 0.05 eV. Sb's edge in NaB4SbF16 has no result. B's curve in S81 rests only on B3 and B4 (of 4 sites). No edge came from B2, which may differ. In S81 these sites' edges stand in for their element's other sites: F1, F2, F3, F4, F5, F7, F8 and F11 (of 16 sites).

#### B

The curves' zero, the half height of BF3's, lies at -16.80 eV on the scale with the file's constant. The cross-sections are in Mb per atom.

| Energy (eV) | NaB4SbF16 (S81) | BF3 | NaBF4 |
| --- | --- | --- | --- |
| -2.55 | 0 | 0.12 | 0 |
| -2.30 | 0 | 0.144 | 0 |
| -2.05 | 0 | 0.175 | 0 |
| -1.80 | 0 | 0.219 | 0 |
| -1.55 | 0 | 0.281 | 0 |
| -1.30 | 0 | 0.376 | 0 |
| -1.05 | 0 | 0.533 | 0 |
| -0.80 | 0 | 0.825 | 0 |
| -0.55 | 0.0264 | 1.47 | 0 |
| -0.30 | 0.0339 | 3.1 | 0 |
| -0.05 | 0.0423 | 6.63 | 0 |
| +0.20 | 0.0499 | 11.5 | 0 |
| +0.45 | 0.0652 | 13.7 | 0.0419 |
| +0.70 | 0.0771 | 10.9 | 0.0821 |
| +0.95 | 0.108 | 6.05 | 0.0996 |
| +1.20 | 0.13 | 2.8 | 0.112 |
| +1.45 | 0.173 | 1.35 | 0.124 |
| +1.70 | 0.21 | 0.776 | 0.137 |
| +1.95 | 0.258 | 0.518 | 0.154 |
| +2.20 | 0.332 | 0.379 | 0.174 |
| +2.45 | 0.467 | 0.293 | 0.197 |
| +2.70 | 0.765 | 0.239 | 0.226 |
| +2.95 | 1.43 | 0.206 | 0.261 |
| +3.20 | 2.52 | 0.192 | 0.305 |
| +3.45 | 3.45 | 0.183 | 0.361 |
| +3.70 | 3.48 | 0.179 | 0.434 |
| +3.95 | 2.9 | 0.18 | 0.531 |
| +4.20 | 2.52 | 0.188 | 0.666 |
| +4.45 | 2.67 | 0.204 | 0.862 |
| +4.70 | 3.62 | 0.223 | 1.16 |
| +4.95 | 5.63 | 0.238 | 1.67 |
| +5.20 | 8.11 | 0.251 | 2.66 |
| +5.45 | 9.56 | 0.274 | 4.95 |
| +5.70 | 9.76 | 0.313 | 10.5 |
| +5.95 | 10.3 | 0.375 | 21.6 |
| +6.20 | 12.3 | 0.468 | 34.5 |
| +6.45 | 15.4 | 0.609 | 38.2 |
| +6.70 | 18.5 | 0.923 | 28.8 |
| +6.95 | 19.8 | 1.63 | 15.8 |
| +7.20 | 18.2 | 3.19 | 7.48 |
| +7.45 | 13.5 | 5.76 | 3.95 |
| +7.70 | 7.92 | 8.28 | 2.67 |
| +7.95 | 4.13 | 9.15 | 2.15 |
| +8.20 | 2.43 | 8.83 | 1.84 |
| +8.45 | 1.86 | 9.43 | 1.61 |
| +8.70 | 1.69 | 11.6 | 1.46 |
| +8.95 | 1.63 | 13.5 | 1.4 |
| +9.20 | 1.59 | 13.1 | 1.36 |
| +9.45 | 1.53 | 10.6 | 1.29 |
| +9.70 | 1.45 | 7.82 | 1.2 |
| +9.95 | 1.37 | 5.67 | 1.13 |
| +10.20 | 1.26 | 4.21 | 1.07 |
| +10.45 | 1.14 | 3.3 | 1 |
| +10.70 | 1.05 | 2.79 | 0.938 |
| +10.95 | 1.02 | 2.54 | 0.928 |
| +11.20 | 1.05 | 2.38 | 0.976 |
| +11.45 | 1.1 | 2.23 | 1.03 |
| +11.70 | 1.18 | 2.08 | 1.05 |
| +11.95 | 1.24 | 1.9 | 1.03 |
| +12.20 | 1.26 | 1.68 | 0.991 |
| +12.45 | 1.21 | 1.46 | 0.932 |
| +12.70 | 1.12 | 1.28 | 0.965 |
| +12.95 | 1.03 | 1.18 | 1.06 |
| +13.20 | 0.978 | 1.14 | 1.12 |
| +13.45 | 0.948 | 1.12 | 1.11 |
| +13.70 | 0.955 | 1.07 | 1.05 |
| +13.95 | 0.983 | 0.999 | 0.982 |
| +14.20 | 1.01 | 0.94 | 0.928 |
| +14.45 | 1.02 | 0.888 | 0.898 |
| +14.70 | 0.988 | 0.83 | 0.895 |
| +14.95 | 0.941 | 0.767 | 0.917 |
| +15.20 | 0.896 | 0.716 | 0.972 |
| +15.45 | 0.862 | 0.696 | 1.07 |
| +15.70 | 0.841 | 0.691 | 1.21 |
| +15.95 | 0.826 | 0.684 | 1.3 |
| +16.20 | 0.817 | 0.681 | 1.28 |
| +16.45 | 0.819 | 0.688 | 1.17 |
| +16.70 | 0.828 | 0.715 | 1.06 |
| +16.95 | 0.835 | 0.767 | 1 |
| +17.20 | 0.832 | 0.829 | 0.981 |
| +17.45 | 0.818 | 0.87 | 0.959 |
| +17.70 | 0.798 | 0.882 | 0.928 |
| +17.95 | 0.776 | 0.885 | 0.896 |
| +18.20 | 0.763 | 0.899 | 0.871 |
| +18.45 | 0.764 | 0.935 | 0.842 |
| +18.70 | 0.782 | 0.992 | 0.796 |
| +18.95 | 0.816 | 1.06 | 0.74 |
| +19.20 | 0.858 | 1.13 | 0.692 |
| +19.45 | 0.901 |  | 0.666 |
| +19.70 | 0.938 |  | 0.68 |
| +19.95 | 0.965 |  | 0.727 |
| +20.20 | 0.977 |  | 0.769 |
| +20.45 | 0.982 |  | 0.781 |
| +20.70 | 1 |  | 0.765 |
| +20.95 | 1.04 |  | 0.727 |
| +21.20 | 1.07 |  | 0.686 |
| +21.45 | 1.08 |  | 0.663 |
| +21.70 | 1.06 |  | 0.658 |
| +21.95 | 1.02 |  | 0.671 |
| +22.20 | 0.981 |  | 0.699 |
| +22.45 |  |  | 0.73 |
| +22.70 |  |  | 0.746 |
| +22.95 |  |  | 0.747 |
| +23.20 |  |  | 0.742 |
| +23.45 |  |  | 0.747 |
| +23.70 |  |  | 0.776 |
| +23.95 |  |  | 0.827 |
| +24.20 |  |  | 0.901 |
| +24.45 |  |  | 0.999 |
| +24.70 |  |  | 1.09 |

#### F

The curves' zero, the half height of BF3's, lies at -171.01 eV on the scale with the file's constant. The cross-sections are in Mb per atom.

| Energy (eV) | NaB4SbF16 (S81) | BF3 | NaBF4 | SbF3 |
| --- | --- | --- | --- | --- |
| -5.85 | 0.00115 | 0 | 0 | 0.0066 |
| -5.60 | 0.00135 | 0 | 0 | 0.00769 |
| -5.35 | 0.00162 | 0.0013 | 0 | 0.00904 |
| -5.10 | 0.00196 | 0.00168 | 0 | 0.0107 |
| -4.85 | 0.00242 | 0.00193 | 0 | 0.0129 |
| -4.60 | 0.00309 | 0.00215 | 0 | 0.0157 |
| -4.35 | 0.00407 | 0.00288 | 0 | 0.0198 |
| -4.10 | 0.00579 | 0.0037 | 0 | 0.026 |
| -3.85 | 0.00923 | 0.00427 | 0 | 0.0363 |
| -3.60 | 0.0172 | 0.00482 | 0 | 0.0571 |
| -3.35 | 0.0337 | 0.00544 | 0 | 0.105 |
| -3.10 | 0.0587 | 0.0062 | 0 | 0.206 |
| -2.85 | 0.0793 | 0.00712 | 0 | 0.359 |
| -2.60 | 0.0866 | 0.00837 | 0 | 0.485 |
| -2.35 | 0.0926 | 0.0105 | 0 | 0.503 |
| -2.10 | 0.103 | 0.0129 | 0 | 0.475 |
| -1.85 | 0.102 | 0.0158 | 0.00201 | 0.509 |
| -1.60 | 0.0842 | 0.0198 | 0.00311 | 0.605 |
| -1.35 | 0.0657 | 0.0256 | 0.00449 | 0.67 |
| -1.10 | 0.0531 | 0.0347 | 0.0056 | 0.647 |
| -0.85 | 0.0462 | 0.0509 | 0.0072 | 0.55 |
| -0.60 | 0.048 | 0.0853 | 0.00897 | 0.434 |
| -0.35 | 0.0564 | 0.165 | 0.0112 | 0.343 |
| -0.10 | 0.0637 | 0.329 | 0.0138 | 0.289 |
| +0.15 | 0.0674 | 0.558 | 0.0165 | 0.26 |
| +0.40 | 0.0721 | 0.71 | 0.0199 | 0.238 |
| +0.65 | 0.0822 | 0.66 | 0.0246 | 0.214 |
| +0.90 | 0.0996 | 0.506 | 0.0323 | 0.187 |
| +1.15 | 0.129 | 0.456 | 0.0471 | 0.163 |
| +1.40 | 0.184 | 0.543 | 0.0771 | 0.14 |
| +1.65 | 0.287 | 0.587 | 0.126 | 0.117 |
| +1.90 | 0.434 | 0.466 | 0.174 | 0.0923 |
| +2.15 | 0.572 | 0.288 | 0.187 | 0.0696 |
| +2.40 | 0.651 | 0.183 | 0.168 | 0.054 |
| +2.65 | 0.656 | 0.174 | 0.169 | 0.0485 |
| +2.90 | 0.595 | 0.257 | 0.233 | 0.0532 |
| +3.15 | 0.53 | 0.425 | 0.37 | 0.0707 |
| +3.40 | 0.528 | 0.593 | 0.551 | 0.115 |
| +3.65 | 0.59 | 0.646 | 0.748 | 0.212 |
| +3.90 | 0.697 | 0.595 | 0.984 | 0.376 |
| +4.15 | 0.83 | 0.537 | 1.26 | 0.551 |
| +4.40 | 0.949 | 0.517 | 1.46 | 0.65 |
| +4.65 | 1.01 | 0.532 | 1.55 | 0.654 |
| +4.90 | 1.01 | 0.566 | 1.59 | 0.616 |
| +5.15 | 0.98 | 0.602 | 1.65 | 0.584 |
| +5.40 | 0.934 | 0.636 | 1.66 | 0.56 |
| +5.65 | 0.882 | 0.672 | 1.55 | 0.531 |
| +5.90 | 0.841 | 0.71 | 1.31 | 0.497 |
| +6.15 | 0.834 | 0.743 | 1.03 | 0.466 |
| +6.40 | 0.845 | 0.77 | 0.822 | 0.443 |
| +6.65 | 0.834 | 0.788 | 0.692 | 0.422 |
| +6.90 | 0.785 | 0.797 | 0.616 | 0.392 |
| +7.15 | 0.722 | 0.794 | 0.571 | 0.351 |
| +7.40 | 0.665 | 0.768 | 0.544 | 0.311 |
| +7.65 | 0.621 | 0.721 | 0.524 | 0.281 |
| +7.90 | 0.586 | 0.671 | 0.504 | 0.262 |
| +8.15 | 0.549 | 0.635 | 0.482 | 0.256 |
| +8.40 | 0.505 | 0.618 | 0.461 | 0.258 |
| +8.65 | 0.466 | 0.617 | 0.439 | 0.26 |
| +8.90 | 0.439 | 0.625 | 0.419 | 0.266 |
| +9.15 | 0.422 | 0.634 | 0.405 | 0.278 |
| +9.40 | 0.405 | 0.639 | 0.395 | 0.293 |
| +9.65 | 0.38 | 0.624 | 0.385 | 0.301 |
| +9.90 | 0.353 | 0.586 | 0.369 | 0.299 |
| +10.15 | 0.332 | 0.535 | 0.347 | 0.294 |
| +10.40 | 0.319 | 0.486 | 0.32 | 0.296 |
| +10.65 | 0.311 | 0.447 | 0.29 | 0.308 |
| +10.90 | 0.303 | 0.414 | 0.264 | 0.317 |
| +11.15 | 0.294 | 0.381 | 0.247 | 0.314 |
| +11.40 | 0.282 | 0.344 | 0.24 | 0.306 |
| +11.65 | 0.27 | 0.306 | 0.236 | 0.306 |
| +11.90 | 0.261 | 0.274 | 0.227 | 0.32 |
| +12.15 | 0.259 | 0.255 | 0.21 | 0.338 |
| +12.40 | 0.259 | 0.248 | 0.192 | 0.342 |
| +12.65 | 0.259 | 0.247 | 0.179 | 0.331 |
| +12.90 | 0.257 | 0.242 | 0.173 | 0.315 |
| +13.15 | 0.253 | 0.233 | 0.171 | 0.304 |
| +13.40 | 0.248 | 0.223 | 0.173 | 0.302 |
| +13.65 | 0.241 | 0.214 | 0.181 | 0.307 |
| +13.90 | 0.237 | 0.207 | 0.191 | 0.31 |
| +14.15 | 0.238 | 0.204 | 0.199 | 0.307 |
| +14.40 | 0.242 | 0.203 | 0.203 | 0.298 |
| +14.65 | 0.248 | 0.202 | 0.21 | 0.282 |
| +14.90 | 0.255 | 0.2 | 0.224 | 0.261 |
| +15.15 | 0.26 | 0.202 | 0.243 | 0.243 |
| +15.40 | 0.262 | 0.209 | 0.265 | 0.236 |
| +15.65 | 0.259 | 0.222 | 0.292 | 0.239 |
| +15.90 | 0.254 | 0.237 | 0.319 | 0.244 |
| +16.15 |  | 0.25 | 0.337 |  |
| +16.40 |  | 0.253 | 0.341 |  |
| +16.65 |  | 0.247 | 0.332 |  |
| +16.90 |  | 0.237 | 0.319 |  |
| +17.15 |  | 0.229 | 0.313 |  |
| +17.40 |  | 0.23 | 0.318 |  |
| +17.65 |  | 0.238 | 0.327 |  |
| +17.90 |  | 0.249 | 0.326 |  |
| +18.15 |  | 0.262 | 0.311 |  |
| +18.40 |  | 0.278 | 0.293 |  |
| +18.65 |  | 0.298 | 0.286 |  |
| +18.90 |  | 0.321 | 0.291 |  |
| +19.15 |  | 0.333 | 0.298 |  |
| +19.40 |  |  | 0.299 |  |
| +19.65 |  |  | 0.295 |  |
| +19.90 |  |  | 0.293 |  |
| +20.15 |  |  | 0.297 |  |
| +20.40 |  |  | 0.299 |  |

#### Na

The curves' zero, the half height of NaBF4's, lies at -175.30 eV on the scale with the file's constant. The cross-sections are in Mb per atom.

| Energy (eV) | NaB4SbF16 (S81) | NaBF4 |
| --- | --- | --- |
| -6.55 | 0 | 0 |
| -6.30 | 0 | 0 |
| -6.05 | 0 | 0 |
| -5.80 | 0 | 0 |
| -5.55 | 0.000542 | 0 |
| -5.30 | 0.000899 | 0.000581 |
| -5.05 | 0.00125 | 0.000922 |
| -4.80 | 0.00157 | 0.00122 |
| -4.55 | 0.00203 | 0.00146 |
| -4.30 | 0.00265 | 0.00183 |
| -4.05 | 0.00368 | 0.00227 |
| -3.80 | 0.0052 | 0.00276 |
| -3.55 | 0.0071 | 0.00337 |
| -3.30 | 0.00906 | 0.00417 |
| -3.05 | 0.0112 | 0.00515 |
| -2.80 | 0.0148 | 0.00602 |
| -2.55 | 0.0219 | 0.00679 |
| -2.30 | 0.0333 | 0.00769 |
| -2.05 | 0.0433 | 0.00909 |
| -1.80 | 0.043 | 0.0112 |
| -1.55 | 0.0343 | 0.0143 |
| -1.30 | 0.0271 | 0.0195 |
| -1.05 | 0.0269 | 0.0294 |
| -0.80 | 0.0352 | 0.0492 |
| -0.55 | 0.057 | 0.0834 |
| -0.30 | 0.103 | 0.131 |
| -0.05 | 0.178 | 0.192 |
| +0.20 | 0.27 | 0.269 |
| +0.45 | 0.347 | 0.349 |
| +0.70 | 0.379 | 0.394 |
| +0.95 | 0.372 | 0.385 |
| +1.20 | 0.366 | 0.36 |
| +1.45 | 0.38 | 0.36 |
| +1.70 | 0.397 | 0.369 |
| +1.95 | 0.393 | 0.363 |
| +2.20 | 0.367 | 0.345 |
| +2.45 | 0.337 | 0.325 |
| +2.70 | 0.316 | 0.305 |
| +2.95 | 0.302 | 0.286 |
| +3.20 | 0.291 | 0.275 |
| +3.45 | 0.279 | 0.276 |
| +3.70 | 0.269 | 0.285 |
| +3.95 | 0.259 | 0.292 |
| +4.20 | 0.25 | 0.282 |
| +4.45 | 0.243 | 0.261 |
| +4.70 | 0.243 | 0.243 |
| +4.95 | 0.248 | 0.238 |
| +5.20 | 0.251 | 0.241 |
| +5.45 | 0.251 | 0.248 |
| +5.70 | 0.247 | 0.251 |
| +5.95 | 0.242 | 0.248 |
| +6.20 | 0.241 | 0.241 |
| +6.45 | 0.242 | 0.24 |
| +6.70 | 0.243 | 0.247 |
| +6.95 | 0.24 | 0.252 |
| +7.20 | 0.234 | 0.245 |
| +7.45 | 0.224 | 0.228 |
| +7.70 | 0.21 | 0.208 |
| +7.95 | 0.193 | 0.19 |
| +8.20 | 0.174 | 0.172 |
| +8.45 | 0.154 | 0.154 |
| +8.70 | 0.138 | 0.138 |
| +8.95 | 0.126 | 0.125 |
| +9.20 | 0.121 | 0.115 |
| +9.45 | 0.12 | 0.111 |
| +9.70 | 0.121 | 0.111 |
| +9.95 | 0.121 | 0.108 |
| +10.20 | 0.119 | 0.102 |
| +10.45 | 0.115 | 0.0973 |
| +10.70 | 0.111 | 0.0973 |
| +10.95 | 0.104 | 0.0994 |
| +11.20 | 0.0964 | 0.0994 |
| +11.45 | 0.0906 | 0.0945 |
| +11.70 | 0.0873 | 0.0852 |
| +11.95 | 0.0852 | 0.075 |
| +12.20 | 0.0831 | 0.0687 |
| +12.45 | 0.0811 | 0.0671 |
| +12.70 | 0.0797 | 0.0674 |
| +12.95 | 0.0787 | 0.0682 |
| +13.20 | 0.0782 | 0.0713 |
| +13.45 | 0.0776 | 0.0766 |
| +13.70 | 0.0764 | 0.0807 |
| +13.95 | 0.0751 | 0.0828 |
| +14.20 | 0.0746 | 0.0866 |
| +14.45 | 0.0754 | 0.0932 |
| +14.70 | 0.0775 | 0.0994 |
| +14.95 | 0.0804 | 0.102 |
| +15.20 | 0.084 | 0.101 |
| +15.45 |  | 0.0959 |
| +15.70 |  | 0.0891 |

| Element | Phase | Fitted shift (eV) | The fit's uncertainty (eV) | Difference of image energies (eV) |
| --- | --- | --- | --- | --- |
| Na | NaB4SbF16 (S81) | +0.04 | 0.07 | 0.50 |

| Element | Phase | Reference | Up to five most prominent maxima, in eV (height in Mb) | Misfit to the reference (%) | Shift that aligns them (eV) |
| --- | --- | --- | --- | --- | --- |
| B | NaB4SbF16 (S81) | BF3 | +3.6 (3.58), +6.9 (19.8) | 59.0 | shapes differ |
| B | BF3 | BF3 | +0.4 (13.7), +9.0 (13.7) | the reference |  |
| B | NaBF4 | BF3 | +6.4 (38.7) | 67.7 | shapes differ |
| F | NaB4SbF16 (S81) | BF3 | -2.0 (0.105), +2.6 (0.663), +4.8 (1.02) | 38.7 | shapes differ |
| F | BF3 | BF3 | +0.5 (0.717), +1.6 (0.591), +3.6 (0.646), +7.0 (0.798), +16.3 (0.254) | the reference |  |
| F | NaBF4 | BF3 | +5.3 (1.67), +16.3 (0.341) | 56.7 | shapes differ |
| F | SbF3 | BF3 | -2.4 (0.508), -1.3 (0.673), +4.6 (0.661), +12.3 (0.343) | 48.9 | shapes differ |
| Na | NaB4SbF16 (S81) | NaBF4 | -1.9 (0.0446), +0.8 (0.379), +1.8 (0.398) | 6.6 | +0.04 ± 0.50 |
| Na | NaBF4 | NaBF4 | +0.8 (0.396), +1.8 (0.37), +3.9 (0.292), +6.9 (0.252), +15.0 (0.102) | the reference |  |

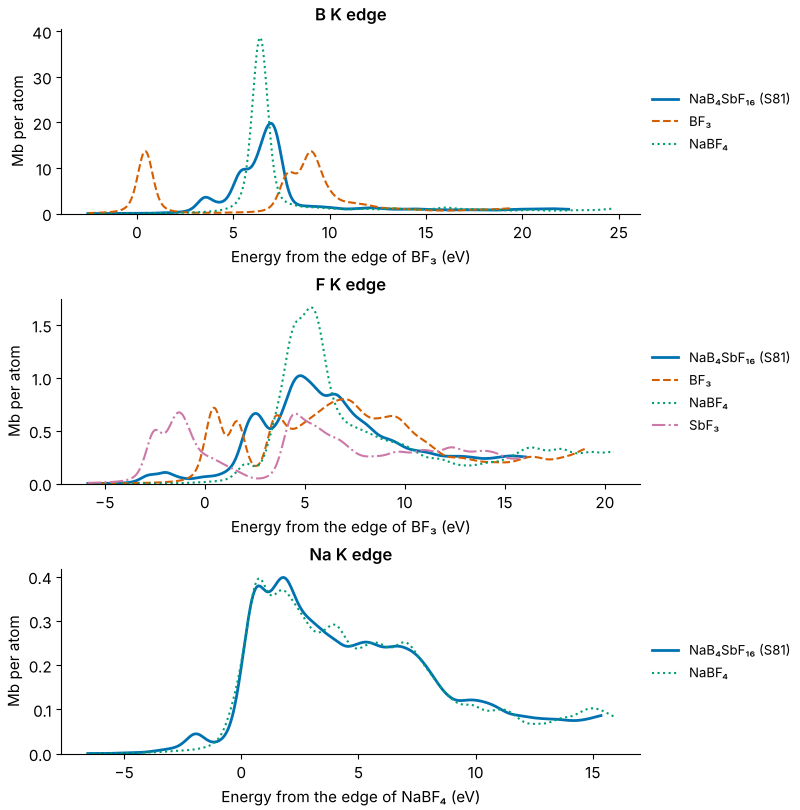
The K edges of a powder of NaB4SbF16 (S81) and of its competing phases, with a whole core hole, in r²SCAN. Lines are broadened by a Gaussian of 0.7 eV and a Lorentzian of 0.4 eV. The hole's lifetime isn't included, and would blur a heavy element's edge much more.

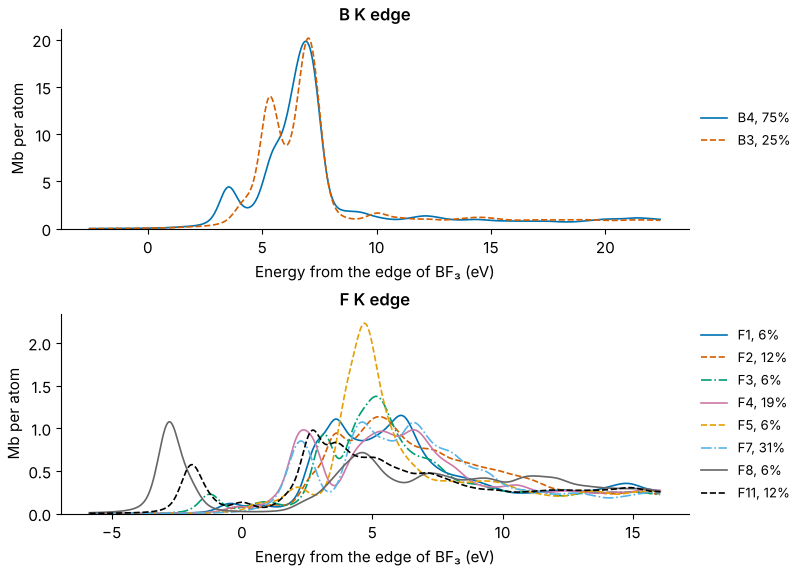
The K edges of single sites of NaB4SbF16 (S81), each with the share of the element's atoms that it stands for.

Each is the whole time from the start to the converged result. Like runs can differ several times over from one machine to another.

```
```

## Adsorption of small molecules on NaB₄SbF₁₆, polymorph S81

### Set-up

The slabs are cut from polymorph S81, as DFT relaxed it. Its indices are those of the surface energies.

The adsorption energy is E = E_both − E_slab − E_molecule, which is negative where the molecule binds. It bears on how the crystal takes to air, and on its use as a sensor or a catalyst.

The face is (001), on its best cut. It is in a slab of 44 atoms whose surface cell is 7.58 by 8.16 Å at 68.5°, with one molecule in it. The sites are searched in PET-MAD, an open machine-learned potential trained on r²SCAN, with the D3 dispersion correction added. In each try the molecule is turned at random, lowered at a random place until it touches, and relaxed together with 15 of the slab's atoms. Those over 4 Å under the top are held. Water is also started split, as OH and H. A molecule counts as split if its own bonds have changed. After each try the molecule is taken away and the face relaxed again. If that lies over 0.05 eV under the clean face, the molecule has also set off a change of the face, and E_slab is the changed face's energy. A try doesn't count if it gains over 6 eV, if it only swaps an H with the slab, or if the molecule or a piece of it ends over 4.5 Å from the slab.

### The search

PET-MAD returned −267.2254 eV for the clean slab, and the following for the molecules alone.

| Molecule | Energy (eV) | Bonds (Å) |
| --- | --- | --- |
| H₂O | −15.3019 | O–H 0.96, O–H 0.96 |
| CO₂ | −24.7570 | C–O 1.16, C–O 1.16 |
| CO | −16.0395 | O–C 1.13 |
| NH₃ | −20.7768 | N–H 1.01, N–H 1.01, N–H 1.01 |

#### H₂O

The contacts are the shortest distance from each of the molecule's elements to the slab, and name the molecule's atom first. The height is its mean above the face's outermost atom.

| Started | Ended | Energy (eV) | E_slab (eV) | Adsorption energy (eV) | Its bonds (Å) | Closest contacts (Å) | Height (Å) | Face's largest move (Å) | Counts |
| --- | --- | --- | --- | --- | --- | --- | --- | --- | --- |
| whole | whole | −283.6499 | −267.2254 | −1.122 | O–H 0.97, O–H 0.98 | H–F 1.82, O–Sb 2.29 | −0.52 | 1.03 | yes |
| whole | whole | −283.6491 | −267.2254 | −1.122 | O–H 0.96, O–H 0.98 | H–F 1.81, O–Sb 2.30 | −0.52 | 1.03 | yes |
| whole | whole | −283.6469 | −267.2254 | −1.120 | O–H 0.97, O–H 0.98 | H–F 1.81, O–Sb 2.30 | −0.48 | 0.92 | yes |
| split | whole | −283.6441 | −267.2254 | −1.117 | O–H 0.96, O–H 0.98 | H–F 1.81, O–Sb 2.30 | −0.45 | 0.89 | yes, though still falling |
| split | whole | −283.6051 | −267.2254 | −1.078 | O–H 0.97, O–H 0.97 | H–F 2.19, O–Sb 2.32 | −0.55 | 0.59 | yes |
| whole | whole | −283.5844 | −267.2254 | −1.057 | O–H 0.96, O–H 0.98 | H–F 1.81, O–Sb 2.31 | −0.33 | 0.91 | yes |
| whole | whole | −283.5831 | −267.2254 | −1.056 | O–H 0.96, O–H 0.98 | H–F 1.80, O–Sb 2.31 | −0.33 | 0.91 | yes |
| whole | whole | −283.5626 | −267.2254 | −1.035 | O–H 0.97, O–H 0.97 | H–F 1.98, O–Sb 2.32 | −0.19 | 0.40 | yes |
| whole | whole | −283.5599 | −267.2254 | −1.033 | O–H 0.97, O–H 0.97 | H–F 2.09, O–Sb 2.32 | −0.23 | 0.48 | yes |
| whole | whole | −283.3757 | −267.2254 | −0.848 | O–H 0.97, O–H 0.98 | O–B 1.60, H–F 1.64 | −0.80 | 1.03 | yes |
| whole | whole | −283.3736 | −267.2254 | −0.846 | O–H 0.97, O–H 0.98 | O–B 1.61, H–F 1.65 | −0.82 | 0.96 | yes |
| split | whole | −283.2085 | −267.2254 | −0.681 | O–H 0.96, O–H 0.96 | H–F 2.20, O–Na 2.55 | −1.04 | 0.52 | yes |
| whole | whole | −283.2069 | −267.2254 | −0.679 | O–H 0.96, O–H 0.96 | H–F 2.22, O–Na 2.57 | −1.01 | 0.49 | yes |
| split | whole | −283.2064 | −267.2254 | −0.679 | O–H 0.96, O–H 0.96 | H–F 2.20, O–Na 2.61 | −0.96 | 0.47 | yes |
| split | whole | −283.2063 | −267.2254 | −0.679 | O–H 0.96, O–H 0.96 | H–F 2.21, O–Na 2.56 | −1.00 | 0.51 | yes |
| whole | whole | −283.2038 | −267.2254 | −0.676 | O–H 0.96, O–H 0.96 | H–F 2.23, O–Na 2.55 | −0.98 | 0.51 | yes |
| split | split | −283.0357 | −267.2254 | −0.508 | O–H 0.97 | H–F 0.94, O–B 1.36 | −2.52 | 3.70 | yes |
| whole | whole | −282.8635 | −267.2254 | −0.336 | O–H 0.96, O–H 0.96 | H–F 2.34, O–F 2.92 | 0.56 | 0.44 | yes |
| split | split | −282.8294 | −267.2254 | −0.302 | O–H 0.96 | H–F 0.94, O–B 1.35 | −0.37 | 0.85 | yes |
| whole | whole | −282.7787 | −267.2254 | −0.251 | O–H 0.96, O–H 0.96 | H–F 2.05, O–F 3.01 | 1.32 | 0.25 | yes |
| split | split | −282.7537 | −267.2254 | −0.226 | O–H 0.96 | H–F 0.94, O–B 1.36 | −0.09 | 2.74 | yes |
| whole | whole | −282.6905 | −267.2254 | −0.163 | O–H 0.96, O–H 0.96 | H–F 2.56, O–F 3.11 | 2.30 | 0.45 | yes |
| split | split | −282.5836 | −267.2254 | −0.056 | O–H 0.96 | H–F 0.94, O–Sb 1.94 | −0.91 | 0.87 | yes |
| split | split | −282.5087 | −267.2254 | 0.019 | O–H 0.96 | H–F 0.94, O–Sb 1.94 | −1.11 | 0.79 | yes |
| split | split | −282.4143 | −267.2254 | 0.113 | O–H 0.96 | H–F 0.97, O–Sb 1.94 | −0.81 | 0.83 | yes |
| split | split | −282.2574 | −267.2254 | 0.270 | O–H 0.96 | H–F 0.97, O–Sb 1.93 | −0.95 | 0.57 | yes |
| split | split | −282.1914 | −267.2254 | 0.336 | O–H 0.96 | H–F 1.06, O–B 1.34 | −1.03 | 2.05 | yes |
| split | split | −281.1501 | −267.2254 | 1.377 | O–H 0.98 | H–Sb 1.66, O–Sb 1.88 | −2.65 | 2.14 | yes, though still falling |

#### CO₂

| Started | Ended | Energy (eV) | E_slab (eV) | Adsorption energy (eV) | Its bonds (Å) | Closest contacts (Å) | Height (Å) | Face's largest move (Å) | Counts |
| --- | --- | --- | --- | --- | --- | --- | --- | --- | --- |
| whole | whole | −292.5330 | −267.2254 | −0.551 | C–O 1.15, C–O 1.17 | O–Sb 2.57, C–F 2.88 | 0.20 | 0.45 | yes |
| whole | whole | −292.5277 | −267.2254 | −0.545 | C–O 1.15, C–O 1.17 | O–Sb 2.56, C–F 2.76 | 0.25 | 0.40 | yes |
| whole | whole | −292.5262 | −267.2254 | −0.544 | C–O 1.15, C–O 1.17 | O–Sb 2.57, C–F 2.85 | −0.05 | 0.44 | yes |
| whole | whole | −292.5205 | −267.2254 | −0.538 | C–O 1.15, C–O 1.17 | O–Sb 2.56, C–F 3.09 | 0.21 | 0.40 | yes |
| whole | whole | −292.5167 | −267.2254 | −0.534 | C–O 1.15, C–O 1.17 | O–Sb 2.58, C–F 3.08 | 0.25 | 0.40 | yes |
| whole | whole | −292.4944 | −267.2254 | −0.512 | C–O 1.15, C–O 1.17 | O–Sb 2.62, C–F 2.80 | 0.62 | 0.41 | yes |
| whole | whole | −292.4348 | −267.2254 | −0.452 | C–O 1.16, C–O 1.16 | O–Na 2.76, C–F 3.07 | −0.60 | 0.24 | yes |
| whole | whole | −292.4304 | −267.2254 | −0.448 | C–O 1.16, C–O 1.16 | O–Na 2.60, C–F 3.02 | −0.33 | 0.35 | yes |
| whole | whole | −292.3359 | −267.2254 | −0.353 | C–O 1.16, C–O 1.16 | C–F 2.79, O–F 2.97 | 1.08 | 0.26 | yes |
| whole | whole | −292.3274 | −267.2254 | −0.345 | C–O 1.16, C–O 1.16 | C–F 2.88, O–F 2.98 | 1.07 | 0.26 | yes |
| whole | whole | −292.3125 | −267.2254 | −0.330 | C–O 1.16, C–O 1.16 | C–F 2.77, O–F 2.99 | 1.27 | 0.24 | yes |
| whole | whole | −292.3050 | −267.2254 | −0.323 | C–O 1.16, C–O 1.16 | C–F 2.90, O–F 3.03 | 1.82 | 0.22 | yes |
| whole | whole | −292.2875 | −267.2254 | −0.305 | C–O 1.16, C–O 1.16 | C–F 2.89, O–F 3.10 | 2.12 | 0.24 | yes |
| whole | whole | −292.2702 | −267.2254 | −0.288 | C–O 1.16, C–O 1.16 | C–F 2.93, O–F 3.01 | 1.99 | 0.11 | yes |

#### CO

| Started | Ended | Energy (eV) | E_slab (eV) | Adsorption energy (eV) | Its bonds (Å) | Closest contacts (Å) | Height (Å) | Face's largest move (Å) | Counts |
| --- | --- | --- | --- | --- | --- | --- | --- | --- | --- |
| whole | whole | −283.7235 | −267.2254 | −0.459 | O–C 1.12 | C–Sb 2.60, O–F 3.46 | 0.22 | 0.47 | yes |
| whole | whole | −283.7233 | −267.2254 | −0.458 | O–C 1.12 | C–Sb 2.59, O–F 3.45 | 0.19 | 0.46 | yes |
| whole | whole | −283.7232 | −267.2254 | −0.458 | O–C 1.12 | C–Sb 2.60, O–F 3.46 | 0.21 | 0.43 | yes |
| whole | whole | −283.7225 | −267.2254 | −0.458 | O–C 1.12 | C–Sb 2.59, O–F 3.42 | 0.13 | 0.49 | yes |
| whole | whole | −283.7213 | −267.2254 | −0.456 | O–C 1.12 | C–Sb 2.58, O–F 3.42 | 0.13 | 0.44 | yes |
| whole | whole | −283.5256 | −267.2254 | −0.261 | O–C 1.12 | C–Na 2.98, O–F 3.12 | −0.30 | 0.24 | yes |
| whole | whole | −283.5244 | −267.2254 | −0.259 | O–C 1.12 | C–Na 3.03, O–F 3.10 | −0.31 | 0.21 | yes |
| whole | whole | −283.5048 | −267.2254 | −0.240 | O–C 1.13 | O–F 2.91, C–F 3.28 | 0.23 | 0.29 | yes |
| whole | whole | −283.4759 | −267.2254 | −0.211 | O–C 1.13 | O–F 3.09, C–F 3.12 | 0.00 | 0.22 | yes |
| whole | whole | −283.4214 | −267.2254 | −0.157 | O–C 1.13 | C–F 3.12, O–F 3.29 | 0.92 | 0.32 | yes |
| whole | whole | −283.4197 | −267.2254 | −0.155 | O–C 1.13 | C–F 3.05, O–F 3.36 | 1.47 | 0.27 | yes |
| whole | whole | −283.3950 | −267.2254 | −0.130 | O–C 1.13 | C–F 3.05, O–F 3.15 | 1.54 | 0.35 | yes |
| whole | whole | −283.3767 | −267.2254 | −0.112 | O–C 1.12 | C–F 3.64, O–F 3.98 | 3.29 | 0.36 | yes |
| whole | whole | −283.3738 | −267.2254 | −0.109 | O–C 1.13 | C–F 3.07, O–F 3.25 | 2.02 | 0.26 | yes |

#### NH₃

| Started | Ended | Energy (eV) | E_slab (eV) | Adsorption energy (eV) | Its bonds (Å) | Closest contacts (Å) | Height (Å) | Face's largest move (Å) | Counts |
| --- | --- | --- | --- | --- | --- | --- | --- | --- | --- |
| whole | whole | −289.6200 | −267.2254 | −1.618 | N–H 1.01, N–H 1.02, N–H 1.02 | H–F 2.26, N–Sb 2.32 | −0.45 | 0.76 | yes |
| whole | whole | −289.6190 | −267.2254 | −1.617 | N–H 1.01, N–H 1.02, N–H 1.02 | H–F 2.23, N–Sb 2.32 | −0.41 | 0.71 | yes |
| whole | whole | −289.6185 | −267.2254 | −1.616 | N–H 1.01, N–H 1.02, N–H 1.02 | N–Sb 2.32, H–F 2.36 | −0.43 | 0.71 | yes |
| whole | whole | −289.6174 | −267.2254 | −1.615 | N–H 1.01, N–H 1.02, N–H 1.02 | N–Sb 2.31, H–F 2.32 | −0.45 | 0.73 | yes, though still falling |
| whole | whole | −289.6168 | −267.2254 | −1.615 | N–H 1.01, N–H 1.02, N–H 1.02 | H–F 2.27, N–Sb 2.32 | −0.40 | 0.64 | yes |
| whole | whole | −289.6126 | −267.2254 | −1.610 | N–H 1.01, N–H 1.02, N–H 1.02 | H–F 2.17, N–Sb 2.32 | −0.43 | 0.70 | yes |
| whole | whole | −289.5815 | −267.2254 | −1.579 | N–H 1.01, N–H 1.01, N–H 1.01 | H–F 2.32, N–Sb 2.33 | −0.36 | 0.59 | yes |
| whole | whole | −289.2477 | −267.2254 | −1.245 | N–H 1.01, N–H 1.02, N–H 1.02 | N–B 1.62, H–F 1.89 | −0.36 | 1.38 | yes |
| whole | whole | −289.1931 | −267.2254 | −1.191 | N–H 1.01, N–H 1.01, N–H 1.02 | N–B 1.64, H–F 1.78 | −0.23 | 0.76 | yes |
| whole | whole | −288.4808 | −267.2254 | −0.479 | N–H 1.01, N–H 1.01, N–H 1.01 | H–F 2.91, N–F 3.30 | 0.71 | 0.66 | yes, though still falling |
| whole | whole | −288.4590 | −267.2254 | −0.457 | N–H 1.01, N–H 1.01, N–H 1.01 | H–F 2.40, N–F 3.08 | −0.32 | 0.16 | yes |
| whole | whole | −288.2178 | −267.2254 | −0.216 | N–H 1.01, N–H 1.01, N–H 1.01 | H–F 2.40, N–F 3.01 | 1.53 | 0.45 | yes |
| whole | whole | −288.1954 | −267.2254 | −0.193 | N–H 1.01, N–H 1.01, N–H 1.01 | H–F 2.42, N–F 3.28 | 1.46 | 0.24 | yes |
| whole | whole | −288.1517 | −267.2254 | −0.149 | N–H 1.01, N–H 1.01, N–H 1.01 | H–F 2.40, N–F 3.28 | 2.90 | 0.48 | yes |

For the most strongly bound try, NH₃, E = −289.6200 − (−267.2254) − (−20.7768) = −1.618 eV.

### The check in DFT

These lowest tries are run as they are in r²SCAN+rVV10, with a dipole correction, a 600 eV cutoff and a 2×2×1 mesh. Forces remain, since DFT relaxes nothing here and the held atoms never moved. For the clean slab VASP printed:

```
       N       E                     dE             d eps       ncg     rms          rms(c)
DAV:   1    -0.334164195557E+03   -0.33416E+03   -0.86028E+00  2760   0.219E+01    0.242E+00
DAV:   2    -0.334042673022E+03    0.12152E+00   -0.49181E-01  2940   0.603E+00    0.110E+00
DAV:   3    -0.334043782651E+03   -0.11096E-02   -0.14031E-01  2985   0.252E+00    0.605E-01
DAV:   4    -0.334044729829E+03   -0.94718E-03   -0.11899E-02  3060   0.868E-01    0.319E-01
DAV:   5    -0.334045258226E+03   -0.52840E-03   -0.35440E-03  2775   0.542E-01    0.107E-01
DAV:   6    -0.334045184618E+03    0.73608E-04   -0.81046E-04  2895   0.258E-01    0.323E-02
DAV:   7    -0.334045239280E+03   -0.54662E-04   -0.68656E-05  1455   0.560E-02    0.112E-02
DAV:   8    -0.334045274204E+03   -0.34924E-04   -0.18855E-05  1335   0.669E-02
   1 F= -.33404527E+03 E0= -.33404527E+03  d E =-.284910E-34

  FREE ENERGIE OF THE ION-ELECTRON SYSTEM (eV)
  ---------------------------------------------------
  free  energy   TOTEN  =      -334.04527420 eV

  energy  without entropy=     -334.04527420  energy(sigma->0) =     -334.04527420

 dipolmoment           0.000000      0.000000     -0.025452 electrons x Angstroem
```

With NH₃:

```
       N       E                     dE             d eps       ncg     rms          rms(c)
DAV:   1    -0.355934578957E+03   -0.35593E+03   -0.91607E+00  2835   0.223E+01    0.240E+00
DAV:   2    -0.355821898579E+03    0.11268E+00   -0.54262E-01  2910   0.608E+00    0.113E+00
DAV:   3    -0.355821487680E+03    0.41090E-03   -0.16405E-01  2985   0.287E+00    0.607E-01
DAV:   4    -0.355822060141E+03   -0.57246E-03   -0.14414E-02  3120   0.890E-01    0.332E-01
DAV:   5    -0.355822452282E+03   -0.39214E-03   -0.31991E-03  2835   0.560E-01    0.984E-02
DAV:   6    -0.355822309519E+03    0.14276E-03   -0.97575E-04  3060   0.264E-01    0.342E-02
DAV:   7    -0.355822307426E+03    0.20935E-05   -0.31545E-05  1215   0.787E-02
   1 F= -.35582231E+03 E0= -.35582231E+03  d E =-.115426E-18

  FREE ENERGIE OF THE ION-ELECTRON SYSTEM (eV)
  ---------------------------------------------------
  free  energy   TOTEN  =      -355.82230743 eV

  energy  without entropy=     -355.82230743  energy(sigma->0) =     -355.82230743

 dipolmoment           0.000000      0.000000     -0.439845 electrons x Angstroem

 POSITION                                       TOTAL-FORCE (eV/Angst)
 -----------------------------------------------------------------------------------
      2.70144      3.13469     18.36420        -0.003999      0.083764      0.090051
      1.52595      2.20664     17.65669        -0.107859     -0.011743     -0.001777
      3.01566      1.55788     18.03045         0.049532     -0.083015      0.038337
      8.97982      4.23169      8.12593        -0.042324     -0.062251     -0.193253
      6.78294      0.58763      9.45526         0.021497     -0.023160     -0.147354
      1.47105      0.65242     11.33924        -0.373138     -0.126717     -0.571467
      2.46396      4.68442     12.70632        -0.180383     -0.029310      0.388930
      5.02733      1.29926     12.76758        -0.560526      0.159266      0.079617
      6.01353      5.33283     14.13605         0.197341     -0.022762      0.078980
      8.31320      5.43011     15.96492        -0.027365      0.024730      0.100331
      5.61043      1.82132     17.28585        -0.014144     -0.034611      0.071349
      2.52498      2.38654     17.70494         0.114021      0.067433     -0.170331
      9.11060      5.11299      7.16779         0.020175     -0.031124      0.130277
      1.71203      2.96558      7.91621        -0.028552      0.104665      0.108036
      0.07183      0.17942      8.52254        -0.012670      0.001852      0.045254
      3.40036      4.57117      9.07862        -0.021131     -0.075552      0.029909
      6.43531      1.95539      9.29757         0.031251     -0.005682      0.054107
      8.61231      7.43267      9.54709         0.030169     -0.003955      0.052238
      8.29787      4.55134      9.22240         0.087924     -0.039124     -0.008183
      5.72040      4.40712     10.25901        -0.051573     -0.040195     -0.042370
      5.07080      7.19069     10.76153        -0.056671      0.031429      0.035398
      7.42819      0.47434     10.80529         0.150561      0.053318      0.137313
      1.79985      1.86727     10.84313         0.067429      0.063972      0.034900
      3.42817      4.04154     11.78914         0.184137      0.028011     -0.251875
      4.28952      0.45244     11.96466         0.083308      0.002343      0.103528
      5.54199      2.34910     11.98246         0.136969      0.043005      0.089068
      9.07780      5.31312     11.99552        -0.000869     -0.070621     -0.149922
      1.27933      0.59103     12.66622         0.025674     -0.003167      0.150579
      6.20638      5.39545     12.80910        -0.050338      0.070213      0.135669
      5.98705      0.66077     13.48187         0.216977     -0.000753      0.220508
      1.95880      3.63317     13.49776        -0.079102      0.098030     -0.181774
      3.19930      5.53810     13.50395         0.003395     -0.027723     -0.153778
      4.06204      1.94452     13.68262         0.200605     -0.239126     -0.183418
      5.72711      4.11519     14.63680         0.042022      0.022566     -0.008921
      7.66992      5.55199     14.65761        -0.017024     -0.007347     -0.080603
      5.41496      6.37964     14.73203         0.015499      0.000167      0.020291
      1.94674      1.48794     15.28838        -0.049475     -0.078606     -0.089185
      6.86702      1.50937     16.84581         0.025197     -0.013546     -0.051686
      9.47532      6.17883     15.91081         0.095301      0.076198     -0.028564
      8.67943      4.04960     16.10943        -0.011726     -0.018889     -0.028668
      4.63719      1.41372     16.16213        -0.014149     -0.025405     -0.048361
      7.46536      5.79582     16.94287        -0.066352      0.019571      0.013410
      5.38201      3.17759     17.41642        -0.028437      0.061829     -0.017836
      5.20338      1.12448     18.38541         0.003036     -0.020161     -0.016988
      7.22443      6.03662     10.80084         0.030362      0.028085     -0.017960
      3.26925      7.58776     14.62522        -0.013839     -0.005764     -0.004761
      4.31885      3.14552     10.03454         0.006697      0.081874      0.017193
      3.19142      2.91068     15.54804        -0.027435     -0.022011      0.223765
 -----------------------------------------------------------------------------------
    total drift:                                0.028577     -0.042391      0.109587
```

For NH₃ alone:

```
  FREE ENERGIE OF THE ION-ELECTRON SYSTEM (eV)
  ---------------------------------------------------
  free  energy   TOTEN  =       -20.19720939 eV

  energy  without entropy=      -20.19720939  energy(sigma->0) =      -20.19720939
```

So E = −355.8223 − (−334.0453) − (−20.1972) = −1.580 eV, against PET-MAD's −1.618. The largest force on the molecule's atoms is 0.22 eV/Å.

With H₂O:

```
       N       E                     dE             d eps       ncg     rms          rms(c)
DAV:   1    -0.350354907727E+03   -0.35035E+03   -0.92401E+00  2835   0.225E+01    0.249E+00
DAV:   2    -0.350225102421E+03    0.12981E+00   -0.57166E-01  2940   0.669E+00    0.113E+00
DAV:   3    -0.350224969835E+03    0.13259E-03   -0.16196E-01  3015   0.279E+00    0.625E-01
DAV:   4    -0.350225815194E+03   -0.84536E-03   -0.14851E-02  3060   0.983E-01    0.325E-01
DAV:   5    -0.350226207779E+03   -0.39258E-03   -0.40493E-03  2835   0.603E-01    0.964E-02
DAV:   6    -0.350226151243E+03    0.56535E-04   -0.77997E-04  3030   0.242E-01    0.355E-02
DAV:   7    -0.350226186459E+03   -0.35215E-04   -0.34389E-05  1185   0.576E-02
   1 F= -.35022619E+03 E0= -.35022619E+03  d E =-.349387E-26

  FREE ENERGIE OF THE ION-ELECTRON SYSTEM (eV)
  ---------------------------------------------------
  free  energy   TOTEN  =      -350.22618646 eV

  energy  without entropy=     -350.22618646  energy(sigma->0) =     -350.22618646

 dipolmoment           0.000000      0.000000     -0.227897 electrons x Angstroem

 POSITION                                       TOTAL-FORCE (eV/Angst)
 -----------------------------------------------------------------------------------
      1.73825      2.06316     17.74927        -0.080235     -0.058430      0.031418
      3.26453      1.87354     18.13866         0.020386     -0.057702      0.087619
      8.97982      4.23169      8.12593        -0.043368     -0.061477     -0.195388
      6.78294      0.58763      9.45526         0.027458     -0.025146     -0.140448
      1.47105      0.65242     11.33924        -0.381337     -0.157390     -0.524338
      2.46396      4.68442     12.70632        -0.078917      0.154493      0.270029
      5.02733      1.29926     12.76758        -0.441970      0.091736     -0.011138
      6.01353      5.33283     14.13605         0.160410     -0.098165      0.238069
      8.28221      5.32914     15.98217        -0.068736      0.005572      0.126637
      5.52105      1.74517     17.24128         0.049426     -0.038303      0.124899
      2.61641      2.46230     17.70244         0.112533      0.129967     -0.112091
      9.11060      5.11299      7.16779         0.019585     -0.031744      0.132274
      1.71203      2.96558      7.91621        -0.028777      0.105947      0.109435
      0.07183      0.17942      8.52254        -0.014300      0.003352      0.046007
      3.40036      4.57117      9.07862        -0.021353     -0.077508      0.033077
      6.43531      1.95539      9.29757         0.027425     -0.002394      0.053956
      8.61231      7.43267      9.54709         0.028462     -0.003299      0.053074
      8.29787      4.55134      9.22240         0.088963     -0.038924     -0.006880
      5.72040      4.40712     10.25901        -0.061198     -0.049907     -0.049202
      5.07080      7.19069     10.76153        -0.056002      0.036698      0.026380
      7.42819      0.47434     10.80529         0.141836      0.055329      0.128204
      1.79985      1.86727     10.84313         0.073339      0.082432      0.028989
      3.42817      4.04154     11.78914         0.146886      0.030962     -0.210724
      4.28952      0.45244     11.96466         0.083766      0.031830      0.129174
      5.54199      2.34910     11.98246         0.114669      0.028063      0.113194
      9.07780      5.31312     11.99552         0.010662     -0.108880     -0.113167
      1.27933      0.59103     12.66622         0.011844     -0.000855      0.167437
      6.20638      5.39545     12.80910        -0.024525      0.139640     -0.114044
      5.98705      0.66077     13.48187         0.195072      0.012158      0.228013
      1.95880      3.63317     13.49776        -0.080664     -0.006888     -0.097753
      3.19930      5.53810     13.50395        -0.039861     -0.087793     -0.189023
      4.06204      1.94452     13.68262         0.038233     -0.141027     -0.131900
      5.64500      4.11569     14.60022         0.016999      0.005157      0.032915
      7.61192      5.47132     14.66414         0.032070      0.000040     -0.073029
      5.41686      6.38970     14.72657         0.020546      0.020107      0.023059
      1.89880      1.48704     15.29934        -0.022769     -0.023007     -0.044397
      6.74372      1.23635     16.92427         0.024562     -0.006777     -0.052323
      9.44945      6.05792     15.89294         0.087235      0.091852     -0.052072
      8.62874      3.94442     16.09341        -0.043011     -0.044341     -0.042928
      4.55910      1.34562     16.11718        -0.044814     -0.006844     -0.057050
      7.44575      5.70738     16.95733        -0.023360      0.006481     -0.025841
      5.45524      3.11769     17.24395        -0.013242      0.059488     -0.030495
      4.94876      1.21436     18.37917        -0.016634     -0.019472     -0.043315
      7.22443      6.03662     10.80084         0.014278      0.024495     -0.003646
      3.26008      7.55320     14.65943        -0.027089     -0.011658     -0.007477
      4.31885      3.14552     10.03454         0.027247      0.086186     -0.002219
      3.15988      2.90078     15.51626         0.038268     -0.044054      0.147026
 -----------------------------------------------------------------------------------
    total drift:                                0.038922     -0.069395      0.081647
```

For H₂O alone:

```
  FREE ENERGIE OF THE ION-ELECTRON SYSTEM (eV)
  ---------------------------------------------------
  free  energy   TOTEN  =       -15.06444121 eV

  energy  without entropy=      -15.06444121  energy(sigma->0) =      -15.06444121
```

So E = −350.2262 − (−334.0453) − (−15.0644) = −1.116 eV, against PET-MAD's −1.122. The largest force on the molecule's atoms is 0.21 eV/Å.

With CO₂:

```
       N       E                     dE             d eps       ncg     rms          rms(c)
DAV:   1    -0.359748088026E+03   -0.35975E+03   -0.89048E+00  2955   0.218E+01    0.249E+00
DAV:   2    -0.359623052293E+03    0.12504E+00   -0.53167E-01  3150   0.589E+00    0.114E+00
DAV:   3    -0.359624041693E+03   -0.98940E-03   -0.15357E-01  3165   0.261E+00    0.614E-01
DAV:   4    -0.359624813594E+03   -0.77190E-03   -0.13458E-02  3255   0.872E-01    0.316E-01
DAV:   5    -0.359625277880E+03   -0.46429E-03   -0.31966E-03  2880   0.519E-01    0.907E-02
DAV:   6    -0.359625225988E+03    0.51893E-04   -0.58776E-04  2910   0.205E-01    0.338E-02
DAV:   7    -0.359625261380E+03   -0.35392E-04   -0.62974E-05  1305   0.522E-02
   1 F= -.35962526E+03 E0= -.35962526E+03  d E =-.229356E-21

  FREE ENERGIE OF THE ION-ELECTRON SYSTEM (eV)
  ---------------------------------------------------
  free  energy   TOTEN  =      -359.62526138 eV

  energy  without entropy=     -359.62526138  energy(sigma->0) =     -359.62526138

 dipolmoment           0.000000      0.000000     -0.105725 electrons x Angstroem

 POSITION                                       TOTAL-FORCE (eV/Angst)
 -----------------------------------------------------------------------------------
      8.97982      4.23169      8.12593        -0.046419     -0.059997     -0.190546
      6.78294      0.58763      9.45526         0.039989     -0.032148     -0.130321
      1.47105      0.65242     11.33924        -0.400508     -0.186595     -0.483844
      2.46396      4.68442     12.70632        -0.096449      0.289762      0.319745
      5.02733      1.29926     12.76758         0.077022     -0.212148     -0.314017
      6.01353      5.33283     14.13605         0.259491     -0.143901      0.474415
      8.25341      5.35402     16.02224        -0.053940      0.006680      0.118139
      5.79866      1.79844     17.09875        -0.045936     -0.019634      0.136405
      2.69976      1.35831     18.44576        -0.063241     -0.003720     -0.014591
      2.59799      0.33151     18.94718         0.008837     -0.215461      0.105450
      2.77008      2.41659     17.94836         0.015824      0.234660     -0.095938
      9.11060      5.11299      7.16779         0.021290     -0.032162      0.134351
      1.71203      2.96558      7.91621        -0.026466      0.104357      0.112221
      0.07183      0.17942      8.52254        -0.015813      0.003975      0.049196
      3.40036      4.57117      9.07862        -0.016484     -0.087295      0.038544
      6.43531      1.95539      9.29757         0.024299      0.000725      0.056564
      8.61231      7.43267      9.54709         0.024848     -0.001936      0.056863
      8.29787      4.55134      9.22240         0.091537     -0.040554     -0.006506
      5.72040      4.40712     10.25901        -0.070627     -0.065332     -0.055784
      5.07080      7.19069     10.76153        -0.051943      0.043905      0.019336
      7.42819      0.47434     10.80529         0.136202      0.059200      0.120918
      1.79985      1.86727     10.84313         0.083424      0.095148      0.023038
      3.42817      4.04154     11.78914         0.170889     -0.003511     -0.226005
      4.28952      0.45244     11.96466         0.057455      0.136367      0.225395
      5.54199      2.34910     11.98246         0.046934      0.001927      0.193451
      9.07780      5.31312     11.99552         0.007956     -0.123740     -0.118918
      1.27933      0.59103     12.66622         0.023419      0.016949      0.175533
      6.20638      5.39545     12.80910        -0.051231      0.182831     -0.394725
      5.98705      0.66077     13.48187         0.024600      0.111204      0.153936
      1.95880      3.63317     13.49776         0.065520     -0.094432      0.041613
      3.19930      5.53810     13.50395        -0.081511     -0.115913     -0.184035
      4.06204      1.94452     13.68262        -0.221698      0.055225      0.062718
      5.55746      4.10988     14.55653        -0.016085     -0.025195      0.035451
      7.53107      5.39593     14.67319         0.064400     -0.004986     -0.093358
      5.40532      6.39173     14.72091        -0.024304      0.043308      0.028302
      1.99381      1.49441     15.35510        -0.062335     -0.041327      0.003956
      6.89048      1.39238     16.39818         0.059747     -0.018030     -0.086474
      9.34326      6.17584     15.85207         0.074586      0.067605     -0.069480
      8.68369      4.02111     16.15660        -0.009588     -0.070279     -0.038395
      4.54604      1.37501     16.13703        -0.046529      0.023435     -0.038883
      7.38921      5.73049     16.96903        -0.033778      0.016321     -0.021073
      5.62085      3.14814     17.16501        -0.006140      0.053132     -0.050846
      5.55988      1.13720     18.24447        -0.017006     -0.033736     -0.036994
      7.22443      6.03662     10.80084         0.007559      0.007071      0.018740
      3.26814      7.58306     14.69453        -0.024433      0.011454      0.006546
      4.31885      3.14552     10.03454         0.025554      0.125502     -0.032218
      3.26964      2.89165     15.47189         0.071082     -0.058709     -0.027877
 -----------------------------------------------------------------------------------
    total drift:                               -0.002446     -0.050072     -0.028799
```

For CO₂ alone:

```
  FREE ENERGIE OF THE ION-ELECTRON SYSTEM (eV)
  ---------------------------------------------------
  free  energy   TOTEN  =       -25.19075556 eV

  energy  without entropy=      -25.19075556  energy(sigma->0) =      -25.19075556
```

So E = −359.6253 − (−334.0453) − (−25.1908) = −0.389 eV, against PET-MAD's −0.551. The largest force on the molecule's atoms is 0.25 eV/Å.

With H₂O, split:

```
       N       E                     dE             d eps       ncg     rms          rms(c)
DAV:   1    -0.349745383377E+03   -0.34975E+03   -0.89547E+00  2760   0.226E+01    0.248E+00
DAV:   2    -0.349618895217E+03    0.12649E+00   -0.54449E-01  2940   0.655E+00    0.112E+00
DAV:   3    -0.349619897982E+03   -0.10028E-02   -0.14741E-01  2895   0.265E+00    0.623E-01
DAV:   4    -0.349620967065E+03   -0.10691E-02   -0.13199E-02  3060   0.928E-01    0.323E-01
DAV:   5    -0.349621451158E+03   -0.48409E-03   -0.38806E-03  2820   0.599E-01    0.992E-02
DAV:   6    -0.349621411211E+03    0.39947E-04   -0.76004E-04  2955   0.248E-01    0.348E-02
DAV:   7    -0.349621480846E+03   -0.69635E-04   -0.43422E-05  1200   0.553E-02    0.127E-02
DAV:   8    -0.349621548220E+03   -0.67374E-04   -0.21954E-05  1245   0.632E-02    0.337E-03
DAV:   9    -0.349621584212E+03   -0.35992E-04   -0.12797E-05  1170   0.463E-02
   1 F= -.34962158E+03 E0= -.34962158E+03  d E =-.313506E-17

  FREE ENERGIE OF THE ION-ELECTRON SYSTEM (eV)
  ---------------------------------------------------
  free  energy   TOTEN  =      -349.62158421 eV

  energy  without entropy=     -349.62158421  energy(sigma->0) =     -349.62158421

 dipolmoment           0.000000      0.000000     -0.119221 electrons x Angstroem

 POSITION                                       TOTAL-FORCE (eV/Angst)
 -----------------------------------------------------------------------------------
      2.71026      5.02272     17.53616         0.001093      0.030493      0.047045
      6.03409      1.36306     16.39715        -0.023894      0.015560     -0.001611
      8.97982      4.23169      8.12593        -0.045180     -0.060586     -0.188107
      6.78294      0.58763      9.45526         0.032033     -0.027857     -0.135669
      1.47105      0.65242     11.33924        -0.394592     -0.143819     -0.545319
      2.46396      4.68442     12.70632        -0.238315      0.013905      0.415360
      5.02733      1.29926     12.76758        -0.107011     -0.099430     -0.155498
      6.01353      5.33283     14.13605         0.314856     -0.065169      0.342563
      8.13689      5.18092     16.03548        -0.110120      0.055760      0.137947
      3.77893      4.16498     18.98499         0.054037     -0.048218      0.264767
      3.12946      4.18403     17.78896         0.031231     -0.057931     -0.096343
      9.11060      5.11299      7.16779         0.021180     -0.029759      0.132473
      1.71203      2.96558      7.91621        -0.027144      0.103490      0.112034
      0.07183      0.17942      8.52254        -0.014590      0.002776      0.048943
      3.40036      4.57117      9.07862        -0.018600     -0.083754      0.035213
      6.43531      1.95539      9.29757         0.026194     -0.001667      0.058035
      8.61231      7.43267      9.54709         0.026214     -0.002627      0.052381
      8.29787      4.55134      9.22240         0.089628     -0.039474     -0.007605
      5.72040      4.40712     10.25901        -0.060836     -0.051937     -0.045890
      5.07080      7.19069     10.76153        -0.053369      0.034904      0.032053
      7.42819      0.47434     10.80529         0.148009      0.056576      0.131654
      1.79985      1.86727     10.84313         0.076541      0.074548      0.031420
      3.42817      4.04154     11.78914         0.203687      0.011480     -0.256603
      4.28952      0.45244     11.96466         0.050055      0.082276      0.170089
      5.54199      2.34910     11.98246         0.076619      0.028356      0.144874
      9.07780      5.31312     11.99552        -0.002449     -0.067032     -0.148769
      1.27933      0.59103     12.66622         0.045961      0.020324      0.180432
      6.20638      5.39545     12.80910        -0.080507      0.070560     -0.104814
      5.98705      0.66077     13.48187         0.085186      0.057525      0.189854
      1.95880      3.63317     13.49776        -0.164271      0.103579     -0.418753
      3.19930      5.53810     13.50395        -0.063325     -0.017405     -0.134678
      4.06204      1.94452     13.68262         0.022082     -0.147843      0.116276
      5.65081      4.10408     14.60900         0.009383     -0.000433      0.019024
      7.56788      5.50050     14.68330         0.014120      0.017037     -0.074471
      5.37822      6.37203     14.71969         0.000740      0.023852      0.015046
      2.06654      1.45150     15.49929        -0.044040      0.020634     -0.025588
      6.94676      1.13002     16.32630         0.058848     -0.039995     -0.023513
      9.35109      5.87583     16.09146         0.079293      0.065485     -0.041403
      8.39814      3.82015     16.05533         0.010398     -0.072806     -0.032139
      4.52289      1.78816     16.44209        -0.076070      0.102888     -0.028249
      7.25541      5.57335     16.97611        -0.028376     -0.026444     -0.052824
      3.82735      5.23234     19.75654        -0.015691     -0.074233     -0.116449
      4.34540      3.04799     19.37858        -0.043179      0.121264     -0.092562
      7.22443      6.03662     10.80084         0.024748      0.015983     -0.003246
      3.33602      7.57634     14.66703         0.017225      0.059785     -0.015190
      4.31885      3.14552     10.03454         0.007876      0.105079     -0.009947
      3.25875      2.93515     15.48120         0.084322     -0.135697      0.077757
 -----------------------------------------------------------------------------------
    total drift:                                0.029475     -0.063594      0.033700
```

So E = −349.6216 − (−334.0453) − (−15.0644) = −0.512 eV, against PET-MAD's −0.508. The largest force on the molecule's atoms is 0.12 eV/Å.

### Result

| Molecule | PET-MAD (eV) | DFT at that geometry, where checked (eV) | Closest contacts (Å) |
| --- | --- | --- | --- |
| NH₃ | −1.62 | −1.58 | H–F 2.26, N–Sb 2.32 |
| H₂O | −1.12 | −1.12 | H–F 1.82, O–Sb 2.29 |
| CO₂ | −0.55 | −0.39 | O–Sb 2.57, C–F 2.88 |
| H₂O, split | −0.51 | −0.51 | H–F 0.94, O–B 1.36 |
| CO | −0.46 |  | C–Sb 2.60, O–F 3.46 |

DFT differs from PET-MAD by +0.04, +0.01, +0.16 and 0.00 eV. The largest in size, 0.16 eV, is taken as PET-MAD's error bar for the molecules that were checked.

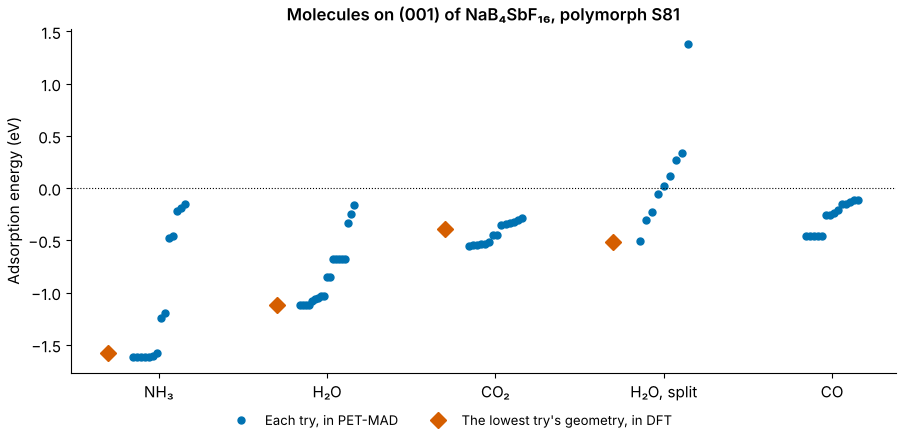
The adsorption energy at the end of each try that counts. Below zero the molecule is bound.

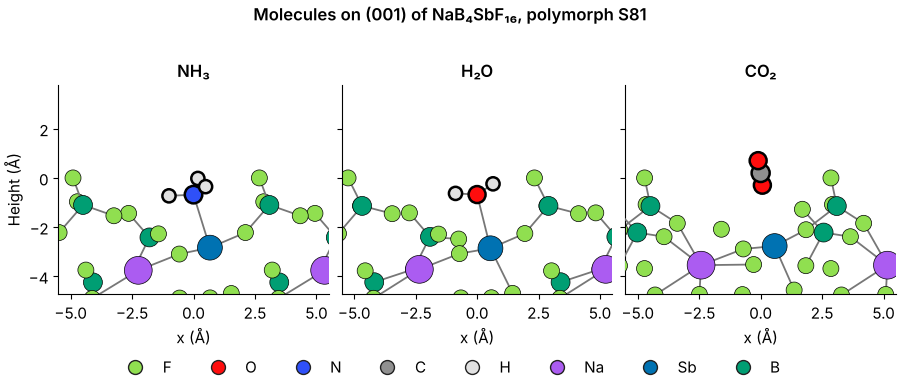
The geometries of the most strongly bound molecules in PET-MAD, seen along y, with a slice of the slab 7.2 Å deep. The molecule's atoms have heavy outlines and are drawn in front, and heights are from the face's outermost atom, which can lie outside the slice.

### Limits

These are static energies at 0 K for one molecule in each cell, with no zero-point energy or entropy. No barrier to splitting was calculated, and a search from random starts can miss the lowest site. Molecules with a spin, such as O₂, were left out, as PET-MAD has none. CO₂ was only started straight, and its lowest try stayed nearly so. Bent and bonded to the face, it might bind far more strongly. Under H₂O an atom of the face moves 1.0 Å. Under H₂O, split, an atom of the face moves 3.7 Å.
